# Simulated properties of CrGaS3O12, polymorph F1 (part 1 of 2)

The nominal charges in CrGaS3O12 are Cr +3, Ga +3, S +6 and O -2. A structure search gave the polymorphs and their orderings their names. “The learned potential” is the interatomic potential of that search. PET-MAD and PET-OMat are open learned potentials, and are named wherever they're used. Our DFT code, like VASP, is a plane-wave DFT code. These logs supplement a report on the compound, whose other calculations supply the inputs that aren't derived here.

F1-1, one ordering of polymorph F1, as relaxed in r²SCAN+rVV10 with no U, in fractional coordinates:
R-3; a 8.052, b 8.052, c 21.947, α 90.0, β 90.0, γ 120.0
Cr 6c 0.333 0.667 0.015
Ga 6c 0.667 0.333 0.190
S 18f 0.375 0.331 0.083
O 18f 0.199 0.991 0.192
O 18f 0.243 0.806 0.267
O 18f 0.791 0.958 0.089
O 18f 0.757 0.195 0.036
Cr has 6 O at 1.95–1.98 Å; Ga has 6 O at 1.95 Å; S has 4 O at 1.47–1.48 Å.
By those neighbours, no two Cr share an anion; no two Ga share an anion; no two S share an anion. All the bonds between cations and anions together form a three-dimensional network.

F1-3, an ordering of polymorph F1, as relaxed in r²SCAN+rVV10 with no U, in fractional coordinates:
P1; a 8.045, b 8.046, c 8.669, α 62.4, β 62.4, γ 60.0
Cr 0.144 0.144 0.569
Cr 0.349 0.348 0.955
Ga 0.652 0.651 0.046
Ga 0.857 0.857 0.430
S 0.961 0.249 0.247
S 0.249 0.544 0.248
S 0.545 0.960 0.247
S 0.752 0.459 0.752
S 0.460 0.038 0.752
S 0.039 0.751 0.752
O 0.016 0.799 0.576
O 0.799 0.611 0.577
O 0.611 0.016 0.576
O 0.170 0.539 0.801
O 0.492 0.169 0.801
O 0.539 0.491 0.802
O 0.747 0.866 0.266
O 0.867 0.122 0.265
O 0.122 0.747 0.264
O 0.530 0.158 0.105
O 0.209 0.527 0.107
O 0.158 0.208 0.105
O 0.257 0.132 0.734
O 0.133 0.879 0.733
O 0.879 0.256 0.733
O 0.793 0.473 0.894
O 0.842 0.792 0.893
O 0.475 0.840 0.893
O 0.200 0.394 0.424
O 0.393 0.986 0.422
O 0.985 0.200 0.423
O 0.830 0.462 0.198
O 0.511 0.829 0.198
O 0.462 0.511 0.199
Cr has 6 O at 1.95–1.97 Å; Ga has 6 O at 1.95–1.96 Å; S has 4 O at 1.47–1.48 Å.
By those neighbours, no two Cr share an anion; no two Ga share an anion; no two S share an anion. All the bonds between cations and anions together form a three-dimensional network.

A calculation below may use another cell or other axes, or relax the structure again.

## Magnetism of CrGaS3O12, polymorph F1

The report has this polymorph's magnetic study, which fixed its Hubbard U as follows.

Our DFT code, linear response in r²SCAN+U, polymorph F1, in a first state, with U in = Cr 4.0 eV, cell repeated 1×1×1
Crystal: 34 atoms, lattice volume = 410.716 Å³
Cr (atom 30 and its equivalents): n₀ = 4.0641, χ₀ = -0.1896 eV⁻¹, χ = -0.1155 eV⁻¹, U = 3.380 eV

Our DFT code, linear response in r²SCAN+U, polymorph F1, in the lowest state of that study, with U in = Cr 3.38 eV, cell repeated 1×1×1
Crystal: 34 atoms, lattice volume = 410.716 Å³
Cr (atom 30 and its equivalents): n₀ = 4.0821, χ₀ = -0.1940 eV⁻¹, χ = -0.1172 eV⁻¹, U = 3.377 eV

U by element, polymorph F1. The U used comes from the state before the last search, as the mean over that element's sites, and the last column is how far it moves when recalculated in that search's lowest state
element  U used (eV)  from             change (eV)
Cr       3.38         linear response  0.0

## Charges and bonding of CrGaS3O12 in polymorph F1

Values are weighted means over 2 orderings of this polymorph, ordering F1-1 (R-3) (51%) and ordering F1-3 (P1) (45%), which together stand for 97% of its weight at 300 K. Each one's share includes the orderings that it stands for, which have no DFT of their own. Their spin orders differ, so the means and the spread mix the effect of that with the effect of the atoms' order.

Bader's analysis divides space at the surfaces across which the electron density has no gradient, so that each nucleus has a basin. The basins were found in the density of all electrons, rebuilt from the projector-augmented waves, with the weights of Yu and Trinkle in critic2. The smooth valence density was then added up in them, since a grid can't resolve the cusps at the nuclei.

### Ordering F1-1 (R-3)

The cell has 34 atoms, and these vectors in Å, which fix the axes x, y and z and all fractional coordinates: a₁ = (-8.0516, 0.0000, 0.0000); a₂ = (4.0258, -6.9729, 0.0000); a₃ = (4.0258, 2.3243, 7.3156). The density is that of r²SCAN+rVV10 in VASP at 600 eV, on a 3×3×3 mesh of k-points, and is tabulated on a grid of 144×144×150 points. A Hubbard U − J of 2.3 eV on the d shell of Cr is added, as calculated in VASP for this composition, chosen within the range tried to match HSE06's moment, and the structure is kept as it was relaxed, without a U and with the relaxation's own spins. The spins are in the lowest collinear order that was found for a cell of 34 atoms, with opposed sublattices.

```
       N       E                     dE             d eps       ncg     rms          rms(c)
DAV:   1     0.501750090573E+04    0.50175E+04   -0.11553E+05  8752   0.207E+03
DAV:   2     0.629002726887E+03   -0.43885E+04   -0.42063E+04 10852   0.105E+03
DAV:   3    -0.304931249368E+03   -0.93393E+03   -0.88074E+03 14732   0.470E+02
DAV:   4    -0.402475721517E+03   -0.97544E+02   -0.95987E+02 16128   0.192E+02
DAV:   5    -0.407608373468E+03   -0.51327E+01   -0.49895E+01 14104   0.373E+01
DAV:   6    -0.408610534314E+03   -0.10022E+01   -0.97208E+00 15704   0.148E+01    0.483E+01
DAV:   7    -0.299733501174E+03    0.10888E+03   -0.15373E+02 15328   0.679E+01    0.277E+01
DAV:   8    -0.295792971814E+03    0.39405E+01   -0.23648E+01 15912   0.320E+01    0.183E+01
DAV:   9    -0.295460412995E+03    0.33256E+00   -0.91425E+00 15960   0.195E+01    0.111E+01
DAV:  10    -0.296062611385E+03   -0.60220E+00   -0.13778E+00 15320   0.129E+01    0.417E+00
DAV:  11    -0.296175223164E+03   -0.11261E+00   -0.22532E-01 15136   0.356E+00    0.143E+00
DAV:  12    -0.296171585531E+03    0.36376E-02   -0.11916E-01 15424   0.515E+00    0.755E-01
DAV:  13    -0.296173230928E+03   -0.16454E-02   -0.18197E-02 14968   0.100E+00    0.492E-01
DAV:  14    -0.296173911041E+03   -0.68011E-03   -0.42973E-03 16184   0.921E-01    0.430E-01
DAV:  15    -0.296173932956E+03   -0.21915E-04   -0.11554E-03 15360   0.214E-01    0.245E-01
DAV:  16    -0.296173833007E+03    0.99949E-04   -0.50110E-04 15960   0.120E-01    0.154E-01
DAV:  17    -0.296173687434E+03    0.14557E-03   -0.13921E-04 12656   0.663E-02    0.933E-02
DAV:  18    -0.296173536738E+03    0.15070E-03   -0.73478E-05 10640   0.616E-02    0.341E-02
DAV:  19    -0.296173519849E+03    0.16888E-04   -0.50548E-05  9784   0.681E-02    0.317E-02
DAV:  20    -0.296173457896E+03    0.61954E-04   -0.11035E-05  6944   0.417E-02    0.804E-03
DAV:  21    -0.296173485414E+03   -0.27519E-04   -0.62382E-06  6960   0.395E-02    0.106E-02
DAV:  22    -0.296173476109E+03    0.93058E-05   -0.47780E-06  6984   0.291E-02
   1 F= -.29617348E+03 E0= -.29617348E+03  d E =-.211215E-63  mag=    -0.0000
```

This is critic2's table, with the atoms in order of atomic number. Volumes are in bohr³, each of 0.14818 Å³. The last column has the valence electrons in each basin, and the columns cp, ncp and mult, which label the sites, aren't used. Nor are Pop and Lap, the sums of the whole density and its Laplacian, which the cusps spoil.

```
* Integrated atomic properties
# Integrable properties 1 to 4
# Id   cp   ncp   Name  Z   mult     Volume            Pop             Lap          electrons
  1    1    1      O    8   --   9.94484350E+01  9.36920228E+00  8.60021609E-01  7.37114592E+00
  2    2    1      O    8   --   9.93137875E+01  9.38713531E+00 -4.68352642E-01  7.37010543E+00
  3    3    1      O    8   --   9.93741814E+01  9.37100575E+00 -1.35470597E-01  7.37044718E+00
  4    4    2      O    8   --   1.06943482E+02  9.34279395E+00 -1.66125888E+00  7.33943152E+00
  5    5    2      O    8   --   1.06938705E+02  9.34321188E+00 -6.74176966E-01  7.34005786E+00
  6    6    2      O    8   --   1.06647129E+02  9.33663241E+00 -9.73584951E-01  7.33917912E+00
  7    7    3      O    8   --   1.03734997E+02  9.36786108E+00  1.48334965E-01  7.33831949E+00
  8    8    3      O    8   --   1.03546378E+02  9.34846942E+00 -8.16329238E-01  7.33770998E+00
  9    9    3      O    8   --   1.03621663E+02  9.34185065E+00 -2.21165369E-01  7.33793622E+00
  10   10   4      O    8   --   9.58179020E+01  9.36171054E+00  7.86846512E-01  7.33196557E+00
  11   11   4      O    8   --   9.58570061E+01  9.35956533E+00  1.51770806E+00  7.33273905E+00
  12   12   4      O    8   --   9.57599871E+01  9.37750322E+00  8.31042095E-01  7.33165680E+00
  13   13   3      O    8   --   1.03735016E+02  9.36785132E+00  1.48397000E-01  7.33831960E+00
  14   14   3      O    8   --   1.03546384E+02  9.34845739E+00 -8.15626172E-01  7.33770954E+00
  15   15   3      O    8   --   1.03621676E+02  9.34184792E+00 -2.22275026E-01  7.33793650E+00
  16   16   4      O    8   --   9.58570200E+01  9.35955081E+00  1.51409865E+00  7.33273965E+00
  17   17   4      O    8   --   9.57599945E+01  9.37746110E+00  8.30501030E-01  7.33165673E+00
  18   18   4      O    8   --   9.58179135E+01  9.36168269E+00  7.85879151E-01  7.33196608E+00
  19   19   1      O    8   --   9.93137755E+01  9.38706589E+00 -4.69556619E-01  7.37010554E+00
  20   20   1      O    8   --   9.93741626E+01  9.37096539E+00 -1.37250210E-01  7.37044625E+00
  21   21   1      O    8   --   9.94484291E+01  9.36919545E+00  8.58869528E-01  7.37114555E+00
  22   22   2      O    8   --   1.06943489E+02  9.34278341E+00 -1.66048616E+00  7.33943172E+00
  23   23   2      O    8   --   1.06938758E+02  9.34318433E+00 -6.72796606E-01  7.34005739E+00
  24   24   2      O    8   --   1.06647109E+02  9.33661895E+00 -9.74168307E-01  7.33917898E+00
  25   25   5      S    16  --   2.41613188E+01  1.18592187E+01  1.85527990E+00  2.02406859E+00
  26   26   5      S    16  --   2.41622060E+01  1.21303527E+01 -1.24755306E+00  2.02396124E+00
  27   27   5      S    16  --   2.41561832E+01  1.18731219E+01  9.04514324E-01  2.02375530E+00
  28   28   5      S    16  --   2.41622141E+01  1.21291273E+01 -1.24472609E+00  2.02396119E+00
  29   29   5      S    16  --   2.41561738E+01  1.18730456E+01  9.04939993E-01  2.02375391E+00
  30   30   5      S    16  --   2.41613164E+01  1.18590335E+01  1.85411580E+00  2.02406871E+00
  31   31   6      Cr   24  --   5.07800311E+01  2.15599063E+01 -6.63163604E-01  1.19481658E+01
  32   32   6      Cr   24  --   5.07800504E+01  2.15595749E+01 -6.63546771E-01  1.19481665E+01
  33   33   7      Ga   31  --   4.55638259E+01  2.79283213E+01 -3.97100495E-02  1.08393541E+01
  34   34   7      Ga   31  --   4.55638037E+01  2.79276450E+01 -3.93512989E-02  1.08393547E+01
------------------------------------------------------------------------------------------------
  Sum                            2.77165450E+03  3.95312954E+02 -4.75817996E-12  2.33999998E+02
```

critic2 took 12.4 s, reading the grids included, with 16 threads (AMD EPYC).

The basins hold 234.000 of the cell's 234 valence electrons, and fill 410.72 of its 410.72 Å³. An atom's charge is the valence count that the calculation gives it, less the electrons N in its basin. Its radius is that of a sphere of the basin's volume.

The moments are sums of VASP's spin density in soft-edged spheres round the atoms, as large as can be without overlapping (radii Cr 0.89 Å). They miss the spin between the spheres, so they can lie below VASP's projected moments.

| Site | Atoms | Fractional position | Valence | N | Charge (e) | Volume (Å³) | Radius (Å) | Moment in a sphere (μB) |
| --- | --- | --- | --- | --- | --- | --- | --- | --- |
| Cr | 2 | 0.304 0.652 0.956 | 14 | 11.948 | +2.052 | 7.52 | 1.22 | +2.44, -2.44 |
| Ga | 2 | 0.287 0.143 0.430 | 13 | 10.839 | +2.161 | 6.75 | 1.17 | 0.00, 0.00 |
| S | 6 | 0.209 0.961 0.751 | 6 | 2.024 | +3.976 | 3.58 | 0.95 | 0.00, 0.00, 0.00, 0.00, 0.00, 0.00 |
| O1 | 6 | 0.815 0.016 0.425 | 6 | 7.371 | -1.371 | 14.73 | 1.52 | 0.00, 0.00, 0.00, 0.00, 0.00, 0.00 |
| O2 | 6 | 0.709 0.170 0.199 | 6 | 7.340 | -1.340 | 15.83 | 1.56 | 0.00, 0.00, 0.00, 0.00, 0.00, 0.00 |
| O3 | 6 | 0.613 0.744 0.733 | 6 | 7.338 | -1.338 | 15.36 | 1.54 | 0.00, 0.00, 0.00, 0.00, 0.00, 0.00 |
| O4 | 6 | 0.685 0.526 0.893 | 6 | 7.332 | -1.332 | 14.20 | 1.50 | 0.00, 0.00, 0.00, 0.00, 0.00, 0.00 |

For an error bar the charges were found again in r²SCAN+U with lighter settings: 500 eV, a 2×2×2 mesh, a grid of 120×120×120 points and no rVV10.

```
* Integrated atomic properties
# Integrable properties 1 to 4
# Id   cp   ncp   Name  Z   mult     Volume            Pop             Lap          electrons
  1    1    1      O    8   --   9.90810974E+01  9.46436668E+00  7.11695846E+00  7.36254870E+00
  2    2    1      O    8   --   9.91139104E+01  9.46466577E+00 -3.75711314E-03  7.36277469E+00
  3    3    1      O    8   --   9.90608864E+01  9.46456002E+00  9.06494294E-03  7.36273106E+00
  4    4    2      O    8   --   1.06647646E+02  9.35062710E+00 -3.59232097E+00  7.33322607E+00
  5    5    2      O    8   --   1.06512274E+02  9.35041559E+00 -1.16633159E+01  7.33298563E+00
  6    6    2      O    8   --   1.06419257E+02  9.35051024E+00 -1.02598754E+00  7.33310272E+00
  7    7    3      O    8   --   1.03564318E+02  9.32943295E+00 -8.35614887E-01  7.33164357E+00
  8    8    3      O    8   --   1.03576106E+02  9.32935580E+00 -3.05038739E+00  7.33157443E+00
  9    9    3      O    8   --   1.03453247E+02  9.32936298E+00 -2.29961643E+00  7.33157460E+00
  10   10   4      O    8   --   9.57630194E+01  9.41236532E+00  1.39315328E+00  7.32461783E+00
  11   11   4      O    8   --   9.58141916E+01  9.41208109E+00 -1.80812602E+00  7.32431972E+00
  12   12   4      O    8   --   9.56915811E+01  9.41216363E+00  1.26159452E+00  7.32445164E+00
  13   13   3      O    8   --   1.03564360E+02  9.32943251E+00 -8.35984608E-01  7.33164641E+00
  14   14   3      O    8   --   1.03576169E+02  9.32937379E+00 -3.05470500E+00  7.33158024E+00
  15   15   3      O    8   --   1.03452992E+02  9.32933847E+00 -2.29460914E+00  7.33155128E+00
  16   16   4      O    8   --   9.58147094E+01  9.41225356E+00 -1.80814651E+00  7.32436747E+00
  17   17   4      O    8   --   9.56921166E+01  9.41244223E+00  1.26344012E+00  7.32449996E+00
  18   18   4      O    8   --   9.57633280E+01  9.41255280E+00  1.39458413E+00  7.32464559E+00
  19   19   1      O    8   --   9.91143560E+01  9.46453889E+00 -2.91146010E-03  7.36281492E+00
  20   20   1      O    8   --   9.90614840E+01  9.46456635E+00  9.94101168E-03  7.36278681E+00
  21   21   1      O    8   --   9.90816297E+01  9.46437841E+00  7.11367122E+00  7.36259760E+00
  22   22   2      O    8   --   1.06647671E+02  9.35061369E+00 -3.58910418E+00  7.33322581E+00
  23   23   2      O    8   --   1.06511936E+02  9.35031404E+00 -1.16546745E+01  7.33295434E+00
  24   24   2      O    8   --   1.06419035E+02  9.35046385E+00 -1.02564852E+00  7.33308079E+00
  25   25   5      S    16  --   2.44578166E+01  1.23910383E+01  5.85644325E-01  2.04986586E+00
  26   26   5      S    16  --   2.44567181E+01  1.23911679E+01  3.26658773E+00  2.04979243E+00
  27   27   5      S    16  --   2.44617850E+01  1.23913633E+01  1.24030575E+01  2.04969970E+00
  28   28   5      S    16  --   2.44567492E+01  1.23922443E+01  3.26019188E+00  2.04979373E+00
  29   29   5      S    16  --   2.44617821E+01  1.23918612E+01  1.24106009E+01  2.04969994E+00
  30   30   5      S    16  --   2.44578292E+01  1.23925304E+01  5.89829857E-01  2.04986610E+00
  31   31   6      Cr   24  --   5.08897968E+01  2.12036777E+01 -4.25214137E-01  1.19513399E+01
  32   32   6      Cr   24  --   5.08897968E+01  2.12033660E+01 -4.26916085E-01  1.19513406E+01
  33   33   7      Ga   31  --   4.57607425E+01  2.76088009E+01 -1.40058703E+00  1.08434571E+01
  34   34   7      Ga   31  --   4.57607437E+01  2.76090453E+01 -1.40171502E+00  1.08434579E+01
  35    --   --    ??   --  --   1.10171211E+00  1.91416479E-04  6.05610809E-02  1.95423043E-04
  36    --   --    ??   --  --   1.10170922E+00  1.91415922E-04  6.04613835E-02  1.95424058E-04
------------------------------------------------------------------------------------------------
  Sum                            2.77165450E+03  3.97315654E+02 -1.11998605E-12  2.34000006E+02
```

critic2 took 8.5 s, reading the grids included, with 16 threads (Intel(R) Xeon(R) Processor @ 2.80GHz).

Then they were found with those settings in the hybrid HSE06, with no U.

```
       N       E                     dE             d eps       ncg     rms          rms(c)
DAV:   1    -0.290720626133E+03   -0.29072E+03   -0.26152E+00  3620   0.178E+01    0.164E+00
DAV:   2    -0.290773386433E+03   -0.52760E-01   -0.44243E-01  3844   0.573E+00    0.175E+00
DAV:   3    -0.290776650091E+03   -0.32637E-02   -0.57570E-02  4004   0.177E+00    0.156E+00
DAV:   4    -0.290777179472E+03   -0.52938E-03   -0.66241E-03  2752   0.703E-01    0.124E+00
DAV:   5    -0.290777227113E+03   -0.47641E-04   -0.20237E-03  1916   0.502E-01    0.949E-01
DAV:   6    -0.290777226815E+03    0.29790E-06   -0.65926E-04  1360   0.370E-01    0.716E-01
DAV:   7    -0.290777239954E+03   -0.13139E-04   -0.52476E-04  1260   0.361E-01    0.541E-01
DAV:   8    -0.290777265115E+03   -0.25160E-04   -0.45365E-04  1248   0.315E-01    0.410E-01
DAV:   9    -0.290777295969E+03   -0.30854E-04   -0.40212E-04  1248   0.312E-01    0.311E-01
DAV:  10    -0.290777325306E+03   -0.29338E-04   -0.33034E-04  1248   0.275E-01    0.238E-01
DAV:  11    -0.290777352092E+03   -0.26786E-04   -0.27989E-04  1248   0.263E-01    0.182E-01
DAV:  12    -0.290777375134E+03   -0.23041E-04   -0.23118E-04  1248   0.233E-01    0.140E-01
DAV:  13    -0.290777395253E+03   -0.20119E-04   -0.19654E-04  1248   0.219E-01    0.109E-01
DAV:  14    -0.290777412072E+03   -0.16819E-04   -0.16334E-04  1248   0.196E-01
   1 F= -.29077741E+03 E0= -.29077741E+03  d E =-.472702E-13  mag=     0.0000
```

```
* Integrated atomic properties
# Integrable properties 1 to 4
# Id   cp   ncp   Name  Z   mult     Volume            Pop             Lap          electrons
  1    1    1      O    8   --   9.91970812E+01  9.46854969E+00  6.74111859E+00  7.36674500E+00
  2    2    1      O    8   --   9.91654089E+01  9.46821291E+00  4.22349173E-01  7.36634641E+00
  3    3    1      O    8   --   9.91883873E+01  9.46826101E+00 -1.51972661E-01  7.36645595E+00
  4    4    2      O    8   --   1.06858210E+02  9.35224918E+00 -3.99977378E+00  7.33477681E+00
  5    5    2      O    8   --   1.06562435E+02  9.35215682E+00 -1.18234362E+01  7.33465275E+00
  6    6    2      O    8   --   1.05541890E+02  9.35193822E+00 -1.00246349E+00  7.33445622E+00
  7    7    3      O    8   --   1.03738091E+02  9.33401475E+00 -5.52752278E-01  7.33619601E+00
  8    8    3      O    8   --   1.03373365E+02  9.33369878E+00 -2.87805899E+00  7.33588972E+00
  9    9    3      O    8   --   1.03591251E+02  9.33370855E+00 -2.35353454E+00  7.33589343E+00
  10   10   4      O    8   --   9.57472971E+01  9.41368503E+00  1.30968804E+00  7.32595178E+00
  11   11   4      O    8   --   9.60376344E+01  9.41406811E+00 -1.84813440E+00  7.32631111E+00
  12   12   4      O    8   --   9.56079124E+01  9.41362940E+00  1.26659214E+00  7.32593104E+00
  13   13   3      O    8   --   1.03738318E+02  9.33402072E+00 -5.54085545E-01  7.33620596E+00
  14   14   3      O    8   --   1.03373559E+02  9.33372314E+00 -2.88239378E+00  7.33590178E+00
  15   15   3      O    8   --   1.03591098E+02  9.33369740E+00 -2.34852436E+00  7.33588461E+00
  16   16   4      O    8   --   9.60376324E+01  9.41420167E+00 -1.84789123E+00  7.32631933E+00
  17   17   4      O    8   --   9.56080521E+01  9.41386721E+00  1.26760087E+00  7.32593859E+00
  18   18   4      O    8   --   9.57471038E+01  9.41383830E+00  1.31192509E+00  7.32594630E+00
  19   19   1      O    8   --   9.91652203E+01  9.46804228E+00  4.23037277E-01  7.36634155E+00
  20   20   1      O    8   --   9.91883040E+01  9.46821904E+00 -1.53666775E-01  7.36646137E+00
  21   21   1      O    8   --   9.91969805E+01  9.46851352E+00  6.73715786E+00  7.36674485E+00
  22   22   2      O    8   --   1.06858559E+02  9.35225525E+00 -3.99517649E+00  7.33479275E+00
  23   23   2      O    8   --   1.06562238E+02  9.35207892E+00 -1.18146883E+01  7.33464203E+00
  24   24   2      O    8   --   1.05541763E+02  9.35191469E+00 -1.00176089E+00  7.33445529E+00
  25   25   5      S    16  --   2.42067044E+01  1.23827036E+01  6.32700954E-01  2.04160669E+00
  26   26   5      S    16  --   2.42076907E+01  1.23828201E+01  3.14416446E+00  2.04151995E+00
  27   27   5      S    16  --   2.42047439E+01  1.23833848E+01  1.25478309E+01  2.04178599E+00
  28   28   5      S    16  --   2.42077121E+01  1.23838949E+01  3.13781015E+00  2.04152013E+00
  29   29   5      S    16  --   2.42047373E+01  1.23838811E+01  1.25552520E+01  2.04178580E+00
  30   30   5      S    16  --   2.42066838E+01  1.23841941E+01  6.38128840E-01  2.04160433E+00
  31   31   6      Cr   24  --   5.11881181E+01  2.12076118E+01 -4.30933227E-01  1.19551838E+01
  32   32   6      Cr   24  --   5.11881223E+01  2.12072993E+01 -4.32420117E-01  1.19551900E+01
  33   33   7      Ga   31  --   4.53988968E+01  2.75948146E+01 -1.41014307E+00  1.08298575E+01
  34   34   7      Ga   31  --   4.53989171E+01  2.75950611E+01 -1.41165397E+00  1.08298580E+01
  35    --   --    ??   --  --   1.72885248E+00  3.77209707E-04  4.44708617E-01  3.82207678E-04
  36    --   --    ??   --  --   1.72883298E+00  3.77211500E-04  4.44508384E-01  3.82253813E-04
  37    --   --    ??   --  --   5.66700408E-01  8.71013699E-05 -1.31109246E-01  8.87710667E-05
------------------------------------------------------------------------------------------------
  Sum                            2.77165450E+03  3.97315051E+02 -3.55579455E-12  2.34000006E+02
```

The error bar is the root of the sum of the squares of the two changes in each element's mean. It covers the settings and the choice between these two functionals, and not the choice of how to divide space.

| Element | First run (e) | Lighter settings (e) | HSE06 (e) | ± |
| --- | --- | --- | --- | --- |
| Cr | +2.052 | +2.049 | +2.045 | 0.005 |
| Ga | +2.161 | +2.156 | +2.170 | 0.014 |
| S | +3.976 | +3.950 | +3.958 | 0.027 |
| O | -1.345 | -1.338 | -1.341 | 0.008 |

Hirshfeld's rule divides space otherwise. It shares the density at each point among the atoms in proportion to their free, neutral densities, and usually gives smaller charges. Here it was applied to the smooth valence density of the first run.

```
* Integrated atomic properties
# Integrable properties 1 to 4
# Id   cp   ncp   Name  Z   mult     Volume            Pop             Lap          electrons
  1    1    1      O    8   --   6.48085341E+01  8.23469064E+00 -2.25682308E+00  6.22578045E+00
  2    2    1      O    8   --   6.48085345E+01  8.25364856E+00 -2.26532329E+00  6.22578005E+00
  3    3    1      O    8   --   6.48085365E+01  8.23717516E+00 -2.25946931E+00  6.22578208E+00
  4    4    2      O    8   --   6.99665177E+01  8.25038673E+00 -2.13559492E+00  6.23948359E+00
  5    5    2      O    8   --   6.99666194E+01  8.25017455E+00 -2.13454895E+00  6.23948768E+00
  6    6    2      O    8   --   6.99665229E+01  8.24446814E+00 -2.14910041E+00  6.23947855E+00
  7    7    3      O    8   --   6.97304628E+01  8.24955044E+00 -2.17176040E+00  6.20923649E+00
  8    8    3      O    8   --   6.97304529E+01  8.23076642E+00 -2.17644788E+00  6.20923801E+00
  9    9    3      O    8   --   6.97304687E+01  8.22391533E+00 -2.18161700E+00  6.20922715E+00
  10   10   4      O    8   --   6.49676247E+01  8.28205394E+00 -2.14122701E+00  6.24519471E+00
  11   11   4      O    8   --   6.49675342E+01  8.27914120E+00 -2.14945182E+00  6.24518895E+00
  12   12   4      O    8   --   6.49676226E+01  8.29815078E+00 -2.14021955E+00  6.24519137E+00
  13   13   3      O    8   --   6.97304628E+01  8.24954040E+00 -2.17177052E+00  6.20923632E+00
  14   14   3      O    8   --   6.97304529E+01  8.23075444E+00 -2.17644489E+00  6.20923764E+00
  15   15   3      O    8   --   6.97304687E+01  8.22391256E+00 -2.18158763E+00  6.20922735E+00
  16   16   4      O    8   --   6.49675342E+01  8.27912645E+00 -2.14941942E+00  6.24518920E+00
  17   17   4      O    8   --   6.49676226E+01  8.29810863E+00 -2.14021250E+00  6.24519127E+00
  18   18   4      O    8   --   6.49676247E+01  8.28202598E+00 -2.14122426E+00  6.24519500E+00
  19   19   1      O    8   --   6.48085345E+01  8.25357885E+00 -2.26535801E+00  6.22577998E+00
  20   20   1      O    8   --   6.48085365E+01  8.23713553E+00 -2.25946377E+00  6.22578197E+00
  21   21   1      O    8   --   6.48085341E+01  8.23468399E+00 -2.25682415E+00  6.22578030E+00
  22   22   2      O    8   --   6.99665177E+01  8.25037623E+00 -2.13559798E+00  6.23948376E+00
  23   23   2      O    8   --   6.99666194E+01  8.25014687E+00 -2.13454960E+00  6.23948711E+00
  24   24   2      O    8   --   6.99665229E+01  8.24445436E+00 -2.14912993E+00  6.23947805E+00
  25   25   5      S    16  --   1.05780652E+02  1.52865263E+01  5.78444701E+00  5.48703490E+00
  26   26   5      S    16  --   1.05780662E+02  1.55577703E+01  5.82289436E+00  5.48703664E+00
  27   27   5      S    16  --   1.05780693E+02  1.53007678E+01  5.78282769E+00  5.48703911E+00
  28   28   5      S    16  --   1.05780662E+02  1.55565444E+01  5.82276544E+00  5.48703636E+00
  29   29   5      S    16  --   1.05780693E+02  1.53006919E+01  5.78283980E+00  5.48703838E+00
  30   30   5      S    16  --   1.05780652E+02  1.52863413E+01  5.78443101E+00  5.48703499E+00
  31   31   6      Cr   24  --   1.30312686E+02  2.29529343E+01  4.15697004E+00  1.33311314E+01
  32   32   6      Cr   24  --   1.30312686E+02  2.29526026E+01  4.15698787E+00  1.33311317E+01
  33   33   7      Ga   31  --   1.29753127E+02  2.95257424E+01  4.61449903E+00  1.24486881E+01
  34   34   7      Ga   31  --   1.29753127E+02  2.95250663E+01  4.61450403E+00  1.24486891E+01
------------------------------------------------------------------------------------------------
  Sum                            2.77165450E+03  3.95312954E+02  1.07035270E-10  2.33999998E+02
```

critic2 took 25.2 s, reading the grids included, with 16 threads (AMD EPYC).

| Element | Valence | Mean N | Hirshfeld charge (e) | Bader charge (e) |
| --- | --- | --- | --- | --- |
| Cr | 14 | 13.331 | +0.669 | +2.052 |
| Ga | 13 | 12.449 | +0.551 | +2.161 |
| S | 6 | 5.487 | +0.513 | +3.976 |
| O | 6 | 6.230 | -0.230 | -1.345 |

The nominal charges are oxidation states that were assumed with the composition, and not calculated, so they need not be this structure's. Against them the mean Bader charges are Cr +2.05 for +3 (68%), Ga +2.16 for +3 (72%), S +3.98 for +6 (66%) and O -1.35 for -2 (67%).

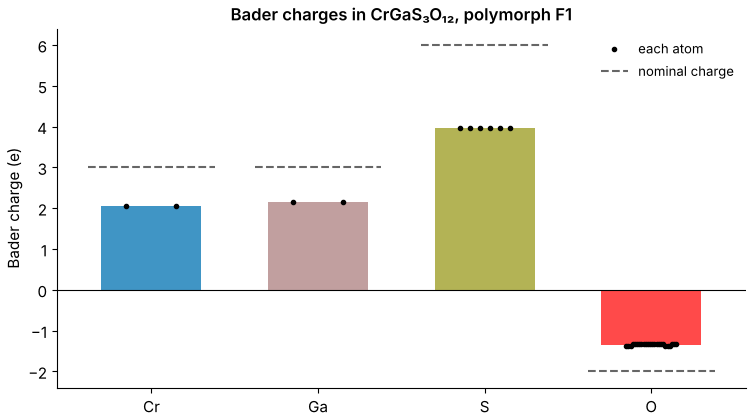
Ordering F1-1 (R-3). The Bader charge of each atom (dots) and each element's mean (bars), with the assumed nominal charges (dashed).

Neighbours are pairs with no third atom in the sphere that they span, and within 1.2 times either atom's nearest distance, with each distance scaled by the two covalent radii. A contact with under a fifth of the density of the densest one between the same elements is left out, as is one whose line dips twice. Along each pair's straight line the density of all electrons was interpolated, and its least value found. That lies close to the bond critical point of an unbent bond. It is low where closed shells touch, and higher where electrons are shared. Its place divides the distance into two radii.

| Pair | Distance (Å) | In the cell | Least density (e/Å³) | First radius (Å) | Second radius (Å) |
| --- | --- | --- | --- | --- | --- |
| S–O3 | 1.467 | 6 | 2.116 | 0.59 | 0.88 |
| S–O2 | 1.467 | 6 | 2.107 | 0.59 | 0.88 |
| S–O1 | 1.468 | 6 | 2.085 | 0.59 | 0.88 |
| S–O4 | 1.480 | 6 | 2.062 | 0.59 | 0.89 |
| Ga–O1 | 1.951 | 6 | 0.581 | 0.94 | 1.01 |
| Ga–O3 | 1.952 | 6 | 0.601 | 0.94 | 1.02 |
| Cr–O4 | 1.950 | 6 | 0.593 | 0.94 | 1.01 |
| Cr–O2 | 1.976 | 6 | 0.538 | 0.95 | 1.03 |

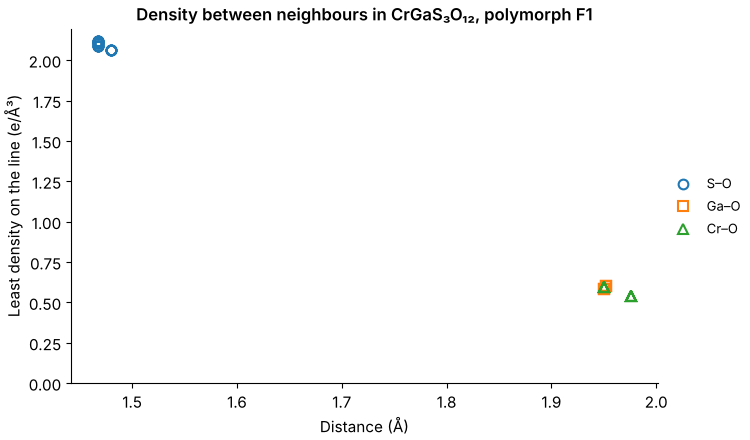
Ordering F1-1 (R-3). The least electron density on the straight line between each pair of neighbours, against their distance.

This is the density in e/Å³ along the densest contact of each pair of elements, against the share of the way from the first atom to the second.

| Share | S–O, 1.47 Å | Ga–O, 1.95 Å | Cr–O, 1.95 Å |
| --- | --- | --- | --- |
| 0.15 | 50.6 | 47.2 | 16.1 |
| 0.20 | 18.8 | 20.8 | 11.1 |
| 0.25 | 6.96 | 8.25 | 6.48 |
| 0.30 | 3.25 | 3.36 | 3.32 |
| 0.35 | 2.27 | 1.53 | 1.67 |
| 0.40 | 2.12 | 0.856 | 0.921 |
| 0.45 | 2.19 | 0.627 | 0.637 |
| 0.50 | 2.35 | 0.611 | 0.6 |
| 0.55 | 2.61 | 0.728 | 0.72 |
| 0.60 | 2.98 | 0.988 | 0.99 |
| 0.65 | 3.5 | 1.44 | 1.45 |
| 0.70 | 4.18 | 2.14 | 2.17 |
| 0.75 | 5.01 | 3.22 | 3.27 |
| 0.80 | 6.04 | 4.73 | 4.79 |
| 0.85 | 9.09 | 6.59 | 6.68 |

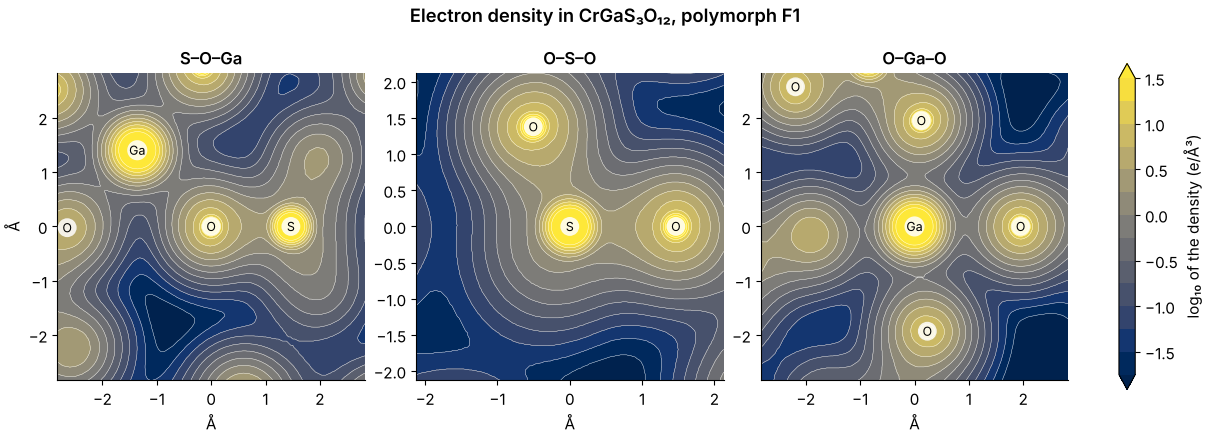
Ordering F1-1 (R-3). The density of all electrons in planes through S–O–Ga, O–S–O and O–Ga–O, with contours a quarter of a decade apart. Atoms within 0.35 Å of a plane are labelled.

The electron localisation function, ELF, is near 1 where electrons pair, 0.5 in a uniform gas, and near 0 between closed shells. It was found from the smooth valence orbitals, as the mean of the two spins', on a grid of 48×48×54 points, so it is only qualitative near a nucleus, and means nothing inside the cores. These are its values along the same lines.

| Share | S–O | Ga–O | Cr–O |
| --- | --- | --- | --- |
| 0.25 | 0.44 | 0.06 | 0.66 |
| 0.30 | 0.64 | 0.12 | 0.55 |
| 0.35 | 0.76 | 0.15 | 0.35 |
| 0.40 | 0.81 | 0.14 | 0.15 |
| 0.45 | 0.84 | 0.13 | 0.08 |
| 0.50 | 0.85 | 0.24 | 0.17 |
| 0.55 | 0.84 | 0.50 | 0.43 |
| 0.60 | 0.82 | 0.74 | 0.72 |
| 0.65 | 0.78 | 0.84 | 0.84 |
| 0.70 | 0.71 | 0.85 | 0.86 |
| 0.75 | 0.60 | 0.83 | 0.84 |

| Pair | Mean ELF where the density is least |
| --- | --- |
| S–O | 0.81 |
| Ga–O | 0.17 |
| Cr–O | 0.11 |

Its maxima above 0.6 that lie over 0.45 Å from every nucleus mark bonding pairs, lone pairs, or the closed outer shell of an anion or a cation. One this close to a heavy atom can lie inside its core. In a void with almost no density the function is unreliable. Those over 0.5 Å beyond the nearest atom's covalent radius aren't listed. This is the highest beside each site.

| Nearest site | ELF | Fractional position | Distance (Å) | Next nearest | Its distance (Å) |
| --- | --- | --- | --- | --- | --- |
| O4 | 1.00 | 0.729 0.792 0.074 | 1.16 | S | 2.20 |
| O3 | 0.98 | 0.521 0.229 0.278 | 1.16 | S | 1.95 |
| O1 | 0.97 | 0.333 0.979 0.593 | 1.15 | Ga | 1.97 |
| O2 | 0.89 | 0.292 0.792 0.741 | 0.61 | S | 1.81 |
| S | 0.85 | 0.417 0.479 0.185 | 0.73 | O4 | 0.76 |
| Cr | 0.79 | 0.750 0.375 0.111 | 0.50 | O2 | 1.68 |

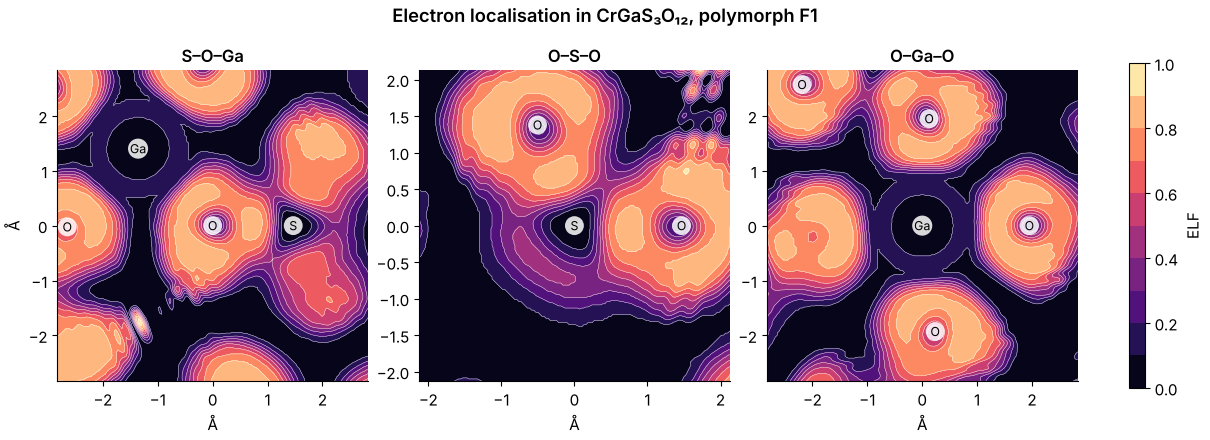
Ordering F1-1 (R-3). The electron localisation function of the valence electrons in planes through S–O–Ga, O–S–O and O–Ga–O. Atoms within 0.35 Å of a plane are labelled, and values inside their cores mean nothing. Any specks or ragged edges where the density is low are numerical noise.

VASP averages an electron's electrostatic energy in the smooth density over a small sphere round each nucleus. Between atoms of one element, a lower energy tends to bind the core electrons more tightly. It isn't a core level, which also feels exchange and correlation, and the true shape of the atom's own shells inside its sphere. So calculated core levels can split by more or less. These are VASP's values in eV, with the atoms in order of atomic number.

```
 average (electrostatic) potential at core
       1-121.2011       2-121.2013       3-121.2011       4-121.1210       5-121.1210
       6-121.1211       7-121.1188       8-121.1189       9-121.1191      10-121.1746
      11-121.1747      12-121.1745      13-121.1189      14-121.1189      15-121.1191
      16-121.1747      17-121.1746      18-121.1746      19-121.2013      20-121.2011
      21-121.2012      22-121.1210      23-121.1210      24-121.1211      25-145.6685
      26-145.6686      27-145.6685      28-145.6686      29-145.6685      30-145.6685
      31-100.7181      32-100.7180      33-117.6235      34-117.6235
```

| Site | Energy at the core (eV) | Below the element's mean (eV) | Madelung potential of the Bader charges (V) | Of the nominal charges (V) |
| --- | --- | --- | --- | --- |
| Cr | -100.718 | 0.00 | -23.97 | -35.29 |
| Ga | -117.624 | 0.00 | -25.38 | -36.16 |
| S | -145.669 | 0.00 | -46.49 | -69.80 |
| O1 | -121.201 | +0.05 | +23.23 | +34.22 |
| O2 | -121.121 | -0.03 | +21.66 | +32.55 |
| O3 | -121.119 | -0.03 | +21.11 | +31.37 |
| O4 | -121.175 | +0.02 | +22.40 | +33.69 |

The Madelung potentials are Ewald sums over point charges at the other nuclei. A higher one binds electrons more tightly, but it leaves out the atom's own charge and the shapes of its neighbours, so it need not follow small shifts. Their energy, E = ½ Σ qV, is -29.86 eV per atom with the Bader charges and -66.52 with the nominal ones.

### Ordering F1-3 (P1)

The cell has 34 atoms, and these vectors in Å, which fix the axes x, y and z and all fractional coordinates: a₁ = (8.0460, 0.0017, 0.0024); a₂ = (4.0241, 6.9698, 0.0018); a₃ = (4.0224, 2.3235, 7.3220). The density is that of r²SCAN+rVV10 in VASP at 600 eV, on a 3×3×3 mesh of k-points, and is tabulated on a grid of 144×144×150 points. A Hubbard U − J of 2.3 eV on the d shell of Cr is added, as calculated in VASP for this composition, chosen within the range tried to match HSE06's moment, and the structure is kept as it was relaxed, without a U and with the relaxation's own spins. The spins are parallel, as in the relaxation, which need not be the lowest order.

```
       N       E                     dE             d eps       ncg     rms          rms(c)
DAV:   1     0.498582074415E+04    0.49858E+04   -0.11456E+05  8936   0.201E+03
DAV:   2     0.588970776331E+03   -0.43968E+04   -0.41784E+04 11240   0.103E+03
DAV:   3    -0.315534638638E+03   -0.90451E+03   -0.85658E+03 15328   0.456E+02
DAV:   4    -0.403954044522E+03   -0.88419E+02   -0.86834E+02 16784   0.180E+02
DAV:   5    -0.408417436278E+03   -0.44634E+01   -0.42000E+01 15880   0.355E+01
DAV:   6    -0.408962582802E+03   -0.54515E+00   -0.51798E+00 16864   0.103E+01    0.482E+01
DAV:   7    -0.299812192730E+03    0.10915E+03   -0.90887E+01 15776   0.636E+01    0.277E+01
DAV:   8    -0.295756747738E+03    0.40554E+01   -0.22815E+01 16248   0.308E+01    0.182E+01
DAV:   9    -0.295432144579E+03    0.32460E+00   -0.84223E+00 16328   0.187E+01    0.110E+01
DAV:  10    -0.296041101418E+03   -0.60896E+00   -0.13460E+00 15752   0.123E+01    0.407E+00
DAV:  11    -0.296148396333E+03   -0.10729E+00   -0.20481E-01 15280   0.331E+00    0.143E+00
DAV:  12    -0.296144452327E+03    0.39440E-02   -0.10852E-01 16200   0.487E+00    0.765E-01
DAV:  13    -0.296146237377E+03   -0.17850E-02   -0.16018E-02 15488   0.866E-01    0.523E-01
DAV:  14    -0.296146957516E+03   -0.72014E-03   -0.37343E-03 16632   0.747E-01    0.441E-01
DAV:  15    -0.296146975901E+03   -0.18385E-04   -0.11262E-03 15680   0.195E-01    0.234E-01
DAV:  16    -0.296146884595E+03    0.91306E-04   -0.53783E-04 16160   0.125E-01    0.162E-01
DAV:  17    -0.296146777057E+03    0.10754E-03   -0.10978E-04 11792   0.565E-02    0.127E-01
DAV:  18    -0.296146535720E+03    0.24134E-03   -0.77609E-05 11112   0.579E-02    0.291E-02
DAV:  19    -0.296146557475E+03   -0.21755E-04   -0.55581E-05 10408   0.827E-02    0.452E-02
DAV:  20    -0.296146487838E+03    0.69637E-04   -0.23119E-05  7968   0.432E-02    0.734E-03
DAV:  21    -0.296146517265E+03   -0.29428E-04   -0.61532E-06  7080   0.345E-02    0.245E-02
DAV:  22    -0.296146480053E+03    0.37212E-04   -0.45659E-06  7232   0.279E-02    0.301E-03
DAV:  23    -0.296146478084E+03    0.19694E-05   -0.39270E-06  7104   0.264E-02
   1 F= -.29614648E+03 E0= -.29614648E+03  d E =-.102811E-41  mag=     6.0000
```

This is critic2's table, with the atoms in order of atomic number. Volumes are in bohr³, each of 0.14818 Å³. The last column has the valence electrons in each basin, and the columns cp, ncp and mult, which label the sites, aren't used. Nor are Pop and Lap, the sums of the whole density and its Laplacian, which the cusps spoil.

```
* Integrated atomic properties
# Integrable properties 1 to 4
# Id   cp   ncp   Name  Z   mult     Volume            Pop             Lap          electrons
  1    1    1      O    8   --   9.92990665E+01  9.36660846E+00  4.82192682E-02  7.37007317E+00
  2    2    2      O    8   --   9.93767735E+01  9.37260518E+00  1.06097115E+00  7.37153374E+00
  3    3    3      O    8   --   9.92778850E+01  9.38535343E+00 -2.12183305E-01  7.36941729E+00
  4    4    4      O    8   --   1.06784547E+02  9.33827395E+00 -2.34284894E-01  7.33828440E+00
  5    5    5      O    8   --   1.06285490E+02  9.33644972E+00 -1.90333539E+00  7.33746672E+00
  6    6    6      O    8   --   1.06542517E+02  9.34546685E+00 -6.49905487E-01  7.33763879E+00
  7    7    7      O    8   --   1.03435323E+02  9.34024608E+00 -2.62884139E-01  7.33653165E+00
  8    8    8      O    8   --   1.03358340E+02  9.34874000E+00 -4.54371603E-01  7.33642339E+00
  9    9    9      O    8   --   1.03396596E+02  9.33388309E+00 -3.34205412E+00  7.33540115E+00
  10   10   10     O    8   --   9.59325811E+01  9.34056916E+00  7.10174051E-01  7.33234478E+00
  11   11   11     O    8   --   9.58064014E+01  9.35539849E+00  2.27156601E-01  7.33250397E+00
  12   12   12     O    8   --   9.58002748E+01  9.34531214E+00 -3.09643700E-02  7.33187403E+00
  13   13   13     O    8   --   1.03117413E+02  9.32672105E+00 -3.24721671E-01  7.32169174E+00
  14   14   14     O    8   --   1.03423173E+02  9.35183590E+00  4.10137553E-01  7.32235202E+00
  15   15   15     O    8   --   1.03046352E+02  9.32470117E+00 -5.30468680E-01  7.32142782E+00
  16   16   16     O    8   --   9.60399613E+01  9.37865581E+00  5.21897746E-01  7.35073396E+00
  17   17   17     O    8   --   9.61747964E+01  9.37408553E+00  3.32671088E-01  7.35169620E+00
  18   18   18     O    8   --   9.61322607E+01  9.35889918E+00  1.03316713E+00  7.35214474E+00
  19   19   19     O    8   --   9.93896361E+01  9.35699739E+00  1.04772829E+00  7.35708228E+00
  20   20   20     O    8   --   9.91667522E+01  9.35477403E+00 -4.28530906E-02  7.35874910E+00
  21   21   21     O    8   --   9.92071489E+01  9.35287306E+00  5.89135860E-02  7.35807511E+00
  22   22   22     O    8   --   1.06985775E+02  9.34387817E+00 -1.84973956E-01  7.34839628E+00
  23   23   23     O    8   --   1.06828661E+02  9.34669212E+00 -1.05585158E+00  7.34763474E+00
  24   24   24     O    8   --   1.07047054E+02  9.34758905E+00  3.06904748E-02  7.34833211E+00
  25   25   25     S    16  --   2.41838747E+01  1.19077094E+01  1.02115269E+00  2.02609233E+00
  26   26   26     S    16  --   2.42409018E+01  1.24444044E+01  2.31131309E+00  2.02761589E+00
  27   27   27     S    16  --   2.41937492E+01  1.20002574E+01  5.00989342E-01  2.02583453E+00
  28   28   28     S    16  --   2.41503881E+01  1.19089735E+01 -1.30877103E+00  2.02528260E+00
  29   29   29     S    16  --   2.41879660E+01  1.23455303E+01  1.13921591E+00  2.02616353E+00
  30   30   30     S    16  --   2.41918195E+01  1.18795297E+01  1.00316413E+00  2.02579344E+00
  31   31   31     Cr   24  --   5.10920046E+01  2.14791711E+01 -1.09005579E+00  1.19333537E+01
  32   32   32     Cr   24  --   5.08151872E+01  2.15205832E+01 -2.83822135E-01  1.19475708E+01
  33   33   33     Ga   31  --   4.54619800E+01  2.83786344E+01 -1.79311064E-01  1.08538645E+01
  34   34   34     Ga   31  --   4.56940995E+01  2.79302255E+01  6.33250201E-01  1.08406188E+01
------------------------------------------------------------------------------------------------
  Sum                            2.77006675E+03  3.96221628E+02 -5.32240918E-12  2.33999999E+02
```

critic2 took 9.4 s, reading the grids included, with 16 threads (Intel(R) Xeon(R) Processor).

The basins hold 234.000 of the cell's 234 valence electrons, and fill 410.48 of its 410.48 Å³. An atom's charge is the valence count that the calculation gives it, less the electrons N in its basin. Its radius is that of a sphere of the basin's volume.

The moments are sums of VASP's spin density in soft-edged spheres round the atoms, as large as can be without overlapping (radii Cr 0.89 Å). They miss the spin between the spheres, so they can lie below VASP's projected moments.

| Site | Atoms | Fractional position | Valence | N | Charge (e) | Volume (Å³) | Radius (Å) | Moment in a sphere (μB) |
| --- | --- | --- | --- | --- | --- | --- | --- | --- |
| Cr1 | 1 | 0.143 0.144 0.569 | 14 | 11.933 | +2.067 | 7.57 | 1.22 | +2.45 |
| Cr2 | 1 | 0.348 0.349 0.955 | 14 | 11.948 | +2.052 | 7.53 | 1.22 | +2.45 |
| Ga1 | 1 | 0.650 0.652 0.046 | 13 | 10.854 | +2.146 | 6.74 | 1.17 | 0.00 |
| Ga2 | 1 | 0.856 0.857 0.430 | 13 | 10.841 | +2.159 | 6.77 | 1.17 | 0.00 |
| S1 | 1 | 0.543 0.961 0.247 | 6 | 2.026 | +3.974 | 3.58 | 0.95 | 0.00 |
| S2 | 1 | 0.959 0.249 0.248 | 6 | 2.028 | +3.972 | 3.59 | 0.95 | 0.00 |
| S3 | 1 | 0.248 0.545 0.247 | 6 | 2.026 | +3.974 | 3.59 | 0.95 | 0.00 |
| S4 | 1 | 0.037 0.752 0.752 | 6 | 2.025 | +3.975 | 3.58 | 0.95 | 0.00 |
| S5 | 1 | 0.751 0.460 0.752 | 6 | 2.026 | +3.974 | 3.58 | 0.95 | 0.00 |
| S6 | 1 | 0.458 0.039 0.752 | 6 | 2.026 | +3.974 | 3.58 | 0.95 | 0.00 |
| O1 | 1 | 0.609 0.016 0.576 | 6 | 7.370 | -1.370 | 14.71 | 1.52 | 0.00 |
| O2 | 1 | 0.014 0.799 0.577 | 6 | 7.372 | -1.372 | 14.73 | 1.52 | 0.00 |
| O3 | 1 | 0.798 0.611 0.576 | 6 | 7.369 | -1.369 | 14.71 | 1.52 | 0.00 |
| O4 | 1 | 0.490 0.170 0.801 | 6 | 7.338 | -1.338 | 15.82 | 1.56 | 0.00 |
| O5 | 1 | 0.538 0.492 0.801 | 6 | 7.338 | -1.338 | 15.75 | 1.55 | 0.00 |
| O6 | 1 | 0.168 0.539 0.802 | 6 | 7.338 | -1.338 | 15.79 | 1.56 | 0.00 |
| O7 | 1 | 0.121 0.747 0.266 | 6 | 7.337 | -1.337 | 15.33 | 1.54 | 0.00 |
| O8 | 1 | 0.746 0.867 0.265 | 6 | 7.336 | -1.336 | 15.32 | 1.54 | 0.00 |
| O9 | 1 | 0.866 0.122 0.264 | 6 | 7.335 | -1.335 | 15.32 | 1.54 | 0.00 |
| O10 | 1 | 0.208 0.530 0.104 | 6 | 7.332 | -1.332 | 14.22 | 1.50 | +0.01 |
| O11 | 1 | 0.158 0.209 0.107 | 6 | 7.332 | -1.332 | 14.20 | 1.50 | +0.01 |
| O12 | 1 | 0.528 0.158 0.105 | 6 | 7.332 | -1.332 | 14.20 | 1.50 | +0.01 |
| O13 | 1 | 0.878 0.257 0.734 | 6 | 7.322 | -1.322 | 15.28 | 1.54 | 0.00 |
| O14 | 1 | 0.255 0.133 0.733 | 6 | 7.322 | -1.322 | 15.33 | 1.54 | 0.00 |
| O15 | 1 | 0.132 0.879 0.733 | 6 | 7.321 | -1.321 | 15.27 | 1.54 | 0.00 |
| O16 | 1 | 0.840 0.793 0.894 | 6 | 7.351 | -1.351 | 14.23 | 1.50 | 0.00 |
| O17 | 1 | 0.473 0.842 0.893 | 6 | 7.352 | -1.352 | 14.25 | 1.50 | 0.00 |
| O18 | 1 | 0.792 0.475 0.893 | 6 | 7.352 | -1.352 | 14.25 | 1.50 | 0.00 |
| O19 | 1 | 0.982 0.200 0.424 | 6 | 7.357 | -1.357 | 14.73 | 1.52 | +0.01 |
| O20 | 1 | 0.199 0.393 0.422 | 6 | 7.359 | -1.359 | 14.70 | 1.52 | +0.01 |
| O21 | 1 | 0.392 0.985 0.423 | 6 | 7.358 | -1.358 | 14.70 | 1.52 | +0.01 |
| O22 | 1 | 0.510 0.830 0.198 | 6 | 7.348 | -1.348 | 15.85 | 1.56 | 0.00 |
| O23 | 1 | 0.461 0.511 0.198 | 6 | 7.348 | -1.348 | 15.83 | 1.56 | 0.00 |
| O24 | 1 | 0.828 0.462 0.199 | 6 | 7.348 | -1.348 | 15.86 | 1.56 | 0.00 |

For an error bar the charges were found again in r²SCAN+U with lighter settings: 500 eV, a 2×2×2 mesh, a grid of 120×120×120 points and no rVV10.

```
* Integrated atomic properties
# Integrable properties 1 to 4
# Id   cp   ncp   Name  Z   mult     Volume            Pop             Lap          electrons
  1    1    1      O    8   --   9.90050201E+01  9.49009252E+00 -2.40621981E-01  7.36240813E+00
  2    2    2      O    8   --   9.90106832E+01  9.37156417E+00  3.91530470E+00  7.36348079E+00
  3    3    3      O    8   --   9.90196495E+01  9.40461309E+00  2.15293092E-01  7.36202284E+00
  4    4    4      O    8   --   1.06327874E+02  9.33675586E+00 -6.20512629E+00  7.33152928E+00
  5    5    5      O    8   --   1.05139619E+02  9.33808958E+00 -2.00560150E+00  7.33132878E+00
  6    6    6      O    8   --   1.06356282E+02  9.36076640E+00 -2.16657479E-01  7.33135598E+00
  7    7    7      O    8   --   1.03296526E+02  9.33219830E+00 -5.33973580E-02  7.33004295E+00
  8    8    8      O    8   --   1.03267437E+02  9.32832520E+00 -3.26619365E-01  7.32986748E+00
  9    9    9      O    8   --   1.03130769E+02  9.31799434E+00  2.27852670E+00  7.32910852E+00
  10   10   10     O    8   --   9.61518652E+01  9.31132458E+00  1.48491205E-02  7.32446605E+00
  11   11   11     O    8   --   9.56306515E+01  9.38965340E+00  7.13006059E-01  7.32523901E+00
  12   12   12     O    8   --   9.58257492E+01  9.33289344E+00  8.94248388E-01  7.32442799E+00
  13   13   13     O    8   --   1.03019915E+02  9.34523488E+00 -2.46490843E-01  7.31531460E+00
  14   14   14     O    8   --   1.03404657E+02  9.32324785E+00 -2.48845019E+00  7.31605408E+00
  15   15   15     O    8   --   1.02818880E+02  9.32463813E+00 -1.43231238E+00  7.31541841E+00
  16   16   16     O    8   --   9.58719744E+01  9.35649935E+00 -8.24619750E-02  7.34319374E+00
  17   17   17     O    8   --   9.60605238E+01  9.42342908E+00  5.93161076E-01  7.34405653E+00
  18   18   18     O    8   --   9.61939717E+01  9.43644492E+00 -1.06429839E+00  7.34398937E+00
  19   19   19     O    8   --   9.90545603E+01  9.38839335E+00  6.12652568E+00  7.34946751E+00
  20   20   20     O    8   --   9.89319460E+01  9.35152578E+00  1.09812720E-01  7.35205191E+00
  21   21   21     O    8   --   9.89271247E+01  9.39455543E+00  3.29989095E-02  7.35103293E+00
  22   22   22     O    8   --   1.06509863E+02  9.33561031E+00 -4.06822533E+00  7.34143893E+00
  23   23   23     O    8   --   1.05688343E+02  9.32830057E+00 -2.16669163E+00  7.34122239E+00
  24   24   24     O    8   --   1.06836436E+02  9.33125772E+00 -6.46524153E-01  7.34198936E+00
  25   25   25     S    16  --   2.44745384E+01  1.20406022E+01  4.95368679E+00  2.05139350E+00
  26   26   26     S    16  --   2.45289158E+01  1.22812232E+01 -8.52843100E+00  2.05266402E+00
  27   27   27     S    16  --   2.44779251E+01  1.18321901E+01  2.11307857E+00  2.05070394E+00
  28   28   28     S    16  --   2.44454611E+01  1.18686674E+01 -1.91190443E+00  2.05079767E+00
  29   29   29     S    16  --   2.44821397E+01  1.20518411E+01  2.62353111E+00  2.05148958E+00
  30   30   30     S    16  --   2.44868881E+01  1.24468303E+01  8.13199053E+00  2.05151648E+00
  31   31   31     Cr   24  --   5.11704263E+01  2.12506811E+01  3.75375098E-01  1.19358272E+01
  32   32   32     Cr   24  --   5.09310622E+01  2.11913164E+01 -6.10901018E-01  1.19508308E+01
  33   33   33     Ga   31  --   4.56883894E+01  2.79245419E+01  2.80322308E-01  1.08586743E+01
  34   34   34     Ga   31  --   4.58837499E+01  2.76444026E+01 -1.45257106E+00  1.08446842E+01
  35    --   --    ??   --  --   1.72594328E+00  4.06756939E-04  3.28556613E-01  4.09577760E-04
  36    --   --    ??   --  --   1.72629911E+00  4.06988987E-04  2.96721953E-01  4.09705788E-04
  37    --   --    ??   --  --   5.64693599E-01  9.53845226E-05 -2.49703049E-01  9.63401558E-05
------------------------------------------------------------------------------------------------
  Sum                            2.77006675E+03  3.95186613E+02 -3.47080698E-12  2.34000005E+02
```

critic2 took 6.8 s, reading the grids included, with 16 threads (Intel(R) Xeon(R) Processor @ 2.80GHz).

Then they were found with those settings in the hybrid HSE06, with no U.

```
       N       E                     dE             d eps       ncg     rms          rms(c)
DAV:   1    -0.290669364851E+03   -0.29067E+03   -0.25502E+00  7276   0.179E+01    0.161E+00
DAV:   2    -0.290728227800E+03   -0.58863E-01   -0.50742E-01  7680   0.591E+00    0.180E+00
DAV:   3    -0.290731782035E+03   -0.35542E-02   -0.59191E-02  8088   0.164E+00    0.161E+00
DAV:   4    -0.290732297497E+03   -0.51546E-03   -0.64078E-03  5404   0.651E-01    0.128E+00
DAV:   5    -0.290732369973E+03   -0.72476E-04   -0.21272E-03  3756   0.455E-01    0.975E-01
DAV:   6    -0.290732367747E+03    0.22257E-05   -0.59841E-04  2696   0.377E-01    0.735E-01
DAV:   7    -0.290732379503E+03   -0.11756E-04   -0.52208E-04  2532   0.332E-01    0.555E-01
DAV:   8    -0.290732402896E+03   -0.23393E-04   -0.43847E-04  2496   0.327E-01    0.420E-01
DAV:   9    -0.290732433650E+03   -0.30755E-04   -0.40279E-04  2532   0.288E-01    0.319E-01
DAV:  10    -0.290732462971E+03   -0.29321E-04   -0.32491E-04  2496   0.284E-01    0.243E-01
DAV:  11    -0.290732489705E+03   -0.26733E-04   -0.27893E-04  2496   0.244E-01    0.186E-01
DAV:  12    -0.290732512944E+03   -0.23239E-04   -0.23019E-04  2496   0.239E-01    0.144E-01
DAV:  13    -0.290732533151E+03   -0.20208E-04   -0.19696E-04  2496   0.204E-01    0.112E-01
DAV:  14    -0.290732550054E+03   -0.16903E-04   -0.16260E-04  2492   0.201E-01
   1 F= -.29073255E+03 E0= -.29073255E+03  d E =-.341261E-19  mag=     6.0000
```

```
* Integrated atomic properties
# Integrable properties 1 to 4
# Id   cp   ncp   Name  Z   mult     Volume            Pop             Lap          electrons
  1    1    1      O    8   --   9.91135399E+01  9.49369236E+00 -2.53121832E-01  7.36610633E+00
  2    2    2      O    8   --   9.91146541E+01  9.37527395E+00  3.90859749E+00  7.36722889E+00
  3    3    3      O    8   --   9.91269245E+01  9.40827759E+00  2.47776365E-01  7.36574082E+00
  4    4    4      O    8   --   1.06392795E+02  9.33840506E+00 -6.30828095E+00  7.33311705E+00
  5    5    5      O    8   --   1.05163671E+02  9.33974978E+00 -2.00341457E+00  7.33292635E+00
  6    6    6      O    8   --   1.06087475E+02  9.36234565E+00  1.70157470E-02  7.33288204E+00
  7    7    7      O    8   --   1.03383504E+02  9.33675439E+00 -5.92756428E-02  7.33456587E+00
  8    8    8      O    8   --   1.03362167E+02  9.33290447E+00 -2.88109293E-01  7.33440977E+00
  9    9    9      O    8   --   1.03220031E+02  9.32260122E+00  2.27506079E+00  7.33367214E+00
  10   10   10     O    8   --   9.61517887E+01  9.31293842E+00  1.15853595E-01  7.32604103E+00
  11   11   11     O    8   --   9.56263737E+01  9.39123528E+00  7.06691596E-01  7.32681832E+00
  12   12   12     O    8   --   9.58265092E+01  9.33451262E+00  8.99687074E-01  7.32601680E+00
  13   13   13     O    8   --   1.02983963E+02  9.34671325E+00 -2.20027595E-01  7.31675845E+00
  14   14   14     O    8   --   1.03379151E+02  9.32478519E+00 -2.43357269E+00  7.31754686E+00
  15   15   15     O    8   --   1.02777738E+02  9.32611601E+00 -1.47900232E+00  7.31684848E+00
  16   16   16     O    8   --   9.59943255E+01  9.36092209E+00 -1.13293191E-01  7.34766793E+00
  17   17   17     O    8   --   9.61803431E+01  9.42782199E+00  5.55288412E-01  7.34853236E+00
  18   18   18     O    8   --   9.63102043E+01  9.44081984E+00 -1.05610673E+00  7.34844984E+00
  19   19   19     O    8   --   9.90316215E+01  9.38975256E+00  6.11419446E+00  7.35080833E+00
  20   20   20     O    8   --   9.89102549E+01  9.35269264E+00  1.33305990E-01  7.35318840E+00
  21   21   21     O    8   --   9.89055961E+01  9.39572905E+00 -5.10106334E-04  7.35219977E+00
  22   22   22     O    8   --   1.06705371E+02  9.33981943E+00 -4.14972125E+00  7.34562687E+00
  23   23   23     O    8   --   1.05843673E+02  9.33254603E+00 -2.17041631E+00  7.34544283E+00
  24   24   24     O    8   --   1.07040403E+02  9.33549732E+00 -6.25452547E-01  7.34620590E+00
  25   25   25     S    16  --   2.42270026E+01  1.20326712E+01  5.00544970E+00  2.04346126E+00
  26   26   26     S    16  --   2.42781519E+01  1.22731315E+01 -8.58447853E+00  2.04458198E+00
  27   27   27     S    16  --   2.42307411E+01  1.18242763E+01  2.07784860E+00  2.04278484E+00
  28   28   28     S    16  --   2.41961675E+01  1.18605026E+01 -1.91669312E+00  2.04263371E+00
  29   29   29     S    16  --   2.42318215E+01  1.20436988E+01  2.60383216E+00  2.04335140E+00
  30   30   30     S    16  --   2.42361008E+01  1.24387052E+01  8.22806330E+00  2.04340424E+00
  31   31   31     Cr   24  --   5.14573789E+01  2.12544202E+01  3.43472576E-01  1.19394966E+01
  32   32   32     Cr   24  --   5.12273285E+01  2.11952189E+01 -6.33758775E-01  1.19546584E+01
  33   33   33     Ga   31  --   4.53434380E+01  2.79107267E+01  2.93783727E-01  1.08451353E+01
  34   34   34     Ga   31  --   4.55166469E+01  2.76301817E+01 -1.42931132E+00  1.08307488E+01
  35    --   --    ??   --  --   1.78206961E+00  3.89220880E-04  3.40333395E-01  3.95560902E-04
  36    --   --    ??   --  --   1.78349706E+00  3.88950573E-04  3.07146422E-01  3.94950450E-04
  37    --   --    ??   --  --   6.38609064E-01  1.09035519E-04 -3.22208697E-01  1.11192441E-04
  38    --   --    ??   --  --   2.85719999E-01  4.40992609E-05 -1.26645923E-01  4.51132674E-05
------------------------------------------------------------------------------------------------
  Sum                            2.77006675E+03  3.95186371E+02 -3.95497524E-12  2.34000005E+02
```

The error bar is the root of the sum of the squares of the two changes in each element's mean. It covers the settings and the choice between these two functionals, and not the choice of how to divide space.

| Element | First run (e) | Lighter settings (e) | HSE06 (e) | ± |
| --- | --- | --- | --- | --- |
| Cr | +2.059 | +2.057 | +2.053 | 0.005 |
| Ga | +2.153 | +2.148 | +2.162 | 0.014 |
| S | +3.974 | +3.949 | +3.957 | 0.027 |
| O | -1.344 | -1.338 | -1.340 | 0.008 |

Hirshfeld's rule divides space otherwise. It shares the density at each point among the atoms in proportion to their free, neutral densities, and usually gives smaller charges. Here it was applied to the smooth valence density of the first run.

```
* Integrated atomic properties
# Integrable properties 1 to 4
# Id   cp   ncp   Name  Z   mult     Volume            Pop             Lap          electrons
  1    1    1      O    8   --   6.47274791E+01  8.23318152E+00 -2.26261832E+00  6.22582955E+00
  2    2    2      O    8   --   6.47018159E+01  8.23770080E+00 -2.26232276E+00  6.22577548E+00
  3    3    3      O    8   --   6.47606497E+01  8.25255791E+00 -2.27006014E+00  6.22580997E+00
  4    4    4      O    8   --   6.98973879E+01  8.24814136E+00 -2.13311734E+00  6.24065332E+00
  5    5    5      O    8   --   6.97729521E+01  8.24710435E+00 -2.14633115E+00  6.24062973E+00
  6    6    6      O    8   --   6.97610260E+01  8.25601431E+00 -2.13336998E+00  6.24069153E+00
  7    7    7      O    8   --   6.97339575E+01  8.22403889E+00 -2.17396898E+00  6.20959514E+00
  8    8    8      O    8   --   6.97149636E+01  8.23257734E+00 -2.16808922E+00  6.20953553E+00
  9    9    9      O    8   --   6.98248840E+01  8.21875966E+00 -2.17806211E+00  6.20956360E+00
  10   10   10     O    8   --   6.50908269E+01  8.25975091E+00 -2.14451990E+00  6.24436481E+00
  11   11   11     O    8   --   6.49931171E+01  8.27461184E+00 -2.15851288E+00  6.24456880E+00
  12   12   12     O    8   --   6.50543160E+01  8.26505965E+00 -2.14713392E+00  6.24447491E+00
  13   13   13     O    8   --   6.99236268E+01  8.24565304E+00 -2.11053437E+00  6.23318116E+00
  14   14   14     O    8   --   7.00263583E+01  8.27028948E+00 -2.09534921E+00  6.23335383E+00
  15   15   15     O    8   --   6.99019217E+01  8.24383166E+00 -2.09877376E+00  6.23311845E+00
  16   16   16     O    8   --   6.45306410E+01  8.26135048E+00 -2.22616898E+00  6.22292658E+00
  17   17   17     O    8   --   6.45342149E+01  8.25596670E+00 -2.22979503E+00  6.22306669E+00
  18   18   18     O    8   --   6.44721590E+01  8.24032530E+00 -2.23722574E+00  6.22305043E+00
  19   19   19     O    8   --   6.53365299E+01  8.25584035E+00 -2.18809102E+00  6.24843086E+00
  20   20   20     O    8   --   6.51869011E+01  8.25211486E+00 -2.18793229E+00  6.24856999E+00
  21   21   21     O    8   --   6.52284862E+01  8.25071516E+00 -2.18173329E+00  6.24840803E+00
  22   22   22     O    8   --   6.95045770E+01  8.22170975E+00 -2.21329848E+00  6.21552567E+00
  23   23   23     O    8   --   6.95522157E+01  8.22539036E+00 -2.21754649E+00  6.21564449E+00
  24   24   24     O    8   --   6.95392454E+01  8.22545940E+00 -2.22786813E+00  6.21550830E+00
  25   25   25     S    16  --   1.05719518E+02  1.53319773E+01  5.78728499E+00  5.48590324E+00
  26   26   26     S    16  --   1.05837009E+02  1.58671235E+01  5.82822661E+00  5.48585560E+00
  27   27   27     S    16  --   1.05842105E+02  1.54248663E+01  5.79968116E+00  5.48600807E+00
  28   28   28     S    16  --   1.05477377E+02  1.53359217E+01  5.79243953E+00  5.48789839E+00
  29   29   29     S    16  --   1.05527580E+02  1.57715921E+01  5.83530472E+00  5.48787530E+00
  30   30   30     S    16  --   1.05664863E+02  1.53060249E+01  5.78850295E+00  5.48792057E+00
  31   31   31     Cr   24  --   1.32632343E+02  2.28670719E+01  4.17757030E+00  1.33113757E+01
  32   32   32     Cr   24  --   1.30314666E+02  2.29139071E+01  4.16810517E+00  1.33308192E+01
  33   33   33     Ga   31  --   1.27878366E+02  2.99794111E+01  4.60029812E+00  1.24662655E+01
  34   34   34     Ga   31  --   1.29402671E+02  2.95255870E+01  4.61500995E+00  1.24478008E+01
------------------------------------------------------------------------------------------------
  Sum                            2.77006675E+03  3.96221628E+02 -7.51869678E-11  2.33999999E+02
```

critic2 took 29.9 s, reading the grids included, with 16 threads (Intel(R) Xeon(R) Processor).

| Element | Valence | Mean N | Hirshfeld charge (e) | Bader charge (e) |
| --- | --- | --- | --- | --- |
| Cr | 14 | 13.321 | +0.679 | +2.059 |
| Ga | 13 | 12.457 | +0.543 | +2.153 |
| S | 6 | 5.487 | +0.513 | +3.974 |
| O | 6 | 6.230 | -0.230 | -1.344 |

The nominal charges are oxidation states that were assumed with the composition, and not calculated, so they need not be this structure's. Against them the mean Bader charges are Cr +2.06 for +3 (69%), Ga +2.15 for +3 (72%), S +3.97 for +6 (66%) and O -1.34 for -2 (67%).

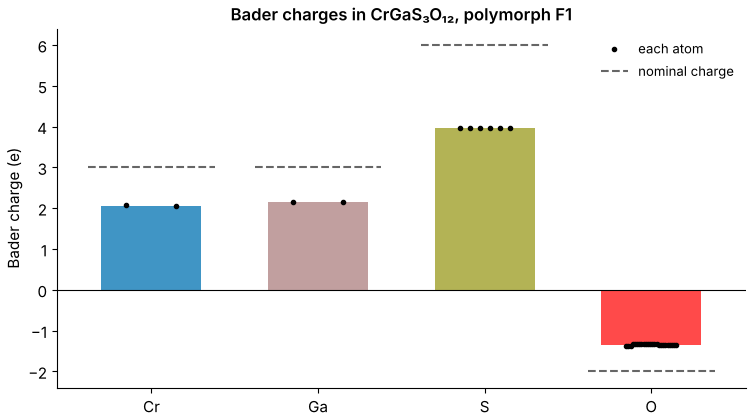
Ordering F1-3 (P1). The Bader charge of each atom (dots) and each element's mean (bars), with the assumed nominal charges (dashed).

Neighbours are pairs with no third atom in the sphere that they span, and within 1.2 times either atom's nearest distance, with each distance scaled by the two covalent radii. A contact with under a fifth of the density of the densest one between the same elements is left out, as is one whose line dips twice. Along each pair's straight line the density of all electrons was interpolated, and its least value found. That lies close to the bond critical point of an unbent bond. It is low where closed shells touch, and higher where electrons are shared. Its place divides the distance into two radii.

| Pair | Distance (Å) | In the cell | Least density (e/Å³) | First radius (Å) | Second radius (Å) |
| --- | --- | --- | --- | --- | --- |
| S1–O21 | 1.466 | 1 | 2.097 | 0.59 | 0.88 |
| S3–O20 | 1.466 | 1 | 2.098 | 0.59 | 0.88 |
| S2–O19 | 1.467 | 1 | 2.093 | 0.59 | 0.88 |
| S1–O8 | 1.468 | 1 | 2.117 | 0.59 | 0.88 |
| S2–O9 | 1.468 | 1 | 2.116 | 0.59 | 0.88 |
| S3–O7 | 1.468 | 1 | 2.117 | 0.59 | 0.88 |
| S4–O15 | 1.468 | 1 | 2.117 | 0.59 | 0.88 |
| S4–O2 | 1.468 | 1 | 2.082 | 0.59 | 0.88 |
| S5–O3 | 1.468 | 1 | 2.081 | 0.59 | 0.88 |
| S5–O13 | 1.468 | 1 | 2.116 | 0.59 | 0.88 |
| S6–O1 | 1.468 | 1 | 2.080 | 0.59 | 0.88 |
| S6–O14 | 1.468 | 1 | 2.117 | 0.59 | 0.88 |
| S4–O6 | 1.469 | 1 | 2.102 | 0.59 | 0.88 |
| S5–O5 | 1.469 | 1 | 2.102 | 0.59 | 0.88 |
| S6–O4 | 1.469 | 1 | 2.102 | 0.59 | 0.88 |
| S2–O24 | 1.471 | 1 | 2.085 | 0.59 | 0.88 |
| S1–O22 | 1.472 | 1 | 2.084 | 0.59 | 0.88 |
| S3–O23 | 1.472 | 1 | 2.084 | 0.59 | 0.88 |
| S4–O16 | 1.477 | 1 | 2.067 | 0.59 | 0.89 |
| S5–O18 | 1.477 | 1 | 2.066 | 0.59 | 0.89 |
| S6–O17 | 1.477 | 1 | 2.067 | 0.59 | 0.89 |
| S1–O12 | 1.479 | 1 | 2.064 | 0.59 | 0.89 |
| S2–O11 | 1.479 | 1 | 2.065 | 0.59 | 0.89 |
| S3–O10 | 1.479 | 1 | 2.065 | 0.59 | 0.89 |
| Ga2–O2 | 1.949 | 1 | 0.583 | 0.94 | 1.01 |
| Ga2–O1 | 1.949 | 1 | 0.585 | 0.94 | 1.01 |
| Ga2–O3 | 1.950 | 1 | 0.583 | 0.94 | 1.01 |
| Ga1–O22 | 1.953 | 1 | 0.591 | 0.94 | 1.02 |
| Ga1–O18 | 1.954 | 1 | 0.598 | 0.94 | 1.02 |
| Ga1–O17 | 1.954 | 1 | 0.598 | 0.94 | 1.02 |
| Ga1–O16 | 1.954 | 1 | 0.599 | 0.94 | 1.02 |
| Ga1–O23 | 1.955 | 1 | 0.589 | 0.94 | 1.02 |
| Ga1–O24 | 1.956 | 1 | 0.587 | 0.94 | 1.02 |
| Ga2–O7 | 1.957 | 1 | 0.594 | 0.94 | 1.02 |
| Ga2–O9 | 1.957 | 1 | 0.595 | 0.94 | 1.02 |
| Ga2–O8 | 1.958 | 1 | 0.594 | 0.94 | 1.02 |
| Cr2–O11 | 1.954 | 1 | 0.586 | 0.94 | 1.02 |
| Cr2–O12 | 1.954 | 1 | 0.586 | 0.94 | 1.02 |
| Cr2–O10 | 1.955 | 1 | 0.586 | 0.94 | 1.02 |
| Cr1–O15 | 1.962 | 1 | 0.576 | 0.94 | 1.02 |
| Cr1–O21 | 1.962 | 1 | 0.546 | 0.96 | 1.00 |
| Cr1–O20 | 1.962 | 1 | 0.546 | 0.96 | 1.00 |
| Cr1–O13 | 1.962 | 1 | 0.576 | 0.94 | 1.02 |
| Cr1–O14 | 1.964 | 1 | 0.574 | 0.94 | 1.02 |
| Cr1–O19 | 1.964 | 1 | 0.545 | 0.96 | 1.00 |
| Cr2–O6 | 1.972 | 1 | 0.546 | 0.95 | 1.03 |
| Cr2–O5 | 1.973 | 1 | 0.545 | 0.95 | 1.03 |
| Cr2–O4 | 1.974 | 1 | 0.542 | 0.95 | 1.03 |

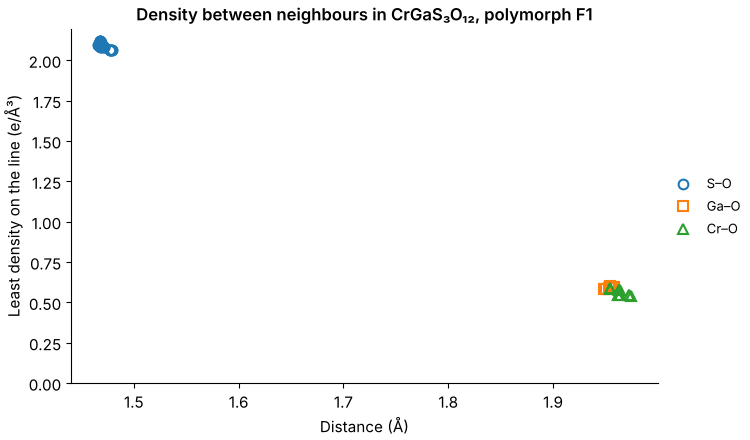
Ordering F1-3 (P1). The least electron density on the straight line between each pair of neighbours, against their distance.

This is the density in e/Å³ along the densest contact of each pair of elements, against the share of the way from the first atom to the second.

| Share | S–O, 1.47 Å | Ga–O, 1.95 Å | Cr–O, 1.95 Å |
| --- | --- | --- | --- |
| 0.15 | 50.5 | 47.1 | 16.1 |
| 0.20 | 18.7 | 20.7 | 11.1 |
| 0.25 | 6.93 | 8.22 | 6.45 |
| 0.30 | 3.25 | 3.35 | 3.3 |
| 0.35 | 2.27 | 1.53 | 1.66 |
| 0.40 | 2.12 | 0.856 | 0.911 |
| 0.45 | 2.19 | 0.627 | 0.629 |
| 0.50 | 2.35 | 0.609 | 0.593 |
| 0.55 | 2.61 | 0.726 | 0.713 |
| 0.60 | 2.98 | 0.986 | 0.982 |
| 0.65 | 3.49 | 1.43 | 1.44 |
| 0.70 | 4.18 | 2.14 | 2.16 |
| 0.75 | 5.01 | 3.23 | 3.25 |
| 0.80 | 6.04 | 4.74 | 4.78 |
| 0.85 | 9.07 | 6.62 | 6.67 |

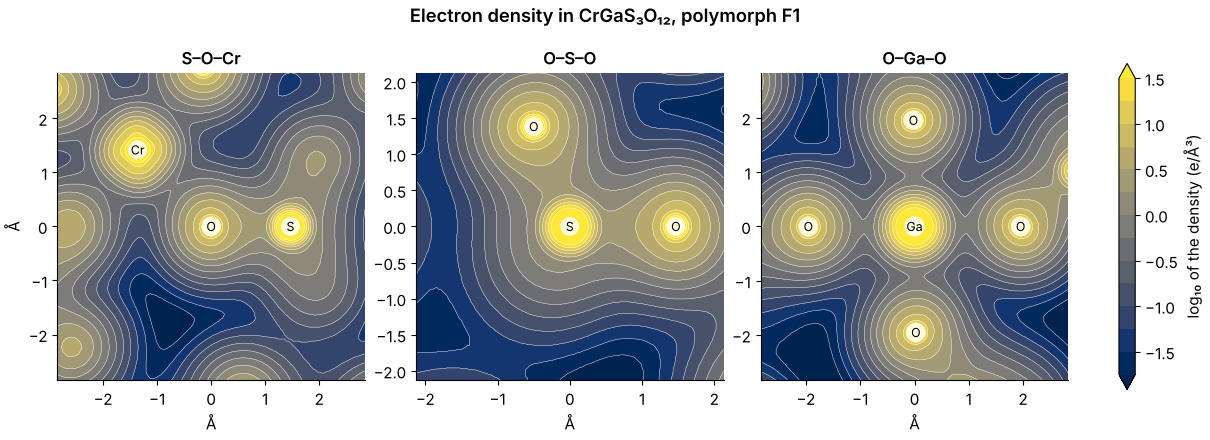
Ordering F1-3 (P1). The density of all electrons in planes through S–O–Cr, O–S–O and O–Ga–O, with contours a quarter of a decade apart. Atoms within 0.35 Å of a plane are labelled.

The electron localisation function, ELF, is near 1 where electrons pair, 0.5 in a uniform gas, and near 0 between closed shells. It was found from the smooth valence orbitals, as the mean of the two spins', on a grid of 48×48×54 points, so it is only qualitative near a nucleus, and means nothing inside the cores. These are its values along the same lines.

| Share | S–O | Ga–O | Cr–O |
| --- | --- | --- | --- |
| 0.25 | 0.45 | 0.06 | 0.66 |
| 0.30 | 0.64 | 0.12 | 0.55 |
| 0.35 | 0.76 | 0.15 | 0.35 |
| 0.40 | 0.81 | 0.14 | 0.15 |
| 0.45 | 0.84 | 0.14 | 0.09 |
| 0.50 | 0.85 | 0.24 | 0.17 |
| 0.55 | 0.84 | 0.49 | 0.43 |
| 0.60 | 0.82 | 0.73 | 0.72 |
| 0.65 | 0.78 | 0.83 | 0.84 |
| 0.70 | 0.71 | 0.85 | 0.86 |
| 0.75 | 0.60 | 0.83 | 0.84 |

| Pair | Mean ELF where the density is least |
| --- | --- |
| S–O | 0.81 |
| Ga–O | 0.17 |
| Cr–O | 0.11 |

Its maxima above 0.6 that lie over 0.45 Å from every nucleus mark bonding pairs, lone pairs, or the closed outer shell of an anion or a cation. One this close to a heavy atom can lie inside its core. In a void with almost no density the function is unreliable. Those over 0.5 Å beyond the nearest atom's covalent radius aren't listed. This is the highest beside each site.

| Nearest site | ELF | Fractional position | Distance (Å) | Next nearest | Its distance (Å) |
| --- | --- | --- | --- | --- | --- |
| O7 | 0.89 | 0.146 0.812 0.204 | 0.59 | S3 | 1.80 |
| O8 | 0.89 | 0.812 0.833 0.204 | 0.61 | S1 | 1.81 |
| O9 | 0.89 | 0.833 0.146 0.204 | 0.61 | S2 | 1.83 |
| O18 | 0.89 | 0.875 0.438 0.889 | 0.57 | S5 | 1.78 |
| O13 | 0.89 | 0.854 0.188 0.796 | 0.61 | S5 | 1.82 |
| O14 | 0.89 | 0.188 0.167 0.796 | 0.62 | S6 | 1.81 |
| O17 | 0.89 | 0.396 0.833 0.944 | 0.59 | S6 | 1.81 |
| O16 | 0.89 | 0.833 0.833 0.944 | 0.63 | S4 | 1.82 |
| O10 | 0.89 | 0.146 0.604 0.074 | 0.59 | S3 | 1.80 |
| O24 | 0.89 | 0.792 0.500 0.259 | 0.61 | S2 | 1.80 |
| O12 | 0.89 | 0.604 0.167 0.056 | 0.58 | S1 | 1.80 |
| O22 | 0.89 | 0.417 0.854 0.222 | 0.62 | S1 | 1.75 |
| O15 | 0.89 | 0.188 0.833 0.778 | 0.59 | S4 | 1.77 |
| O11 | 0.89 | 0.208 0.125 0.111 | 0.58 | S2 | 1.82 |
| O23 | 0.89 | 0.500 0.458 0.259 | 0.61 | S3 | 1.82 |
| O5 | 0.89 | 0.479 0.583 0.796 | 0.64 | S5 | 1.82 |
| O6 | 0.89 | 0.208 0.500 0.741 | 0.61 | S4 | 1.81 |
| O1 | 0.89 | 0.604 0.104 0.519 | 0.64 | S6 | 1.78 |
| O4 | 0.89 | 0.583 0.146 0.778 | 0.62 | S6 | 1.75 |
| O19 | 0.89 | 0.896 0.208 0.481 | 0.63 | S2 | 1.75 |
| O3 | 0.88 | 0.812 0.583 0.519 | 0.57 | S5 | 1.74 |
| O2 | 0.88 | 0.083 0.812 0.519 | 0.57 | S4 | 1.75 |
| O20 | 0.88 | 0.188 0.417 0.481 | 0.58 | S3 | 1.75 |
| O21 | 0.88 | 0.417 0.917 0.481 | 0.57 | S1 | 1.75 |
| S4 | 0.85 | 0.083 0.812 0.741 | 0.70 | O15 | 0.77 |
| S2 | 0.84 | 0.917 0.188 0.259 | 0.68 | O9 | 0.79 |
| S5 | 0.84 | 0.771 0.479 0.815 | 0.73 | O18 | 0.75 |
| S6 | 0.84 | 0.479 0.938 0.815 | 0.73 | O17 | 0.76 |
| S1 | 0.84 | 0.521 0.062 0.185 | 0.72 | O12 | 0.77 |
| Cr1 | 0.79 | 0.167 0.167 0.500 | 0.50 | O21 | 1.73 |
| Cr2 | 0.79 | 0.375 0.375 0.889 | 0.49 | O5 | 1.68 |

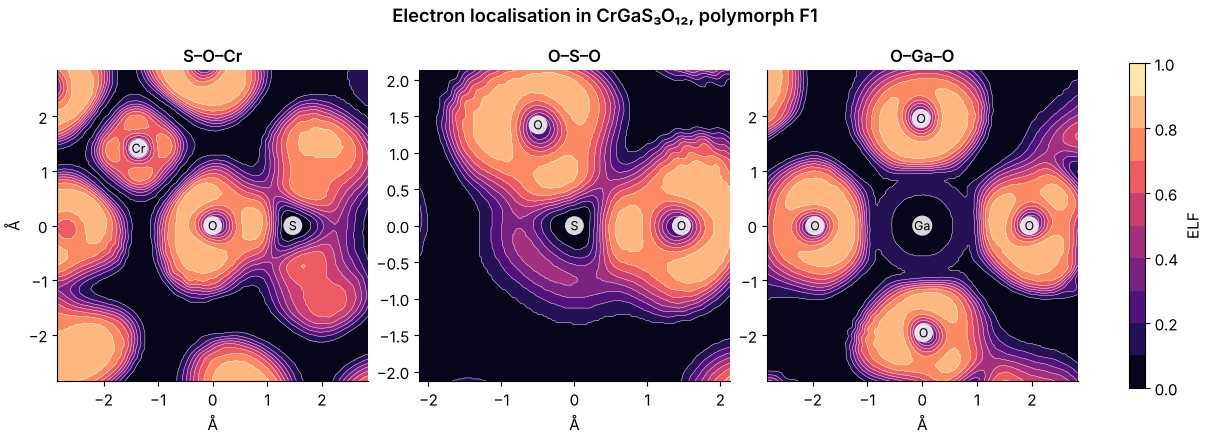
Ordering F1-3 (P1). The electron localisation function of the valence electrons in planes through S–O–Cr, O–S–O and O–Ga–O. Atoms within 0.35 Å of a plane are labelled, and values inside their cores mean nothing. Any specks or ragged edges where the density is low are numerical noise.

VASP averages an electron's electrostatic energy in the smooth density over a small sphere round each nucleus. Between atoms of one element, a lower energy tends to bind the core electrons more tightly. It isn't a core level, which also feels exchange and correlation, and the true shape of the atom's own shells inside its sphere. So calculated core levels can split by more or less. These are VASP's values in eV, with the atoms in order of atomic number.

```
 average (electrostatic) potential at core
       1-121.1797       2-121.1797       3-121.1752       4-121.0904       5-121.0901
       6-121.0909       7-121.1300       8-121.1274       9-121.1284      10-121.1809
      11-121.1888      12-121.1839      13-121.0511      14-121.0503      15-121.0534
      16-121.1353      17-121.1378      18-121.1366      19-121.1912      20-121.1970
      21-121.1936      22-121.1974      23-121.1962      24-121.1971      25-145.6936
      26-145.6947      27-145.6936      28-145.6317      29-145.6306      30-145.6319
      31-100.8685      32-100.7196      33-117.5055      34-117.6320
```

| Site | Energy at the core (eV) | Below the element's mean (eV) | Madelung potential of the Bader charges (V) | Of the nominal charges (V) |
| --- | --- | --- | --- | --- |
| Cr1 | -100.868 | +0.07 | -24.54 | -35.88 |
| Cr2 | -100.720 | -0.07 | -23.97 | -35.32 |
| Ga1 | -117.505 | -0.06 | -24.79 | -35.51 |
| Ga2 | -117.632 | +0.06 | -25.32 | -36.08 |
| S1 | -145.694 | +0.03 | -46.43 | -69.78 |
| S2 | -145.695 | +0.03 | -46.39 | -69.75 |
| S3 | -145.694 | +0.03 | -46.43 | -69.77 |
| S4 | -145.632 | -0.03 | -46.51 | -69.83 |
| S5 | -145.631 | -0.03 | -46.49 | -69.81 |
| S6 | -145.632 | -0.03 | -46.49 | -69.80 |
| O1 | -121.180 | +0.03 | +23.18 | +34.21 |
| O2 | -121.180 | +0.03 | +23.19 | +34.21 |
| O3 | -121.175 | +0.03 | +23.15 | +34.17 |
| O4 | -121.090 | -0.05 | +21.61 | +32.48 |
| O5 | -121.090 | -0.05 | +21.60 | +32.47 |
| O6 | -121.091 | -0.05 | +21.61 | +32.47 |
| O7 | -121.130 | -0.02 | +21.10 | +31.37 |
| O8 | -121.127 | -0.02 | +21.09 | +31.35 |
| O9 | -121.128 | -0.02 | +21.08 | +31.35 |
| O10 | -121.181 | +0.04 | +22.37 | +33.64 |
| O11 | -121.189 | +0.04 | +22.42 | +33.72 |
| O12 | -121.184 | +0.04 | +22.38 | +33.66 |
| O13 | -121.051 | -0.09 | +20.72 | +31.31 |
| O14 | -121.050 | -0.09 | +20.74 | +31.34 |
| O15 | -121.053 | -0.09 | +20.73 | +31.32 |
| O16 | -121.135 | -0.01 | +22.72 | +33.68 |
| O17 | -121.138 | -0.01 | +22.76 | +33.73 |
| O18 | -121.137 | -0.01 | +22.75 | +33.72 |
| O19 | -121.191 | +0.05 | +22.88 | +34.19 |
| O20 | -121.197 | +0.05 | +22.96 | +34.28 |
| O21 | -121.194 | +0.05 | +22.93 | +34.24 |
| O22 | -121.197 | +0.05 | +21.93 | +32.53 |
| O23 | -121.196 | +0.05 | +21.92 | +32.53 |
| O24 | -121.197 | +0.05 | +21.93 | +32.54 |

The Madelung potentials are Ewald sums over point charges at the other nuclei. A higher one binds electrons more tightly, but it leaves out the atom's own charge and the shapes of its neighbours, so it need not follow small shifts. Their energy, E = ½ Σ qV, is -29.82 eV per atom with the Bader charges and -66.50 with the nominal ones.

### Means over the orderings

The weights are scaled to add to one: 0.530 and 0.470. The spread is the weighted standard deviation.

| Element | Bader charge (e) | Spread between orderings (e) | Volume (Å³) |
| --- | --- | --- | --- |
| Cr | +2.055 | 0.004 | 7.54 |
| Ga | +2.157 | 0.004 | 6.75 |
| S | +3.975 | 0.001 | 3.58 |
| O | -1.345 | 0.000 | 15.02 |

| Pair | Distance (Å) | Least density (e/Å³) | Orderings that have it |
| --- | --- | --- | --- |
| S–O | 1.471 | 2.092 | F1-1 (R-3) and F1-3 (P1) |
| Ga–O | 1.953 | 0.591 | F1-1 (R-3) and F1-3 (P1) |
| Cr–O | 1.963 | 0.564 | F1-1 (R-3) and F1-3 (P1) |

## Elastic constants of CrGaS3O12, polymorph F1

The elastic tensor says how hard the crystal is to deform in each way, and so whether it is mechanically stable, how stiff a polycrystal or a film of it would be, and how fast sound travels in it. It is found here by straining the cell a little, relaxing the atoms and reading the stress.

This polymorph has several orderings, and the values are for one of them: F1-1, 34 atoms in R-3, standing for 51% of the weight at 300 K.

### The set-up

The calculations are in VASP, with the projector augmented-wave method, plane waves up to 600 eV and r²SCAN+rVV10 with a Hubbard U of 2.3 eV on Cr's d shell (fitted to HSE06's moment). The cell has 34 atoms, and its k-mesh is 3×3×3, centred on Γ. There is no spin–orbit coupling. Every distorted cell keeps that mesh and the same Fourier grids, of which the finer is 162×162×180, so that the errors of the grids cancel between cells. VASP calculates one fixed geometry at a time, which is called a point, and a quasi-Newton optimiser outside it moves the atoms between points, with a first guess at the curvatures that it corrects as it goes. The U comes from a separate calculation on this compound, and is held fixed as the cell is strained. No error bar here covers its uncertainty. The spins are in the lowest collinear order that fits this cell. A larger cell may hold a lower one. The cell's moment is 0.00 μB, and the moments within the atoms' spheres are -2.46, 2.46 μB on Cr.

The U and these settings move the minimum a little, so the cell was relaxed again, from where an earlier relaxation had ended, and then the atoms alone. The points' volumes were 410.72, 418.99, 412.80, 412.32, 412.32, 412.32, 412.32, 412.32 and 412.32 Å³. The second is a deliberate change, which tests the stress against the energy. A soft crystal's stress depends strongly on where its atoms sit, so the limit on forces is 3 meV/Å, or 6 after eight points. VASP's input for the last of these points was:

```
ENCUT = 600
PREC = Normal
LASPH = True
GGA_COMPAT = False
LMAXMIX = 6
LREAL = False
ISIF = 2
ALGO = Normal
EDIFF = 1.7e-06
NELM = 100
NELMIN = 14
NBANDS = 148
ISMEAR = 0
SIGMA = 0.03
NGXF = 162
NGYF = 162
NGZF = 180
NGX = 50
NGY = 50
NGZ = 54
AMIX = 0.2
AMIX_MAG = 0.6
BMIX_MAG = 0.3
AMIN = 0.03
ISPIN = 2
MAGMOM = 0.0 0.0 0.0 0.0 0.0 0.0 0.0 0.0 0.0 0.0 0.0 0.0 0.0 0.0 0.0 0.0 0.0 0.0 0.0 0.0 0.0 0.0 0.0 0.0 0.0 0.0 0.0 0.0 0.0 0.0 -2.665 2.665 0.0 0.0
LDAU = True
LDAUTYPE = 2
LDAUL = -1 -1 2 -1
LDAUU = 0.0 0.0 2.3 0.0
LDAUJ = 0 0 0 0
METAGGA = R2SCAN
LUSE_VDW = True
IVDW_NL = 2
BPARAM = 11.95
CPARAM = 0.0093
```

At the first point the electrons settled in these cycles, whose columns are the step, the energy in eV, its change, the change of the band energy, the number of evaluations, and the residuals of the orbitals and of the density:

```
DAV:   1     0.501681882830E+04    0.50168E+04   -0.11549E+05  3752   0.206E+03
DAV:   2     0.633196663429E+03   -0.43836E+04   -0.42030E+04  4588   0.104E+03
DAV:   3    -0.303509934669E+03   -0.93671E+03   -0.88395E+03  6312   0.471E+02
DAV:   4    -0.402657349210E+03   -0.99147E+02   -0.97511E+02  6904   0.193E+02
DAV:   5    -0.408048492857E+03   -0.53911E+01   -0.52205E+01  6096   0.380E+01
DAV:   6    -0.409103919694E+03   -0.10554E+01   -0.10300E+01  6824   0.158E+01    0.492E+01
DAV:   7    -0.298819123585E+03    0.11028E+03   -0.19030E+02  6544   0.696E+01    0.285E+01
DAV:   8    -0.295924406128E+03    0.28947E+01   -0.21435E+01  6792   0.308E+01    0.192E+01
DAV:   9    -0.295420771486E+03    0.50363E+00   -0.10718E+01  6736   0.213E+01    0.110E+01
DAV:  10    -0.296037424025E+03   -0.61665E+00   -0.15592E+00  6640   0.116E+01    0.469E+00
DAV:  11    -0.296167869085E+03   -0.13045E+00   -0.24203E-01  6648   0.411E+00    0.151E+00
DAV:  12    -0.296174261192E+03   -0.63921E-02   -0.11317E-01  6624   0.517E+00    0.707E-01
DAV:  13    -0.296175304985E+03   -0.10438E-02   -0.14935E-02  6536   0.851E-01    0.519E-01
DAV:  14    -0.296175857294E+03   -0.55231E-03   -0.46384E-03  6936   0.102E+00    0.414E-01
DAV:  15    -0.296175931140E+03   -0.73846E-04   -0.20131E-03  6688   0.382E-01    0.154E-01
DAV:  16    -0.296175844808E+03    0.86332E-04   -0.65117E-04  6640   0.189E-01    0.120E-01
DAV:  17    -0.296175806869E+03    0.37938E-04   -0.13962E-04  6960   0.524E-02    0.131E-01
DAV:  18    -0.296175980190E+03   -0.17332E-03   -0.40473E-05  6048   0.497E-02    0.259E-01
DAV:  19    -0.296175694299E+03    0.28589E-03   -0.98428E-05  6520   0.880E-02    0.781E-02
DAV:  20    -0.296175686152E+03    0.81466E-05   -0.24856E-05  5584   0.227E-02    0.784E-02
DAV:  21    -0.296175673857E+03    0.12295E-04   -0.24935E-06  3392   0.181E-02    0.744E-02
DAV:  22    -0.296175626623E+03    0.47234E-04   -0.43935E-06  3456   0.301E-02    0.459E-02
DAV:  23    -0.296175566381E+03    0.60242E-04   -0.33159E-05  5680   0.355E-02    0.270E-02
DAV:  24    -0.296175560340E+03    0.60413E-05   -0.34814E-06  3456   0.168E-02    0.242E-02
DAV:  25    -0.296175507627E+03    0.52713E-04   -0.19402E-06  3192   0.167E-02    0.185E-02
DAV:  26    -0.296175508687E+03   -0.10607E-05   -0.15963E-06  2944   0.145E-02
```

For each point the next listing has VASP's last cycle, its energy in eV and its stress, and then the largest force. The stress is in kbar, in the order xx, yy, zz, xy, yz, zx, and is positive in compression. Below, stresses are multiplied by −0.1, to be in GPa and positive in tension, and are put in the order xx, yy, zz, yz, xz, xy.

```
point 1
DAV:  26    -0.296175508687E+03   -0.10607E-05   -0.15963E-06  2944   0.145E-02
   1 F= -.29617551E+03 E0= -.29617551E+03  d E =-.108911E-17  mag=     0.0000
  in kB      -0.63153    -0.63153    -0.31725     0.00240     0.00000    -0.00000
  largest force 151.9 meV/Å
point 2
DAV:  16    -0.296150952756E+03   -0.19959E-06   -0.92808E-07  2856   0.167E-02
   1 F= -.29615095E+03 E0= -.29615095E+03  d E =-.379813E-61  mag=     0.0000
  in kB     -11.65998   -11.65998   -12.24508     0.00209    -0.00000     0.00000
  largest force 160.4 meV/Å
point 3
DAV:  11    -0.296183187452E+03    0.41855E-06   -0.65557E-06  4136   0.179E-02
   1 F= -.29618319E+03 E0= -.29618319E+03  d E =-.148177E-64  mag=    -0.0000
  in kB      -6.70076    -6.70076    -6.46261     0.00221     0.00000    -0.00000
  largest force 14.2 meV/Å
point 4
DAV:  12    -0.296182807348E+03   -0.82882E-06   -0.12921E-06  2744   0.173E-02
   1 F= -.29618281E+03 E0= -.29618281E+03  d E =-.261887E-52  mag=    -0.0000
  in kB      -4.62463    -4.62463    -4.72583     0.00228    -0.00000     0.00000
  largest force 14.2 meV/Å
point 5
DAV:   5    -0.296182807555E+03   -0.68485E-07   -0.26867E-07  2760   0.848E-03
   1 F= -.29618281E+03 E0= -.29618281E+03  d E =-.115007E-49  mag=    -0.0000
  in kB      -4.64908    -4.64908    -4.75244     0.00228    -0.00000     0.00000
  largest force 15.1 meV/Å
point 6
DAV:   9    -0.296183137665E+03   -0.87489E-06   -0.65229E-06  3568   0.191E-02
   1 F= -.29618314E+03 E0= -.29618314E+03  d E =-.130366E-46  mag=    -0.0000
  in kB      -4.51024    -4.51024    -5.95902     0.00227    -0.00000     0.00000
  largest force 7.8 meV/Å
point 7
DAV:   9    -0.296183167580E+03   -0.34520E-06   -0.16642E-06  2776   0.188E-02
   1 F= -.29618317E+03 E0= -.29618317E+03  d E =-.100090E-43  mag=     0.0000
  in kB      -4.55638    -4.55638    -5.42143     0.00228    -0.00000     0.00000
  largest force 9.5 meV/Å
point 8
DAV:   7    -0.296183188812E+03    0.10999E-05   -0.16942E-06  2912   0.147E-02
   1 F= -.29618319E+03 E0= -.29618319E+03  d E =-.290882E-43  mag=     0.0000
  in kB      -4.51949    -4.51949    -5.67389     0.00227    -0.00000     0.00000
  largest force 1.9 meV/Å
point 9
DAV:  14    -0.296183190151E+03   -0.55443E-08   -0.31228E-08  2424   0.301E-03
   1 F= -.29618319E+03 E0= -.29618319E+03  d E =-.134570E-42  mag=     0.0000
  in kB      -4.50977    -4.50977    -5.66572     0.00227    -0.00000     0.00000
  largest force 1.9 meV/Å
```

The last point's cell, and its atoms' positions in Å and forces in eV/Å, follow. The atoms are in the order 24 O, 6 S, 2 Cr and 2 Ga.

```
  volume of cell :      412.32
      direct lattice vectors                 reciprocal lattice vectors
    -8.055018969  0.000000029 -0.000000037    -0.124146201 -0.071675842  0.090853196
     4.027509460 -6.975851070  0.000000034    -0.000000001 -0.143351684  0.045426599
     4.027509459  2.325283687  7.337844932    -0.000000001  0.000000000  0.136279795

 POSITION                                       TOTAL-FORCE (eV/Angst)
 -----------------------------------------------------------------------------------
     -4.79372      0.87984      3.11408         0.000597     -0.001642      0.000772
      1.63490     -4.59140      3.11408         0.001124      0.001339      0.000772
     -0.86869     -3.26429      3.11408        -0.001721      0.000304      0.000772
     -4.22577     -0.71567      1.46371         0.000127     -0.000091     -0.001252
     -2.53441     -2.95840      1.46371        -0.000142     -0.000064     -0.001252
      2.73267     -3.30179      1.46371         0.000016      0.000155     -0.001252
      1.01705     -3.48997      5.37386        -0.000537      0.000314      0.000076
     -1.51363     -4.35007      5.37386        -0.000003     -0.000622      0.000076
     -3.53093      0.86419      5.37386         0.000540      0.000308      0.000076
      0.19385     -1.60132      6.54553        -0.000597      0.000433     -0.001374
     -1.48371      0.63278      6.54553         0.000674      0.000300     -0.001374
      1.28985      0.96854      6.54553        -0.000077     -0.000734     -0.001374
     -1.01705     -1.16059      1.96398         0.000537     -0.000314     -0.000076
      1.51363     -0.30050      1.96398         0.000003      0.000622     -0.000076
      3.53093     -5.51476      1.96398        -0.000540     -0.000308     -0.000076
      1.48371     -5.28334      0.79232        -0.000674     -0.000300      0.001374
     -1.28986     -5.61911      0.79232         0.000077      0.000734      0.001374
     -0.19385     -3.04925      0.79232         0.000597     -0.000433      0.001374
     -1.63490     -0.05917      4.22376        -0.001124     -0.001339     -0.000772
      0.86869     -1.38628      4.22376         0.001721     -0.000304     -0.000772
      4.79372     -5.53040      4.22376        -0.000597      0.001642     -0.000772
      4.22577     -3.93490      5.87413        -0.000127      0.000091      0.001252
      2.53441     -1.69217      5.87413         0.000142      0.000064      0.001252
     -2.73267     -1.34878      5.87413        -0.000016     -0.000155      0.001252
      5.21252     -4.95827      5.50879         0.000035     -0.000035      0.000354
     -2.33978      0.01746      5.50879         0.000013      0.000047      0.000354
      1.15477     -2.03504      5.50879        -0.000048     -0.000013      0.000354
      2.33978     -4.66802      1.82906        -0.000013     -0.000047     -0.000354
     -1.15477     -2.61553      1.82906         0.000048      0.000013     -0.000354
     -5.21252      0.30770      1.82906        -0.000035      0.000035     -0.000354
      4.02751     -2.32528      7.01426         0.000000     -0.000000     -0.000535
     -4.02751     -2.32528      0.32358        -0.000000      0.000000      0.000535
     -0.00000      0.00000      3.16061        -0.000000      0.000000      0.000512
     -0.00000     -4.65057      4.17723         0.000000     -0.000000     -0.000512
 -----------------------------------------------------------------------------------
    total drift:                                0.000000      0.000000      0.000000
```

This is the unstrained structure of polymorph F1. Reduced by its symmetry, with the conventional cell in Å and degrees and one atom of each site, it is:

```
R-3; a 8.055, b 8.055, c 22.014, α 90.0, β 90.0, γ 120.0
Cr 6c 0.333 0.667 0.319
Ga 6c 0.000 0.000 0.144
S 18f 0.292 0.289 0.250
O 18f 0.468 0.126 0.141
O 18f 0.424 0.897 0.066
O 18f 0.876 0.500 0.244
O 18f 0.909 0.770 0.297
Cr has 6 O at 1.96–1.98 Å; Ga has 6 O at 1.95 Å; S has 4 O at 1.47–1.48 Å.
```

Tensors and directions refer to the frame that has x along a and z along c. In it the conventional cell's vectors, in Å, are:

```
a = 8.0550 0.0000 0.0000
b = -4.0275 6.9759 0.0000
c = 0.0000 0.0000 22.0135
```

### The strained cells

Hooke's law in Voigt's notation is σ = C ε, where the indices 1 to 6 stand for xx, yy, zz, yz, xz and xy, and a shear is the engineering strain, twice the tensor's entry. The symmetry of this cell leaves 7 independent constants. Each strain gives six stresses, and 2 strains fix them all. Each is taken with both signs, and half the difference of the two stresses is used, which cancels the stress at rest and the term of second order. In each run the first point has the atoms carried along by the strain, and the later ones relax them at a fixed cell. The last geometry is calculated again, from its own orbitals, since the stress settles later than the energy. The forces' change between such repeats is their noise, and can take them a little over the limit.

Strain 1 is ε₁ = 1%.

```
point 1
DAV:  26    -0.296138021126E+03    0.10891E-05   -0.35843E-07  6872   0.816E-03
   1 F= -.29613802E+03 E0= -.29613802E+03  d E =-.644829E-51  mag=    -0.0000
  in kB     -40.78757   -13.45361   -15.90089     0.00857    -0.82758    -0.35264
  largest force 572.4 meV/Å
point 2
DAV:  10    -0.296169372660E+03   -0.39717E-06   -0.83525E-06  9744   0.249E-02
   1 F= -.29616937E+03 E0= -.29616937E+03  d E =-.838973E-16  mag=     0.0000
  in kB     -14.15759    -5.77277    -9.90781    -0.08472     0.80490    -0.61801
  largest force 46.5 meV/Å
point 3
DAV:   7    -0.296169657354E+03    0.16319E-05   -0.14839E-05 11776   0.249E-02
   1 F= -.29616966E+03 E0= -.29616966E+03  d E =-.807220E-22  mag=    -0.0000
  in kB     -16.16920    -6.42675   -10.41446    -0.03956     0.61973    -0.61044
  largest force 6.5 meV/Å
point 4
DAV:   9    -0.296169429867E+03    0.13244E-05   -0.27084E-06  6336   0.188E-02
   1 F= -.29616943E+03 E0= -.29616943E+03  d E =-.636254E-15  mag=    -0.0000
  in kB     -17.37824    -6.97450   -10.90055     0.06119     0.37042    -0.64138
  largest force 16.9 meV/Å
point 5
DAV:  14    -0.296169681635E+03   -0.30210E-07   -0.37598E-07  6040   0.880E-03
   1 F= -.29616968E+03 E0= -.29616968E+03  d E =-.771053E-66  mag=    -0.0000
  in kB     -16.88356    -6.80902   -10.66388    -0.00586     0.69436    -0.63663
  largest force 5.3 meV/Å
point 6
DAV:  14    -0.296169668239E+03    0.63337E-08   -0.16935E-07  5768   0.551E-03
   1 F= -.29616967E+03 E0= -.29616967E+03  d E =-.635678E-59  mag=    -0.0000
  in kB     -16.65805    -6.74370   -10.65111    -0.03864     0.56995    -0.59116
  largest force 3.2 meV/Å
point 7
DAV:  14    -0.296169691011E+03   -0.10041E-08   -0.13007E-07  5576   0.498E-03
   1 F= -.29616969E+03 E0= -.29616969E+03  d E =-.464915E-52  mag=     0.0000
  in kB     -16.51329    -6.64059   -10.58205    -0.02498     0.68228    -0.62261
  largest force 2.2 meV/Å
point 8
DAV:  14    -0.296169691048E+03    0.85129E-09   -0.14043E-08  5192   0.177E-03
   1 F= -.29616969E+03 E0= -.29616969E+03  d E =-.552940E-48  mag=    -0.0000
  in kB     -16.51288    -6.63744   -10.57991    -0.02536     0.68194    -0.62186
  largest force 2.2 meV/Å
```

The last point's cell, positions and forces are:

```
  volume of cell :      416.44
      direct lattice vectors                 reciprocal lattice vectors
    -8.135569200  0.000000000  0.000000000    -0.122917030 -0.071675842  0.090853197
     4.067784600 -6.975851100  0.000000000    -0.000000000 -0.143351684  0.045426598
     4.067784600  2.325283700  7.337844900     0.000000000  0.000000000  0.136279795

 POSITION                                       TOTAL-FORCE (eV/Angst)
 -----------------------------------------------------------------------------------
     -4.84745      0.87838      3.11978        -0.000052     -0.000523      0.001196
      1.63432     -4.58740      3.10531        -0.000110     -0.000064     -0.000279
     -0.88491     -3.26974      3.11315         0.001181     -0.001015     -0.001612
     -4.29133     -0.72498      1.47513         0.000499     -0.001103      0.000933
     -2.55216     -2.94134      1.46411        -0.000337     -0.000276     -0.000137
      2.76379     -3.30672      1.46484        -0.000331     -0.001218     -0.001607
      1.01243     -3.48893      5.36967         0.000442      0.000081     -0.000110
     -1.52656     -4.37336      5.37443         0.000924      0.000205     -0.000366
     -3.53770      0.87211      5.36736        -0.000331      0.000435      0.000573
      0.21008     -1.59770      6.54744        -0.000107     -0.000182      0.000655
     -1.49697      0.62466      6.55443         0.000743      0.000457     -0.000000
      1.28597      0.96931      6.54604        -0.000425      0.000088     -0.000183
     -1.01243     -1.16164      1.96818        -0.000442     -0.000081      0.000110
      1.52656     -0.27721      1.96341        -0.000924     -0.000205      0.000366
      3.53770     -5.52268      1.97049         0.000331     -0.000435     -0.000573
      1.49697     -5.27522      0.78342        -0.000743     -0.000457      0.000000
     -1.28597     -5.61988      0.79181         0.000425     -0.000088      0.000183
     -0.21008     -3.05286      0.79040         0.000107      0.000182     -0.000655
     -1.63432     -0.06317      4.23253         0.000110      0.000064      0.000279
      0.88491     -1.38083      4.22469        -0.001181      0.001015      0.001612
      4.84745     -5.52895      4.21806         0.000052      0.000523     -0.001196
      4.29133     -3.92559      5.86272        -0.000499      0.001103     -0.000933
      2.55216     -1.70923      5.87373         0.000337      0.000276      0.000137
     -2.76379     -1.34384      5.87301         0.000331      0.001218      0.001607
      5.26967     -4.96020      5.50453         0.000315     -0.000280     -0.000397
     -2.35206      0.01845      5.51046         0.000101     -0.000445      0.000153
      1.16814     -2.03559      5.50869         0.000114     -0.000224     -0.000787
      2.35206     -4.66902      1.82738        -0.000101      0.000445     -0.000153
     -1.16814     -2.61498      1.82915        -0.000114      0.000224      0.000787
     -5.26967      0.30963      1.83331        -0.000315      0.000280      0.000397
      4.06938     -2.32380      7.00991        -0.000188      0.000132      0.000589
     -4.06938     -2.32677      0.32793         0.000188     -0.000132     -0.000589
      0.00338      0.00228      3.16338         0.000547     -0.000181      0.000031
     -0.00338     -4.65285      4.17447        -0.000547      0.000181     -0.000031
 -----------------------------------------------------------------------------------
    total drift:                                0.000000     -0.000000      0.000000
```

Strain 1 reversed is ε₁ = −1%.

```
point 1
DAV:  27    -0.296131240349E+03   -0.79351E-06   -0.12797E-06  6968   0.144E-02
   1 F= -.29613124E+03 E0= -.29613124E+03  d E =-.451591E-68  mag=    -0.0000
  in kB      34.22135     5.09587     5.32280     0.00498     0.88581     0.38449
  largest force 628.0 meV/Å
point 2
DAV:  13    -0.296163557822E+03    0.13876E-05   -0.22045E-06  6432   0.215E-02
   1 F= -.29616356E+03 E0= -.29616356E+03  d E =-.287960E-16  mag=    -0.0000
  in kB       4.89218    -4.35366    -1.86090     0.01482    -0.84295     0.97524
  largest force 40.6 meV/Å
point 3
DAV:  10    -0.296164524082E+03    0.67573E-06   -0.47247E-06  7432   0.190E-02
   1 F= -.29616452E+03 E0= -.29616452E+03  d E =-.241403E-67  mag=    -0.0000
  in kB       8.17162    -1.69269    -0.09427    -0.01149    -0.78300     0.36401
  largest force 15.5 meV/Å
point 4
DAV:  10    -0.296164746951E+03   -0.11149E-05   -0.14416E-06  6488   0.168E-02
   1 F= -.29616475E+03 E0= -.29616475E+03  d E =-.140574E-50  mag=     0.0000
  in kB       8.39784    -1.86431    -0.16965    -0.01791    -0.88412     0.85509
  largest force 5.9 meV/Å
point 5
DAV:  14    -0.296164771382E+03    0.11751E-08   -0.29642E-07  5832   0.684E-03
   1 F= -.29616477E+03 E0= -.29616477E+03  d E =-.149280E-44  mag=     0.0000
  in kB       7.94880    -2.24083    -0.46330    -0.03581    -0.71194     0.66206
  largest force 7.0 meV/Å
point 6
DAV:  14    -0.296164786373E+03   -0.18201E-07   -0.22769E-07  5800   0.649E-03
   1 F= -.29616479E+03 E0= -.29616479E+03  d E =-.185879E-41  mag=    -0.0000
  in kB       7.85856    -2.22773    -0.44858    -0.05353    -0.88693     0.80653
  largest force 2.8 meV/Å
point 7
DAV:  14    -0.296164780460E+03   -0.25608E-07   -0.19499E-07  5696   0.616E-03
   1 F= -.29616478E+03 E0= -.29616478E+03  d E =-.307224E-40  mag=    -0.0000
  in kB       7.97490    -2.03594    -0.30815    -0.00948    -0.72952     0.78551
  largest force 5.2 meV/Å
point 8
DAV:  14    -0.296164780808E+03   -0.14494E-07   -0.24738E-07  5504   0.713E-03
   1 F= -.29616478E+03 E0= -.29616478E+03  d E =-.572736E-39  mag=    -0.0000
  in kB       7.92928    -2.13390    -0.37647    -0.02940    -0.87313     0.68382
  largest force 4.3 meV/Å
point 9
DAV:  14    -0.296164787431E+03    0.51368E-08   -0.26210E-07  5336   0.689E-03
   1 F= -.29616479E+03 E0= -.29616479E+03  d E =-.625603E-38  mag=    -0.0000
  in kB       7.77021    -2.23768    -0.47818    -0.07184    -0.75640     0.88092
  largest force 4.3 meV/Å
point 10
DAV:  14    -0.296164787444E+03   -0.71304E-09   -0.23545E-08  5152   0.198E-03
   1 F= -.29616479E+03 E0= -.29616479E+03  d E =-.134307E-37  mag=    -0.0000
  in kB       7.77458    -2.23463    -0.47491    -0.07247    -0.75732     0.87929
  largest force 3.4 meV/Å
```

The last point's cell, positions and forces are:

```
  volume of cell :      408.19
      direct lattice vectors                 reciprocal lattice vectors
    -7.974468800 -0.000000000 -0.000000000    -0.125400202 -0.071675842  0.090853197
     3.987234400 -6.975851100  0.000000000    -0.000000000 -0.143351684  0.045426598
     3.987234400  2.325283700  7.337844900    -0.000000000  0.000000000  0.136279795

 POSITION                                       TOTAL-FORCE (eV/Angst)
 -----------------------------------------------------------------------------------
     -4.73849      0.87687      3.11028         0.000585      0.000220     -0.000249
      1.63590     -4.59563      3.12374        -0.001318      0.001039     -0.002209
     -0.85311     -3.26064      3.11416        -0.001381      0.000279      0.001072
     -4.15938     -0.70501      1.44832        -0.001381     -0.000908      0.000239
     -2.51438     -2.97439      1.46064        -0.002374      0.001334      0.000358
      2.70386     -3.29552      1.46660        -0.000262     -0.000285     -0.000017
      1.01951     -3.49077      5.37663        -0.000725      0.000837      0.000133
     -1.50227     -4.32631      5.37388         0.002086     -0.002024      0.001711
     -3.52427      0.85647      5.38072        -0.000347      0.001279     -0.001426
      0.17521     -1.60613      6.54367         0.000766      0.001096      0.000031
     -1.47188      0.63786      6.53678        -0.000040      0.000765      0.000602
      1.29289      0.96478      6.54112        -0.000156      0.001699     -0.000636
     -1.01951     -1.15980      1.96121         0.000725     -0.000837     -0.000133
      1.50227     -0.32426      1.96397        -0.002086      0.002024     -0.001711
      3.52427     -5.50704      1.95713         0.000347     -0.001279      0.001426
      1.47188     -5.28843      0.80106         0.000040     -0.000765     -0.000602
     -1.29289     -5.61534      0.79673         0.000156     -0.001699      0.000636
     -0.17521     -3.04444      0.79417        -0.000766     -0.001096     -0.000031
     -1.63590     -0.05494      4.21410         0.001318     -0.001039      0.002209
      0.85311     -1.38992      4.22368         0.001381     -0.000279     -0.001072
      4.73849     -5.52744      4.22757        -0.000585     -0.000220      0.000249
      4.15938     -3.94555      5.88952         0.001381      0.000908     -0.000239
      2.51438     -1.67618      5.87720         0.002374     -0.001334     -0.000358
     -2.70386     -1.35505      5.87124         0.000262      0.000285      0.000017
      5.15427     -4.95605      5.51318        -0.001352     -0.000898      0.000459
     -2.32839      0.01536      5.50580        -0.000077     -0.001172     -0.000715
      1.13990     -2.03484      5.50929        -0.001949     -0.000915     -0.000149
      2.32839     -4.66593      1.83204         0.000077      0.001172      0.000715
     -1.13990     -2.61573      1.82855         0.001949      0.000915      0.000149
     -5.15427      0.30548      1.82466         0.001352      0.000898     -0.000459
      3.98585     -2.32595      7.01933        -0.000125      0.000087      0.000206
     -3.98585     -2.32462      0.31851         0.000125     -0.000087     -0.000206
     -0.00103      0.00001      3.15815        -0.000604     -0.000059     -0.000052
      0.00103     -4.65057      4.17970         0.000604      0.000059      0.000052
 -----------------------------------------------------------------------------------
    total drift:                                0.000000      0.000000      0.000000
```

Strain 2 is ε₃ = 1%, ε₄ = 1.5%.

```
point 1
DAV:  25    -0.296094830424E+03    0.13916E-05   -0.40597E-07  6904   0.843E-03
   1 F= -.29609483E+03 E0= -.29609483E+03  d E =-.765591E-37  mag=    -0.0000
  in kB     -15.68035   -13.08217   -40.35896     0.58650   -21.67644     0.06336
  largest force 824.3 meV/Å
point 2
DAV:  14    -0.296149101604E+03    0.13914E-05   -0.59585E-06  7016   0.293E-02
   1 F= -.29614910E+03 E0= -.29614910E+03  d E =-.866846E-24  mag=     0.0000
  in kB     -10.65536   -12.22827   -17.93436     0.89282    -4.77112    -0.64604
  largest force 89.2 meV/Å
point 3
DAV:  14    -0.296148464731E+03    0.14303E-06   -0.43682E-06  6552   0.300E-02
   1 F= -.29614846E+03 E0= -.29614846E+03  d E =-.147021E-81  mag=    -0.0000
  in kB      -5.28826    -8.85667   -13.01321     1.18965    -6.73471     1.91906
  largest force 172.3 meV/Å
point 4
DAV:  13    -0.296152801921E+03   -0.14661E-05   -0.57818E-06  7288   0.225E-02
   1 F= -.29615280E+03 E0= -.29615280E+03  d E =-.543995E-11  mag=     0.0000
  in kB      -8.19069   -10.15483   -16.98735     1.15434    -6.25841    -0.30404
  largest force 15.8 meV/Å
point 5
DAV:  14    -0.296153379450E+03   -0.26560E-06   -0.39482E-06  7432   0.173E-02
   1 F= -.29615338E+03 E0= -.29615338E+03  d E =-.658050E-56  mag=     0.0000
  in kB      -8.13323   -10.47999   -17.06671     0.88767    -7.64995     0.60046
  largest force 13.2 meV/Å
point 6
DAV:  14    -0.296153630921E+03    0.79239E-07   -0.53716E-07  6248   0.996E-03
   1 F= -.29615363E+03 E0= -.29615363E+03  d E =-.641886E-49  mag=     0.0000
  in kB      -8.02567   -10.36738   -16.77896     0.86702    -7.46674     0.03716
  largest force 9.5 meV/Å
point 7
DAV:  14    -0.296153437460E+03   -0.27053E-06   -0.10578E-06  6304   0.143E-02
   1 F= -.29615344E+03 E0= -.29615344E+03  d E =-.213726E-46  mag=     0.0000
  in kB      -8.39602   -10.57380   -17.23130     1.02165    -6.95600    -0.44343
  largest force 9.2 meV/Å
point 8
DAV:  14    -0.296153694676E+03   -0.21631E-06   -0.64615E-07  5816   0.131E-02
   1 F= -.29615369E+03 E0= -.29615369E+03  d E =-.340399E-45  mag=     0.0000
  in kB      -8.26161   -10.51473   -17.08681     0.93905    -7.35645    -0.03864
  largest force 5.0 meV/Å
point 9
DAV:  14    -0.296153703229E+03   -0.23498E-07   -0.26845E-07  5440   0.761E-03
   1 F= -.29615370E+03 E0= -.29615370E+03  d E =-.273341E-43  mag=     0.0000
  in kB      -8.43094   -10.61714   -17.24093     0.94246    -7.34927     0.16124
  largest force 7.5 meV/Å
point 10
DAV:  14    -0.296153688004E+03    0.14450E-07   -0.21755E-07  5136   0.642E-03
   1 F= -.29615369E+03 E0= -.29615369E+03  d E =-.737428E-42  mag=    -0.0000
  in kB      -8.23372   -10.54581   -17.03773     0.90228    -7.42233     0.02877
  largest force 3.8 meV/Å
point 11
DAV:  14    -0.296153688085E+03   -0.46493E-08   -0.19520E-08  5152   0.188E-03
   1 F= -.29615369E+03 E0= -.29615369E+03  d E =-.379663E-41  mag=     0.0000
  in kB      -8.22821   -10.54109   -17.03300     0.90373    -7.42167     0.02872
  largest force 2.8 meV/Å
```

The last point's cell, positions and forces are:

```
  volume of cell :      416.42
      direct lattice vectors                 reciprocal lattice vectors
    -8.055019000  0.000000000  0.000000000    -0.124146200 -0.072354524  0.090490946
     4.027509500 -6.975851100 -0.052318900     0.000000000 -0.143697013  0.046043886
     4.027509500  2.380317500  7.428663000     0.000000000 -0.001012035  0.134938005

 POSITION                                       TOTAL-FORCE (eV/Angst)
 -----------------------------------------------------------------------------------
     -4.75425      0.88717      3.12744         0.000258      0.000404      0.000968
      1.65390     -4.54105      3.12651         0.000358      0.001221      0.000897
     -0.84906     -3.25607      3.08944         0.001516     -0.000301      0.000348
     -4.24759     -0.71200      1.44758         0.000023      0.000723     -0.001682
     -2.54234     -2.92338      1.47340        -0.002441      0.000335      0.001394
      2.72106     -3.28748      1.42616        -0.000470      0.000048      0.000513
      0.99607     -3.45361      5.40493        -0.000062     -0.000239      0.000440
     -1.51347     -4.31904      5.35580         0.000572      0.000260     -0.000457
     -3.52363      0.89575      5.41971        -0.000253     -0.000206      0.000150
      0.22016     -1.56619      6.62432        -0.000267     -0.000881      0.002171
     -1.45299      0.67651      6.56060        -0.000156     -0.001032     -0.001158
      1.30714      1.00970      6.61233         0.000823     -0.001455      0.000052
     -0.99607     -1.14192      1.97141         0.000062      0.000239     -0.000440
      1.51347     -0.27649      2.02055        -0.000572     -0.000260      0.000457
      3.52363     -5.49128      1.95663         0.000253      0.000206     -0.000150
      1.45299     -5.27205      0.81575         0.000156      0.001032      0.001158
     -1.30714     -5.60523      0.76401        -0.000823      0.001455     -0.000052
     -0.22016     -3.02935      0.75202         0.000267      0.000881     -0.002171
     -1.65390     -0.05448      4.24984        -0.000358     -0.001221     -0.000897
      0.84906     -1.33946      4.28690        -0.001516      0.000301     -0.000348
      4.75425     -5.48270      4.24890        -0.000258     -0.000404     -0.000968
      4.24759     -3.88354      5.92877        -0.000023     -0.000723      0.001682
      2.54234     -1.67215      5.90294         0.002441     -0.000335     -0.001394
     -2.72106     -1.30806      5.95018         0.000470     -0.000048     -0.000513
      5.21026     -4.91450      5.52465        -0.000369      0.000429      0.000420
     -2.33078      0.04855      5.55032        -0.000083      0.000076      0.001122
      1.15196     -2.00298      5.56102        -0.000567     -0.000960     -0.000604
      2.33078     -4.64409      1.82603         0.000083     -0.000076     -0.001122
     -1.15196     -2.59255      1.81533         0.000567      0.000960      0.000604
     -5.21026      0.31896      1.85169         0.000369     -0.000429     -0.000420
      4.02034     -2.27053      7.08077         0.000070     -0.000124      0.000436
     -4.02034     -2.32500      0.29558        -0.000070      0.000124     -0.000436
     -0.00664      0.03128      3.20734         0.000761      0.000575     -0.000320
      0.00664     -4.62682      4.16901        -0.000761     -0.000575      0.000320
 -----------------------------------------------------------------------------------
    total drift:                                0.000000      0.000000      0.000000
```

Strain 2 reversed is ε₃ = −1%, ε₄ = −1.5%.

```
point 1
DAV:  22    -0.296091398760E+03    0.38686E-06   -0.15307E-06  7208   0.130E-02
   1 F= -.29609140E+03 E0= -.29609140E+03  d E =-.108975E-19  mag=    -0.0000
  in kB       8.17674     5.63623    32.21095    -0.54099    23.28130     0.05419
  largest force 935.5 meV/Å
point 2
DAV:  15    -0.296128187597E+03   -0.30188E-07   -0.13401E-05 12200   0.209E-02
   1 F= -.29612819E+03 E0= -.29612819E+03  d E =-.415470E-14  mag=    -0.0000
  in kB      -6.99343    -4.69721    -3.68110    -2.40673     0.87401    -1.16289
  largest force 256.9 meV/Å
point 3
DAV:  16    -0.296141548683E+03    0.57826E-07   -0.46869E-06  7560   0.165E-02
   1 F= -.29614155E+03 E0= -.29614155E+03  d E =-.847302E-17  mag=    -0.0000
  in kB      -0.07800     5.67824     3.60834    -0.73678     8.76881     1.70417
  largest force 189.1 meV/Å
point 4
DAV:  13    -0.296153212186E+03   -0.14003E-05   -0.10935E-05  9472   0.259E-02
   1 F= -.29615321E+03 E0= -.29615321E+03  d E =-.115858E-65  mag=    -0.0000
  in kB       1.42728     3.23302     9.95339    -0.74122     8.81956    -0.30336
  largest force 88.8 meV/Å
point 5
DAV:  14    -0.296154411421E+03   -0.17227E-06   -0.70429E-07  6384   0.877E-03
   1 F= -.29615441E+03 E0= -.29615441E+03  d E =-.448570E-54  mag=    -0.0000
  in kB      -0.48988     1.61211     6.23116    -1.60197     7.45947     0.45495
  largest force 36.5 meV/Å
point 6
DAV:  14    -0.296154659666E+03   -0.12351E-07   -0.40010E-07  5848   0.104E-02
   1 F= -.29615466E+03 E0= -.29615466E+03  d E =-.930683E-48  mag=    -0.0000
  in kB      -0.85251     1.91405     5.99748    -1.30034     7.03596     0.25645
  largest force 15.7 meV/Å
point 7
DAV:  14    -0.296154715335E+03   -0.18044E-07   -0.29434E-07  5720   0.728E-03
   1 F= -.29615472E+03 E0= -.29615472E+03  d E =-.394306E-47  mag=     0.0000
  in kB      -0.32592     2.15033     6.42170    -1.16620     7.31090     0.23780
  largest force 6.2 meV/Å
point 8
DAV:  14    -0.296154714789E+03   -0.31650E-08   -0.20043E-07  5392   0.636E-03
   1 F= -.29615471E+03 E0= -.29615471E+03  d E =-.284937E-45  mag=     0.0000
  in kB      -0.49578     1.98614     6.41795    -1.31184     7.21676     0.30121
  largest force 4.1 meV/Å
point 9
DAV:  14    -0.296154721298E+03   -0.28918E-07   -0.29187E-07  5392   0.728E-03
   1 F= -.29615472E+03 E0= -.29615472E+03  d E =-.159633E-43  mag=    -0.0000
  in kB      -0.53322     1.97610     6.40248    -1.22538     7.28830     0.05869
  largest force 6.1 meV/Å
point 10
DAV:  14    -0.296154724362E+03   -0.10885E-07   -0.28204E-07  5152   0.745E-03
   1 F= -.29615472E+03 E0= -.29615472E+03  d E =-.941204E-42  mag=     0.0000
  in kB      -0.44733     2.04324     6.40412    -1.23283     7.29086     0.25911
  largest force 4.2 meV/Å
point 11
DAV:  14    -0.296154724356E+03    0.29140E-08   -0.27064E-08  5136   0.225E-03
   1 F= -.29615472E+03 E0= -.29615472E+03  d E =-.221771E-39  mag=     0.0000
  in kB      -0.44009     2.05188     6.41307    -1.23264     7.28994     0.25865
  largest force 2.0 meV/Å
```

The last point's cell, positions and forces are:

```
  volume of cell :      408.17
      direct lattice vectors                 reciprocal lattice vectors
    -8.055019000  0.000000000 -0.000000000    -0.124146200 -0.070991593  0.091233091
     4.027509500 -6.975851100  0.052318900    -0.000000000 -0.143015669  0.044802002
     4.027509500  2.270249900  7.247026800     0.000000000  0.001032482  0.137664181

 POSITION                                       TOTAL-FORCE (eV/Angst)
 -----------------------------------------------------------------------------------
     -4.82730      0.86152      3.10540        -0.000899      0.000915     -0.001178
      1.61067     -4.64878      3.09503         0.000662     -0.000574     -0.000210
     -0.89294     -3.27730      3.13798        -0.000117     -0.000107     -0.000231
     -4.20367     -0.72010      1.47670         0.000989     -0.001170      0.001342
     -2.52254     -2.99389      1.44691        -0.000073     -0.000962     -0.000475
      2.75023     -3.31664      1.50979         0.000079      0.000462     -0.000382
      1.03846     -3.52491      5.33732         0.000031     -0.000099     -0.000287
     -1.51624     -4.38339      5.39127         0.000123      0.000136     -0.000308
     -3.53652      0.83700      5.33085         0.000035      0.000248     -0.000126
      0.16232     -1.63897      6.46282        -0.000355      0.000276     -0.000767
     -1.52017      0.58107      6.53905         0.000246     -0.000387     -0.001136
      1.26607      0.92223      6.46940        -0.000051      0.000541      0.000814
     -1.03846     -1.18069      1.96203        -0.000031      0.000099      0.000287
      1.51624     -0.32221      1.90807        -0.000123     -0.000136      0.000308
      3.53652     -5.54261      1.96849        -0.000035     -0.000248      0.000126
      1.52017     -5.28667      0.76029        -0.000246      0.000387      0.001136
     -1.26607     -5.62783      0.82995         0.000051     -0.000541     -0.000814
     -0.16232     -3.06663      0.83652         0.000355     -0.000276      0.000767
     -1.61067     -0.05682      4.20431        -0.000662      0.000574      0.000210
      0.89294     -1.42830      4.16137         0.000117      0.000107      0.000231
      4.82730     -5.56712      4.19394         0.000899     -0.000915      0.001178
      4.20367     -3.98550      5.82264        -0.000989      0.001170     -0.001342
      2.52254     -1.71172      5.85243         0.000073      0.000962      0.000475
     -2.75023     -1.38896      5.78955        -0.000079     -0.000462      0.000382
      5.21148     -5.00045      5.49080         0.000124      0.000263     -0.001021
     -2.34961     -0.01292      5.46888         0.001042      0.000622      0.000039
      1.15641     -2.06667      5.45635        -0.000640     -0.000030      0.000172
      2.34961     -4.69268      1.83047        -0.001042     -0.000622     -0.000039
     -1.15641     -2.63893      1.84299         0.000640      0.000030     -0.000172
     -5.21148      0.29485      1.80855        -0.000124     -0.000263      0.001021
      4.03506     -2.37649      6.94803         0.000052     -0.000445      0.000982
     -4.03506     -2.32911      0.35131        -0.000052      0.000445     -0.000982
      0.00912     -0.02762      3.11628         0.000618     -0.000066      0.000077
     -0.00912     -4.67798      4.18307        -0.000618      0.000066     -0.000077
 -----------------------------------------------------------------------------------
    total drift:                               -0.000000     -0.000000      0.000000
```

### From the stresses to their changes

With a finite basis, VASP's normal stresses carry an offset, which its energies don't, and which falls as one over the volume. It can be read from any strain that changes the volume, provided that both its cells settled and stayed in the same state. Between the two signs, Simpson's rule gives the work per volume as (σ₊ + 4σ₀ + σ₋)·ε/3, and the excess of that over the rise in energy per volume, divided by the change in relative volume, is the offset.

| strain | work (MPa) | rise in energy (MPa) | change in relative volume | offset (GPa) |
| --- | --- | --- | --- | --- |
| 1 | 8.93 | -1.91 | 0.020 | 0.542 |
| 2 | 11.16 | 0.40 | 0.020 | 0.538 |

Their median, 0.540 GPa, times the unstrained volume over the cell's own, is taken off every normal stress from here on. The values span 0.004 GPa. That leaves the unstrained cell with a stress of -0.089 -0.089 0.027 0.000 0.000 0.000 GPa.

Strain 1. Less the offset, the relaxed stress is 1.117 0.129 0.524 -0.068 0.062 0.003 GPa, and the opposite strain's -1.323 -0.322 -0.498 0.076 -0.088 0.007. Half their difference is 1.220 0.226 0.511 -0.072 0.075 -0.002 GPa. From the first points, with the atoms clamped, it is 3.756 0.933 1.067 0.086 0.037 0.000 GPa. The atoms relaxed away from where the strain put them. Taking half the difference between the two signs, the root mean square and the largest shift of each element are, in mÅ: O 18.5 and 30.4; S 8.2 and 11.9; Cr 5.1 and 5.1; Ga 3.6 and 3.6.

Strain 2. Less the offset, the relaxed stress is 0.288 0.520 1.169 0.742 -0.003 -0.090 GPa, and the opposite strain's -0.501 -0.750 -1.187 -0.729 -0.026 0.123. Half their difference is 0.395 0.635 1.178 0.736 0.011 -0.107 GPa. From the first points, with the atoms clamped, it is 1.198 0.941 3.634 2.248 0.000 -0.056 GPa. The atoms relaxed away from where the strain put them. Taking half the difference between the two signs, the root mean square and the largest shift of each element are, in mÅ: O 39.1 and 68.3; S 14.9 and 20.3; Cr 15.5 and 15.5; Ga 17.0 and 17.0.

### Checks

The energies give a second estimate of each strain's stiffness, ε·Cε/|ε|², which owes nothing to the stresses. It can be much noisier, since the number of plane waves changes in steps with the cell, and so is only a check against gross errors. The sag is the work done on a cell, by the trapezoid rule, less its rise in energy, as a mean over the two signs. It is near zero if the response is linear, and large if the atoms or electrons fell into another state.

| strain | stiffness from the stresses (GPa) | from the energies (GPa) | mean sag (meV/atom) | largest shift of an atom (mÅ) | largest stress that the fit misses (GPa) |
| --- | --- | --- | --- | --- | --- |
| 1 | 122.0 | 124.0 | -0.008 | 30.5 | 0.007 |
| 2 | 70.2 | 69.3 | 0.011 | 73.5 | 0.011 |

To test the k-mesh, strain 1's relaxed cells were calculated again on a 4×4×3 mesh, without relaxing further. Less the offset, the stress came out, in GPa, as:

```
strain 1          1.1183 0.1292 0.5232 -0.0681 0.0623 0.0026
strain 1 reversed -1.3227 -0.3223 -0.4982 0.0757 -0.0878 0.0074
```

Divided by the strain's smallest component, 1%, the change in half their difference moves a constant by at most 0.08 GPa.

To test the strain's size, strain 2 was repeated at half of it.

For ε₃ = 0.5%, ε₄ = 0.75%, the points were:

```
point 1
DAV:  27    -0.296160505205E+03   -0.10156E-05   -0.55743E-07  7056   0.105E-02
   1 F= -.29616051E+03 E0= -.29616051E+03  d E =-.444330E-11  mag=     0.0000
  in kB     -10.23756    -8.95116   -23.37023     0.26654   -11.02779     0.02734
  largest force 424.3 meV/Å
point 2
DAV:  14    -0.296173643359E+03    0.13782E-05   -0.82428E-06  7968   0.252E-02
   1 F= -.29617364E+03 E0= -.29617364E+03  d E =-.518198E-20  mag=     0.0000
  in kB      -7.39797    -8.01228   -11.78076     0.71678    -1.93291    -0.22565
  largest force 27.6 meV/Å
point 3
DAV:  13    -0.296174462380E+03   -0.15020E-05   -0.56592E-06  7472   0.222E-02
   1 F= -.29617446E+03 E0= -.29617446E+03  d E =-.794870E-17  mag=     0.0000
  in kB      -4.91787    -6.77028    -8.92059     0.43206    -3.49017     0.60560
  largest force 69.8 meV/Å
point 4
DAV:  10    -0.296175480201E+03   -0.11752E-05   -0.44400E-06  7144   0.203E-02
   1 F= -.29617548E+03 E0= -.29617548E+03  d E =-.299892E-14  mag=    -0.0000
  in kB      -6.20073    -7.42730   -11.24106     0.47272    -3.57335     0.02912
  largest force 6.4 meV/Å
point 5
DAV:  14    -0.296174838815E+03   -0.53646E-07   -0.79033E-07  6128   0.128E-02
   1 F= -.29617484E+03 E0= -.29617484E+03  d E =-.222109E-63  mag=    -0.0000
  in kB      -6.70685    -7.75732   -11.80918     0.57340    -2.97575    -0.62158
  largest force 14.2 meV/Å
point 6
DAV:  14    -0.296175431967E+03   -0.12988E-06   -0.15999E-06  6440   0.160E-02
   1 F= -.29617543E+03 E0= -.29617543E+03  d E =-.127936E-49  mag=     0.0000
  in kB      -6.43490    -7.55981   -11.41197     0.53302    -3.36379    -0.09930
  largest force 7.4 meV/Å
point 7
DAV:  14    -0.296175459600E+03   -0.42473E-07   -0.28947E-07  5648   0.786E-03
   1 F= -.29617546E+03 E0= -.29617546E+03  d E =-.559302E-46  mag=    -0.0000
  in kB      -6.51458    -7.63565   -11.44712     0.50459    -3.43828     0.09220
  largest force 3.5 meV/Å
point 8
DAV:  14    -0.296175436725E+03   -0.10434E-06   -0.34341E-07  5824   0.908E-03
   1 F= -.29617544E+03 E0= -.29617544E+03  d E =-.909910E-43  mag=    -0.0000
  in kB      -6.22210    -7.52728   -11.18822     0.42607    -3.73773    -0.22596
  largest force 3.4 meV/Å
point 9
DAV:  14    -0.296175449222E+03    0.29217E-07   -0.73578E-08  5080   0.450E-03
   1 F= -.29617545E+03 E0= -.29617545E+03  d E =-.308707E-40  mag=    -0.0000
  in kB      -6.31408    -7.58712   -11.28764     0.46315    -3.74869    -0.17417
  largest force 2.1 meV/Å
point 10
DAV:  14    -0.296173585474E+03   -0.20614E-06   -0.11019E-06  6392   0.114E-02
   1 F= -.29617359E+03 E0= -.29617359E+03  d E =-.331448E-38  mag=    -0.0000
  in kB      -8.11202    -8.65761   -13.19117     1.13627    -3.46505     1.05918
  largest force 56.5 meV/Å
point 11
DAV:  14    -0.296175474908E+03    0.59866E-06   -0.84630E-07  6120   0.137E-02
   1 F= -.29617547E+03 E0= -.29617547E+03  d E =-.693614E-37  mag=    -0.0000
  in kB      -6.42757    -7.64210   -11.41088     0.49949    -3.73482    -0.04459
  largest force 4.7 meV/Å
point 12
DAV:  14    -0.296175474330E+03   -0.11136E-07   -0.40195E-08  5128   0.274E-03
   1 F= -.29617547E+03 E0= -.29617547E+03  d E =-.279268E-36  mag=     0.0000
  in kB      -6.42862    -7.64333   -11.41181     0.49946    -3.73476    -0.04446
  largest force 3.1 meV/Å
```

For ε₃ = −0.5%, ε₄ = −0.75%, the points were:

```
point 1
DAV:  27    -0.296160669383E+03   -0.11089E-06   -0.10809E-06  6840   0.150E-02
   1 F= -.29616067E+03 E0= -.29616067E+03  d E =-.347334E-54  mag=    -0.0000
  in kB       1.51784     0.22656    12.74604    -0.30028    11.44527     0.02085
  largest force 455.4 meV/Å
point 2
DAV:  14    -0.296170614388E+03   -0.27920E-06   -0.65642E-06  7184   0.249E-02
   1 F= -.29617061E+03 E0= -.29617061E+03  d E =-.131932E-19  mag=     0.0000
  in kB      -4.43124    -3.64892    -3.29881    -0.89127     0.46314    -0.16700
  largest force 76.9 meV/Å
point 3
DAV:  14    -0.296174357053E+03   -0.40914E-06   -0.35931E-06  6840   0.200E-02
   1 F= -.29617436E+03 E0= -.29617436E+03  d E =-.400400E-12  mag=    -0.0000
  in kB      -2.59132    -0.44757    -1.24002    -0.63164     3.87470     0.61033
  largest force 80.4 meV/Å
point 4
DAV:  10    -0.296176124556E+03   -0.35593E-06   -0.59408E-06  8416   0.191E-02
   1 F= -.29617612E+03 E0= -.29617612E+03  d E =-.101785E-62  mag=    -0.0000
  in kB      -1.94471    -0.94733     1.50439    -0.46173     3.91728    -0.02608
  largest force 22.9 meV/Å
point 5
DAV:  14    -0.296176003884E+03   -0.12256E-06   -0.60338E-07  6336   0.995E-03
   1 F= -.29617600E+03 E0= -.29617600E+03  d E =-.108225E-55  mag=    -0.0000
  in kB      -2.47062    -1.54759     0.30855    -0.60342     3.02707    -0.18223
  largest force 7.0 meV/Å
point 6
DAV:  14    -0.296176255753E+03    0.72570E-07   -0.37698E-07  5808   0.954E-03
   1 F= -.29617626E+03 E0= -.29617626E+03  d E =-.357666E-50  mag=    -0.0000
  in kB      -2.44017    -1.35533     0.47998    -0.56696     3.47486    -0.01791
  largest force 3.7 meV/Å
point 7
DAV:  14    -0.296176257463E+03    0.26204E-07   -0.28124E-07  5704   0.705E-03
   1 F= -.29617626E+03 E0= -.29617626E+03  d E =-.597023E-46  mag=     0.0000
  in kB      -2.73474    -1.53283    -0.13553    -0.67846     3.44847     0.18431
  largest force 12.7 meV/Å
point 8
DAV:  14    -0.296176279215E+03   -0.53784E-07   -0.22310E-07  5352   0.654E-03
   1 F= -.29617628E+03 E0= -.29617628E+03  d E =-.962895E-44  mag=     0.0000
  in kB      -2.53549    -1.35869     0.29738    -0.58818     3.55157    -0.01015
  largest force 3.3 meV/Å
point 9
DAV:  14    -0.296176253144E+03   -0.11103E-07   -0.26630E-07  5416   0.691E-03
   1 F= -.29617625E+03 E0= -.29617625E+03  d E =-.164324E-42  mag=     0.0000
  in kB      -2.32074    -1.21577     0.66952    -0.60911     3.53971     0.21897
  largest force 8.3 meV/Å
point 10
DAV:  14    -0.296176284222E+03    0.10845E-07   -0.17067E-07  5152   0.531E-03
   1 F= -.29617628E+03 E0= -.29617628E+03  d E =-.368821E-41  mag=     0.0000
  in kB      -2.48390    -1.33251     0.25816    -0.60221     3.56349     0.10602
  largest force 3.4 meV/Å
point 11
DAV:  14    -0.296176284241E+03   -0.20482E-08   -0.13636E-08  5136   0.163E-03
   1 F= -.29617628E+03 E0= -.29617628E+03  d E =-.460630E-40  mag=    -0.0000
  in kB      -2.48283    -1.33188     0.25877    -0.60261     3.56338     0.10667
  largest force 1.5 meV/Å
```

Less the offset, the relaxed stress is 0.106 0.227 0.604 0.373 0.004 -0.050 GPa, and the opposite strain's -0.294 -0.409 -0.568 -0.356 -0.011 0.060. Half their difference is 0.200 0.318 0.586 0.365 0.008 -0.055 GPa. Doubled, that is 0.400 0.637 1.172 0.730 0.015 -0.110 GPa, against the whole strain's 0.395 0.635 1.178 0.736 0.011 -0.107. The difference has a part of 0.0005 GPa that is common to the three normal stresses, and at most 0.0058 GPa besides. The first is read as noise in the pressure, which any strain would have, and over a normal strain of 1% it is 0.05 GPa in a constant. The second holds noise as well as any curvature, and over the whole strain's smallest component, 1%, it is 0.58 GPa.

### The tensor

A least-squares fit of a tensor with the crystal's symmetry to all these stresses has 3 to spare. It leaves at most 1.15 GPa unexplained in a constant, and a standard deviation of 0.84 GPa. With the atoms relaxed it is, in GPa:

```
   122.0     22.6     51.3     -7.9      7.2      0.0
    22.6    122.0     51.3      7.9     -7.2      0.0
    51.3     51.3    117.8      0.0      0.0      0.0
    -7.9      7.9      0.0     49.0      0.0     -7.2
     7.2     -7.2      0.0      0.0     49.0     -7.9
     0.0      0.0      0.0     -7.2     -7.9     49.7
```

With the atoms clamped it is:

```
   375.6     93.3    106.9      8.6      3.7      0.0
    93.3    375.6    106.9     -8.6     -3.7      0.0
   106.9    106.9    363.4      0.0      0.0      0.0
     8.6     -8.6      0.0    149.9      0.0     -3.7
     3.7     -3.7      0.0      0.0    149.9      8.6
     0.0      0.0      0.0     -3.7      8.6    141.1
```

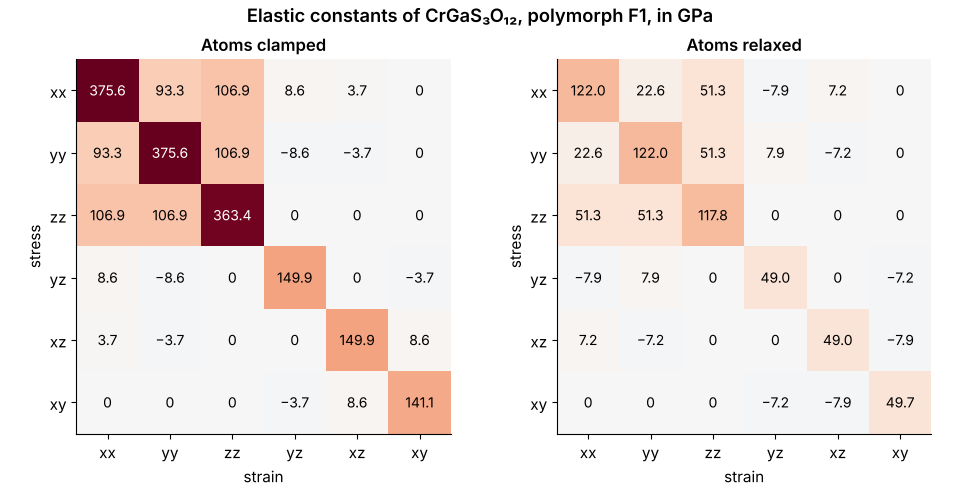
The elastic constants of polymorph F1 in GPa, with the atoms carried along by the strain (left) and after they relax (right). The atoms' own relaxation lowers the six diagonal constants by 65 to 68%.

The error bar of a constant is taken as the root of the summed squares of the fit's scatter, the change with the mesh and the change with the size of the strain, which is √(0.84² + 0.08² + 0.58²) = 1.03 GPa. A constant with an index of 1, 2 or 3 also has the noise in the pressure, which makes √(1.03² + 0.05²) = 1.03 GPa. It covers those alone, as far as the runs here test them. It leaves out the cutoff, the Fourier grids, the limit on forces, the stress left in the unstrained cell, the functional's error and the effect of temperature.

A crystal is mechanically stable if every strain costs energy, which needs all six eigenvalues to be positive in Kelvin's form, where each shear's row and column is multiplied by √2. They are 57.3, 77.4, 77.4, 120.1, 120.1 and 205.0 GPa. It is mechanically stable, since the tensor's least eigenvalue is 57.3 GPa, for a strain in the proportions ε₁ = −0.59, ε₂ = −0.59, ε₃ = 1. This tests uniform strains only. The atoms relax within each strained cell's own size and symmetry, so an unstable vibration need not show.

### A polycrystal's moduli

The compliance is the tensor's inverse. In 1/TPa it is:

```
   10.29    -0.26    -4.37     1.69    -1.56     0.00
   -0.26    10.29    -4.37    -1.69     1.56     0.00
   -4.37    -4.37    12.30     0.00     0.00     0.00
    1.69    -1.69     0.00    21.39     0.00     3.12
   -1.56     1.56     0.00     0.00    21.39     3.38
    0.00     0.00     0.00     3.12     3.38    21.10
```

Voigt's bound gives every grain the same strain. With A = C₁₁ + C₂₂ + C₃₃ = 361.7, B = C₁₂ + C₁₃ + C₂₃ = 125.3 and D = C₄₄ + C₅₅ + C₆₆ = 147.8 GPa, the bulk modulus is (A + 2B)/9 = 68.0 GPa and the shear modulus (A − B + 3D)/15 = 45.3 GPa. Reuss's bound gives every grain the same stress. The same sums of the compliance are A′ = 32.88, B′ = -9.01 and D′ = 63.89 per TPa, so the bulk modulus is 1/(A′ + 2B′) = 67.3 GPa and the shear modulus 15/(4A′ − 4B′ + 3D′) = 41.8 GPa.

Hill's means of the two bounds are K = 67.6 GPa and G = 43.5 GPa. Young's modulus is then 9KG/(3K + G) = 107.5 GPa, and Poisson's ratio (3K − 2G)/(6K + 2G) = 0.235. The universal index of anisotropy comes from the ratios of the bounds, as 5 × 45.323/41.757 + 68.026/67.257 − 6 = 0.44, where an isotropic solid has 0.

Pugh's ratio K/G is 1.55. The larger it is, the more easily the crystal shears for its resistance to compression.

### How it depends on direction

Written with four indices, C_ijkl is the entry of Voigt's matrix, and S_ijkl is that of the compliance above, halved for each of its two pairs of indices that is a shear. Along a unit vector n, Young's modulus is 1/(S_ijkl n_i n_j n_k n_l), and the linear compressibility, by which a pressure shortens that direction, is S_ijkk n_i n_j. The shear modulus and Poisson's ratio also depend on a second direction at right angles, so the table has their ranges. The squares of the three sound speeds are the eigenvalues of C_ijkl n_j n_l over the density. The directions are those of the conventional cell.

| direction | Young's modulus (GPa) | linear compressibility (1/TPa) | shear modulus (GPa) | Poisson's ratio | sound speeds (km/s) |
| --- | --- | --- | --- | --- | --- |
| [1 0 0] | 97.2 | 5.65 | 40.6 to 56.0 | 0.01 to 0.44 | 3.53, 4.15, 6.10 |
| [0 0 1] | 81.3 | 3.56 | 46.7 | 0.36 | 3.85, 3.85, 5.97 |
| [1 −1 0] | 97.2 | 5.65 | 41.0 to 55.2 | 0.01 to 0.44 | 3.55, 4.13, 6.10 |
| [1 0 1] | 91.6 | 3.81 | 39.0 to 46.0 | 0.28 to 0.37 | 3.51, 3.85, 6.20 |
| [1 0 −1] | 89.7 | 3.81 | 36.3 to 52.9 | 0.25 to 0.41 | 3.38, 4.07, 6.12 |
| [1 −1 1] | 108.0 | 4.16 | 34.5 to 42.4 | 0.22 to 0.33 | 3.31, 3.67, 6.43 |
| [1 −1 −1] | 98.7 | 4.16 | 32.1 to 55.6 | 0.19 to 0.40 | 3.16, 4.15, 6.21 |

Over all directions, given as Cartesian unit vectors, Young's modulus runs from 81.3 GPa along (0.00, 0.00, 1.00) to 136.9 GPa along (-0.58, -0.57, 0.58), and the linear compressibility runs from 3.56 per TPa along (0.00, 0.00, 1.00) to 5.65 per TPa along (-0.24, 0.97, 0.00). The shear modulus runs from 31.4 to 60.1 GPa, and Poisson's ratio from 0.00 to 0.45.

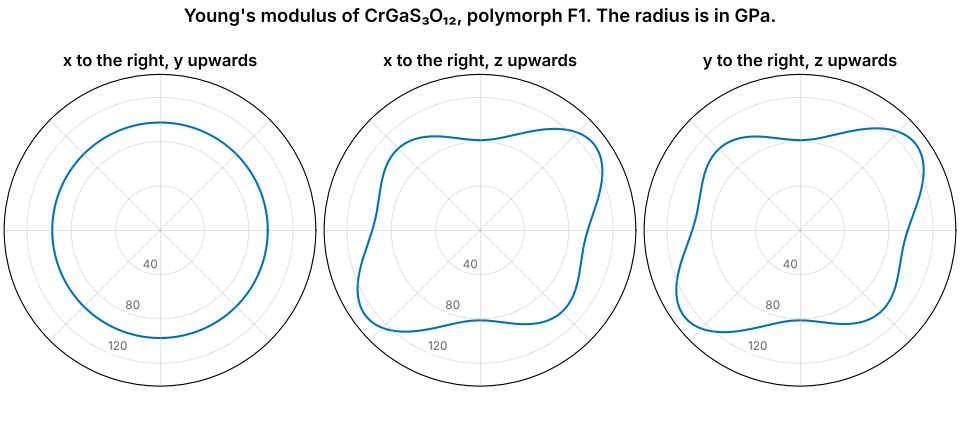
Young's modulus of polymorph F1 along each direction in the three Cartesian planes. An isotropic solid would give three equal circles. Over all directions, in these planes or not, it runs from 81.3 to 136.9 GPa.

### Sound and the Debye temperature

With the standard atomic masses, the cell's 819.77 u in 412.32 Å³ make a density ρ of 3.301 g/cm³. In a polycrystal the longitudinal speed is √((K + 4G/3)/ρ) = 6.170 km/s and the transverse √(G/ρ) = 3.632 km/s. With these as v_l and v_t, Debye's mean speed is v = [(2/v_t³ + 1/v_l³)/3]^(−1/3) = 4.025 km/s. Averaging the single crystal's own 1/v³ over directions gives 4.005 km/s instead. With 34 atoms in the cell, Debye's wave number is k_D = (6π² N/V)^(1/3) = 1.6965 per Å, and the Debye temperature is ħ k_D v/k_B = 522 K. It governs the lattice's heat capacity at low temperatures, and ignores the optical branches.

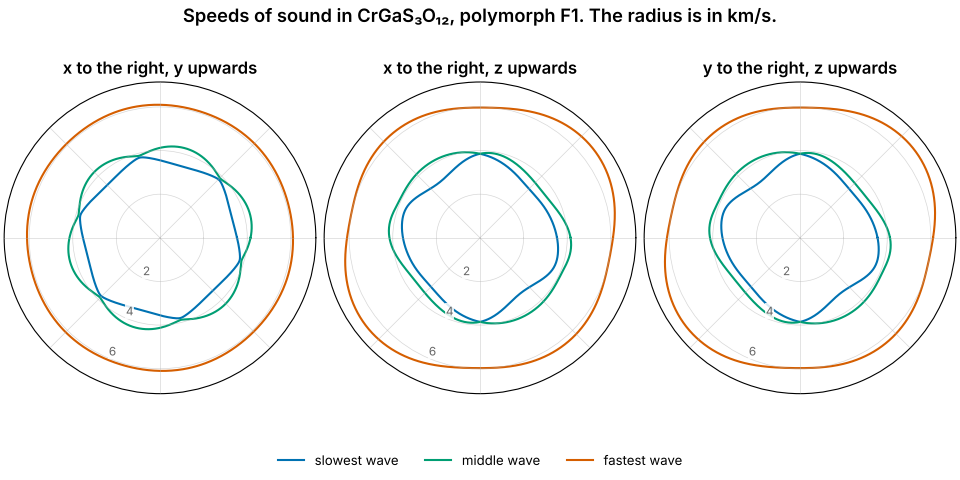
The phase speeds of the three sound waves of polymorph F1 along each direction in the three Cartesian planes. In these planes the slowest falls to 3.14 km/s, and the fastest reaches 6.61 km/s.

For error bars, the working above was repeated on 1,000 tensors. In each, every independent constant was shifted by a Gaussian draw with a standard deviation of 1.03 GPa. The noise in the pressure, 0.05 GPa, was drawn once for all the constants whose indices are both at most 3, and separately for each that has one such index. Half the range that holds the middle 68% of the results gives K = 67.6 ± 0.6 GPa, G = 43.5 ± 0.5 GPa, a Young's modulus of 107.5 ± 1.0 GPa, a Poisson's ratio of 0.235 ± 0.004, a longitudinal speed of 6.17 ± 0.02 km/s, a transverse speed of 3.63 ± 0.02 km/s and a Debye temperature of 522 ± 3 K. These leave out the uncertainty of Hill's mean itself, which the bounds put within ±0.4 GPa for K and ±1.8 GPa for G.

### Films

A film that is held to a substrate has an equal strain e in its plane and no stress on its faces. Its energy per volume is M e², where M is the plane's biaxial modulus, and its strain along the normal is proportional to e. The tensor gives these for the low-index planes:

| plane | biaxial modulus (GPa) | normal strain over e | energy at a misfit of 2% (meV/atom) |
| --- | --- | --- | --- |
| (1 0 0) | 147.2 | -0.62 | 4.5 |
| (0 0 1) | 99.8 | -0.87 | 3.0 |
| (1 1 0) | 147.4 | -0.62 | 4.5 |
| (1 0 1) | 139.0 | -0.68 | 4.2 |
| (1 0 −1) | 158.7 | -0.49 | 4.8 |
| (1 1 1) | 142.1 | -0.66 | 4.3 |
| (1 1 −1) | 154.0 | -0.55 | 4.7 |

### How far to trust it

These are the constants of a perfect crystal at 0 K without vibrations. Warming usually softens a crystal, and pores soften a polycrystal much more. No error bar here covers the functional's own error.

## Ideal strength of CrGaS3O12, polymorph F1

The ideal strength is the highest stress that a perfect crystal bears before it gives way. A real one fails at its flaws far sooner, but the ideal strength sets the limit, and shows which bonds go first and whether shear or tension is the easier way to fail.

This polymorph has several orderings, and the values are for one of them: F1-1, 34 atoms in R-3, standing for 51% of the weight at 300 K.

The settings and the unstrained structure are those of the elastic constants: VASP with plane waves up to 600 eV and r²SCAN+rVV10 with a Hubbard U of 2.3 eV on Cr's d shell (fitted to HSE06's moment), in a cell of 34 atoms with a 3×3×3 k-mesh. There is no spin–orbit coupling. The spins are in the lowest collinear order that fits this cell. A larger cell may hold a lower one. A load is applied in steps, each to the last one's relaxed cell. One strain is imposed, and the other five and the atoms relax until those stresses match the unstrained cell's, to forces under 10 meV/Å, or 20 after eight points. A relaxation starts from a guess in the open learned potential PET-OMat, where that stays near the start. That guess could break a bond too soon, so where the stress falls by over 3% straight after its highest, the step is done again without it. A load ends once its stress has fallen by about 2% from its highest, or after twelve steps, or at a step that doesn't settle. So only the first peak is found, which may be a slip or a change of structure rather than a fracture. The first pull is across the most widely spaced planes. The shear slides the most widely spaced planes along their shortest repeat, in one sense only. The cell keeps whatever symmetry the load leaves it, so a weaker way of failing that breaks that symmetry, or needs a larger cell, would be missed. The numbers of k-points and of points in the Fourier grids stay as they were, so along a stretch the k-mesh gets finer and the grids coarser.

For each point the listings have VASP's last cycle, its energy in eV and its stress, and then the largest force. The stress is in kbar, in the order xx, yy, zz, xy, yz, zx, and is positive in compression. In the tables it is multiplied by −0.1 and resolved on the load. It is the true stress, and the strain is the engineering one. Normal stresses first have the finite basis's offset taken off, which is 0.540 GPa, with tension positive, times the unstrained volume over the cell's own. The unstrained cell keeps a stress of -0.089 -0.089 0.027 0.000 0.000 0.000 GPa, with tension positive and in the order xx, yy, zz, yz, xz, xy. Indices are the conventional cell's, and Cartesian directions refer to the frame that has x along a and z along c. The unstrained cell's last point was:

```
DAV:  14    -0.296183190151E+03   -0.55443E-08   -0.31228E-08  2424   0.301E-03
   1 F= -.29618319E+03 E0= -.29618319E+03  d E =-.134570E-42  mag=     0.0000
  in kB      -4.50977    -4.50977    -5.66572     0.00227    -0.00000     0.00000
```

Gaps are followed on the k-mesh alone, whose points are in the calculated cell's reciprocal vectors, so the true one may be smaller.

The levels, in eV, are:

```
on the mesh  k = 0.3333 0.3333 0.0000  spin 1  highest filled 1.7692  lowest empty 6.0723
on the mesh  k = 0.3333 0.0000 0.0000  spin 1  highest filled 1.7565  lowest empty 6.0704
```

The gap is 6.0704 − 1.7692 = 4.3012 eV.

### The pull along [0 0 1]

In Cartesian axes the pull is along (0.00, 0.00, 1.00). Each step adds a strain of 4% to the last cell.

Step 1:

```
point 1
DAV:  25    -0.296000223488E+03    0.13785E-05   -0.44739E-07  2864   0.876E-03
   1 F= -.29600022E+03 E0= -.29600022E+03  d E =-.103137E-31  mag=     0.0000
  in kB      -2.80931    -2.80931   -32.75153     0.00225     0.00000    -0.00000
  largest force 44.7 meV/Å
point 2
DAV:  15    -0.296007320967E+03   -0.84355E-06   -0.83992E-07  2720   0.135E-02
   1 F= -.29600732E+03 E0= -.29600732E+03  d E =-.956790E-11  mag=     0.0000
  in kB      -5.41517    -5.41517   -42.11329     0.00213     0.00000     0.00000
  largest force 50.7 meV/Å
point 3
DAV:  11    -0.296010118269E+03   -0.76410E-06   -0.12379E-06  2760   0.187E-02
   1 F= -.29601012E+03 E0= -.29601012E+03  d E =-.169215E-56  mag=    -0.0000
  in kB      -4.11947    -4.11947   -38.03020     0.00214     0.00000     0.00000
  largest force 14.7 meV/Å
point 4
DAV:   8    -0.296010288552E+03   -0.11415E-05   -0.12509E-06  2776   0.153E-02
   1 F= -.29601029E+03 E0= -.29601029E+03  d E =-.541951E-47  mag=    -0.0000
  in kB      -4.40850    -4.40850   -38.30449     0.00215     0.00000    -0.00000
  largest force 7.2 meV/Å
```

The last point's cell, positions and forces are:

```
  volume of cell :      417.57
      direct lattice vectors                 reciprocal lattice vectors
    -7.948709634  0.000000000 -0.000000000    -0.125806583 -0.072634465  0.087358843
     3.974354817 -6.883784470  0.000000000    -0.000000000 -0.145268929  0.043679422
     3.974354817  2.294594823  7.631358700    -0.000000000  0.000000000  0.131038265

 POSITION                                       TOTAL-FORCE (eV/Angst)
 -----------------------------------------------------------------------------------
     -4.66080      0.83103      3.18946        -0.000494      0.000496      0.000132
      1.61070     -4.45189      3.18946        -0.000182     -0.000676      0.000132
     -0.92426     -3.26293      3.18946         0.000677      0.000180      0.000132
     -4.16899     -0.72002      1.46200         0.001063     -0.003573      0.000895
     -2.51342     -2.91332      1.46200        -0.003626      0.000866      0.000895
      2.70805     -3.25044      1.46200         0.002563      0.002707      0.000895
      1.02144     -3.45485      5.52951        -0.001969     -0.000189     -0.000172
     -1.49309     -4.27176      5.52951         0.001148     -0.001611     -0.000172
     -3.50271      0.84283      5.52951         0.000821      0.001799     -0.000172
      0.16402     -1.59501      6.74789        -0.000013      0.000384      0.003054
     -1.46332      0.65546      6.74789         0.000339     -0.000181      0.003054
      1.29931      0.93955      6.74789        -0.000326     -0.000203      0.003054
     -1.02144     -1.13434      2.10180         0.001969      0.000189      0.000172
      1.49309     -0.31743      2.10180        -0.001148      0.001611      0.000172
      3.50271     -5.43202      2.10180        -0.000821     -0.001799      0.000172
      1.46332     -5.24465      0.88342        -0.000339      0.000181     -0.003054
     -1.29931     -5.52874      0.88342         0.000326      0.000203     -0.003054
     -0.16402     -2.99418      0.88342         0.000013     -0.000384     -0.003054
     -1.61070     -0.13730      4.44184         0.000182      0.000676     -0.000132
      0.92426     -1.32626      4.44184        -0.000677     -0.000180     -0.000132
      4.66080     -5.42022      4.44184         0.000494     -0.000496     -0.000132
      4.16899     -3.86917      6.16931        -0.001063      0.003573     -0.000895
      2.51342     -1.67587      6.16931         0.003626     -0.000866     -0.000895
     -2.70805     -1.33875      6.16931        -0.002563     -0.002707     -0.000895
      5.13376     -4.88093      5.72581         0.001541      0.000061     -0.001577
     -2.31422      0.00264      5.72581        -0.000824      0.001304     -0.001577
      1.15482     -2.00550      5.72581        -0.000718     -0.001365     -0.001577
      2.31422     -4.59183      1.90550         0.000824     -0.001304      0.001577
     -1.15482     -2.58369      1.90550         0.000718      0.001365      0.001577
     -5.13376      0.29174      1.90550        -0.001541     -0.000061      0.001577
      3.97435     -2.29459      7.36371         0.000000     -0.000000     -0.004527
     -3.97435     -2.29459      0.26760        -0.000000      0.000000      0.004527
     -0.00000      0.00000      3.33487        -0.000000     -0.000000      0.007185
      0.00000     -4.58919      4.29644         0.000000      0.000000     -0.007185
 -----------------------------------------------------------------------------------
    total drift:                               -0.000472      0.000300      1.175926
```

The levels, in eV, are:

```
on the mesh  k = 0.3333 0.3333 0.0000  spin 1  highest filled 1.6183  lowest empty 5.8341
on the mesh  k = 0.3333 0.0000 0.0000  spin 2  highest filled 1.5970  lowest empty 5.8307
```

The gap is 5.8307 − 1.6183 = 4.2124 eV.

Step 2:

```
point 1
DAV:  25    -0.295459311989E+03   -0.60960E-06   -0.32400E-07  2960   0.789E-03
   1 F= -.29545931E+03 E0= -.29545931E+03  d E =-.606862E-27  mag=    -0.0000
  in kB      -2.09509    -2.09509   -58.70741     0.00192    -0.00000     0.00000
  largest force 81.6 meV/Å
point 2
DAV:  16    -0.295449987418E+03    0.14028E-05   -0.23628E-06  2896   0.190E-02
   1 F= -.29544999E+03 E0= -.29544999E+03  d E =-.312094E-57  mag=     0.0000
  in kB     -12.37783   -12.37783   -89.86660     0.00183    -0.00000     0.00000
  largest force 265.0 meV/Å
point 3
DAV:  16    -0.295486194029E+03   -0.59224E-06   -0.11528E-06  2776   0.136E-02
   1 F= -.29548619E+03 E0= -.29548619E+03  d E =-.405312E-11  mag=    -0.0000
  in kB      -2.69183    -2.69183   -64.24838     0.00186    -0.00000     0.00000
  largest force 60.9 meV/Å
point 4
DAV:  11    -0.295493051241E+03   -0.95266E-06   -0.15044E-06  2728   0.186E-02
   1 F= -.29549305E+03 E0= -.29549305E+03  d E =-.181324E-59  mag=    -0.0000
  in kB      -5.12278    -5.12278   -71.73491     0.00185    -0.00000     0.00000
  largest force 19.2 meV/Å
point 5
DAV:   7    -0.295493101519E+03    0.15826E-05   -0.23776E-06  2720   0.218E-02
   1 F= -.29549310E+03 E0= -.29549310E+03  d E =-.562424E-59  mag=    -0.0000
  in kB      -4.44258    -4.44258   -71.58603     0.00185    -0.00000     0.00000
  largest force 6.5 meV/Å
```

The last point's cell, positions and forces are:

```
  volume of cell :      423.91
      direct lattice vectors                 reciprocal lattice vectors
    -7.853367686  0.000000029 -0.000000033    -0.127333909 -0.073516266  0.083998887
     3.926683818 -6.801215936  0.000000031    -0.000000001 -0.147032532  0.041999444
     3.926683818  2.267071976  7.936613112    -0.000000001  0.000000000  0.125998330

 POSITION                                       TOTAL-FORCE (eV/Angst)
 -----------------------------------------------------------------------------------
     -4.50233      0.77845      3.25685        -0.001627     -0.000963     -0.006255
      1.57700     -4.28836      3.25685         0.001648     -0.000928     -0.006255
     -1.00136     -3.29131      3.25685        -0.000020      0.001891     -0.006255
     -4.13472     -0.73092      1.45753        -0.003325      0.004880      0.000864
     -2.49231     -2.85498      1.45753         0.005889      0.000439      0.000864
      2.70035     -3.21532      1.45753        -0.002564     -0.005320      0.000864
      1.01486     -3.41145      5.67771         0.001308      0.000903      0.000706
     -1.47971     -4.21660      5.67771        -0.001436      0.000681      0.000706
     -3.46183      0.82683      5.67771         0.000128     -0.001584      0.000706
      0.13730     -1.58692      6.95666         0.003052      0.000220     -0.004387
     -1.44296      0.67456      6.95666        -0.001336     -0.002753     -0.004387
      1.30567      0.91236      6.95666        -0.001716      0.002533     -0.004387
     -1.01486     -1.12270      2.25885        -0.001308     -0.000903     -0.000706
      1.47971     -0.31754      2.25885         0.001436     -0.000681     -0.000706
      3.46183     -5.36097      2.25885        -0.000128      0.001584     -0.000706
      1.44296     -5.20870      0.97990         0.001336      0.002753      0.004387
     -1.30567     -5.44651      0.97990         0.001716     -0.002533      0.004387
     -0.13730     -2.94722      0.97990        -0.003052     -0.000220      0.004387
     -1.57700     -0.24579      4.67971        -0.001648      0.000928      0.006255
      1.00136     -1.24283      4.67971         0.000020     -0.001891      0.006255
      4.50233     -5.31260      4.67971         0.001627      0.000963      0.006255
      4.13472     -3.80323      6.47903         0.003325     -0.004880     -0.000864
      2.49231     -1.67916      6.47903        -0.005889     -0.000439     -0.000864
     -2.70035     -1.31883      6.47903         0.002564      0.005320     -0.000864
      5.05736     -4.81098      5.95038        -0.004149     -0.000069     -0.000861
     -2.28893     -0.01593      5.95038         0.002134     -0.003559     -0.000861
      1.15826     -1.97431      5.95038         0.002015      0.003627     -0.000861
      2.28893     -4.51822      1.98618        -0.002134      0.003559      0.000861
     -1.15826     -2.55983      1.98618        -0.002015     -0.003627      0.000861
     -5.05736      0.27683      1.98618         0.004149      0.000069      0.000861
      3.92668     -2.26707      7.72925         0.000000     -0.000000     -0.000217
     -3.92668     -2.26707      0.20731        -0.000000      0.000000      0.000217
     -0.00000      0.00000      3.52770         0.000000     -0.000000     -0.000547
     -0.00000     -4.53414      4.40886        -0.000000      0.000000      0.000547
 -----------------------------------------------------------------------------------
    total drift:                               -0.000167      0.001352      1.325949
```

The levels, in eV, are:

```
on the mesh  k = 0.3333 0.3333 0.0000  spin 1  highest filled 1.4408  lowest empty 5.5412
on the mesh  k = 0.3333 0.0000 0.0000  spin 2  highest filled 1.4140  lowest empty 5.5375
```

The gap is 5.5375 − 1.4408 = 4.0967 eV.

Step 3:

```
point 1
DAV:  21    -0.294520101262E+03   -0.14194E-06   -0.44194E-06  3960   0.167E-02
   1 F= -.29452010E+03 E0= -.29452010E+03  d E =-.846197E-16  mag=    -0.0000
  in kB      -0.94004    -0.94004   -85.88843     0.00140    -0.00000     0.00000
  largest force 108.4 meV/Å
point 2
DAV:  17    -0.294595113686E+03   -0.94356E-06   -0.27951E-06  2928   0.286E-02
   1 F= -.29459511E+03 E0= -.29459511E+03  d E =-.330024E-17  mag=     0.0000
  in kB     -16.53998   -16.53998  -112.78634     0.00146    -0.00000     0.00000
  largest force 283.1 meV/Å
point 3
DAV:  14    -0.294612640234E+03   -0.10365E-05   -0.35148E-06  2864   0.246E-02
   1 F= -.29461264E+03 E0= -.29461264E+03  d E =-.149338E-25  mag=     0.0000
  in kB      -3.42483    -3.42483  -103.52568     0.00136    -0.00000     0.00000
  largest force 52.0 meV/Å
point 4
DAV:  10    -0.294618025318E+03   -0.14663E-05   -0.35337E-06  3112   0.223E-02
   1 F= -.29461803E+03 E0= -.29461803E+03  d E =-.796093E-20  mag=     0.0000
  in kB      -4.09838    -4.09838  -104.28353     0.00142    -0.00000     0.00000
  largest force 26.7 meV/Å
point 5
DAV:  10    -0.294618325095E+03   -0.87814E-06   -0.13409E-06  2752   0.196E-02
   1 F= -.29461833E+03 E0= -.29461833E+03  d E =-.334616E-15  mag=     0.0000
  in kB      -4.67785    -4.67785  -106.01470     0.00143    -0.00000     0.00000
  largest force 18.5 meV/Å
point 6
DAV:   9    -0.294618380336E+03    0.12466E-05   -0.88210E-07  2704   0.138E-02
   1 F= -.29461838E+03 E0= -.29461838E+03  d E =-.129176E-12  mag=     0.0000
  in kB      -4.28603    -4.28603  -105.37703     0.00142    -0.00000     0.00000
  largest force 3.7 meV/Å
```

The last point's cell, positions and forces are:

```
  volume of cell :      431.18
      direct lattice vectors                 reciprocal lattice vectors
    -7.766533551  0.000000029 -0.000000031    -0.128757572 -0.074338218  0.080768160
     3.883266751 -6.726015369  0.000000029    -0.000000001 -0.148676437  0.040384081
     3.883266750  2.242005120  8.254077611    -0.000000000  0.000000000  0.121152241

 POSITION                                       TOTAL-FORCE (eV/Angst)
 -----------------------------------------------------------------------------------
     -4.31896      0.72907      3.31082        -0.001706      0.001387      0.001581
      1.52809     -4.10487      3.31082        -0.000348     -0.002171      0.001581
     -1.09239     -3.35022      3.31082         0.002054      0.000784      0.001581
     -4.12548     -0.74545      1.45473         0.003627      0.000465      0.000349
     -2.46611     -2.78052      1.45473        -0.001411     -0.003373      0.000349
      2.70832     -3.20005      1.45473        -0.002216      0.002909      0.000349
      0.99290     -3.35280      5.81564         0.000617     -0.000804      0.000887
     -1.47611     -4.18974      5.81564         0.000388      0.000936      0.000887
     -3.40006      0.81652      5.81564        -0.001005     -0.000132      0.000887
      0.11226     -1.57521      7.17502        -0.000410      0.000901      0.001003
     -1.42030      0.69039      7.17502         0.000986     -0.000095      0.001003
      1.30804      0.88482      7.17502        -0.000575     -0.000806      0.001003
     -0.99290     -1.13121      2.43837        -0.000617      0.000804     -0.000887
      1.47611     -0.29427      2.43837        -0.000388     -0.000936     -0.000887
      3.40006     -5.30053      2.43837         0.001005      0.000132     -0.000887
      1.42030     -5.17440      1.07899        -0.000986      0.000095     -0.001003
     -1.30804     -5.36883      1.07899         0.000575      0.000806     -0.001003
     -0.11226     -2.90880      1.07899         0.000410     -0.000901     -0.001003
     -1.52809     -0.37914      4.94319         0.000348      0.002171     -0.001581
      1.09239     -1.13379      4.94319        -0.002054     -0.000784     -0.001581
      4.31896     -5.21308      4.94319         0.001706     -0.001387     -0.001581
      4.12548     -3.73856      6.79928        -0.003627     -0.000465     -0.000349
      2.46611     -1.70349      6.79928         0.001411      0.003373     -0.000349
     -2.70832     -1.28396      6.79928         0.002216     -0.002909     -0.000349
      4.98124     -4.75135      6.18260        -0.000654      0.000235     -0.000522
     -2.25910     -0.03646      6.18260         0.000124     -0.000684     -0.000522
      1.16112     -1.93821      6.18260         0.000530      0.000449     -0.000522
      2.25910     -4.44755      2.07141        -0.000124      0.000684      0.000522
     -1.16112     -2.54580      2.07141        -0.000530     -0.000449      0.000522
     -4.98124      0.26734      2.07141         0.000654     -0.000235      0.000522
      3.88327     -2.24201      8.10714         0.000000     -0.000000     -0.002746
     -3.88327     -2.24201      0.14687        -0.000000      0.000000      0.002746
     -0.00000      0.00000      3.74102         0.000000     -0.000000     -0.002822
     -0.00000     -4.48401      4.51299        -0.000000      0.000000      0.002822
 -----------------------------------------------------------------------------------
    total drift:                               -0.000398      0.000051      1.486315
```

The levels, in eV, are:

```
on the mesh  k = 0.0000 0.3333 0.0000  spin 1  highest filled 1.2469  lowest empty 5.2547
on the mesh  k = 0.3333 0.0000 0.0000  spin 2  highest filled 1.2212  lowest empty 5.1846
```

The gap is 5.1846 − 1.2469 = 3.9377 eV.

Step 4:

```
point 1
DAV:  21    -0.292893690941E+03    0.92358E-06   -0.41047E-06  3960   0.176E-02
   1 F= -.29289369E+03 E0= -.29289369E+03  d E =-.169579E-43  mag=     0.0000
  in kB     -39.86306   -39.86306  -220.55392     0.00062     0.00000    -0.00000
  largest force 1488.6 meV/Å
point 2
DAV:  15    -0.293319572572E+03    0.21744E-06   -0.10101E-05  4328   0.202E-02
   1 F= -.29331957E+03 E0= -.29331957E+03  d E =-.224669E-13  mag=    -0.0000
  in kB      -5.90050    -5.90050  -145.39423     0.00094     0.00000    -0.00000
  largest force 129.4 meV/Å
point 3
DAV:  12    -0.293324941590E+03    0.59801E-07   -0.13250E-06  2904   0.174E-02
   1 F= -.29332494E+03 E0= -.29332494E+03  d E =-.188912E-11  mag=    -0.0000
  in kB      -3.90530    -3.90530  -147.50944     0.00097     0.00000    -0.00000
  largest force 14.1 meV/Å
point 4
DAV:  10    -0.293325070190E+03   -0.14709E-05   -0.12109E-06  2752   0.213E-02
   1 F= -.29332507E+03 E0= -.29332507E+03  d E =-.643606E-81  mag=     0.0000
  in kB      -4.77221    -4.77221  -147.66311     0.00098     0.00000    -0.00000
  largest force 36.0 meV/Å
point 5
DAV:   8    -0.293325088860E+03    0.14274E-05   -0.20944E-06  2784   0.210E-02
   1 F= -.29332509E+03 E0= -.29332509E+03  d E =-.111461E-79  mag=    -0.0000
  in kB      -4.17294    -4.17294  -147.34362     0.00097     0.00000    -0.00000
  largest force 5.5 meV/Å
point 6
DAV:  10    -0.293325117909E+03   -0.11234E-07   -0.62713E-07  2648   0.143E-02
   1 F= -.29332512E+03 E0= -.29332512E+03  d E =-.886710E-21  mag=    -0.0000
  in kB      -4.47918    -4.47918  -146.97497     0.00097     0.00000    -0.00000
  largest force 12.1 meV/Å
point 7
DAV:  10    -0.293325119217E+03   -0.16068E-05   -0.66159E-07  2480   0.128E-02
   1 F= -.29332512E+03 E0= -.29332512E+03  d E =-.960936E-20  mag=     0.0000
  in kB      -4.31365    -4.31365  -147.22441     0.00097     0.00000    -0.00000
  largest force 3.7 meV/Å
```

The last point's cell, positions and forces are:

```
  volume of cell :      438.84
      direct lattice vectors                 reciprocal lattice vectors
    -7.683105310  0.000000000 -0.000000000    -0.130155707 -0.075145432  0.077661693
     3.841552655 -6.653764378 -0.000000013    -0.000000000 -0.150290864  0.038830846
     3.841552655  2.217921443  8.584240704    -0.000000000 -0.000000000  0.116492540

 POSITION                                       TOTAL-FORCE (eV/Angst)
 -----------------------------------------------------------------------------------
     -4.15320      0.69455      3.36405         0.001043     -0.001188     -0.002925
      1.47510     -3.94405      3.36405         0.000507      0.001498     -0.002925
     -1.16346     -3.40426      3.36405        -0.001551     -0.000310     -0.002925
     -4.13079     -0.76083      1.47394        -0.002403      0.000997      0.000647
     -2.43505     -2.69598      1.47394         0.002065      0.001583      0.000647
      2.72429     -3.19696      1.47394         0.000338     -0.002579      0.000647
      0.95760     -3.28684      5.96185        -0.000719      0.003546     -0.000742
     -1.47386     -4.18104      5.96185        -0.002711     -0.002395     -0.000742
     -3.32529      0.81412      5.96185         0.003430     -0.001150     -0.000742
      0.09179     -1.56068      7.41379         0.000417      0.000879     -0.001199
     -1.39748      0.70085      7.41379         0.000553     -0.000801     -0.001199
      1.30569      0.85983      7.41379        -0.000970     -0.000078     -0.001199
     -0.95760     -1.14900      2.62239         0.000719     -0.003546      0.000742
      1.47386     -0.25480      2.62239         0.002711      0.002395      0.000742
      3.32529     -5.24996      2.62239        -0.003430      0.001150      0.000742
      1.39748     -5.13669      1.17045        -0.000553      0.000801      0.001199
     -1.30569     -5.29567      1.17045         0.000970      0.000078      0.001199
     -0.09179     -2.87517      1.17045        -0.000417     -0.000879      0.001199
     -1.47510     -0.49179      5.22019        -0.000507     -0.001498      0.002925
      1.16346     -1.03158      5.22019         0.001551      0.000310      0.002925
      4.15320     -5.13039      5.22019        -0.001043      0.001188      0.002925
      4.13079     -3.67501      7.11030         0.002403     -0.000997     -0.000647
      2.43505     -1.73986      7.11030        -0.002065     -0.001583     -0.000647
     -2.72429     -1.23889      7.11030        -0.000338      0.002579     -0.000647
      4.91089     -4.70028      6.42314         0.000651     -0.000138     -0.000092
     -2.22644     -0.05067      6.42314        -0.000206      0.000633     -0.000092
      1.15710     -1.90282      6.42314        -0.000445     -0.000495     -0.000092
      2.22644     -4.38517      2.16110         0.000206     -0.000633      0.000092
     -1.15710     -2.53303      2.16110         0.000445      0.000495      0.000092
     -4.91089      0.26443      2.16110        -0.000651      0.000138      0.000092
      3.84155     -2.21792      8.48680         0.000000     -0.000000      0.001759
     -3.84155     -2.21792      0.09744         0.000000      0.000000     -0.001759
     -0.00000     -0.00000      3.96528         0.000000     -0.000000      0.002756
     -0.00000     -4.43584      4.61896         0.000000      0.000000     -0.002756
 -----------------------------------------------------------------------------------
    total drift:                                0.000000     -0.000000      0.000000
```

The levels, in eV, are:

```
on the mesh  k = 0.0000 0.0000 0.3333  spin 1  highest filled 1.1066  lowest empty 4.8249
on the mesh  k = 0.3333 0.3333 0.0000  spin 1  highest filled 1.0635  lowest empty 4.7544
```

The gap is 4.7544 − 1.1066 = 3.6478 eV.

Step 5:

```
point 1
DAV:  25    -0.291145572463E+03   -0.77660E-06   -0.51863E-07  3016   0.112E-02
   1 F= -.29114557E+03 E0= -.29114557E+03  d E =-.260802E-82  mag=    -0.0000
  in kB     -38.60195   -38.60195  -255.87124     0.00026     0.00000    -0.00000
  largest force 1343.1 meV/Å
point 2
DAV:  17    -0.291509387951E+03    0.11471E-05   -0.10137E-06  3056   0.135E-02
   1 F= -.29150939E+03 E0= -.29150939E+03  d E =-.139956E-57  mag=     0.0000
  in kB      -5.77250    -5.77250  -192.24770     0.00071     0.00000    -0.00000
  largest force 152.3 meV/Å
point 3
DAV:  13    -0.291514780357E+03    0.76911E-06   -0.62464E-07  2784   0.140E-02
   1 F= -.29151478E+03 E0= -.29151478E+03  d E =-.758441E-52  mag=    -0.0000
  in kB      -2.37596    -2.37596  -194.72775     0.00069     0.00000    -0.00000
  largest force 67.8 meV/Å
point 4
DAV:  11    -0.291515984200E+03    0.89797E-06   -0.10720E-06  2576   0.158E-02
   1 F= -.29151598E+03 E0= -.29151598E+03  d E =-.482603E-45  mag=    -0.0000
  in kB      -4.84545    -4.84545  -196.03529     0.00072     0.00000    -0.00000
  largest force 37.6 meV/Å
point 5
DAV:   7    -0.291516170870E+03    0.30723E-06   -0.12484E-06  2688   0.119E-02
   1 F= -.29151617E+03 E0= -.29151617E+03  d E =-.103395E-43  mag=    -0.0000
  in kB      -4.34044    -4.34044  -194.90706     0.00072     0.00000    -0.00000
  largest force 9.0 meV/Å
point 6
DAV:  13    -0.291514672886E+03    0.95188E-06   -0.81947E-07  2616   0.134E-02
   1 F= -.29151467E+03 E0= -.29151467E+03  d E =-.177116E-44  mag=    -0.0000
  in kB      -3.68478    -3.68478  -191.72239     0.00076     0.00000    -0.00000
  largest force 61.5 meV/Å
point 7
DAV:  12    -0.291516214929E+03    0.24843E-06   -0.69100E-07  2784   0.121E-02
   1 F= -.29151621E+03 E0= -.29151621E+03  d E =-.453166E-40  mag=    -0.0000
  in kB      -4.06548    -4.06548  -194.22462     0.00073     0.00000    -0.00000
  largest force 12.1 meV/Å
point 8
DAV:   7    -0.291516162967E+03    0.67485E-06   -0.20668E-06  2480   0.212E-02
   1 F= -.29151616E+03 E0= -.29151616E+03  d E =-.742272E-39  mag=    -0.0000
  in kB      -4.06111    -4.06111  -194.46977     0.00073     0.00000    -0.00000
  largest force 3.8 meV/Å
```

The last point's cell, positions and forces are:

```
  volume of cell :      448.33
      direct lattice vectors                 reciprocal lattice vectors
    -7.614918296 -0.000000029  0.000000028    -0.131321172 -0.075818315  0.074674705
     3.807459173 -6.594712678 -0.000000039     0.000000001 -0.151636629  0.037337352
     3.807459173  2.198237545  8.927610294     0.000000000 -0.000000000  0.112012058

 POSITION                                       TOTAL-FORCE (eV/Angst)
 -----------------------------------------------------------------------------------
     -4.01971      0.67222      3.42130         0.000345      0.000334      0.001706
      1.42769     -3.81728      3.42130        -0.000462      0.000131      0.001706
     -1.21545     -3.44965      3.42130         0.000117     -0.000466      0.001706
     -4.16816     -0.78109      1.51656        -0.000428      0.001854      0.000734
     -2.39982     -2.59443      1.51656         0.001819     -0.000557      0.000734
     -4.85439     -3.21919      1.51656        -0.001392     -0.001297      0.000734
      0.89878     -3.21952      6.12112         0.001933      0.001966      0.002670
     -1.46867     -4.20659      6.12112        -0.002669      0.000691      0.002670
     -3.23758      0.83139      6.12112         0.000736     -0.002657      0.002670
      0.07385     -1.54425      7.67312        -0.000565     -0.000788     -0.000230
     -1.37429      0.70817      7.67312        -0.000400      0.000883     -0.000230
      1.30044      0.83608      7.67312         0.000965     -0.000095     -0.000230
     -0.89878     -1.17696      2.80642        -0.001933     -0.001966     -0.002670
      1.46867     -0.18989      2.80642         0.002669     -0.000691     -0.002670
      3.23758     -5.22787      2.80642        -0.000736      0.002657     -0.002670
      1.37429     -5.10465      1.25442         0.000400     -0.000883      0.000230
     -1.30044     -5.23256      1.25442        -0.000965      0.000095      0.000230
     -0.07385     -2.85222      1.25442         0.000565      0.000788      0.000230
     -1.42769     -0.57920      5.50624         0.000462     -0.000131     -0.001706
      1.21545     -0.94682      5.50624        -0.000117      0.000466     -0.001706
      4.01971     -5.06870      5.50624        -0.000345     -0.000334     -0.001706
      4.16816     -3.61538      7.41098         0.000428     -0.001854     -0.000734
      2.39982     -1.80204      7.41098        -0.001819      0.000557     -0.000734
      4.85439     -1.17729      7.41098         0.001392      0.001297     -0.000734
      4.85996     -4.66549      6.67272         0.002327      0.001677      0.001480
     -2.19700     -0.05311      6.67272        -0.002616      0.001177      0.001480
      1.14450     -1.87611      6.67272         0.000288     -0.002854      0.001480
      2.19700     -4.34336      2.25482         0.002616     -0.001177     -0.001480
     -1.14450     -2.52037      2.25482        -0.000288      0.002854     -0.001480
     -4.85996      0.26902      2.25482        -0.002327     -0.001677     -0.001480
      3.80746     -2.19824      8.87455        -0.000000      0.000000     -0.000319
     -3.80746     -2.19824      0.05299         0.000000     -0.000000      0.000319
      0.00000     -0.00000      4.20387         0.000000     -0.000000      0.001274
      0.00000     -4.39648      4.72367        -0.000000      0.000000     -0.001274
 -----------------------------------------------------------------------------------
    total drift:                                0.000473      0.000601      1.589866
```

The levels, in eV, are:

```
on the mesh  k = 0.0000 0.0000 0.0000  spin 2  highest filled 0.9870  lowest empty 4.3222
on the mesh  k = 0.3333 0.3333 0.0000  spin 2  highest filled 0.9267  lowest empty 4.2140
```

The gap is 4.2140 − 0.9870 = 3.2270 eV.

Step 6:

```
point 1
DAV:  27    -0.288797470930E+03   -0.14992E-06   -0.58402E-07  3024   0.111E-02
   1 F= -.28879747E+03 E0= -.28879747E+03  d E =-.132737E-28  mag=     0.0000
  in kB     -36.08162   -36.08162  -295.63971     0.00016     0.00000    -0.00000
  largest force 1188.0 meV/Å
point 2
DAV:  24    -0.289125661945E+03   -0.79526E-07   -0.29284E-07  2632   0.775E-03
   1 F= -.28912566E+03 E0= -.28912566E+03  d E =-.118063E-13  mag=    -0.0000
  in kB      -6.99203    -6.99203  -240.15686     0.00068     0.00000    -0.00000
  largest force 159.3 meV/Å
point 3
DAV:  16    -0.289129340738E+03   -0.13607E-05   -0.53304E-07  2648   0.109E-02
   1 F= -.28912934E+03 E0= -.28912934E+03  d E =-.119818E-14  mag=    -0.0000
  in kB      -0.61457    -0.61457  -239.73922     0.00065     0.00000    -0.00000
  largest force 129.2 meV/Å
point 4
DAV:  14    -0.289133577002E+03    0.30531E-06   -0.80804E-07  2752   0.130E-02
   1 F= -.28913358E+03 E0= -.28913358E+03  d E =-.545043E-12  mag=    -0.0000
  in kB      -4.65886    -4.65886  -241.57009     0.00071     0.00000    -0.00000
  largest force 28.2 meV/Å
point 5
DAV:  16    -0.289133402852E+03   -0.46661E-07   -0.21934E-07  2360   0.763E-03
   1 F= -.28913340E+03 E0= -.28913340E+03  d E =-.149116E-11  mag=    -0.0000
  in kB      -4.45229    -4.45229  -240.50767     0.00071     0.00000    -0.00000
  largest force 13.5 meV/Å
point 6
DAV:   9    -0.289133571602E+03   -0.33677E-06   -0.88415E-07  2424   0.169E-02
   1 F= -.28913357E+03 E0= -.28913357E+03  d E =-.296147E-11  mag=    -0.0000
  in kB      -3.96451    -3.96451  -240.32209     0.00071     0.00000    -0.00000
  largest force 2.6 meV/Å
```

The last point's cell, positions and forces are:

```
  volume of cell :      459.95
      direct lattice vectors                 reciprocal lattice vectors
    -7.563227727 -0.000000029  0.000000027    -0.132218681 -0.076336492  0.071802601
     3.781613888 -6.549947332 -0.000000037     0.000000001 -0.152672983  0.035901300
     3.781613888  2.183315763  9.284714694     0.000000000 -0.000000000  0.107703902

 POSITION                                       TOTAL-FORCE (eV/Angst)
 -----------------------------------------------------------------------------------
     -3.91902      0.65585      3.48929         0.000081      0.000079      0.000764
      1.39153     -3.72190      3.48929        -0.000109      0.000031      0.000764
     -1.25412     -3.48390      3.48929         0.000028     -0.000110      0.000764
     -4.24121     -0.80799      1.58526        -0.001083     -0.001368     -0.000747
     -2.36075     -2.47296      1.58526        -0.000644      0.001622     -0.000747
     -4.74289     -3.26900      1.58526         0.001726     -0.000253     -0.000747
      0.81550     -3.15379      6.29398         0.000315      0.000832      0.001152
     -1.45810     -4.26681      6.29398        -0.000878     -0.000144      0.001152
     -3.13901      0.87065      6.29398         0.000564     -0.000689      0.001152
      0.05626     -1.52796      7.94538        -0.000993     -0.000008      0.002434
     -1.35138      0.71526      7.94538         0.000489      0.000864      0.002434
      1.29512      0.81270      7.94538         0.000504     -0.000856      0.002434
     -0.81550     -1.21284      2.99067        -0.000315     -0.000832     -0.001152
      1.45810     -0.09982      2.99067         0.000878      0.000144     -0.001152
      3.13901     -5.23728      2.99067        -0.000564      0.000689     -0.001152
      1.35138     -5.08189      1.33927        -0.000489     -0.000864     -0.002434
     -1.29512     -5.17933      1.33927        -0.000504      0.000856     -0.002434
     -0.05626     -2.83867      1.33927         0.000993      0.000008     -0.002434
     -1.39153     -0.64473      5.79536         0.000109     -0.000031     -0.000764
      1.25412     -0.88273      5.79536        -0.000028      0.000110     -0.000764
      3.91902     -5.02248      5.79536        -0.000081     -0.000079     -0.000764
      4.24121     -3.55864      7.69940         0.001083      0.001368      0.000747
      2.36075     -1.89367      7.69940         0.000644     -0.001622      0.000747
      4.74289     -1.09763      7.69940        -0.001726      0.000253      0.000747
      4.83113     -4.64334      6.92728         0.000279     -0.000037     -0.001216
     -2.17593     -0.04439      6.92728        -0.000107      0.000260     -0.001216
      1.12641     -1.86221      6.92728        -0.000172     -0.000223     -0.001216
      2.17593     -4.32224      2.35737         0.000107     -0.000260      0.001216
     -1.12641     -2.50442      2.35737         0.000172      0.000223      0.001216
     -4.83113      0.27671      2.35737        -0.000279      0.000037      0.001216
      0.00000     -4.36663      0.01004         0.000000     -0.000000      0.000409
      0.00000     -0.00000      9.27462        -0.000000      0.000000     -0.000409
      0.00000     -0.00000      4.45640         0.000000     -0.000000      0.002434
      0.00000     -4.36663      4.82825        -0.000000      0.000000     -0.002434
 -----------------------------------------------------------------------------------
    total drift:                               -0.000202      0.000182      1.397382
```

The levels, in eV, are:

```
on the mesh  k = 0.0000 0.0000 0.0000  spin 2  highest filled 0.8651  lowest empty 3.6885
on the mesh  k = 0.3333 0.3333 0.0000  spin 2  highest filled 0.8313  lowest empty 3.5933
```

The gap is 3.5933 − 0.8651 = 2.7282 eV.

Step 7:

```
point 1
DAV:  25    -0.285862704397E+03    0.12222E-05   -0.94226E-07  2992   0.144E-02
   1 F= -.28586270E+03 E0= -.28586270E+03  d E =-.417071E-15  mag=    -0.0000
  in kB     -32.68369   -32.68369  -332.03053    -0.00004    -0.00000    -0.00000
  largest force 1048.0 meV/Å
point 2
DAV:  18    -0.286231604309E+03    0.45747E-06   -0.25722E-06  3216   0.157E-02
   1 F= -.28623160E+03 E0= -.28623160E+03  d E =-.287644E-17  mag=    -0.0000
  in kB      -4.36107    -4.36107  -265.18502    -0.00000    -0.00000    -0.00000
  largest force 592.4 meV/Å
point 3
DAV:  21    -0.286277121769E+03   -0.10382E-05   -0.23472E-07  2456   0.783E-03
   1 F= -.28627712E+03 E0= -.28627712E+03  d E =-.347028E-28  mag=     0.0000
  in kB       2.79993     2.79993  -249.85364     0.00066    -0.00000    -0.00000
  largest force 210.6 meV/Å
point 4
DAV:  22    -0.286335479100E+03   -0.49953E-06   -0.33675E-07  2496   0.948E-03
   1 F= -.28633548E+03 E0= -.28633548E+03  d E =-.657575E-24  mag=     0.0000
  in kB      -0.04165    -0.04165  -239.59352     0.00070    -0.00000    -0.00000
  largest force 111.1 meV/Å
point 5
DAV:  19    -0.286428939100E+03   -0.14041E-05   -0.65589E-07  2576   0.129E-02
   1 F= -.28642894E+03 E0= -.28642894E+03  d E =-.961132E-30  mag=    -0.0000
  in kB      -2.98709    -2.98709  -202.30598     0.00063    -0.00000    -0.00000
  largest force 236.5 meV/Å
point 6
DAV:  17    -0.286537607281E+03    0.12837E-05   -0.15282E-06  2744   0.160E-02
   1 F= -.28653761E+03 E0= -.28653761E+03  d E =-.517077E-28  mag=     0.0000
  in kB      -1.00029    -1.00029  -162.51295     0.00043    -0.00000    -0.00000
  largest force 434.9 meV/Å
point 7
DAV:  18    -0.286666518221E+03    0.14434E-05   -0.92930E-07  2776   0.158E-02
   1 F= -.28666652E+03 E0= -.28666652E+03  d E =-.998532E-17  mag=     0.0000
  in kB      -1.61479    -1.61479  -127.28551     0.00030    -0.00000    -0.00000
  largest force 283.6 meV/Å
point 8
DAV:  21    -0.286774296981E+03    0.45710E-06   -0.56876E-07  2696   0.118E-02
   1 F= -.28677430E+03 E0= -.28677430E+03  d E =-.506306E-21  mag=    -0.0000
  in kB       3.57254     3.57254   -91.57959     0.00020    -0.00000    -0.00000
  largest force 266.3 meV/Å
point 9
DAV:  20    -0.286841087109E+03    0.11305E-05   -0.53428E-07  2704   0.108E-02
   1 F= -.28684109E+03 E0= -.28684109E+03  d E =-.721111E-27  mag=    -0.0000
  in kB       0.29065     0.29065   -74.76591     0.00033    -0.00000    -0.00000
  largest force 480.6 meV/Å
point 10
DAV:  22    -0.286950260061E+03    0.15460E-05   -0.61481E-07  2624   0.135E-02
   1 F= -.28695026E+03 E0= -.28695026E+03  d E =-.378832E-30  mag=     0.0000
  in kB      -3.32706    -3.32706   -58.11877     0.00047    -0.00000    -0.00000
  largest force 295.6 meV/Å
point 11
DAV:  22    -0.287067062650E+03   -0.57567E-06   -0.67426E-07  2776   0.123E-02
   1 F= -.28706706E+03 E0= -.28706706E+03  d E =-.333899E-16  mag=     0.0000
  in kB     -11.31023   -11.31023   -54.81037     0.00059    -0.00000    -0.00000
  largest force 507.8 meV/Å
point 12
DAV:  19    -0.287156708577E+03   -0.83995E-06   -0.94333E-07  2768   0.163E-02
   1 F= -.28715671E+03 E0= -.28715671E+03  d E =-.211155E-15  mag=    -0.0000
  in kB     -29.91824   -29.91824   -57.36746     0.00059    -0.00000    -0.00000
  largest force 1046.1 meV/Å
point 13
DAV:  22    -0.287011830036E+03    0.48526E-06   -0.47932E-07  2776   0.105E-02
   1 F= -.28701183E+03 E0= -.28701183E+03  d E =-.262743E-52  mag=    -0.0000
  in kB     -10.66383   -10.66383   -46.61410     0.00014    -0.00000    -0.00000
  largest force 1714.4 meV/Å
point 14
DAV:  15    -0.287298701153E+03    0.20972E-06   -0.12901E-05  4232   0.372E-02
   1 F= -.28729870E+03 E0= -.28729870E+03  d E =-.223384E-27  mag=     0.0000
  in kB      -7.36474    -7.36474   -45.48418     0.00054    -0.00000    -0.00000
  largest force 301.2 meV/Å
point 15
DAV:  18    -0.287391218914E+03   -0.12480E-05   -0.78190E-07  2768   0.138E-02
   1 F= -.28739122E+03 E0= -.28739122E+03  d E =-.127897E-25  mag=     0.0000
  in kB     -11.23334   -11.23334   -46.39622     0.00047    -0.00000    -0.00000
  largest force 445.0 meV/Å
point 16
DAV:  16    -0.287523437773E+03   -0.16445E-05   -0.23602E-06  2872   0.216E-02
   1 F= -.28752344E+03 E0= -.28752344E+03  d E =-.749809E-24  mag=    -0.0000
  in kB     -15.80313   -15.80313   -46.21741     0.00043    -0.00000    -0.00000
  largest force 530.8 meV/Å
point 17
DAV:  19    -0.287732377931E+03   -0.70679E-07   -0.77095E-07  2872   0.143E-02
   1 F= -.28773238E+03 E0= -.28773238E+03  d E =-.488022E-37  mag=    -0.0000
  in kB     -11.40500   -11.40500   -34.90262     0.00049    -0.00000    -0.00000
  largest force 762.3 meV/Å
point 18
DAV:  15    -0.287867008342E+03   -0.80640E-06   -0.15956E-05  5080   0.289E-02
   1 F= -.28786701E+03 E0= -.28786701E+03  d E =-.124802E-52  mag=     0.0000
  in kB     -27.18300   -27.18300   -41.50680    -0.00025    -0.00000    -0.00000
  largest force 849.9 meV/Å
```

The last point's cell, positions and forces are:

```
  volume of cell :      549.28
      direct lattice vectors                 reciprocal lattice vectors
    -8.104559049 -0.000000031  0.000000028    -0.123387342 -0.071237716  0.069040963
     4.052279551 -7.018754007 -0.000000002     0.000000001 -0.142475430  0.034520482
     4.052279549  2.339584706  9.656103282     0.000000000  0.000000000  0.103561444

 POSITION                                       TOTAL-FORCE (eV/Angst)
 -----------------------------------------------------------------------------------
     -4.29023      0.76969      3.73559        -0.310226     -0.183207     -0.090306
      1.47855     -4.10029      3.73559         0.313775     -0.177060     -0.090306
     -1.24059     -3.68815      3.73559        -0.003549      0.360268     -0.090306
     -5.37256     -1.05663      2.51698        -0.129991      0.755059      0.367792
     -2.28107     -1.83766      2.51698         0.718896     -0.264954      0.367792
      3.60135     -4.12446      2.51698        -0.588905     -0.490105      0.367792
      0.05324     -3.11079      6.06868         0.519896      0.470061      0.341508
     -1.38488     -5.41725      6.06868        -0.667033      0.215213      0.341508
      1.33164     -5.50947      6.06868         0.147136     -0.685274      0.341508
      0.31793     -1.75080      8.04398         0.209790      0.032295     -0.282565
     -1.67520      0.60007      8.04398        -0.076927     -0.197831     -0.282565
      1.35728      1.15073      8.04398        -0.132863      0.165536     -0.282565
     -0.05324     -1.56838      3.58737        -0.519896     -0.470061     -0.341508
      1.38488      0.73808      3.58737         0.667033     -0.215213     -0.341508
     -1.33164      0.83030      3.58737        -0.147136      0.685274     -0.341508
      1.67520     -5.27924      1.61207         0.076927      0.197831      0.282565
     -1.35728     -5.82990      1.61207         0.132863     -0.165536      0.282565
     -0.31793     -2.92837      1.61207        -0.209790     -0.032295      0.282565
     -1.47855     -0.57888      5.92046        -0.313775      0.177060      0.090306
      1.24059     -0.99102      5.92046         0.003549     -0.360268      0.090306
      4.29023     -5.44886      5.92046         0.310226      0.183207      0.090306
      5.37256     -3.62254      7.13907         0.129991     -0.755059     -0.367792
      2.28107     -2.84151      7.13907        -0.718896      0.264954     -0.367792
     -3.60135     -0.55471      7.13907         0.588905      0.490105     -0.367792
      5.46022     -4.98818      6.72887         0.030036      0.291533      0.271857
     -2.46250      0.20403      6.72887        -0.267493     -0.119754      0.271857
      1.05456     -2.23460      6.72887         0.237457     -0.171779      0.271857
      2.46250     -4.88320      2.92719         0.267493      0.119754     -0.271857
     -1.05456     -2.44457      2.92719        -0.237457      0.171779     -0.271857
     -5.46022      0.30901      2.92719        -0.030036     -0.291533     -0.271857
      0.00000     -4.67917      1.17529         0.000000      0.000000      0.261040
      0.00000      0.00000      8.48076        -0.000000     -0.000000     -0.261040
      0.00000      0.00000      4.72941         0.000000      0.000000      0.093351
      0.00000     -4.67917      4.92664        -0.000000     -0.000000     -0.093351
 -----------------------------------------------------------------------------------
    total drift:                               -0.000036     -0.000015      1.330564
```

The levels, in eV, are:

```
on the mesh  k = 0.0000 0.0000 0.0000  spin 1  highest filled -0.6583  lowest empty 2.0176
on the mesh  k = 0.3333 0.0000 0.3333  spin 2  highest filled -0.6812  lowest empty 2.0048
```

The gap is 2.0048 − (-0.6583) = 2.6631 eV.

The table follows the longest of each kind of bond that the unstrained crystal has, which are the contacts within 1.2 times an atom's nearest distance and under 1 Å longer than the sum of the covalent radii, or else under 1.1 times that sum, counting only a cation's distances to anions. Together, the steps are:

| strain (%) | stress (GPa) | energy (meV/atom) | volume (Å³/atom) | space group | gap on the mesh (eV) | cell's moment (μB) | largest atom's moment (μB) | longest Cr–O (Å) | longest Ga–O (Å) | longest S–O (Å) |
| --- | --- | --- | --- | --- | --- | --- | --- | --- | --- | --- |
| 0.00 | 0.027 | 0.00 | 12.127 | R-3 | 4.301 | 0.00 | 2.46 | 1.982 | 1.953 | 1.479 |
| 4.00 | 3.298 | 5.09 | 12.281 | R-3 | 4.212 | 0.00 | 2.47 | 1.986 | 1.962 | 1.481 |
| 8.16 | 6.634 | 20.30 | 12.468 | R-3 | 4.097 | 0.00 | 2.48 | 1.992 | 1.975 | 1.485 |
| 12.49 | 10.022 | 46.02 | 12.682 | R-3 | 3.938 | 0.00 | 2.50 | 2.002 | 1.991 | 1.489 |
| 16.99 | 14.215 | 84.06 | 12.907 | R-3 | 3.648 | 0.00 | 2.52 | 2.025 | 2.010 | 1.494 |
| 21.67 | 18.951 | 137.27 | 13.186 | R-3 | 3.227 | 0.00 | 2.54 | 2.069 | 2.036 | 1.502 |
| 26.53 | 23.548 | 207.34 | 13.528 | R-3 | 2.728 | 0.00 | 2.57 | 2.156 | 2.070 | 1.514 |
| 31.59 | 3.746 | 244.59 | 16.155 | R-3 | 2.663 | 0.00 | 2.38 | 4.126 | 1.985 | 1.583 |

At step 7 the atoms were still moving when the relaxation stopped, with a force of 850 meV/Å, so that row is no relaxed state. In the relaxed steps the other five stresses stay within 0.013 GPa of the unstrained cell's. The first step's rise in stress over its strain is 81.8 GPa, where the elastic tensor, calculated separately, gives 81.3 for a very small one. The work of a step is the mean of stress times volume at its two ends, times its logarithmic strain, summed over the components. Up to step 6 that comes to 207.2 meV per atom, against a rise in energy of 207.3.

The stress was at its highest in the last relaxed step, and the next step did not settle, so that stress, 23.55 GPa at a strain of 26.5%, is only a lower bound on this path's strength.

### The shear on (0 0 −1) along [0 −1 0]

In Cartesian axes the plane's normal is (0.00, 0.00, -1.00), and the side that it faces slides along (0.50, -0.87, 0.00). Each step adds a strain of 5.3% to the last cell.

Step 1:

```
point 1
DAV:  21    -0.295632565063E+03   -0.11994E-07   -0.28756E-06  7984   0.182E-02
   1 F= -.29563257E+03 E0= -.29563257E+03  d E =-.333853E-58  mag=     0.0000
  in kB      -5.70777    -0.17592     1.45350     4.19361   -69.89439    39.56617
  largest force 2361.7 meV/Å
point 2
DAV:  14    -0.295995648524E+03    0.12280E-05   -0.14316E-05 11168   0.378E-02
   1 F= -.29599565E+03 E0= -.29599565E+03  d E =-.137171E-12  mag=     0.0000
  in kB      -8.15143    -9.08602    -8.29722    -1.44750   -22.70685    12.44244
  largest force 244.7 meV/Å
point 3
DAV:  14    -0.296005355557E+03    0.61893E-06   -0.46321E-06  7152   0.245E-02
   1 F= -.29600536E+03 E0= -.29600536E+03  d E =-.849783E-12  mag=     0.0000
  in kB      -5.23226    -4.27829    -5.83177    -0.43122   -23.58226    13.53868
  largest force 93.5 meV/Å
point 4
DAV:  14    -0.296002758089E+03   -0.28231E-06   -0.10869E-05  7136   0.340E-02
   1 F= -.29600276E+03 E0= -.29600276E+03  d E =-.352518E-58  mag=     0.0000
  in kB     -10.79077    -5.44067   -13.14679     0.23902   -22.54452    12.16812
  largest force 338.9 meV/Å
point 5
DAV:  13    -0.296009675360E+03   -0.29627E-06   -0.39691E-06  6952   0.265E-02
   1 F= -.29600968E+03 E0= -.29600968E+03  d E =-.384374E-63  mag=    -0.0000
  in kB      -4.33678    -4.43792    -5.27422     0.32002   -22.88052    13.38632
  largest force 34.6 meV/Å
point 6
DAV:  11    -0.296010693081E+03   -0.89721E-06   -0.90899E-06  7040   0.364E-02
   1 F= -.29601069E+03 E0= -.29601069E+03  d E =-.414892E-56  mag=     0.0000
  in kB      -5.45463    -5.83456    -6.69964    -0.07416   -21.45675    12.61252
  largest force 63.1 meV/Å
point 7
DAV:  10    -0.296010822252E+03   -0.62615E-06   -0.54617E-06  7928   0.263E-02
   1 F= -.29601082E+03 E0= -.29601082E+03  d E =-.126162E-58  mag=     0.0000
  in kB      -4.88549    -3.20338    -5.51022     0.35666   -21.92875    12.72078
  largest force 87.1 meV/Å
point 8
DAV:  11    -0.296011851863E+03   -0.98921E-06   -0.13034E-06  6368   0.166E-02
   1 F= -.29601185E+03 E0= -.29601185E+03  d E =-.320369E-53  mag=    -0.0000
  in kB      -4.31192    -4.35693    -5.69725     0.01949   -22.34098    12.86634
  largest force 13.2 meV/Å
point 9
DAV:   8    -0.296012007162E+03   -0.41866E-07   -0.17188E-06  6376   0.176E-02
   1 F= -.29601201E+03 E0= -.29601201E+03  d E =-.675735E-52  mag=     0.0000
  in kB      -4.70708    -4.71845    -5.71059     0.00863   -21.89262    12.69619
  largest force 12.6 meV/Å
```

The last point's cell, positions and forces are:

```
  volume of cell :      411.30
      direct lattice vectors                 reciprocal lattice vectors
    -8.089260086 -0.010950444 -0.015419079    -0.123697045 -0.072049700  0.091221135
     4.035146680 -6.927658528  0.000000000     0.000095761 -0.144293138  0.052236521
     3.865790463  2.661208484  7.343979353    -0.000259709 -0.000151272  0.136357484

 POSITION                                       TOTAL-FORCE (eV/Angst)
 -----------------------------------------------------------------------------------
     -4.83768      1.02127      3.04702        -0.000967      0.000885     -0.000268
      1.62914     -4.34490      3.19344         0.003885      0.000275     -0.001923
     -0.83215     -3.08312      3.06886        -0.001735      0.003495     -0.005100
     -4.33779     -0.67771      1.45445        -0.000232     -0.000122      0.002064
     -2.60882     -2.85165      1.55116         0.007562      0.001289      0.000014
      2.61986     -3.17778      1.37723         0.003837     -0.008783      0.008159
      0.85944     -3.24640      5.45390         0.000145      0.001165      0.003058
     -1.64763     -4.08892      5.30455         0.000335      0.001195     -0.001409
     -3.66714      1.04265      5.34270         0.005225     -0.001598      0.002267
      0.13402     -1.30791      6.62948         0.004700      0.000062     -0.001459
     -1.53905      0.93425      6.38180        -0.007188     -0.007111     -0.002602
      1.19243      1.28176      6.61346         0.001638      0.000482      0.008328
     -1.04776     -1.03100      1.87466        -0.000145     -0.001165     -0.003058
      1.45931     -0.18848      2.02401        -0.000335     -0.001195      0.001409
      3.47882     -5.32005      1.98586        -0.005225      0.001598     -0.002267
      1.35073     -5.21165      0.94676         0.007188      0.007111      0.002602
     -1.38075     -5.55916      0.71510        -0.001638     -0.000482     -0.008328
     -0.32234     -2.96949      0.69908        -0.004700     -0.000062      0.001459
     -1.81747      0.06750      4.13512        -0.003885     -0.000275      0.001923
      0.64383     -1.19428      4.25970         0.001735     -0.003495      0.005100
      4.64935     -5.29868      4.28154         0.000967     -0.000885      0.000268
      4.14947     -3.59970      5.87411         0.000232      0.000122     -0.002064
      2.42049     -1.42575      5.77740        -0.007562     -0.001289     -0.000014
     -2.80818     -1.09962      5.95133        -0.003837      0.008783     -0.008159
      5.10663     -4.65400      5.51721        -0.002034      0.002139     -0.004446
     -2.44584      0.22988      5.45385         0.002750     -0.004299      0.006043
      1.01271     -1.79045      5.54569        -0.001207      0.002030     -0.002646
      2.25752     -4.50728      1.87471        -0.002750      0.004299     -0.006043
     -1.20103     -2.48695      1.78287         0.001207     -0.002030      0.002646
     -5.29495      0.37660      1.81135         0.002034     -0.002139      0.004446
      3.84689     -1.97701      7.01262         0.002232      0.000986     -0.002436
     -4.03521     -2.30039      0.31594        -0.002232     -0.000986      0.002436
     -0.10742      0.15819      3.15226         0.002823     -0.000846      0.002583
     -0.08090     -4.43559      4.17630        -0.002823      0.000846     -0.002583
 -----------------------------------------------------------------------------------
    total drift:                               -0.000000     -0.000000     -0.000000
```

The levels, in eV, are:

```
on the mesh  k = -0.3333 -0.3333 0.3333  spin 1  highest filled 1.7991  lowest empty 6.0243
on the mesh  k = 0.3333 0.3333 0.3333  spin 1  highest filled 1.7916  lowest empty 5.9863
```

The gap is 5.9863 − 1.7991 = 4.1872 eV.

Step 2:

```
point 1
DAV:  21    -0.295264881907E+03   -0.57699E-06   -0.22337E-06  7552   0.170E-02
   1 F= -.29526488E+03 E0= -.29526488E+03  d E =-.109513E-11  mag=     0.0000
  in kB      -7.63227    -6.23069    -9.80266     0.49607   -38.00043    22.31046
  largest force 204.1 meV/Å
point 2
DAV:  14    -0.295407483986E+03    0.76902E-06   -0.85206E-06  7176   0.375E-02
   1 F= -.29540748E+03 E0= -.29540748E+03  d E =-.493270E-23  mag=     0.0000
  in kB     -11.89544   -11.29198    -4.91966    -0.14428   -40.06692    22.55308
  largest force 234.0 meV/Å
point 3
DAV:  14    -0.295454326936E+03   -0.96210E-06   -0.39008E-06  6656   0.236E-02
   1 F= -.29545433E+03 E0= -.29545433E+03  d E =-.586764E-13  mag=     0.0000
  in kB      -9.63097    -8.00221    -5.97410     0.31820   -41.15346    23.21303
  largest force 233.3 meV/Å
point 4
DAV:  15    -0.295484911790E+03    0.12774E-06   -0.41095E-06  7512   0.217E-02
   1 F= -.29548491E+03 E0= -.29548491E+03  d E =-.919117E-15  mag=    -0.0000
  in kB      -7.79316    -5.65726    -7.24322     0.27996   -41.37510    22.44819
  largest force 142.0 meV/Å
point 5
DAV:  14    -0.295472957930E+03   -0.58183E-06   -0.99229E-06  8264   0.316E-02
   1 F= -.29547296E+03 E0= -.29547296E+03  d E =-.530043E-60  mag=    -0.0000
  in kB      -7.76292    -7.25673   -12.70759     1.22147   -43.41607    26.41000
  largest force 333.9 meV/Å
point 6
DAV:  14    -0.295492083044E+03   -0.60852E-07   -0.90405E-06  7536   0.323E-02
   1 F= -.29549208E+03 E0= -.29549208E+03  d E =-.433821E-13  mag=     0.0000
  in kB      -0.71662    -2.00256    -3.61473     0.01425   -41.17357    24.29120
  largest force 139.5 meV/Å
point 7
DAV:  12    -0.295497637296E+03   -0.74178E-07   -0.25385E-06  6424   0.231E-02
   1 F= -.29549764E+03 E0= -.29549764E+03  d E =-.586733E-60  mag=     0.0000
  in kB      -5.71378    -5.31677    -6.34778     0.12756   -41.86008    24.23022
  largest force 76.9 meV/Å
point 8
DAV:  12    -0.295498996257E+03   -0.50277E-07   -0.91493E-07  6440   0.145E-02
   1 F= -.29549900E+03 E0= -.29549900E+03  d E =-.511210E-55  mag=    -0.0000
  in kB      -5.59624    -4.73836    -7.14252     0.09781   -42.54165    24.27559
  largest force 69.1 meV/Å
point 9
DAV:  21    -0.295499171690E+03    0.13324E-05   -0.15569E-06  7208   0.146E-02
   1 F= -.29549917E+03 E0= -.29549917E+03  d E =-.229838E-21  mag=    -0.0000
  in kB      -5.76593    -4.91295    -7.29144     0.10011   -42.53984    24.27638
  largest force 68.2 meV/Å
point 10
DAV:  10    -0.295499655172E+03    0.80160E-06   -0.16290E-05 11200   0.294E-02
   1 F= -.29549966E+03 E0= -.29549966E+03  d E =-.577662E-20  mag=    -0.0000
  in kB      -4.61811    -4.87733    -5.00867    -0.07287   -42.94056    24.63728
  largest force 24.8 meV/Å
point 11
DAV:  12    -0.295499860715E+03    0.75417E-06   -0.71376E-07  6480   0.131E-02
   1 F= -.29549986E+03 E0= -.29549986E+03  d E =-.121007E-16  mag=     0.0000
  in kB      -4.36955    -4.56796    -5.27597     0.01461   -43.06043    24.91043
  largest force 14.1 meV/Å
```

The last point's cell, positions and forces are:

```
  volume of cell :      407.59
      direct lattice vectors                 reciprocal lattice vectors
    -8.110700361 -0.023196693 -0.048245429    -0.123635841 -0.072554158  0.092366883
     4.036054330 -6.877485362  0.000117044     0.000061609 -0.145364813  0.059534998
     3.712100847  3.002468963  7.327196699    -0.000814073 -0.000475406  0.137085075

 POSITION                                       TOTAL-FORCE (eV/Angst)
 -----------------------------------------------------------------------------------
     -4.86092      1.12871      3.00803        -0.000129      0.006345      0.007364
      1.63059     -4.12896      3.25422        -0.000642     -0.000024      0.002019
     -0.70969     -2.91704      2.94654         0.010078     -0.005522      0.008264
     -4.40560     -0.63043      1.43762         0.004713     -0.004434     -0.000950
     -2.64402     -2.73525      1.62276        -0.004886     -0.002854     -0.004225
      2.52937     -3.03202      1.33436        -0.001886     -0.001823      0.005474
      0.69935     -2.99917      5.51624         0.002301      0.004734      0.004020
     -1.79656     -3.79867      5.17015         0.000224     -0.000605      0.007017
     -3.78070      1.23790      5.32278        -0.004326      0.001061      0.000290
      0.08584     -1.02744      6.72985        -0.000701     -0.001110      0.004398
     -1.58658      1.17267      6.21543         0.005396      0.003483      0.004695
      1.08152      1.58478      6.60215         0.001294      0.000691      0.001670
     -1.06189     -0.89904      1.76283        -0.002301     -0.004734     -0.004020
      1.43402     -0.09954      2.10892        -0.000224      0.000605     -0.007017
      3.41816     -5.13611      1.95629         0.004326     -0.001061     -0.000290
      1.22404     -5.07088      1.06364        -0.005396     -0.003483     -0.004695
     -1.44407     -5.48299      0.67692        -0.001294     -0.000691     -0.001670
     -0.44838     -2.87077      0.54921         0.000701      0.001110     -0.004398
     -1.99314      0.23075      4.02485         0.000642      0.000024     -0.002019
      0.34715     -0.98117      4.33252        -0.010078      0.005522     -0.008264
      4.49838     -5.02692      4.27104         0.000129     -0.006345     -0.007364
      4.04305     -3.26778      5.84145        -0.004713      0.004434      0.000950
      2.28147     -1.16296      5.65631         0.004886      0.002854      0.004225
     -2.89191     -0.86619      5.94471         0.001886      0.001823     -0.005474
      4.97891     -4.33737      5.47113         0.001318      0.000333      0.003526
     -2.54270      0.43532      5.37122        -0.002177     -0.004898      0.000229
      0.85513     -1.54146      5.58197         0.001566     -0.011245      0.004834
      2.18015     -4.33353      1.90785         0.002177      0.004898     -0.000229
     -1.21767     -2.35676      1.69710        -0.001566      0.011245     -0.004834
     -5.34146      0.43916      1.80794        -0.001318     -0.000333     -0.003526
      3.66928     -1.61351      6.96856         0.000937     -0.002307     -0.001077
     -4.03183     -2.28471      0.31051        -0.000937      0.002307      0.001077
     -0.20284      0.31728      3.11122         0.004628      0.000303      0.001172
     -0.15970     -4.21550      4.16785        -0.004628     -0.000303     -0.001172
 -----------------------------------------------------------------------------------
    total drift:                                0.000000      0.000000      0.000000
```

The levels, in eV, are:

```
on the mesh  k = 0.3333 0.0000 0.0000  spin 1  highest filled 1.9179  lowest empty 5.9336
on the mesh  k = 0.3333 0.3333 0.3333  spin 1  highest filled 1.8816  lowest empty 5.9130
```

The gap is 5.9130 − 1.9179 = 3.9951 eV.

Step 3:

```
point 1
DAV:  26    -0.294562920782E+03    0.12693E-05   -0.31818E-07  6616   0.774E-03
   1 F= -.29456292E+03 E0= -.29456292E+03  d E =-.285729E-57  mag=     0.0000
  in kB      -6.68198    -5.88285    -9.11351     0.01234   -58.06381    33.60235
  largest force 117.9 meV/Å
point 2
DAV:  15    -0.294649033955E+03   -0.10842E-05   -0.12006E-05  7808   0.386E-02
   1 F= -.29464903E+03 E0= -.29464903E+03  d E =-.649459E-19  mag=     0.0000
  in kB     -11.67979   -11.65253    -8.46455     0.84727   -60.67280    35.05634
  largest force 255.3 meV/Å
point 3
DAV:  14    -0.294660196296E+03   -0.90473E-06   -0.41625E-06  6888   0.257E-02
   1 F= -.29466020E+03 E0= -.29466020E+03  d E =-.645610E-15  mag=    -0.0000
  in kB     -11.62012    -6.74086    -7.65373    -0.26469   -62.24477    34.05835
  largest force 303.6 meV/Å
point 4
DAV:  15    -0.294660136755E+03   -0.28916E-06   -0.52735E-06  7432   0.227E-02
   1 F= -.29466014E+03 E0= -.29466014E+03  d E =-.143938E-53  mag=     0.0000
  in kB      -3.28424    -3.92841    -9.33969     1.22832   -62.62268    35.66551
  largest force 279.7 meV/Å
point 5
DAV:  14    -0.294672694029E+03    0.10162E-06   -0.59993E-06  7024   0.296E-02
   1 F= -.29467269E+03 E0= -.29467269E+03  d E =-.256658E-58  mag=    -0.0000
  in kB      -1.26008    -1.83085    -3.74018    -0.46649   -61.44104    35.87231
  largest force 142.2 meV/Å
point 6
DAV:  14    -0.294673858852E+03   -0.73473E-06   -0.34174E-06  7448   0.186E-02
   1 F= -.29467386E+03 E0= -.29467386E+03  d E =-.721896E-42  mag=    -0.0000
  in kB      -5.76963    -6.16871    -7.68204     0.32441   -61.95812    35.87491
  largest force 80.1 meV/Å
point 7
DAV:  10    -0.294675306652E+03   -0.30447E-06   -0.17773E-06  6384   0.205E-02
   1 F= -.29467531E+03 E0= -.29467531E+03  d E =-.236372E-42  mag=    -0.0000
  in kB      -4.60197    -4.60425    -6.04908    -0.02747   -62.11686    35.70607
  largest force 17.4 meV/Å
point 8
DAV:   8    -0.294675422781E+03   -0.89880E-06   -0.16330E-06  6352   0.180E-02
   1 F= -.29467542E+03 E0= -.29467542E+03  d E =-.513531E-41  mag=    -0.0000
  in kB      -4.45949    -4.55405    -5.69768    -0.07804   -62.04936    35.88904
  largest force 12.1 meV/Å
point 9
DAV:   7    -0.294675407520E+03    0.40920E-06   -0.16314E-06  6424   0.152E-02
   1 F= -.29467541E+03 E0= -.29467541E+03  d E =-.917192E-39  mag=     0.0000
  in kB      -4.56164    -4.74295    -5.77612    -0.04369   -62.09923    35.91456
  largest force 4.2 meV/Å
```

The last point's cell, positions and forces are:

```
  volume of cell :      403.26
      direct lattice vectors                 reciprocal lattice vectors
    -8.128231711 -0.039448905 -0.074083160    -0.123520945 -0.073305191  0.093120640
     4.033369145 -6.795769753  0.000433503     0.000106394 -0.147082967  0.066647575
     3.553049467  3.323769596  7.329477032    -0.001248502 -0.000732238  0.137372663

 POSITION                                       TOTAL-FORCE (eV/Angst)
 -----------------------------------------------------------------------------------
     -4.93142      1.22590      2.99122         0.001071      0.001995      0.002810
      1.59257     -3.90090      3.28403        -0.000896      0.000024     -0.000505
     -0.65801     -2.73149      2.87904        -0.001288      0.000067      0.001390
     -4.45368     -0.59886      1.47202         0.000744     -0.001574     -0.001721
     -2.66231     -2.65184      1.63759         0.000551     -0.001386     -0.001742
      2.43729     -2.87984      1.28588        -0.000557     -0.001652      0.000642
      0.56927     -2.73923      5.58608        -0.000233      0.000078     -0.000480
     -1.93773     -3.48396      5.10475         0.000087     -0.000276      0.000614
     -3.90490      1.41586      5.30190        -0.000457     -0.000177     -0.000025
     -0.03639     -0.72611      6.77243         0.000708      0.000397     -0.004082
     -1.67718      1.42449      6.10920         0.000612      0.001743      0.000391
      0.93673      1.89170      6.61210         0.000937     -0.001235      0.000145
     -1.11108     -0.77222      1.66974         0.000233     -0.000078      0.000480
      1.39591     -0.02749      2.15108        -0.000087      0.000276     -0.000614
      3.36308     -4.92731      1.95393         0.000457      0.000177      0.000025
      1.13537     -4.93594      1.14662        -0.000612     -0.001743     -0.000391
     -1.47854     -5.40315      0.64372        -0.000937      0.001235     -0.000145
     -0.50542     -2.78534      0.48339        -0.000708     -0.000397      0.004082
     -2.13438      0.38945      3.97180         0.000896     -0.000024      0.000505
      0.11619     -0.77996      4.37679         0.001288     -0.000067     -0.001390
      4.38961     -4.73735      4.26461        -0.001071     -0.001995     -0.002810
      3.91187     -2.91259      5.78381        -0.000744      0.001574      0.001721
      2.12050     -0.85961      5.61824        -0.000551      0.001386      0.001742
     -2.97911     -0.63160      5.96994         0.000557      0.001652     -0.000642
      4.84525     -3.99636      5.43786         0.002586     -0.000137      0.000768
     -2.64263      0.63790      5.32224        -0.000107     -0.001292      0.000258
      0.70034     -1.27548      5.62250        -0.001640      0.000253      0.001950
      2.10082     -4.14934      1.93359         0.000107      0.001292     -0.000258
     -1.24215     -2.23597      1.63333         0.001640     -0.000253     -0.001950
     -5.38706      0.48491      1.81797        -0.002586      0.000137     -0.000768
      3.50701     -1.25388      6.95595        -0.000728     -0.000487     -0.003741
     -4.04882     -2.25757      0.29988         0.000728      0.000487      0.003741
     -0.27445      0.44101      3.06241        -0.000066     -0.000745     -0.000189
     -0.26736     -3.95246      4.19342         0.000066      0.000745      0.000189
 -----------------------------------------------------------------------------------
    total drift:                               -0.000000     -0.000000     -0.000000
```

The levels, in eV, are:

```
on the mesh  k = -0.3333 0.0000 0.3333  spin 1  highest filled 2.0655  lowest empty 5.8408
on the mesh  k = 0.3333 0.3333 0.3333  spin 1  highest filled 2.0268  lowest empty 5.8309
```

The gap is 5.8309 − 2.0655 = 3.7654 eV.

Step 4:

```
point 1
DAV:  27    -0.293163383168E+03    0.79253E-06   -0.13672E-06  6848   0.158E-02
   1 F= -.29316338E+03 E0= -.29316338E+03  d E =-.796694E-46  mag=     0.0000
  in kB      -3.92232     3.42962     9.92695     3.00652  -133.59923    75.33364
  largest force 2429.3 meV/Å
point 2
DAV:  16    -0.293609137586E+03   -0.41974E-06   -0.13125E-05 11248   0.253E-02
   1 F= -.29360914E+03 E0= -.29360914E+03  d E =-.527358E-18  mag=     0.0000
  in kB      -2.43769    -5.79667     0.41788     0.83417   -67.52494    42.53033
  largest force 371.4 meV/Å
point 3
DAV:  15    -0.293629954918E+03   -0.65232E-06   -0.60217E-06  7512   0.279E-02
   1 F= -.29362995E+03 E0= -.29362995E+03  d E =-.628398E-44  mag=     0.0000
  in kB      -5.20258    -5.06174    -6.60798    -0.53102   -67.98851    41.35820
  largest force 381.4 meV/Å
point 4
DAV:  21    -0.293704472955E+03   -0.40283E-06   -0.54410E-07  6584   0.113E-02
   1 F= -.29370447E+03 E0= -.29370447E+03  d E =-.173723E-13  mag=    -0.0000
  in kB      -7.77196     2.86390    -9.10162     4.21490   -57.88118    41.59505
  largest force 514.5 meV/Å
point 5
DAV:  18    -0.293811859207E+03   -0.99459E-06   -0.11819E-06  7040   0.200E-02
   1 F= -.29381186E+03 E0= -.29381186E+03  d E =-.946066E-67  mag=    -0.0000
  in kB     -10.74227     3.29371   -11.26902     4.51304   -46.75750    34.25738
  largest force 1094.6 meV/Å
point 6
DAV:  14    -0.294002117464E+03   -0.11085E-05   -0.23953E-06  7000   0.225E-02
   1 F= -.29400212E+03 E0= -.29400212E+03  d E =-.337167E-31  mag=     0.0000
  in kB     -12.76087    -5.30243   -16.26719     2.30961   -40.53289    25.28628
  largest force 519.1 meV/Å
point 7
DAV:  15    -0.294080541194E+03   -0.16772E-05   -0.22935E-06  7024   0.202E-02
   1 F= -.29408054E+03 E0= -.29408054E+03  d E =-.357302E-80  mag=    -0.0000
  in kB      -6.02260    -6.66013   -11.09027    -4.16485   -44.28962    14.45930
  largest force 1083.8 meV/Å
point 8
DAV:  14    -0.294157687202E+03    0.82139E-06   -0.32047E-06  7232   0.252E-02
   1 F= -.29415769E+03 E0= -.29415769E+03  d E =-.434469E-14  mag=    -0.0000
  in kB     -12.18385   -19.15134   -24.90659     2.06370   -24.74511     7.88806
  largest force 1585.2 meV/Å
point 9
DAV:  15    -0.294093042990E+03    0.89176E-06   -0.81402E-06  8704   0.292E-02
   1 F= -.29409304E+03 E0= -.29409304E+03  d E =-.163153E-61  mag=     0.0000
  in kB      -8.61823    -3.80209     7.13883     1.95531   -28.93569    28.36020
  largest force 1995.1 meV/Å
point 10
DAV:  16    -0.294297877846E+03    0.59618E-06   -0.28837E-06  6696   0.249E-02
   1 F= -.29429788E+03 E0= -.29429788E+03  d E =-.379959E-50  mag=    -0.0000
  in kB      -8.56317   -10.91174   -20.29841     0.64805   -37.25515    15.73444
  largest force 530.9 meV/Å
point 11
DAV:  15    -0.294349932888E+03   -0.11150E-06   -0.79097E-06  9272   0.194E-02
   1 F= -.29434993E+03 E0= -.29434993E+03  d E =-.143187E-51  mag=    -0.0000
  in kB      -5.12744    -8.57861   -10.54432    -1.73794   -31.73485    16.27676
  largest force 286.3 meV/Å
point 12
DAV:  12    -0.294370494903E+03    0.43277E-06   -0.18882E-06  6416   0.234E-02
   1 F= -.29437049E+03 E0= -.29437049E+03  d E =-.950271E-36  mag=    -0.0000
  in kB      -3.93163   -10.89335    -5.85422    -2.22870   -28.59697    13.73383
  largest force 357.1 meV/Å
point 13
DAV:  15    -0.294337861374E+03    0.72452E-06   -0.21585E-06  6368   0.227E-02
   1 F= -.29433786E+03 E0= -.29433786E+03  d E =-.327500E-46  mag=     0.0000
  in kB       6.84854    -6.69797     3.56971     8.34918   -29.85852    21.07780
  largest force 661.1 meV/Å
point 14
DAV:  15    -0.294385290348E+03    0.11872E-05   -0.69356E-06  9168   0.232E-02
   1 F= -.29438529E+03 E0= -.29438529E+03  d E =-.275486E-49  mag=     0.0000
  in kB      -2.02730    -1.28181    -6.48529     0.52783   -28.47066    14.57854
  largest force 245.4 meV/Å
point 15
DAV:  12    -0.294395482673E+03   -0.80358E-06   -0.28579E-06  6384   0.265E-02
   1 F= -.29439548E+03 E0= -.29439548E+03  d E =-.280088E-35  mag=    -0.0000
  in kB      -5.13286    -6.41534    -7.83597     0.53322   -27.69732    15.00527
  largest force 171.8 meV/Å
point 16
DAV:  14    -0.294394982279E+03    0.12231E-05   -0.38189E-06  7680   0.227E-02
   1 F= -.29439498E+03 E0= -.29439498E+03  d E =-.525202E-48  mag=    -0.0000
  in kB       0.36561    -2.42377     4.56714    -0.03459   -26.03462    16.11212
  largest force 309.4 meV/Å
point 17
DAV:  14    -0.294401845162E+03    0.57058E-06   -0.23652E-06  6672   0.192E-02
   1 F= -.29440185E+03 E0= -.29440185E+03  d E =-.144183E-41  mag=     0.0000
  in kB      -4.22131    -4.58863    -5.69580     0.33351   -27.17027    14.15176
  largest force 81.5 meV/Å
point 18
DAV:  12    -0.294406822688E+03    0.49063E-06   -0.14140E-06  6328   0.172E-02
   1 F= -.29440682E+03 E0= -.29440682E+03  d E =-.367657E-41  mag=    -0.0000
  in kB      -3.00364    -4.10636    -5.42387    -0.04975   -25.97291    13.92736
  largest force 83.3 meV/Å
```

The last point's cell, positions and forces are:

```
  volume of cell :      410.75
      direct lattice vectors                 reciprocal lattice vectors
    -7.952219407 -0.282300868 -0.301758651    -0.127010780 -0.068578433  0.097353778
     3.747469988 -6.935540629  0.003498352     0.002217515 -0.142948701  0.075293206
     3.595338674  4.016696911  7.520052835    -0.005097618 -0.002685360  0.136849297

 POSITION                                       TOTAL-FORCE (eV/Angst)
 -----------------------------------------------------------------------------------
     -5.08853      0.36743      2.86261        -0.009733     -0.039732     -0.039052
      1.46229     -3.64629      3.33120         0.006619     -0.000686      0.010026
     -1.07481     -2.84772      2.98210        -0.003512      0.050571      0.006387
     -4.51609     -0.84459      0.85254        -0.016193      0.022009     -0.001561
     -2.82866     -2.88909      1.40446        -0.074464     -0.012068     -0.035241
      2.34318     -2.97562      1.22324         0.007264      0.011137     -0.003818
      0.82800     -2.27177      5.59587        -0.007596      0.002580      0.008873
     -1.72930     -3.08969      5.59710        -0.038089     -0.004796      0.012399
     -3.85002      1.71036      4.95384        -0.015950      0.009065     -0.019777
     -0.07847     -0.28224      6.59923        -0.014610      0.003615      0.032107
     -1.64557      1.81773      5.85548        -0.001816     -0.006341      0.002285
      1.01251      2.34561      6.52865        -0.008211      0.018554     -0.021225
     -1.43741     -0.92938      1.62593         0.007596     -0.002580     -0.008873
      1.11989     -0.11145      1.62470         0.038089      0.004796     -0.012399
      3.24061     -4.91151      2.26795         0.015950     -0.009065      0.019777
      1.03616     -5.01887      1.36631         0.001816      0.006341     -0.002285
     -1.62192     -5.54675      0.69314         0.008211     -0.018554      0.021225
     -0.53094     -2.91890      0.62256         0.014610     -0.003615     -0.032107
     -2.07170      0.44515      3.89059        -0.006619      0.000686     -0.010026
      0.46539     -0.35342      4.23969         0.003512     -0.050571     -0.006387
      4.47912     -3.56858      4.35918         0.009733      0.039732      0.039052
      3.90668     -2.35655      6.36925         0.016193     -0.022009      0.001561
      2.21925     -0.31205      5.81734         0.074464      0.012068      0.035241
     -2.95259     -0.22552      5.99856        -0.007264     -0.011137      0.003818
      4.81225     -3.32369      5.72139        -0.008881     -0.007042     -0.038733
     -2.60064      0.92050      5.17043         0.010778      0.004477      0.000801
      0.85957     -0.78086      5.59079        -0.053481     -0.047063     -0.010008
      1.99123     -4.12164      2.05136        -0.010778     -0.004477     -0.000801
     -1.46899     -2.42029      1.63100         0.053481      0.047063      0.010008
     -5.42166      0.12255      1.50040         0.008881      0.007042      0.038733
      3.46886     -0.70645      7.30591        -0.000022      0.031405      0.011213
     -4.07827     -2.49470     -0.08411         0.000022     -0.031405     -0.011213
     -0.41519      0.22800      2.70832        -0.039158      0.031203     -0.022567
     -0.19422     -3.42914      4.51348         0.039158     -0.031203      0.022567
 -----------------------------------------------------------------------------------
    total drift:                               -0.000000      0.000000      0.000000
```

The levels, in eV, are:

```
on the mesh  k = -0.3333 0.0000 0.3333  spin 1  highest filled 2.3576  lowest empty 5.9802
on the mesh  k = 0.0000 -0.3333 0.3333  spin 1  highest filled 2.3235  lowest empty 5.9781
```

The gap is 5.9781 − 2.3576 = 3.6205 eV.

The table follows the longest of each kind of bond that the unstrained crystal has, which are the contacts within 1.2 times an atom's nearest distance and under 1 Å longer than the sum of the covalent radii, or else under 1.1 times that sum, counting only a cation's distances to anions. Together, the steps are:

| strain (%) | stress (GPa) | energy (meV/atom) | volume (Å³/atom) | space group | gap on the mesh (eV) | cell's moment (μB) | largest atom's moment (μB) | longest Cr–O (Å) | longest Ga–O (Å) | longest S–O (Å) |
| --- | --- | --- | --- | --- | --- | --- | --- | --- | --- | --- |
| 0.00 | 0.000 | 0.00 | 12.127 | R-3 | 4.301 | 0.00 | 2.46 | 1.982 | 1.953 | 1.479 |
| 5.31 | 2.531 | 5.03 | 12.097 | P-1 | 4.187 | 0.00 | 2.45 | 2.005 | 1.990 | 1.483 |
| 10.58 | 4.975 | 20.10 | 11.988 | P-1 | 3.995 | 0.00 | 2.45 | 2.036 | 2.034 | 1.487 |
| 15.73 | 7.174 | 44.35 | 11.861 | P-1 | 3.765 | 0.00 | 2.45 | 2.071 | 2.111 | 1.490 |
| 21.01 | 2.946 | 52.25 | 12.081 | P-1 | 3.620 | 0.00 | 2.43 | 2.030 | 3.726 | 1.513 |

At step 4 the atoms were still moving when the relaxation stopped, with a force of 83 meV/Å, so that row is no relaxed state. In the relaxed steps the other five stresses stay within 0.045 GPa of the unstrained cell's. The first step's rise in stress over its strain is 47.7 GPa, where the elastic tensor, calculated separately, gives 46.7 for a very small one. The work of a step is the mean of stress times volume at its two ends, times its logarithmic strain, summed over the components. Up to step 3 that comes to 44.2 meV per atom, against a rise in energy of 44.3.

The stress was at its highest in the last relaxed step, and the next step did not settle, so that stress, 7.17 GPa at a strain of 15.7%, is only a lower bound on this path's strength.

### All the loads

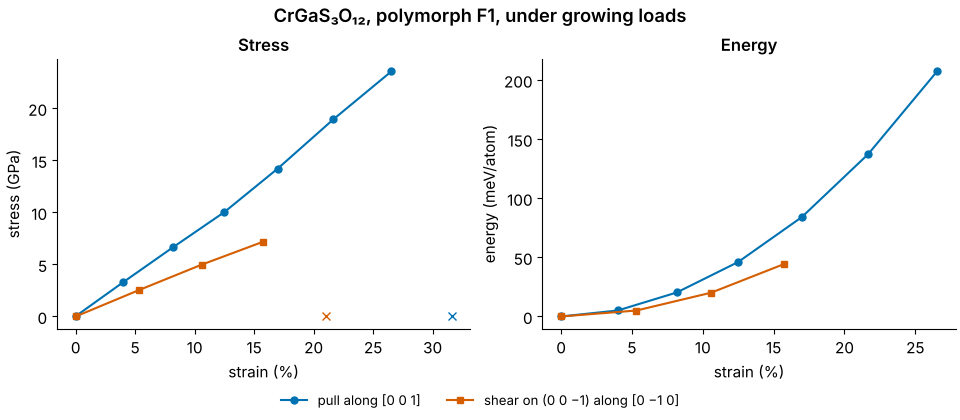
The stress (left) and the energy (right) of polymorph F1 along each load, with the other strains and the atoms relaxed at every step. A curve that ends without a peak gives only a lower bound on its strength. A cross at zero stress marks the strain of a further step, which isn't drawn since its atoms didn't settle.

In the pull along [0 0 1], the atoms were still moving when the last step stopped, with a force of 850 meV/Å. By then the volume had changed by +19.4% in that step, so the structure may have been changing into another. In the shear on (0 0 −1) along [0 −1 0], the atoms were still moving when the last step stopped, with a force of 83 meV/Å. These strengths are for a perfect crystal at 0 K, with its symmetry kept, and along these loads alone. The weakest direction may be another, and vibrations and flaws would lower them all. Their ranges come from the steps' size alone, and leave out the k-mesh and the functional's error.

## Vibrations at the zone centre, in DFT: polymorph F1 of CrGaS3O12

Polymorph F1 of CrGaS3O12 has several orderings, and each that is calculated stands for those nearest to it. At 300 K, ordering F1-1 (R-3) stands for 51% and ordering F1-3 (R3) stands for 45% of the polymorph. Orderings that stand for the other 3% weren't taken further.

### Ordering F1-1 (R-3)

#### The relaxed cell

A calculation with spin can converge on a state that isn't the lowest. With a U, here 3.38 eV on Cr, several fillings of a partly filled shell can each be self-consistent too. So a single point in r²SCAN+rVV10+U came before the relaxation, on a coarse k-mesh and with scf.lower_state_search set to standard. At that setting our DFT code can try other magnetic orders of the same cell and keep a lower one. It doesn't always try any, and no setting proves that a state is the lowest.

That run ended at an energy of -33403.6109 eV, with a net moment of 0.00 μB in its cell. It left the order that it started from, going from parallel moments on 2 Cr to opposed moments (1 Cr up, 1 Cr down). The relaxed cell has a net moment of 0.00 μB, with opposed moments (1 Cr up, 1 Cr down). The table has each atom that was given a starting moment or ended either run with at least 0.3 μB. These moments needn't add up to the cell's.

| Atom | Start (μB) | After the single point (μB) | Relaxed (μB) |
|---|---:|---:|---:|
| Cr1 | 2.67 | -2.45 | -2.47 |
| Cr2 | 2.67 | 2.45 | 2.47 |

Frequencies are curvatures of the energy at its minimum, and a low one moves a lot with a small error in the structure. So the cell and the atoms were relaxed again with the settings that give the forces: r²SCAN+rVV10 with a Hubbard U of 3.38 eV on Cr in our DFT code, with projector-augmented waves up to 500 eV and a mesh of 4×4×3 k-points through Γ. All the runs here are without spin–orbit coupling. Our DFT code's steps follow, between which the energy can also shift slightly as the basis follows the cell. The aim was forces under 0.004 eV/Å and stresses under 0.01 GPa.

| Step | Energy above the lowest (meV/atom) | Largest force component (eV/Å) | Pressure (GPa) |
| --- | --- | --- | --- |
| 1 | 0.611 | 0.2587 | 1.082 |
| 2 | 0.186 | 0.1370 | 0.526 |
| 3 | 0.066 | 0.0224 | 0.003 |
| 4 | 0.057 | 0.0107 | -0.028 |
| 5 | 0.041 | 0.0091 | -0.021 |
| 6 | 0.038 | 0.0061 | -0.010 |
| 7 | 0.036 | 0.0038 | 0.006 |
| 8 | 0.000 | 0.0038 | 0.003 |

The volume went from 12.080 to 12.139 Å³ per atom. The total energy at rest is -982.4598 eV per atom, which compares only with runs of the same build and settings and the same U. The space group is R-3 and the point group -3. The gap on this mesh is 4.14 eV. The primitive cell that it returned, averaged over that symmetry, has these vectors, as rows in Å. They fix the Cartesian axes x, y and z of every tensor below:

```
-4.0310   6.9819   0.0000
 4.0310   6.9819   0.0000
 0.0000   4.6546  -7.3322
```

The conventional cell, to whose axes a, b and c the modes' labels refer, is:

```
  8.0620    0.0000    0.0000
 -4.0310   -6.9819    0.0000
  0.0000    0.0000  -21.9966
```

| Atom | Fractional coordinates in the primitive cell | Moment (μB) |
| --- | --- | --- |
| O1 | 0.80072 0.60997 0.57557 | 0.00 |
| O2 | 0.60997 0.01373 0.57557 | 0.00 |
| O3 | 0.01373 0.80072 0.57557 | 0.00 |
| O4 | 0.53993 0.49159 0.79947 | 0.00 |
| O5 | 0.16901 0.53993 0.79947 | 0.00 |
| O6 | 0.49159 0.16901 0.79947 | 0.00 |
| O7 | 0.86797 0.11984 0.26802 | 0.00 |
| O8 | 0.11984 0.74416 0.26802 | 0.00 |
| O9 | 0.74416 0.86797 0.26802 | 0.00 |
| O10 | 0.15862 0.20659 0.10705 | 0.00 |
| O11 | 0.52773 0.15862 0.10705 | 0.00 |
| O12 | 0.20659 0.52773 0.10705 | 0.00 |
| O13 | 0.13203 0.88016 0.73198 | 0.00 |
| O14 | 0.88016 0.25584 0.73198 | 0.00 |
| O15 | 0.25584 0.13203 0.73198 | 0.00 |
| O16 | 0.47227 0.84138 0.89295 | 0.00 |
| O17 | 0.79341 0.47227 0.89295 | 0.00 |
| O18 | 0.84138 0.79341 0.89295 | 0.00 |
| O19 | 0.39003 0.98627 0.42443 | 0.00 |
| O20 | 0.98627 0.19928 0.42443 | 0.00 |
| O21 | 0.19928 0.39003 0.42443 | 0.00 |
| O22 | 0.46007 0.50841 0.20053 | 0.00 |
| O23 | 0.83099 0.46007 0.20053 | 0.00 |
| O24 | 0.50841 0.83099 0.20053 | 0.00 |
| S1 | 0.24749 0.54170 0.24935 | 0.00 |
| S2 | 0.54170 0.96146 0.24935 | 0.00 |
| S3 | 0.96146 0.24749 0.24935 | 0.00 |
| S4 | 0.45830 0.03854 0.75065 | 0.00 |
| S5 | 0.03854 0.75251 0.75065 | 0.00 |
| S6 | 0.75251 0.45830 0.75065 | 0.00 |
| Cr1 | 0.65181 0.65181 0.04458 | -2.47 |
| Cr2 | 0.34819 0.34819 0.95542 | 2.47 |
| Ga1 | 0.14338 0.14338 0.56985 | 0.00 |
| Ga2 | 0.85662 0.85662 0.43015 | 0.00 |

The spins are collinear and not all parallel, with 0.0 μB in the cell: opposed moments (1 Cr up, 1 Cr down), reached from a parallel start; the lowest order of the magnetic calculations needs a larger cell.

The U is the same as in the magnetic calculations, where it is calculated by linear response. A U belongs to its program's projectors, so this one is our DFT code's alone.

The tensors are averaged over the crystal's symmetry without its spins, which this order may break slightly.

#### Displaced cells and force constants

Each atom that symmetry doesn't relate to an earlier one was moved by 0.015 Å, in as many directions as its site's symmetry needs, and in both senses unless symmetry turns one into the other. That takes 34 cells, where there would be 204 without symmetry. Our DFT code returned these energies in eV (at zero smearing) and forces along x, y and z in eV/Å, with the shifts in Å:

```
at rest; energy -33403.631754
O1 -0.00180 0.00183 0.00016
O2 -0.00069 -0.00247 0.00017
O3 0.00249 0.00063 0.00018
O4 -0.00141 0.00022 -0.00124
O5 0.00090 0.00112 -0.00123
O6 0.00051 -0.00133 -0.00124
O7 -0.00014 -0.00051 -0.00016
O8 0.00052 0.00014 -0.00017
O9 -0.00037 0.00038 -0.00017
O10 -0.00028 -0.00001 -0.00053
O11 0.00011 0.00024 -0.00055
O12 0.00014 -0.00024 -0.00053
O13 0.00014 0.00051 0.00016
O14 -0.00052 -0.00014 0.00017
O15 0.00037 -0.00038 0.00017
O16 -0.00011 -0.00024 0.00055
O17 -0.00014 0.00024 0.00053
O18 0.00028 0.00001 0.00053
O19 0.00069 0.00247 -0.00017
O20 -0.00249 -0.00063 -0.00018
O21 0.00180 -0.00183 -0.00016
O22 0.00141 -0.00022 0.00124
O23 -0.00090 -0.00112 0.00123
O24 -0.00051 0.00134 0.00124
S1 -0.00339 0.00173 -0.00149
S2 0.00018 -0.00380 -0.00148
S3 0.00321 0.00206 -0.00148
S4 -0.00018 0.00380 0.00148
S5 -0.00321 -0.00206 0.00148
S6 0.00339 -0.00173 0.00149
Cr1 -0.00001 0.00001 -0.00012
Cr2 0.00001 -0.00001 0.00012
Ga1 0.00000 0.00000 -0.00054
Ga2 0.00000 0.00000 0.00054

O1 moved by -0.00750 0.01299 0.00000; energy -33403.630570
O1 -0.01597 -0.19458 -0.15337
O2 0.00672 -0.00273 -0.00503
O3 -0.00101 0.02551 -0.01195
O4 -0.00706 0.05461 0.06956
O5 -0.00555 0.00277 -0.00465
O6 0.00250 0.00240 -0.00326
O7 0.00014 0.00207 0.00116
O8 -0.00683 0.00064 0.00781
O9 0.00112 -0.00466 -0.00301
O10 -0.00286 0.00383 0.00320
O11 0.00268 0.00122 0.00241
O12 -0.00206 -0.00404 0.00581
O13 -0.00004 0.00695 -0.00243
O14 0.01903 -0.01139 0.00635
O15 0.00120 -0.00062 -0.00105
O16 0.00041 -0.00046 0.00040
O17 0.00367 -0.01351 -0.03186
O18 0.00042 0.00063 -0.00207
O19 0.00005 0.00241 -0.00011
O20 -0.00211 0.00023 -0.00036
O21 -0.00752 -0.00237 0.00699
O22 -0.00003 0.00019 0.00265
O23 -0.00174 -0.00027 0.00055
O24 0.00079 0.00246 0.00083
S1 0.00337 0.00727 -0.01307
S2 -0.00324 -0.00498 -0.00154
S3 0.00604 -0.00141 -0.00370
S4 -0.00247 0.00096 0.00847
S5 0.00526 -0.01225 0.02073
S6 -0.00675 0.12840 0.09010
Cr1 -0.00325 -0.00257 0.00160
Cr2 0.00592 -0.01880 -0.00938
Ga1 -0.00217 0.00278 0.00322
Ga2 0.01135 0.02931 0.01498

O1 moved by 0.00750 -0.01299 0.00000; energy -33403.630499
O1 0.01146 0.19683 0.15306
O2 -0.00807 -0.00225 0.00530
O3 0.00597 -0.02352 0.01213
O4 0.00463 -0.05554 -0.07408
O5 0.00737 -0.00053 0.00216
O6 -0.00149 -0.00510 0.00078
O7 -0.00040 -0.00307 -0.00148
O8 0.00771 -0.00028 -0.00796
O9 -0.00178 0.00532 0.00276
O10 0.00235 -0.00390 -0.00431
O11 -0.00245 -0.00073 -0.00350
O12 0.00234 0.00357 -0.00686
O13 0.00036 -0.00581 0.00271
O14 -0.01999 0.01152 -0.00576
O15 -0.00043 -0.00017 0.00137
O16 -0.00067 -0.00003 0.00068
O17 -0.00388 0.01383 0.03314
O18 0.00017 -0.00065 0.00306
O19 0.00135 0.00252 -0.00022
O20 -0.00285 -0.00147 -0.00003
O21 0.01087 -0.00132 -0.00718
O22 0.00278 -0.00055 -0.00012
O23 -0.00004 -0.00199 0.00194
O24 -0.00183 0.00015 0.00168
S1 -0.01001 -0.00386 0.01001
S2 0.00357 -0.00256 -0.00143
S3 0.00029 0.00551 0.00074
S4 0.00210 0.00669 -0.00546
S5 -0.01168 0.00799 -0.01745
S6 0.01307 -0.13036 -0.08625
Cr1 0.00341 0.00273 -0.00198
Cr2 -0.00587 0.01885 0.00961
Ga1 0.00199 -0.00273 -0.00412
Ga2 -0.01035 -0.02910 -0.01296

O1 moved by 0.00750 0.01299 0.00000; energy -33403.628995
O1 -0.19391 -0.31378 -0.33941
O2 0.02992 0.00674 -0.01624
O3 -0.00501 0.03164 -0.01731
O4 -0.01981 0.03253 0.04906
O5 -0.00479 0.00317 -0.00495
O6 0.00525 0.00506 -0.00657
O7 0.00069 0.00495 0.00177
O8 -0.01286 0.00014 0.00953
O9 0.01395 -0.01087 0.01496
O10 -0.00159 0.00332 0.00130
O11 0.00616 0.00146 0.00531
O12 -0.00276 -0.00332 0.00369
O13 0.00342 0.01100 -0.00348
O14 0.05192 0.02565 0.04996
O15 0.00787 -0.00535 -0.00190
O16 0.00083 -0.00057 -0.00337
O17 -0.01676 -0.01887 -0.01186
O18 0.00079 0.00077 -0.00324
O19 0.00386 0.00127 -0.00024
O20 -0.00182 0.00339 -0.00479
O21 0.00178 -0.00769 -0.00556
O22 -0.00160 -0.00131 0.00162
O23 -0.00164 -0.00002 0.00055
O24 0.00028 -0.00151 0.00240
S1 0.01268 0.01297 -0.00333
S2 -0.01580 0.00331 -0.00576
S3 0.00513 -0.00564 0.00012
S4 -0.01681 0.00292 0.02662
S5 0.00460 -0.01757 0.02726
S6 0.13747 0.19566 0.19977
Cr1 0.00448 0.00249 0.00016
Cr2 0.00225 -0.01747 -0.00784
Ga1 -0.02263 0.00414 0.01390
Ga2 0.02447 0.05140 0.02787

O1 moved by -0.00750 -0.01299 0.00000; energy -33403.628980
O1 0.19110 0.31578 0.34958
O2 -0.03053 -0.01142 0.01633
O3 0.00979 -0.02962 0.01744
O4 0.01751 -0.03183 -0.05208
O5 0.00652 -0.00095 0.00243
O6 -0.00418 -0.00764 0.00400
O7 -0.00096 -0.00594 -0.00208
O8 0.01364 0.00020 -0.00966
O9 -0.01451 0.01135 -0.01500
O10 0.00104 -0.00333 -0.00234
O11 -0.00584 -0.00096 -0.00634
O12 0.00302 0.00282 -0.00474
O13 -0.00316 -0.00992 0.00374
O14 -0.05502 -0.02672 -0.05144
O15 -0.00708 0.00456 0.00218
O16 -0.00110 0.00008 0.00436
O17 0.01656 0.01915 0.01404
O18 -0.00022 -0.00082 0.00420
O19 -0.00245 0.00365 -0.00007
O20 -0.00313 -0.00465 0.00446
O21 0.00184 0.00402 0.00519
O22 0.00433 0.00092 0.00091
O23 -0.00012 -0.00223 0.00196
O24 -0.00132 0.00408 0.00012
S1 -0.01919 -0.00943 0.00034
S2 0.01601 -0.01076 0.00275
S3 0.00118 0.00971 -0.00318
S4 0.01633 0.00471 -0.02328
S5 -0.01091 0.01342 -0.02395
S6 -0.13333 -0.20237 -0.21026
Cr1 -0.00420 -0.00222 -0.00051
Cr2 -0.00217 0.01731 0.00798
Ga1 0.02256 -0.00417 -0.01506
Ga2 -0.02201 -0.04678 -0.02204

O1 moved by 0.00000 0.00804 -0.01266; energy -33403.629701
O1 0.09902 0.09174 0.38479
O2 -0.00377 -0.00303 0.00755
O3 0.00349 0.00434 0.00512
O4 0.00088 -0.02151 -0.00030
O5 0.00065 0.00196 -0.00079
O6 -0.00004 -0.00195 0.00015
O7 -0.00146 -0.00241 -0.00204
O8 0.01064 -0.00312 -0.00849
O9 -0.02353 0.00855 -0.02439
O10 0.00008 -0.00058 -0.00282
O11 -0.00666 0.00042 -0.00620
O12 0.00204 0.00152 -0.00396
O13 -0.00037 0.00131 0.00117
O14 -0.00095 -0.00922 0.01296
O15 -0.00022 -0.00008 0.00202
O16 0.00345 0.00095 0.00284
O17 -0.01406 -0.00323 -0.07558
O18 -0.00005 0.00244 0.00179
O19 -0.00243 0.00419 0.00017
O20 -0.00224 0.00077 -0.00132
O21 0.00945 -0.00464 -0.00356
O22 0.00735 -0.00513 -0.00327
O23 -0.00292 0.00077 -0.00290
O24 0.00058 0.00831 -0.00228
S1 -0.01686 0.00392 0.00856
S2 0.01892 -0.01720 0.00451
S3 0.00490 0.00084 0.00547
S4 -0.00062 0.00180 -0.00707
S5 -0.00250 -0.00583 -0.00174
S6 -0.07485 -0.05806 -0.31059
Cr1 -0.01587 -0.01309 0.01477
Cr2 -0.00056 0.00351 0.00805
Ga1 0.00135 -0.00251 -0.00858
Ga2 0.00719 0.01426 0.00598

O1 moved by 0.00000 -0.00804 0.01266; energy -33403.629710
O1 -0.09614 -0.07761 -0.36980
O2 0.00229 -0.00196 -0.00716
O3 0.00150 -0.00307 -0.00466
O4 -0.00369 0.02200 -0.00164
O5 0.00116 0.00029 -0.00165
O6 0.00106 -0.00072 -0.00262
O7 0.00115 0.00139 0.00168
O8 -0.00970 0.00345 0.00826
O9 0.02314 -0.00780 0.02461
O10 -0.00067 0.00060 0.00179
O11 0.00693 0.00008 0.00514
O12 -0.00176 -0.00202 0.00292
O13 0.00066 -0.00028 -0.00083
O14 0.00007 0.00893 -0.01217
O15 0.00097 -0.00067 -0.00166
O16 -0.00362 -0.00142 -0.00168
O17 0.01289 0.00391 0.07310
O18 0.00058 -0.00238 -0.00067
O19 0.00383 0.00077 -0.00052
O20 -0.00278 -0.00203 0.00094
O21 -0.00587 0.00098 0.00313
O22 -0.00450 0.00465 0.00572
O23 0.00106 -0.00300 0.00533
O24 -0.00157 -0.00560 0.00473
S1 0.01011 -0.00035 -0.01149
S2 -0.01860 0.00954 -0.00745
S3 0.00163 0.00326 -0.00840
S4 0.00028 0.00576 0.00988
S5 -0.00390 0.00170 0.00457
S6 0.07620 0.04462 0.30090
Cr1 0.01560 0.01292 -0.01494
Cr2 0.00062 -0.00366 -0.00787
Ga1 -0.00142 0.00250 0.00761
Ga2 -0.00750 -0.01480 -0.00508

O4 moved by -0.00750 0.01299 0.00000; energy -33403.626093
O1 -0.01532 0.05283 0.05674
O2 0.00496 0.00171 -0.00398
O3 -0.00174 0.00726 -0.00520
O4 0.47214 -0.61194 -0.23025
O5 -0.02273 0.01124 -0.00529
O6 0.01063 0.02017 -0.00725
O7 -0.00286 0.00449 0.00349
O8 -0.00460 -0.00161 0.00644
O9 0.00695 -0.00242 0.00498
O10 -0.01469 0.01832 0.02279
O11 0.01201 0.00111 0.01019
O12 -0.00639 -0.01032 0.02049
O13 -0.00771 -0.00178 -0.00191
O14 -0.04481 0.00413 0.01997
O15 -0.00468 0.00687 -0.00187
O16 0.00675 0.00473 0.00255
O17 -0.03082 0.06386 -0.01543
O18 -0.00408 0.00425 0.00313
O19 0.00145 0.00302 0.00160
O20 -0.00414 -0.00391 0.00768
O21 0.00127 -0.00095 0.00890
O22 0.00417 -0.00527 0.00121
O23 -0.00801 0.00018 -0.00087
O24 0.00442 0.00677 -0.00039
S1 -0.00430 0.01861 -0.02391
S2 -0.01377 -0.00930 -0.01111
S3 0.02523 -0.00165 -0.01749
S4 -0.00578 -0.01822 0.00800
S5 0.02092 -0.00467 0.00683
S6 -0.36428 0.44176 0.13220
Cr1 -0.01822 -0.01361 0.01731
Cr2 0.00294 0.03261 0.01986
Ga1 0.01932 0.00053 -0.01394
Ga2 -0.01425 -0.01881 -0.01548

O4 moved by 0.00750 -0.01299 0.00000; energy -33403.626365
O1 0.01150 -0.04855 -0.05497
O2 -0.00634 -0.00668 0.00430
O3 0.00674 -0.00598 0.00558
O4 -0.42872 0.57021 0.21303
O5 0.02488 -0.00926 0.00289
O6 -0.00976 -0.02302 0.00482
O7 0.00260 -0.00559 -0.00387
O8 0.00561 0.00193 -0.00677
O9 -0.00765 0.00314 -0.00530
O10 0.01422 -0.01865 -0.02417
O11 -0.01174 -0.00047 -0.01113
O12 0.00672 0.01005 -0.02174
O13 0.00801 0.00288 0.00226
O14 0.04345 -0.00468 -0.01937
O15 0.00543 -0.00764 0.00220
O16 -0.00706 -0.00538 -0.00144
O17 0.02912 -0.06077 0.01564
O18 0.00468 -0.00418 -0.00206
O19 -0.00007 0.00194 -0.00192
O20 -0.00083 0.00267 -0.00813
O21 0.00229 -0.00272 -0.00928
O22 -0.00139 0.00484 0.00132
O23 0.00623 -0.00241 0.00328
O24 -0.00538 -0.00402 0.00284
S1 -0.00230 -0.01530 0.02092
S2 0.01404 0.00170 0.00820
S3 -0.01892 0.00581 0.01476
S4 0.00552 0.02599 -0.00496
S5 -0.02744 0.00032 -0.00397
S6 0.32642 -0.40084 -0.11161
Cr1 0.01787 0.01363 -0.01741
Cr2 -0.00255 -0.03718 -0.02342
Ga1 -0.01931 -0.00057 0.01292
Ga2 0.01415 0.01880 0.01657

O4 moved by 0.00750 0.01299 0.00000; energy -33403.630057
O1 -0.02837 0.03838 0.04475
O2 0.00389 0.00022 -0.00219
O3 0.00052 0.00490 -0.00291
O4 0.05967 -0.29440 -0.10853
O5 -0.00918 0.00487 -0.00356
O6 0.00877 0.01755 -0.00343
O7 -0.00153 0.00295 0.00151
O8 -0.00230 -0.00043 0.00317
O9 0.00440 -0.00136 0.00314
O10 -0.00985 0.00803 0.01047
O11 0.00842 0.00371 0.01053
O12 -0.00117 -0.00759 0.00377
O13 0.00026 0.00195 0.00013
O14 0.03262 -0.02708 -0.01505
O15 0.00236 0.00076 0.00000
O16 0.00952 0.00941 0.00286
O17 -0.03581 0.03454 -0.01043
O18 -0.00149 0.00267 0.00187
O19 0.00203 0.00304 0.00200
O20 -0.00379 -0.00044 0.00026
O21 -0.00028 -0.00348 0.00027
O22 0.00296 -0.00275 -0.00044
O23 -0.00578 -0.00038 -0.00080
O24 0.00256 0.00495 0.00050
S1 -0.00304 0.00931 -0.00694
S2 -0.00981 -0.00747 -0.00882
S3 0.01577 -0.00027 -0.00593
S4 -0.01187 -0.01197 0.00203
S5 0.00619 -0.00547 0.00429
S6 -0.02791 0.18736 0.04304
Cr1 -0.00821 -0.01074 0.01028
Cr2 0.01354 0.05091 0.03044
Ga1 -0.00327 0.00112 0.00329
Ga2 -0.00983 -0.01279 -0.00956

O4 moved by -0.00750 -0.01299 0.00000; energy -33403.630055
O1 0.02409 -0.03473 -0.04360
O2 -0.00533 -0.00521 0.00258
O3 0.00450 -0.00368 0.00331
O4 -0.06045 0.29771 0.10857
O5 0.01122 -0.00268 0.00119
O6 -0.00796 -0.02077 0.00104
O7 0.00126 -0.00400 -0.00187
O8 0.00336 0.00072 -0.00354
O9 -0.00519 0.00214 -0.00352
O10 0.00942 -0.00826 -0.01175
O11 -0.00832 -0.00325 -0.01182
O12 0.00146 0.00725 -0.00491
O13 0.00010 -0.00085 0.00021
O14 -0.03326 0.02682 0.01524
O15 -0.00153 -0.00166 0.00038
O16 -0.00968 -0.00979 -0.00181
O17 0.03458 -0.03361 0.01106
O18 0.00207 -0.00266 -0.00081
O19 -0.00065 0.00189 -0.00238
O20 -0.00117 -0.00077 -0.00073
O21 0.00386 -0.00021 -0.00068
O22 -0.00015 0.00234 0.00290
O23 0.00401 -0.00186 0.00324
O24 -0.00362 -0.00230 0.00198
S1 -0.00370 -0.00594 0.00411
S2 0.01030 -0.00007 0.00597
S3 -0.00949 0.00441 0.00316
S4 0.01150 0.01980 0.00078
S5 -0.01282 0.00125 -0.00141
S6 0.03283 -0.19114 -0.03995
Cr1 0.00827 0.01080 -0.01059
Cr2 -0.01241 -0.05350 -0.03301
Ga1 0.00298 -0.00109 -0.00413
Ga2 0.00992 0.01291 0.01077

O4 moved by 0.00000 0.00804 -0.01266; energy -33403.630892
O1 0.00390 -0.03082 -0.00611
O2 -0.00065 -0.00186 0.00079
O3 0.00227 -0.00018 0.00121
O4 0.06054 -0.11322 0.06547
O5 -0.00449 0.00620 0.00034
O6 0.00422 0.00836 -0.00023
O7 -0.00105 -0.00014 -0.00097
O8 0.00267 -0.00012 -0.00135
O9 -0.00116 0.00113 -0.00118
O10 -0.00205 0.00104 0.00259
O11 -0.00260 -0.00355 -0.00518
O12 0.00410 -0.00473 -0.00561
O13 -0.00061 0.00200 0.00086
O14 0.01638 -0.01440 0.00987
O15 0.00110 0.00014 0.00057
O16 0.00623 0.00497 0.00401
O17 -0.03121 0.05356 0.00669
O18 -0.00128 0.00324 0.00317
O19 0.00075 0.00248 -0.00263
O20 -0.00305 -0.00026 -0.00134
O21 0.00187 -0.00293 -0.00228
O22 0.00413 -0.00172 -0.00207
O23 -0.00326 -0.00042 -0.00122
O24 0.00025 0.00308 -0.00067
S1 -0.00886 0.00365 0.00360
S2 0.00200 -0.00583 0.00249
S3 0.00754 0.00084 0.00217
S4 -0.00462 -0.00356 -0.00219
S5 0.00190 -0.00622 -0.00277
S6 -0.04925 0.11042 -0.06518
Cr1 -0.00950 -0.01026 0.00865
Cr2 0.00285 -0.00482 -0.01852
Ga1 -0.00098 0.00080 0.00252
Ga2 0.00192 0.00315 0.00452

O4 moved by 0.00000 -0.00804 0.01266; energy -33403.630851
O1 -0.00743 0.03449 0.00639
O2 -0.00076 -0.00310 -0.00043
O3 0.00272 0.00141 -0.00082
O4 -0.06452 0.11385 -0.06927
O5 0.00637 -0.00400 -0.00279
O6 -0.00326 -0.01120 -0.00225
O7 0.00077 -0.00089 0.00063
O8 -0.00160 0.00039 0.00098
O9 0.00038 -0.00035 0.00081
O10 0.00152 -0.00114 -0.00378
O11 0.00270 0.00399 0.00397
O12 -0.00371 0.00425 0.00443
O13 0.00094 -0.00094 -0.00052
O14 -0.01708 0.01394 -0.00986
O15 -0.00030 -0.00096 -0.00022
O16 -0.00643 -0.00543 -0.00290
O17 0.02998 -0.05144 -0.00571
O18 0.00184 -0.00320 -0.00210
O19 0.00064 0.00246 0.00228
O20 -0.00193 -0.00096 0.00092
O21 0.00173 -0.00077 0.00188
O22 -0.00128 0.00130 0.00447
O23 0.00145 -0.00182 0.00367
O24 -0.00128 -0.00042 0.00315
S1 0.00204 -0.00017 -0.00647
S2 -0.00158 -0.00178 -0.00540
S3 -0.00117 0.00329 -0.00505
S4 0.00423 0.01126 0.00509
S5 -0.00838 0.00206 0.00568
S6 0.05763 -0.11599 0.06901
Cr1 0.00947 0.01027 -0.00890
Cr2 -0.00268 0.00546 0.01988
Ga1 0.00079 -0.00081 -0.00344
Ga2 -0.00183 -0.00303 -0.00333

O7 moved by -0.00750 0.01299 0.00000; energy -33403.627578
O1 0.00042 0.00556 0.00371
O2 -0.01493 0.00408 0.03347
O3 0.00578 -0.00525 0.00660
O4 -0.00346 0.00573 0.00132
O5 0.00506 0.00126 0.00202
O6 -0.00430 -0.00702 0.00412
O7 -0.01530 -0.65866 -0.08060
O8 0.01293 0.00346 -0.00265
O9 -0.00937 0.03304 -0.00452
O10 -0.01441 0.07293 0.04674
O11 -0.00704 0.00374 -0.00448
O12 0.00192 0.00679 -0.00376
O13 -0.00053 -0.00084 -0.00051
O14 0.00339 0.00289 -0.00367
O15 -0.00418 0.00121 0.00260
O16 0.00178 0.00036 0.00789
O17 -0.00043 0.00126 -0.00127
O18 0.00145 -0.00010 0.00188
O19 -0.00681 0.00586 0.00358
O20 -0.00218 0.05749 -0.02848
O21 0.00362 0.00575 0.00353
O22 0.00071 0.00157 0.00041
O23 0.01746 0.00128 0.00576
O24 -0.00247 0.00827 -0.00072
S1 -0.00886 -0.01386 -0.00254
S2 0.02373 -0.02073 -0.00023
S3 0.00605 0.51526 0.03938
S4 0.01094 0.00882 -0.01719
S5 -0.00717 0.00091 -0.00386
S6 0.00115 -0.00986 0.00078
Cr1 -0.00870 0.00593 -0.00364
Cr2 0.00647 -0.01840 -0.01349
Ga1 0.01302 -0.01618 0.01239
Ga2 -0.00571 -0.00255 -0.00456

O7 moved by 0.00750 -0.01299 0.00000; energy -33403.627774
O1 -0.00400 -0.00183 -0.00334
O2 0.01353 -0.00900 -0.03331
O3 -0.00069 0.00637 -0.00596
O4 0.00059 -0.00517 -0.00375
O5 -0.00311 0.00097 -0.00439
O6 0.00529 0.00430 -0.00657
O7 0.00621 0.60989 0.07482
O8 -0.01160 -0.00303 0.00229
O9 0.00851 -0.03275 0.00428
O10 0.01319 -0.07036 -0.04585
O11 0.00721 -0.00327 0.00333
O12 -0.00157 -0.00716 0.00261
O13 0.00080 0.00180 0.00083
O14 -0.00438 -0.00312 0.00393
O15 0.00491 -0.00199 -0.00225
O16 -0.00202 -0.00086 -0.00681
O17 0.00013 -0.00073 0.00229
O18 -0.00090 0.00010 -0.00079
O19 0.00814 -0.00089 -0.00390
O20 -0.00253 -0.05680 0.02686
O21 0.00004 -0.00930 -0.00379
O22 0.00218 -0.00199 0.00208
O23 -0.01902 -0.00392 -0.00339
O24 0.00142 -0.00565 0.00321
S1 0.00190 0.01714 -0.00041
S2 -0.02319 0.01306 -0.00269
S3 0.00924 -0.46631 -0.03700
S4 -0.01119 -0.00113 0.01996
S5 0.00066 -0.00488 0.00662
S6 0.00563 0.00624 0.00222
Cr1 0.00872 -0.00588 0.00341
Cr2 -0.00644 0.01809 0.01357
Ga1 -0.01286 0.01602 -0.01334
Ga2 0.00517 0.00203 0.00521

O7 moved by 0.00750 0.01299 0.00000; energy -33403.626213
O1 0.00098 0.00618 0.00564
O2 -0.01738 0.00145 0.03039
O3 0.00976 -0.01048 0.01981
O4 -0.00210 0.00328 0.00086
O5 0.00601 0.00079 0.00422
O6 -0.00340 -0.00606 0.00363
O7 -0.16657 -0.76640 -0.12941
O8 0.04117 0.01451 -0.00543
O9 -0.01268 0.04022 -0.00555
O10 -0.02374 0.03774 0.02417
O11 -0.00647 0.00382 -0.00388
O12 0.00376 0.00870 -0.00541
O13 -0.00107 -0.00190 0.00041
O14 0.00271 0.00224 -0.00245
O15 -0.00351 0.00108 0.00327
O16 0.00457 0.00044 0.00930
O17 0.00005 -0.00135 0.00287
O18 -0.00004 0.00182 0.00791
O19 -0.00734 0.00642 0.00366
O20 -0.02231 0.05041 -0.02791
O21 0.00707 0.00747 0.00523
O22 0.00855 -0.00292 -0.00152
O23 0.04440 0.06385 0.02569
O24 -0.00041 0.01147 -0.00187
S1 -0.02407 -0.01545 0.00060
S2 0.02594 -0.02496 0.00040
S3 0.11916 0.56729 0.06193
S4 0.00774 0.00745 -0.01799
S5 -0.00464 0.00393 -0.01578
S6 0.00017 -0.00601 -0.00367
Cr1 -0.02431 0.01017 -0.01393
Cr2 0.00332 -0.01411 -0.01061
Ga1 0.01259 -0.01658 0.01261
Ga2 0.02208 0.01548 0.02281

O7 moved by -0.00750 -0.01299 0.00000; energy -33403.626479
O1 -0.00455 -0.00246 -0.00530
O2 0.01609 -0.00622 -0.02998
O3 -0.00477 0.01172 -0.01932
O4 -0.00071 -0.00286 -0.00335
O5 -0.00420 0.00143 -0.00665
O6 0.00443 0.00341 -0.00611
O7 0.16658 0.70737 0.12748
O8 -0.04076 -0.01430 0.00520
O9 0.01186 -0.04022 0.00535
O10 0.02285 -0.03808 -0.02530
O11 0.00672 -0.00331 0.00280
O12 -0.00350 -0.00923 0.00438
O13 0.00133 0.00290 -0.00009
O14 -0.00371 -0.00250 0.00275
O15 0.00426 -0.00184 -0.00293
O16 -0.00473 -0.00092 -0.00812
O17 -0.00039 0.00181 -0.00185
O18 0.00057 -0.00178 -0.00675
O19 0.00871 -0.00146 -0.00398
O20 0.01671 -0.05051 0.02679
O21 -0.00349 -0.01114 -0.00557
O22 -0.00584 0.00251 0.00402
O23 -0.04390 -0.06325 -0.02216
O24 -0.00056 -0.00879 0.00435
S1 0.01729 0.01889 -0.00361
S2 -0.02561 0.01727 -0.00339
S3 -0.10989 -0.50424 -0.05836
S4 -0.00804 0.00013 0.02072
S5 -0.00172 -0.00793 0.01854
S6 0.00658 0.00251 0.00670
Cr1 0.02404 -0.00992 0.01347
Cr2 -0.00332 0.01413 0.01090
Ga1 -0.01253 0.01649 -0.01360
Ga2 -0.02578 -0.01963 -0.02705

O7 moved by 0.00000 0.00804 -0.01266; energy -33403.629868
O1 -0.00076 0.00274 0.00008
O2 0.00239 -0.00944 -0.00844
O3 -0.00096 0.00090 -0.00565
O4 -0.00056 0.00021 -0.00228
O5 -0.00185 0.00111 -0.00281
O6 0.00063 -0.00115 -0.00170
O7 -0.01298 -0.32991 0.08875
O8 0.01242 0.00400 0.00081
O9 -0.00486 0.01890 0.00020
O10 0.00527 -0.02191 0.00407
O11 -0.00164 0.00193 -0.00078
O12 0.00081 0.00162 -0.00059
O13 -0.00123 -0.00047 -0.00180
O14 0.00434 0.00239 -0.00443
O15 0.00096 -0.00010 -0.00071
O16 0.00009 -0.00047 -0.00013
O17 -0.00132 0.00139 -0.00303
O18 0.00104 -0.00042 -0.00041
O19 -0.00587 0.00456 0.00505
O20 -0.01379 0.08080 -0.02283
O21 0.00488 0.00644 0.00559
O22 0.00168 0.00054 0.00148
O23 0.00188 -0.00508 0.01859
O24 -0.00126 0.00471 0.00077
S1 -0.00918 -0.00631 -0.00689
S2 0.01138 -0.01277 -0.00689
S3 0.02110 0.28893 -0.06193
S4 -0.00156 0.00303 0.00474
S5 -0.00125 -0.00152 0.00663
S6 -0.00149 -0.00715 0.00597
Cr1 -0.00234 0.00429 -0.00010
Cr2 0.00265 -0.00149 0.00372
Ga1 0.01114 -0.01476 0.01259
Ga2 -0.01977 -0.01556 -0.02762

O7 moved by 0.00000 -0.00804 0.01266; energy -33403.629885
O1 -0.00282 0.00094 0.00025
O2 -0.00374 0.00437 0.00870
O3 0.00586 0.00035 0.00593
O4 -0.00223 0.00018 -0.00023
O5 0.00362 0.00111 0.00033
O6 0.00040 -0.00150 -0.00079
O7 0.01114 0.31705 -0.09354
O8 -0.01132 -0.00366 -0.00116
O9 0.00409 -0.01839 -0.00049
O10 -0.00579 0.02126 -0.00536
O11 0.00189 -0.00148 -0.00029
O12 -0.00052 -0.00212 -0.00045
O13 0.00148 0.00143 0.00210
O14 -0.00530 -0.00265 0.00470
O15 -0.00024 -0.00063 0.00104
O16 -0.00032 0.00000 0.00123
O17 0.00109 -0.00090 0.00413
O18 -0.00049 0.00042 0.00145
O19 0.00717 0.00040 -0.00532
O20 0.00841 -0.07876 0.02123
O21 -0.00125 -0.01000 -0.00584
O22 0.00114 -0.00096 0.00103
O23 -0.00351 0.00270 -0.01597
O24 0.00023 -0.00208 0.00174
S1 0.00234 0.00975 0.00379
S2 -0.01099 0.00518 0.00384
S3 -0.01334 -0.27495 0.06392
S4 0.00124 0.00451 -0.00181
S5 -0.00514 -0.00252 -0.00364
S6 0.00816 0.00369 -0.00298
Cr1 0.00235 -0.00430 -0.00010
Cr2 -0.00265 0.00160 -0.00336
Ga1 -0.01100 0.01462 -0.01351
Ga2 0.02004 0.01532 0.02945

O10 moved by -0.00750 0.01299 0.00000; energy -33403.628776
O1 -0.00293 0.00658 0.00402
O2 -0.00669 -0.00199 0.01136
O3 0.00689 -0.00154 0.00624
O4 -0.01288 0.02071 0.00959
O5 0.01305 -0.00013 0.00347
O6 -0.00794 -0.01031 0.00942
O7 -0.02419 0.06372 0.06566
O8 0.00713 0.00459 -0.00311
O9 -0.00731 0.00742 -0.00392
O10 0.27081 -0.30115 -0.30416
O11 -0.01878 0.01049 -0.00757
O12 0.00669 0.01763 -0.00955
O13 0.00254 0.00112 0.00145
O14 -0.00525 0.00033 0.00237
O15 -0.00032 -0.00228 0.00081
O16 -0.00332 -0.00178 0.00020
O17 -0.00239 0.00523 -0.00349
O18 0.00224 -0.00155 -0.00166
O19 -0.00025 0.00239 -0.00387
O20 0.00719 -0.02352 0.00149
O21 0.00173 -0.00132 -0.00252
O22 -0.00124 0.00502 0.00031
O23 -0.03965 -0.00956 0.01810
O24 -0.01016 -0.00116 -0.00022
S1 -0.00349 -0.01474 0.01114
S2 0.02283 -0.00241 0.01352
S3 -0.19281 0.17542 0.16672
S4 0.00733 0.01869 -0.00880
S5 -0.01605 -0.00252 -0.00301
S6 0.02028 -0.01734 0.00050
Cr1 0.01534 -0.00327 0.01025
Cr2 -0.00672 0.07056 0.03367
Ga1 -0.00467 0.00513 -0.00279
Ga2 -0.01703 -0.01847 -0.01560

O10 moved by 0.00750 -0.01299 0.00000; energy -33403.628741
O1 -0.00071 -0.00287 -0.00365
O2 0.00531 -0.00300 -0.01103
O3 -0.00190 0.00285 -0.00586
O4 0.00985 -0.01983 -0.01181
O5 -0.01115 0.00227 -0.00600
O6 0.00880 0.00745 -0.01169
O7 0.02470 -0.06728 -0.06834
O8 -0.00606 -0.00425 0.00275
O9 0.00651 -0.00672 0.00355
O10 -0.28482 0.30050 0.31592
O11 0.01843 -0.00961 0.00633
O12 -0.00624 -0.01787 0.00833
O13 -0.00223 -0.00008 -0.00109
O14 0.00406 -0.00066 -0.00194
O15 0.00112 0.00146 -0.00050
O16 0.00306 0.00125 0.00084
O17 0.00205 -0.00470 0.00453
O18 -0.00168 0.00156 0.00271
O19 0.00168 0.00252 0.00340
O20 -0.01271 0.02224 -0.00069
O21 0.00185 -0.00239 0.00212
O22 0.00404 -0.00541 0.00215
O23 0.03829 0.00793 -0.01605
O24 0.00904 0.00371 0.00268
S1 -0.00328 0.01805 -0.01390
S2 -0.02228 -0.00486 -0.01617
S3 0.21239 -0.17455 -0.18537
S4 -0.00772 -0.01077 0.01174
S5 0.00956 -0.00168 0.00590
S6 -0.01315 0.01371 0.00243
Cr1 -0.01525 0.00326 -0.01041
Cr2 0.00683 -0.06585 -0.02912
Ga1 0.00446 -0.00482 0.00153
Ga2 0.01714 0.01843 0.01672

O10 moved by 0.00750 0.01299 0.00000; energy -33403.630267
O1 -0.00163 0.00431 0.00213
O2 -0.00267 -0.00185 0.00528
O3 0.00472 -0.00143 0.00433
O4 -0.00804 0.00672 0.00282
O5 0.00756 0.00339 0.00637
O6 -0.00068 -0.00679 -0.00116
O7 -0.03369 0.04315 0.04639
O8 0.00693 0.00408 -0.00217
O9 -0.00214 0.00358 -0.00136
O10 -0.07442 -0.18605 -0.04372
O11 -0.00644 0.00173 -0.00344
O12 0.00477 0.01830 -0.00466
O13 0.00107 0.00163 0.00086
O14 -0.00231 0.00037 0.00063
O15 0.00065 0.00002 -0.00122
O16 0.00209 -0.00035 0.00219
O17 -0.00136 0.00128 -0.00020
O18 0.00121 0.00011 0.00149
O19 -0.00006 0.00237 -0.00062
O20 -0.00639 -0.02215 -0.01129
O21 0.00210 -0.00096 -0.00192
O22 0.00134 0.00149 -0.00010
O23 0.02925 -0.02465 -0.01116
O24 0.00296 0.00035 0.00119
S1 -0.00801 -0.00939 0.00940
S2 0.00589 -0.00152 0.00189
S3 0.08366 0.09301 -0.02679
S4 -0.00081 0.00753 -0.00067
S5 -0.00952 -0.00214 -0.00335
S6 0.00924 -0.00722 0.00153
Cr1 -0.00624 0.00134 -0.00573
Cr2 0.01018 0.08260 0.04243
Ga1 0.00156 -0.00218 0.00063
Ga2 -0.01078 -0.01067 -0.00999

O10 moved by -0.00750 -0.01299 0.00000; energy -33403.630276
O1 -0.00199 -0.00061 -0.00177
O2 0.00124 -0.00309 -0.00487
O3 0.00032 0.00269 -0.00391
O4 0.00506 -0.00600 -0.00514
O5 -0.00555 -0.00114 -0.00865
O6 0.00165 0.00400 -0.00126
O7 0.03420 -0.04498 -0.04728
O8 -0.00584 -0.00379 0.00176
O9 0.00135 -0.00280 0.00100
O10 0.07762 0.18276 0.03634
O11 0.00649 -0.00124 0.00221
O12 -0.00426 -0.01807 0.00344
O13 -0.00074 -0.00058 -0.00050
O14 0.00117 -0.00067 -0.00022
O15 0.00009 -0.00081 0.00159
O16 -0.00236 -0.00016 -0.00110
O17 0.00103 -0.00076 0.00123
O18 -0.00063 -0.00011 -0.00047
O19 0.00147 0.00254 0.00023
O20 0.00116 0.02069 0.01117
O21 0.00146 -0.00275 0.00151
O22 0.00142 -0.00183 0.00255
O23 -0.03066 0.02203 0.01355
O24 -0.00406 0.00227 0.00128
S1 0.00132 0.01265 -0.01207
S2 -0.00535 -0.00597 -0.00467
S3 -0.08062 -0.08810 0.02715
S4 0.00049 0.00019 0.00358
S5 0.00290 -0.00203 0.00625
S6 -0.00222 0.00364 0.00141
Cr1 0.00638 -0.00140 0.00559
Cr2 -0.01148 -0.07953 -0.03907
Ga1 -0.00169 0.00240 -0.00186
Ga2 0.01064 0.01055 0.01098

O10 moved by 0.00000 0.00804 -0.01266; energy -33403.630113
O1 -0.00045 0.00134 -0.00207
O2 0.00175 -0.00207 -0.00316
O3 -0.00081 0.00031 -0.00337
O4 0.00351 -0.00837 -0.00421
O5 -0.01110 -0.00457 -0.01029
O6 0.00696 -0.00077 -0.00924
O7 -0.00004 -0.00117 0.01800
O8 0.00172 0.00055 0.00032
O9 -0.00037 0.00033 0.00074
O10 -0.16935 0.02371 0.27527
O11 -0.00013 0.00421 0.00570
O12 0.00119 0.00552 0.00474
O13 -0.00391 -0.00319 -0.00286
O14 0.00488 0.00311 -0.00470
O15 0.00171 0.00234 -0.00379
O16 0.00296 0.00052 0.00155
O17 0.00021 0.00098 -0.00035
O18 -0.00150 0.00014 0.00124
O19 -0.00313 0.00417 0.00209
O20 0.02741 -0.01127 -0.06506
O21 0.00286 0.00169 0.00179
O22 0.00163 0.00001 0.00197
O23 0.00932 -0.01397 0.01722
O24 -0.00043 0.00108 0.00289
S1 -0.00668 -0.00051 -0.00419
S2 0.00153 -0.00474 -0.00865
S3 0.12976 -0.00382 -0.23694
S4 -0.00760 -0.00173 0.00800
S5 0.01072 0.00267 0.00680
S6 -0.00751 -0.00271 0.00683
Cr1 -0.00416 0.00129 -0.00736
Cr2 -0.00194 0.02006 -0.00600
Ga1 0.01045 -0.01711 0.01456
Ga2 0.00055 0.00196 0.00253

O10 moved by 0.00000 -0.00804 0.01266; energy -33403.630111
O1 -0.00313 0.00233 0.00241
O2 -0.00316 -0.00285 0.00354
O3 0.00580 0.00091 0.00374
O4 -0.00630 0.00887 0.00173
O5 0.01301 0.00689 0.00793
O6 -0.00601 -0.00183 0.00686
O7 -0.00028 0.00026 -0.01793
O8 -0.00067 -0.00026 -0.00064
O9 -0.00039 0.00043 -0.00107
O10 0.16156 -0.01715 -0.26947
O11 0.00030 -0.00373 -0.00681
O12 -0.00083 -0.00592 -0.00579
O13 0.00419 0.00420 0.00317
O14 -0.00587 -0.00336 0.00500
O15 -0.00103 -0.00310 0.00419
O16 -0.00321 -0.00100 -0.00046
O17 -0.00046 -0.00049 0.00139
O18 0.00207 -0.00015 -0.00022
O19 0.00446 0.00078 -0.00239
O20 -0.03131 0.00973 0.06174
O21 0.00075 -0.00532 -0.00207
O22 0.00117 -0.00042 0.00052
O23 -0.01132 0.01169 -0.01435
O24 -0.00060 0.00156 -0.00041
S1 -0.00009 0.00390 0.00115
S2 -0.00114 -0.00279 0.00562
S3 -0.11681 0.00271 0.22899
S4 0.00726 0.00931 -0.00502
S5 -0.01717 -0.00673 -0.00379
S6 0.01424 -0.00076 -0.00386
Cr1 0.00421 -0.00132 0.00726
Cr2 0.00175 -0.02132 0.00615
Ga1 -0.01035 0.01695 -0.01558
Ga2 -0.00063 -0.00201 -0.00154

S1 moved by -0.00750 0.01299 0.00000; energy -33403.623021
O1 -0.00152 0.00366 -0.00880
O2 -0.00269 -0.00466 0.00006
O3 0.00525 0.00010 -0.00076
O4 -0.01015 0.01272 0.00150
O5 0.01265 -0.00163 0.00508
O6 -0.01220 -0.01960 0.00638
O7 0.00614 -0.00930 -0.00092
O8 -0.11654 0.06802 0.02124
O9 0.00247 -0.00417 0.00031
O10 0.00672 -0.01236 -0.00813
O11 -0.01223 -0.00137 -0.00707
O12 -0.08237 0.27283 -0.18053
O13 0.00389 -0.00403 -0.00003
O14 0.00094 0.00352 -0.00409
O15 -0.00950 0.00218 -0.00768
O16 -0.01665 -0.00653 -0.01665
O17 0.00604 0.01139 -0.02291
O18 0.01448 -0.01681 -0.01561
O19 -0.00714 -0.00284 0.00499
O20 0.00116 -0.00898 0.00217
O21 -0.01082 0.12734 0.08980
O22 -0.37986 0.43666 0.12537
O23 0.02104 -0.01099 0.00618
O24 -0.01002 -0.02114 0.00747
S1 0.60665 -1.00881 -0.06971
S2 0.00654 0.02627 -0.00940
S3 -0.02610 0.02913 0.00031
S4 0.02235 0.01820 0.01028
S5 -0.02689 0.00612 0.00368
S6 0.01008 -0.02322 0.03311
Cr1 -0.03609 0.09212 0.05497
Cr2 0.04353 0.03907 -0.04217
Ga1 0.00941 0.01444 0.01716
Ga2 -0.01853 -0.00734 0.00441

S1 moved by 0.00750 -0.01299 0.00000; energy -33403.623194
O1 -0.00204 -0.00004 0.00920
O2 0.00125 -0.00030 0.00038
O3 -0.00025 0.00122 0.00108
O4 0.00733 -0.01224 -0.00397
O5 -0.01078 0.00385 -0.00750
O6 0.01306 0.01679 -0.00874
O7 -0.00627 0.00832 0.00062
O8 0.11259 -0.06849 -0.02066
O9 -0.00334 0.00495 -0.00062
O10 -0.00715 0.01230 0.00691
O11 0.01244 0.00194 0.00586
O12 0.08180 -0.28997 0.20019
O13 -0.00362 0.00514 0.00038
O14 -0.00199 -0.00383 0.00446
O15 0.01018 -0.00289 0.00793
O16 0.01639 0.00595 0.01768
O17 -0.00638 -0.01102 0.02408
O18 -0.01399 0.01710 0.01681
O19 0.00838 0.00776 -0.00524
O20 -0.00608 0.00776 -0.00253
O21 0.01386 -0.12862 -0.08835
O22 0.33665 -0.39115 -0.10436
O23 -0.02290 0.00891 -0.00385
O24 0.00900 0.02374 -0.00506
S1 -0.56035 0.98091 0.02455
S2 -0.00592 -0.03392 0.00638
S3 0.03225 -0.02519 -0.00317
S4 -0.02263 -0.01056 -0.00744
S5 0.02052 -0.01034 -0.00074
S6 -0.00332 0.01981 -0.03026
Cr1 0.03581 -0.09210 -0.05480
Cr2 -0.04339 -0.03904 0.04280
Ga1 -0.00960 -0.01429 -0.01839
Ga2 0.01852 0.00753 -0.00361

S1 moved by 0.00750 0.01299 0.00000; energy -33403.622868
O1 0.00772 0.01671 0.01542
O2 -0.00835 -0.00320 0.00238
O3 0.00587 -0.01575 0.02956
O4 -0.00883 0.01231 0.00770
O5 0.01486 -0.00249 0.00972
O6 -0.00788 -0.01305 0.00323
O7 -0.00920 -0.02428 -0.00362
O8 0.42941 0.26499 -0.02852
O9 -0.02378 0.01653 -0.00491
O10 0.00209 -0.01510 -0.00595
O11 -0.02238 -0.00627 -0.00934
O12 0.03944 0.26374 -0.17528
O13 0.00295 -0.00719 0.00370
O14 0.00534 0.00160 -0.00429
O15 -0.01073 0.00235 -0.00848
O16 -0.00765 -0.00536 -0.01083
O17 0.00290 0.00546 -0.00624
O18 0.00353 -0.00397 0.00545
O19 -0.01656 -0.00256 0.00666
O20 -0.00023 -0.01839 0.00619
O21 0.13352 0.19718 0.21740
O22 -0.04282 0.19609 0.04154
O23 0.00470 -0.01131 0.00232
O24 -0.00813 -0.01077 0.00197
S1 -0.63390 -1.00619 -0.02587
S2 0.04390 0.01495 -0.00055
S3 -0.00291 0.04894 -0.00532
S4 0.02336 0.01220 0.01076
S5 -0.02577 0.01211 -0.02778
S6 -0.00151 -0.02221 0.00114
Cr1 -0.01898 0.02997 0.01440
Cr2 0.03138 0.04720 -0.04520
Ga1 0.02328 0.03575 0.03603
Ga2 0.07537 -0.01001 -0.05339

S1 moved by -0.00750 -0.01299 0.00000; energy -33403.622981
O1 -0.01128 -0.01312 -0.01510
O2 0.00692 -0.00177 -0.00204
O3 -0.00094 0.01705 -0.02903
O4 0.00599 -0.01188 -0.01018
O5 -0.01296 0.00468 -0.01208
O6 0.00880 0.01027 -0.00568
O7 0.00898 0.02343 0.00337
O8 -0.38371 -0.24901 0.02304
O9 0.02313 -0.01591 0.00468
O10 -0.00266 0.01508 0.00478
O11 0.02272 0.00680 0.00814
O12 -0.03508 -0.27717 0.19033
O13 -0.00265 0.00827 -0.00332
O14 -0.00640 -0.00193 0.00457
O15 0.01139 -0.00309 0.00872
O16 0.00740 0.00482 0.01181
O17 -0.00321 -0.00495 0.00731
O18 -0.00296 0.00403 -0.00436
O19 0.01803 0.00749 -0.00699
O20 -0.00480 0.01724 -0.00657
O21 -0.13241 -0.20368 -0.23182
O22 0.04366 -0.19728 -0.03924
O23 -0.00660 0.00916 0.00010
O24 0.00719 0.01330 0.00048
S1 0.58236 1.01073 0.02631
S2 -0.04376 -0.02246 -0.00248
S3 0.00955 -0.04508 0.00245
S4 -0.02361 -0.00451 -0.00768
S5 0.01920 -0.01616 0.03046
S6 0.00828 0.01874 0.00181
Cr1 0.01858 -0.03019 -0.01429
Cr2 -0.03119 -0.04699 0.04614
Ga1 -0.02324 -0.03575 -0.03771
Ga2 -0.07475 0.00985 0.05407

S1 moved by 0.00000 0.00804 -0.01266; energy -33403.623596
O1 -0.00699 0.01354 0.01627
O2 -0.00228 -0.00634 0.00794
O3 0.00441 -0.00876 0.01635
O4 -0.02061 0.02147 0.01602
O5 0.01705 -0.00337 0.01339
O6 -0.00991 -0.02415 0.01258
O7 -0.00367 -0.01111 -0.00714
O8 0.14256 0.10845 -0.09394
O9 -0.00776 0.00520 -0.00782
O10 0.00414 -0.01986 -0.01442
O11 -0.02316 -0.00630 -0.01801
O12 -0.03426 0.33173 -0.37246
O13 0.00592 -0.00041 0.00747
O14 -0.01268 0.00479 0.00949
O15 0.00961 -0.00854 0.01010
O16 0.00113 -0.00085 0.00210
O17 -0.00134 0.00330 -0.00065
O18 0.00478 -0.00596 0.00274
O19 0.01448 0.00539 -0.01343
O20 -0.00651 0.01212 -0.01581
O21 -0.06214 -0.04816 -0.30596
O22 -0.05410 0.10763 -0.06810
O23 0.00221 -0.00988 -0.00271
O24 -0.00342 -0.00547 -0.00337
S1 -0.03034 -0.55144 0.92869
S2 0.01241 0.01489 0.03317
S3 -0.00118 0.02975 0.03469
S4 -0.01057 0.02725 -0.01576
S5 -0.02496 0.00952 -0.02973
S6 0.03092 -0.02999 -0.02167
Cr1 -0.00683 0.02022 0.00651
Cr2 0.05667 0.06714 -0.07425
Ga1 -0.02152 -0.04182 -0.03713
Ga2 0.03790 0.00001 -0.01514

S1 moved by 0.00000 -0.00804 0.01266; energy -33403.623206
O1 0.00336 -0.00986 -0.01593
O2 0.00088 0.00138 -0.00755
O3 0.00051 0.00998 -0.01585
O4 0.01791 -0.02099 -0.01857
O5 -0.01511 0.00556 -0.01569
O6 0.01075 0.02133 -0.01488
O7 0.00348 0.01012 0.00682
O8 -0.13908 -0.10849 0.09567
O9 0.00704 -0.00451 0.00753
O10 -0.00465 0.01977 0.01327
O11 0.02350 0.00684 0.01688
O12 0.03924 -0.38066 0.41783
O13 -0.00568 0.00145 -0.00718
O14 0.01176 -0.00509 -0.00925
O15 -0.00882 0.00784 -0.00978
O16 -0.00133 0.00030 -0.00096
O17 0.00103 -0.00285 0.00177
O18 -0.00431 0.00613 -0.00152
O19 -0.01325 -0.00048 0.01316
O20 0.00159 -0.01353 0.01549
O21 0.06038 0.03459 0.29287
O22 0.05867 -0.11082 0.07114
O23 -0.00394 0.00771 0.00517
O24 0.00240 0.00810 0.00584
S1 0.01986 0.61771 -0.96852
S2 -0.01201 -0.02248 -0.03623
S3 0.00741 -0.02572 -0.03766
S4 0.01014 -0.01952 0.01860
S5 0.01859 -0.01366 0.03248
S6 -0.02428 0.02655 0.02457
Cr1 0.00687 -0.02038 -0.00684
Cr2 -0.05675 -0.06780 0.07480
Ga1 0.02148 0.04163 0.03607
Ga2 -0.03766 -0.00018 0.01643

Cr1 moved by 0.00000 0.00804 -0.01266; energy -33403.629122
O1 0.00217 0.00072 0.02257
O2 -0.00184 0.00089 0.01912
O3 0.00324 0.00440 0.00150
O4 0.00601 -0.02084 0.00064
O5 -0.00181 0.00202 -0.00265
O6 0.01026 0.01543 -0.00120
O7 0.01069 0.01283 0.00559
O8 0.00293 0.00184 0.00064
O9 0.00504 -0.01978 0.00931
O10 0.01573 -0.00287 -0.01047
O11 -0.01487 -0.01690 -0.01253
O12 -0.00133 0.00146 -0.00482
O13 -0.00004 0.00243 0.00591
O14 -0.01493 -0.01418 0.01415
O15 0.01375 -0.00574 0.01373
O16 -0.03959 0.04573 -0.03631
O17 0.04863 0.02436 -0.03233
O18 -0.00075 0.01058 -0.01179
O19 -0.01167 -0.00859 0.01956
O20 0.00778 -0.00658 0.01611
O21 0.00127 -0.00463 0.00371
O22 0.00220 0.00100 -0.01371
O23 -0.03179 0.03683 -0.04688
O24 0.03634 0.01314 -0.04500
S1 -0.00255 0.00587 -0.00517
S2 0.02943 0.08115 -0.02758
S3 -0.05114 -0.01602 -0.01637
S4 -0.04047 -0.02561 -0.05120
S5 0.00219 -0.01214 -0.01457
S6 0.00991 0.06764 -0.07142
Cr1 -0.00004 -0.18977 0.29499
Cr2 0.00006 0.00860 0.02535
Ga1 0.00915 0.00980 -0.02410
Ga2 -0.00393 -0.00307 -0.02480

Cr1 moved by 0.00000 -0.00804 0.01266; energy -33403.629111
O1 -0.00565 0.00298 -0.02222
O2 0.00036 -0.00581 -0.01872
O3 0.00175 -0.00322 -0.00106
O4 -0.00874 0.02135 -0.00316
O5 0.00346 0.00022 0.00021
O6 -0.00924 -0.01808 -0.00131
O7 -0.01093 -0.01384 -0.00588
O8 -0.00176 -0.00158 -0.00101
O9 -0.00584 0.02037 -0.00956
O10 -0.01625 0.00285 0.00945
O11 0.01502 0.01732 0.01144
O12 0.00163 -0.00197 0.00383
O13 0.00022 -0.00122 -0.00545
O14 0.01389 0.01377 -0.01375
O15 -0.01288 0.00504 -0.01334
O16 0.04367 -0.04744 0.04004
O17 -0.05361 -0.02729 0.03721
O18 0.00128 -0.01150 0.01260
O19 0.01306 0.01361 -0.01994
O20 -0.01287 0.00532 -0.01657
O21 0.00240 0.00080 -0.00421
O22 0.00068 -0.00092 0.01693
O23 0.02599 -0.03790 0.04720
O24 -0.03320 -0.00756 0.04447
S1 -0.00451 -0.00225 0.00208
S2 -0.02837 -0.08806 0.02412
S3 0.05754 0.02028 0.01315
S4 0.04046 0.03294 0.05433
S5 -0.00827 0.00818 0.01710
S6 -0.00408 -0.07164 0.07490
Cr1 0.00001 0.19055 -0.29665
Cr2 0.00006 -0.00868 -0.02508
Ga1 -0.00914 -0.00980 0.02297
Ga2 0.00386 0.00320 0.02588

Ga1 moved by 0.00000 0.00804 -0.01266; energy -33403.629897
O1 -0.01014 -0.00486 -0.01060
O2 0.02325 -0.01071 -0.02004
O3 -0.00035 0.00223 -0.00997
O4 -0.01553 0.00545 0.00454
O5 0.00307 0.00462 0.00159
O6 0.00538 -0.02742 0.00810
O7 -0.00059 -0.02326 0.00778
O8 0.00139 0.00035 0.00168
O9 -0.01295 0.00754 0.00516
O10 -0.00708 0.00127 0.02610
O11 0.00275 0.00313 0.01538
O12 -0.00017 0.00177 0.00300
O13 -0.01427 -0.00454 -0.02147
O14 0.01476 -0.01137 -0.02709
O15 0.00612 0.04993 -0.05768
O16 0.02650 -0.00422 0.01943
O17 -0.00687 -0.00814 0.00921
O18 -0.00029 0.00394 0.00381
O19 0.02324 0.00594 -0.00761
O20 -0.02537 0.03444 -0.00960
O21 0.00303 0.00312 -0.00070
O22 -0.00036 0.00281 0.00515
O23 0.02420 -0.00574 0.02243
O24 -0.00796 -0.00823 0.01226
S1 -0.00811 -0.00941 -0.01891
S2 0.02997 -0.00437 -0.05580
S3 -0.01978 0.04772 -0.09027
S4 -0.08328 0.06353 -0.00853
S5 0.00404 -0.01281 0.01392
S6 0.05076 0.01702 -0.00237
Cr1 -0.00916 0.00981 -0.02366
Cr2 0.00392 -0.00306 -0.02516
Ga1 -0.00005 -0.13346 0.20943
Ga2 -0.00008 0.00698 0.02047

Ga1 moved by 0.00000 -0.00804 0.01266; energy -33403.629889
O1 0.00661 0.00856 0.01093
O2 -0.02440 0.00571 0.02025
O3 0.00539 -0.00104 0.01048
O4 0.01282 -0.00506 -0.00705
O5 -0.00138 -0.00252 -0.00408
O6 -0.00438 0.02476 -0.01053
O7 0.00028 0.02226 -0.00808
O8 -0.00021 0.00002 -0.00193
O9 0.01216 -0.00674 -0.00545
O10 0.00647 -0.00128 -0.02729
O11 -0.00248 -0.00265 -0.01643
O12 0.00046 -0.00235 -0.00394
O13 0.01474 0.00552 0.02238
O14 -0.01444 0.01061 0.02698
O15 -0.00833 -0.04360 0.05285
O16 -0.02654 0.00366 -0.01820
O17 0.00658 0.00871 -0.00821
O18 0.00088 -0.00405 -0.00281
O19 -0.02355 -0.00073 0.00800
O20 0.02404 -0.04100 0.01312
O21 0.00022 -0.00743 -0.00001
O22 0.00315 -0.00313 -0.00254
O23 -0.02612 0.00356 -0.02005
O24 0.00692 0.01084 -0.00972
S1 0.00120 0.01284 0.01545
S2 -0.02985 -0.00318 0.05278
S3 0.02676 -0.04436 0.08788
S4 0.08246 -0.05524 0.01111
S5 -0.01037 0.00932 -0.01106
S6 -0.04407 -0.02071 0.00538
Cr1 0.00913 -0.00979 0.02341
Cr2 -0.00387 0.00321 0.02552
Ga1 -0.00022 0.13235 -0.20977
Ga2 -0.00008 -0.00708 -0.01936
```

The force constants are Φ(iα, jβ) = −ΔF(jβ)/Δu(iα), with the forces at rest taken off. In the first cell the force on O1 changes by -0.16301 eV/Å along its shift, so its spring that way is 0.16301/0.015 = 10.868 eV/Å² from this one sense. The two senses are averaged, and symmetry supplies the other atoms.

An exact Φ is symmetric, and each row sums to zero over the atoms, since moving the whole crystal costs nothing. The raw one is asymmetric by 0.0039 eV/Å² in root mean square and 0.053 at most, and its sums miss zero by up to 0.00018. Both faults were taken out. That repair, weighted by the masses and applied to a mode's eigenvector, measures the mode's noise, which is taken as no less than the root-mean-square asymmetry divided by the mode's mean mass, weighted by the squared displacements. For the lowest mode its size is 0.000566 eV/Å²/amu, which is worth 521.47 × √0.000566 = 12.4 cm⁻¹. A mode whose frequency is under its own noise can't be told from zero.

Each site's own block of Φ gives the springs that hold it when all other atoms stand still, and the frequencies at which it would rattle alone:

| Site | Atoms | Principal springs (eV/Å²) | Lone frequencies (cm⁻¹) |
| --- | --- | --- | --- |
| O1 | 6 | 6.87 8.78 57.87 | 342 386 992 |
| O4 | 6 | 6.91 11.38 55.27 | 343 440 969 |
| O7 | 6 | 7.79 12.13 55.48 | 364 454 971 |
| O10 | 6 | 7.18 12.99 52.16 | 349 470 942 |
| S1 | 6 | 73.62 79.54 80.09 | 790 821 824 |
| Cr1 | 2 | 23.36 23.65 23.65 | 350 352 352 |
| Ga1 | 2 | 16.53 16.53 16.55 | 254 254 254 |

#### The modes

Dividing Φ by the square roots of the two masses gives the dynamical matrix, whose eigenvalues are the squared frequencies. Three are the crystal's rigid translations, which leaves 99 optical modes. The matrix was first split by the point group's representations, so that each mode has a label however close two frequencies lie. By symmetry the optical modes are 17Ag + 17Eg, allowed in Raman spectra alone; 16Au + 16Eu, allowed in infrared spectra alone.

For the highest mode the eigenvalue is 5.9815 eV/Å²/amu, and 521.47 × √5.9815 = 1275.4 cm⁻¹. These are transverse frequencies, without the field of a long polar wave. The number of atoms that take part is the inverse of the sum of the squares of their shares of the kinetic energy.

| Mode | cm⁻¹ | THz | Symmetry | Allowed in | Atoms taking part | Kinetic energy and motion |
| --- | --- | --- | --- | --- | --- | --- |
| 1 | 81.7 | 2.45 | Eg | Raman | 23.6 | O 87%; turns SO₄ groups |
| 2 | 107.4 | 3.22 | Eu | infrared | 21.7 | O 82%; turns SO₄ groups |
| 3 | 120.2 | 3.60 | Au | infrared | 15.0 | O 84%; turns SO₄ groups |
| 4 | 124.9 | 3.74 | Eg | Raman | 30.5 | O 67%, S 19%; shifts SO₄ groups |
| 5 | 129.0 | 3.87 | Ag | Raman | 20.6 | O 75%, Cr 18%; turns SO₄ groups |
| 6 | 150.7 | 4.52 | Ag | Raman | 7.0 | Ga 52%, O 32%, S 16% |
| 7 | 157.9 | 4.74 | Au | infrared | 26.6 | O 62%, S 25%; shifts SO₄ groups |
| 8 | 161.1 | 4.83 | Eu | infrared | 28.9 | O 65%, S 16% |
| 9 | 162.9 | 4.88 | Eg | Raman | 25.0 | O 64%, Ga 18% |
| 10 | 180.6 | 5.41 | Eg | Raman | 18.3 | O 47%, Ga 25% |
| 11 | 185.3 | 5.56 | Ag | Raman | 25.0 | O 66%, S 30%; shifts SO₄ groups |
| 12 | 185.9 | 5.57 | Eu | infrared | 21.9 | O 80%; turns SO₄ groups |
| 13 | 202.9 | 6.08 | Au | infrared | 16.3 | O 78%, Ga 21%; turns SO₄ groups |
| 14 | 203.5 | 6.10 | Ag | Raman | 25.6 | O 71% |
| 15 | 204.1 | 6.12 | Eg | Raman | 26.7 | O 70%, S 17% |
| 16 | 228.9 | 6.86 | Eu | infrared | 25.6 | O 72% |
| 17 | 239.6 | 7.18 | Ag | Raman | 17.2 | O 83% |
| 18 | 247.6 | 7.42 | Au | infrared | 22.4 | O 89%; turns SO₄ groups |
| 19 | 265.1 | 7.95 | Eu | infrared | 31.6 | O 77% |
| 20 | 265.8 | 7.97 | Ag | Raman | 17.3 | O 67%, Ga 19% |
| 21 | 277.6 | 8.32 | Eg | Raman | 26.4 | O 86% |
| 22 | 281.7 | 8.45 | Eu | infrared | 16.0 | O 53%, Ga 29% |
| 23 | 294.5 | 8.83 | Au | infrared | 25.6 | O 71%, S 27%; shifts SO₄ groups |
| 24 | 317.1 | 9.51 | Au | infrared | 12.3 | O 49%, Ga 35% |
| 25 | 318.5 | 9.55 | Eg | Raman | 13.7 | O 54%, Ga 33% |
| 26 | 324.9 | 9.74 | Ag | Raman | 23.2 | O 73%, S 20%; shifts SO₄ groups |
| 27 | 344.9 | 10.34 | Au | infrared | 8.8 | O 54%, Cr 42% |
| 28 | 351.5 | 10.54 | Ag | Raman | 10.5 | O 47%, Cr 40% |
| 29 | 353.8 | 10.61 | Eg | Raman | 9.5 | O 54%, Cr 41% |
| 30 | 361.4 | 10.83 | Eu | infrared | 10.6 | O 48%, Cr 40% |
| 31 | 436.7 | 13.09 | Eu | infrared | 23.5 | O 97%; bends SO₄ groups |
| 32 | 454.8 | 13.64 | Eg | Raman | 24.6 | O 95%; bends SO₄ groups |
| 33 | 459.0 | 13.76 | Au | infrared | 25.1 | O 94%; bends SO₄ groups |
| 34 | 464.8 | 13.93 | Ag | Raman | 25.0 | O 96%; bends SO₄ groups |
| 35 | 476.9 | 14.30 | Eu | infrared | 21.6 | O 93%; bends SO₄ groups |
| 36 | 479.5 | 14.37 | Ag | Raman | 19.4 | O 97%; bends SO₄ groups |
| 37 | 495.2 | 14.84 | Eg | Raman | 22.2 | O 89%; bends SO₄ groups |
| 38 | 503.6 | 15.10 | Au | infrared | 20.5 | O 86%; bends SO₄ groups |
| 39 | 588.2 | 17.63 | Eu | infrared | 28.4 | O 69%, S 30%; bends SO₄ groups |
| 40 | 593.3 | 17.79 | Eg | Raman | 29.0 | O 69%, S 29%; bends SO₄ groups |
| 41 | 605.9 | 18.16 | Ag | Raman | 28.5 | O 73%, S 27%; bends SO₄ groups |
| 42 | 606.1 | 18.17 | Au | infrared | 28.9 | O 64%, S 30%; bends SO₄ groups |
| 43 | 622.5 | 18.66 | Eu | infrared | 26.3 | O 70%, S 27%; bends SO₄ groups |
| 44 | 623.8 | 18.70 | Au | infrared | 27.6 | O 72%, S 28%; bends SO₄ groups |
| 45 | 629.2 | 18.86 | Ag | Raman | 29.6 | O 71%, S 23%; bends SO₄ groups |
| 46 | 629.7 | 18.88 | Eg | Raman | 30.3 | O 73%, S 23%; bends SO₄ groups |
| 47 | 663.4 | 19.89 | Au | infrared | 27.4 | O 70%, S 30%; bends SO₄ groups |
| 48 | 667.2 | 20.00 | Eg | Raman | 29.1 | O 71%, S 26%; bends SO₄ groups |
| 49 | 683.2 | 20.48 | Eu | infrared | 30.3 | O 71%, S 23%; bends SO₄ groups |
| 50 | 688.1 | 20.63 | Ag | Raman | 31.3 | O 70%, S 23%; bends SO₄ groups |
| 51 | 1059.6 | 31.77 | Eu | infrared | 19.9 | O 93%; stretches S–O |
| 52 | 1059.7 | 31.77 | Eg | Raman | 20.0 | O 93%; stretches S–O |
| 53 | 1061.7 | 31.83 | Au | infrared | 21.0 | O 93%; stretches S–O |
| 54 | 1074.7 | 32.22 | Ag | Raman | 18.2 | O 91%; stretches S–O |
| 55 | 1090.5 | 32.69 | Eu | infrared | 22.9 | O 64%, S 36%; stretches S–O out of phase |
| 56 | 1094.7 | 32.82 | Eg | Raman | 23.5 | O 63%, S 37%; stretches S–O out of phase |
| 57 | 1109.9 | 33.27 | Ag | Raman | 16.7 | O 67%, S 33%; stretches S–O out of phase |
| 58 | 1118.7 | 33.54 | Eu | infrared | 17.7 | O 59%, S 41%; stretches S–O out of phase |
| 59 | 1123.0 | 33.67 | Eg | Raman | 20.5 | O 61%, S 39%; stretches S–O out of phase |
| 60 | 1125.3 | 33.74 | Au | infrared | 20.4 | O 64%, S 36%; stretches S–O out of phase |
| 61 | 1156.4 | 34.67 | Eu | infrared | 21.4 | O 60%, S 40%; stretches S–O out of phase |
| 62 | 1160.6 | 34.79 | Eg | Raman | 20.6 | O 58%, S 42%; stretches S–O out of phase |
| 63 | 1174.2 | 35.20 | Ag | Raman | 17.9 | O 59%, S 41%; stretches S–O out of phase |
| 64 | 1238.5 | 37.13 | Au | infrared | 17.5 | O 62%, S 38%; stretches S–O out of phase |
| 65 | 1275.3 | 38.23 | Au | infrared | 18.2 | O 62%, S 38%; stretches S–O out of phase |
| 66 | 1275.4 | 38.23 | Ag | Raman | 23.3 | O 60%, S 40%; stretches S–O out of phase |

The eigenvectors of the lowest and highest modes follow, weighted by mass and of unit length, with one partner of any degenerate set:

| Atom | 82 cm⁻¹ (Eg) | 107 cm⁻¹ (Eu) | 120 cm⁻¹ (Au) | 1275 cm⁻¹ (Au) | 1275 cm⁻¹ (Ag) |
| --- | --- | --- | --- | --- | --- |
| O1 | 0.071 -0.211 0.160 | 0.058 0.088 -0.086 | 0.302 -0.085 -0.031 | -0.085 -0.118 -0.188 | 0.051 0.089 0.166 |
| O2 | -0.010 -0.125 -0.034 | -0.127 0.012 -0.157 | -0.077 0.304 -0.031 | 0.144 -0.015 -0.188 | -0.102 0.000 0.166 |
| O3 | 0.105 -0.097 -0.126 | -0.100 0.210 0.243 | -0.225 -0.219 -0.031 | -0.060 0.132 -0.188 | 0.051 -0.088 0.166 |
| O4 | 0.072 0.080 -0.142 | 0.005 -0.057 0.016 | 0.001 -0.020 -0.118 | 0.006 -0.023 -0.008 | -0.087 0.105 0.057 |
| O5 | 0.075 0.034 -0.062 | 0.029 0.034 0.064 | -0.018 0.009 -0.118 | -0.023 0.006 -0.008 | 0.134 0.023 0.057 |
| O6 | 0.114 0.059 0.204 | -0.061 0.009 -0.081 | 0.017 0.011 -0.118 | 0.017 0.017 -0.008 | -0.047 -0.128 0.057 |
| O7 | -0.038 -0.008 -0.067 | 0.114 0.026 -0.100 | 0.037 -0.096 0.119 | 0.032 0.207 0.040 | -0.035 -0.146 -0.045 |
| O8 | -0.070 0.034 -0.022 | 0.031 -0.045 0.098 | 0.064 0.080 0.119 | -0.195 -0.076 0.040 | 0.144 0.042 -0.045 |
| O9 | -0.017 0.041 0.088 | 0.011 0.063 0.002 | -0.102 0.016 0.119 | 0.163 -0.131 0.040 | -0.109 0.103 -0.045 |
| O10 | -0.064 -0.137 0.120 | 0.072 -0.216 0.248 | 0.010 -0.046 0.018 | -0.021 0.026 0.020 | 0.061 -0.053 -0.098 |
| O11 | -0.102 -0.158 0.122 | 0.096 -0.082 -0.146 | -0.044 0.014 0.018 | 0.033 0.006 0.020 | -0.076 -0.026 -0.098 |
| O12 | -0.065 -0.181 -0.242 | -0.032 -0.129 -0.102 | 0.034 0.031 0.018 | -0.012 -0.031 0.020 | 0.015 0.079 -0.098 |
| O13 | 0.038 0.008 0.067 | 0.114 0.026 -0.100 | 0.037 -0.096 0.119 | 0.032 0.207 0.040 | 0.035 0.146 0.045 |
| O14 | 0.070 -0.034 0.022 | 0.031 -0.045 0.098 | 0.064 0.080 0.119 | -0.195 -0.076 0.040 | -0.144 -0.042 0.045 |
| O15 | 0.017 -0.041 -0.088 | 0.011 0.063 0.002 | -0.102 0.016 0.119 | 0.163 -0.131 0.040 | 0.109 -0.103 0.045 |
| O16 | 0.102 0.158 -0.122 | 0.096 -0.082 -0.146 | -0.044 0.014 0.018 | 0.033 0.006 0.020 | 0.076 0.026 0.098 |
| O17 | 0.065 0.181 0.242 | -0.032 -0.129 -0.102 | 0.034 0.031 0.018 | -0.012 -0.031 0.020 | -0.015 -0.079 0.098 |
| O18 | 0.064 0.137 -0.120 | 0.072 -0.216 0.248 | 0.010 -0.046 0.018 | -0.021 0.026 0.020 | -0.061 0.053 0.098 |
| O19 | 0.010 0.125 0.034 | -0.127 0.012 -0.157 | -0.077 0.304 -0.031 | 0.144 -0.015 -0.188 | 0.102 0.000 -0.166 |
| O20 | -0.105 0.097 0.126 | -0.100 0.210 0.243 | -0.225 -0.219 -0.031 | -0.060 0.132 -0.188 | -0.051 0.088 -0.166 |
| O21 | -0.071 0.211 -0.160 | 0.058 0.088 -0.086 | 0.302 -0.085 -0.031 | -0.085 -0.118 -0.188 | -0.051 -0.089 -0.166 |
| O22 | -0.072 -0.080 0.142 | 0.005 -0.057 0.016 | 0.001 -0.020 -0.118 | 0.006 -0.023 -0.008 | 0.087 -0.105 -0.057 |
| O23 | -0.075 -0.034 0.062 | 0.029 0.034 0.064 | -0.018 0.009 -0.118 | -0.023 0.006 -0.008 | -0.134 -0.023 -0.057 |
| O24 | -0.114 -0.059 -0.204 | -0.061 0.009 -0.081 | 0.017 0.011 -0.118 | 0.017 0.017 -0.008 | 0.047 0.128 -0.057 |
| S1 | -0.088 0.004 -0.081 | 0.021 -0.050 -0.017 | 0.120 0.015 0.002 | 0.170 0.157 0.095 | -0.124 0.032 0.223 |
| S2 | -0.068 -0.024 0.000 | -0.037 -0.007 -0.126 | -0.073 0.097 0.002 | -0.221 0.069 0.095 | 0.035 -0.124 0.223 |
| S3 | -0.103 -0.028 0.081 | 0.029 0.021 0.143 | -0.047 -0.112 0.002 | 0.051 -0.226 0.095 | 0.090 0.092 0.223 |
| S4 | 0.068 0.024 0.000 | -0.037 -0.007 -0.126 | -0.073 0.097 0.002 | -0.221 0.069 0.095 | -0.035 0.124 -0.223 |
| S5 | 0.103 0.028 -0.081 | 0.029 0.021 0.143 | -0.047 -0.112 0.002 | 0.051 -0.226 0.095 | -0.090 -0.092 -0.223 |
| S6 | 0.088 -0.004 0.081 | 0.021 -0.050 -0.017 | 0.120 0.015 0.002 | 0.170 0.157 0.095 | 0.124 -0.032 -0.223 |
| Cr1 | -0.008 0.084 0.000 | 0.015 -0.117 0.000 | 0.000 0.000 -0.132 | 0.000 0.000 -0.001 | 0.000 0.000 0.000 |
| Cr2 | 0.008 -0.084 0.000 | 0.015 -0.117 0.000 | 0.000 0.000 -0.132 | 0.000 0.000 -0.001 | 0.000 0.000 0.000 |
| Ga1 | 0.065 0.130 0.000 | -0.067 0.166 0.000 | 0.000 0.000 0.127 | 0.000 0.000 0.003 | 0.000 0.000 -0.008 |
| Ga2 | -0.065 -0.130 0.000 | -0.067 0.166 0.000 | 0.000 0.000 0.127 | 0.000 0.000 0.003 | 0.000 0.000 0.008 |

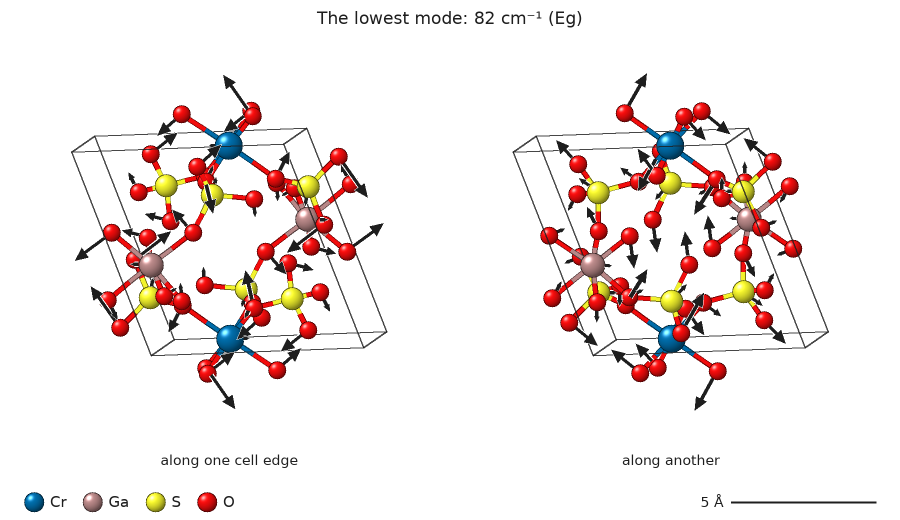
The lowest mode of ordering F1-1 (R-3), at 82 cm⁻¹ (Eg). Its kinetic energy and motion: O 87%; turns SO₄ groups. One of its partners is drawn. The arrows give the atoms' displacements, much enlarged and seen along two edges of the cell. Those under 15% of the largest are left out.

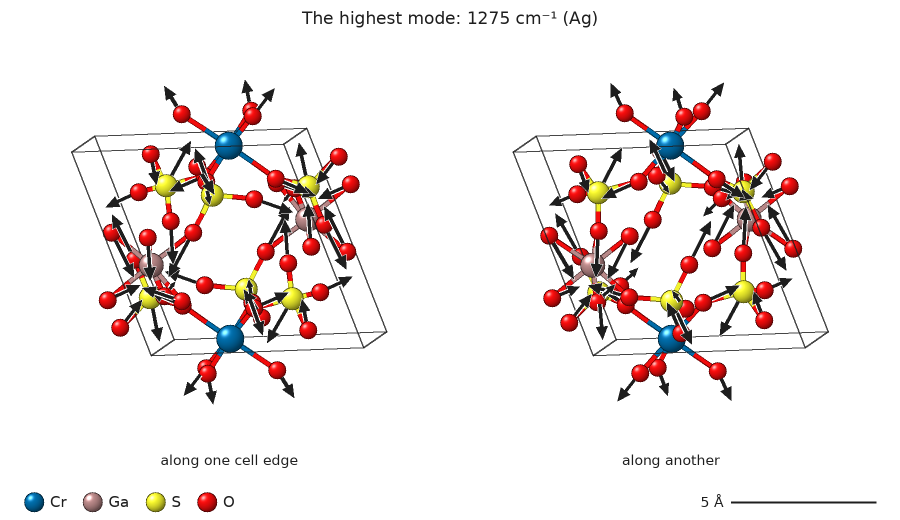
The highest mode of ordering F1-1 (R-3), at 1275 cm⁻¹ (Ag). Its kinetic energy and motion: O 60%, S 40%; stretches S–O out of phase. The arrows give the atoms' displacements, much enlarged and seen along two edges of the cell. Those under 15% of the largest are left out.

#### Convergence and error bars

To test the settings, a mode was frozen in, by 0.03 Å for the atom that moves most, in both senses. The table has its normal coordinate Q in Å √amu, and the returned forces projected on it, in eV/(Å √amu). The frequency is 521.47 times the root of (F₋ − F₊)/2Q.

| Mode | k-mesh | Cutoff (eV) | Q | F₊ | F₋ | cm⁻¹ |
| --- | --- | --- | --- | --- | --- | --- |
| 361 cm⁻¹ (Eu) | 4×4×3 | 500 | 0.48545 | -0.233317 | 0.233317 | 361.52 |
| 361 cm⁻¹ (Eu) | 5×5×5 | 500 | 0.48545 | -0.233317 | 0.233317 | 361.52 |
| 361 cm⁻¹ (Eu) | 4×4×3 | 650 | 0.48545 | -0.233286 | 0.233286 | 361.50 |
| 1275 cm⁻¹ (Ag) | 4×4×3 | 500 | 0.61637 | -3.595814 | 3.818162 | 1278.85 |
| 1275 cm⁻¹ (Ag) | 5×5×5 | 500 | 0.61637 | -3.595814 | 3.818159 | 1278.85 |
| 1275 cm⁻¹ (Ag) | 4×4×3 | 650 | 0.61637 | -3.595672 | 3.816475 | 1278.69 |

So the mode at 361 cm⁻¹ (Eu) moves by 0.00 for the finer mesh, 0.02 for the higher cutoff, 0.12 for freezing the mode in place of single atoms and 0.22 for the noise in the force constants, which add in quadrature to ±0.3 cm⁻¹.

So the mode at 1275 cm⁻¹ (Ag) moves by 0.00 for the finer mesh, 0.16 for the higher cutoff, 3.48 for freezing the mode in place of single atoms and 0.12 for the noise in the force constants, which add in quadrature to ±3.5 cm⁻¹.

A frozen mode moves its atoms further than the force constants' step does, so in a stiff bond the change from freezing it is largely that longer step's anharmonicity, and overstates the error.

The error bars are numerical, and rounded up. They leave out the functional's own error, which is usually the larger, and all effects of temperature.

#### Against the learned potential

The search for structures calculated the same modes in its learned interatomic potential, which is neither PET-MAD nor PET-OMat, and returned the frequencies in the last column.

| Place | DFT (cm⁻¹) | Potential (cm⁻¹) |
| --- | --- | --- |
| 1 | 82 | 81 |
| 2 | 82 | 81 |
| 3 | 107 | 109 |
| 4 | 107 | 109 |
| 5 | 120 | 127 |
| 6 | 125 | 128 |
| 7 | 125 | 128 |
| 8 | 129 | 130 |
| 9 | 151 | 153 |
| 10 | 158 | 158 |
| 11 | 161 | 163 |
| 12 | 161 | 163 |
| 13 | 163 | 165 |
| 14 | 163 | 165 |
| 15 | 181 | 184 |
| 16 | 181 | 184 |
| 17 | 185 | 184 |
| 18 | 186 | 192 |
| 19 | 186 | 192 |
| 20 | 203 | 204 |
| 21 | 204 | 204 |
| 22 | 204 | 205 |
| 23 | 204 | 205 |
| 24 | 229 | 231 |
| 25 | 229 | 231 |
| 26 | 240 | 236 |
| 27 | 248 | 247 |
| 28 | 265 | 265 |
| 29 | 265 | 268 |
| 30 | 266 | 268 |
| 31 | 278 | 280 |
| 32 | 278 | 280 |
| 33 | 282 | 285 |
| 34 | 282 | 285 |
| 35 | 294 | 299 |
| 36 | 317 | 322 |
| 37 | 319 | 322 |
| 38 | 319 | 322 |
| 39 | 325 | 334 |
| 40 | 345 | 352 |
| 41 | 352 | 356 |
| 42 | 354 | 360 |
| 43 | 354 | 360 |
| 44 | 361 | 366 |
| 45 | 361 | 366 |
| 46 | 437 | 448 |
| 47 | 437 | 448 |
| 48 | 455 | 467 |
| 49 | 455 | 467 |
| 50 | 459 | 472 |
| 51 | 465 | 477 |
| 52 | 477 | 483 |
| 53 | 477 | 483 |
| 54 | 479 | 489 |
| 55 | 495 | 501 |
| 56 | 495 | 501 |
| 57 | 504 | 510 |
| 58 | 588 | 606 |
| 59 | 588 | 607 |
| 60 | 593 | 612 |
| 61 | 593 | 612 |
| 62 | 606 | 624 |
| 63 | 606 | 625 |
| 64 | 623 | 639 |
| 65 | 623 | 639 |
| 66 | 624 | 641 |
| 67 | 629 | 647 |
| 68 | 630 | 647 |
| 69 | 630 | 647 |
| 70 | 663 | 680 |
| 71 | 667 | 682 |
| 72 | 667 | 682 |
| 73 | 683 | 699 |
| 74 | 683 | 699 |
| 75 | 688 | 705 |
| 76 | 1060 | 1089 |
| 77 | 1060 | 1089 |
| 78 | 1060 | 1090 |
| 79 | 1060 | 1090 |
| 80 | 1062 | 1092 |
| 81 | 1075 | 1105 |
| 82 | 1091 | 1117 |
| 83 | 1091 | 1118 |
| 84 | 1095 | 1120 |
| 85 | 1095 | 1120 |
| 86 | 1110 | 1133 |
| 87 | 1119 | 1142 |
| 88 | 1119 | 1142 |
| 89 | 1123 | 1146 |
| 90 | 1123 | 1146 |
| 91 | 1125 | 1155 |
| 92 | 1156 | 1185 |
| 93 | 1156 | 1185 |
| 94 | 1161 | 1189 |
| 95 | 1161 | 1189 |
| 96 | 1174 | 1206 |
| 97 | 1239 | 1254 |
| 98 | 1275 | 1311 |
| 99 | 1275 | 1313 |

Paired in order of frequency, the learned potential's 99 optical modes differ from DFT's by 16 cm⁻¹ in root mean square, and by 38 at most. Above 100 cm⁻¹ the potential is 2.1% higher at the median. Its lowest is 81 cm⁻¹ and its highest 1313. Each method is on its own relaxed cell.

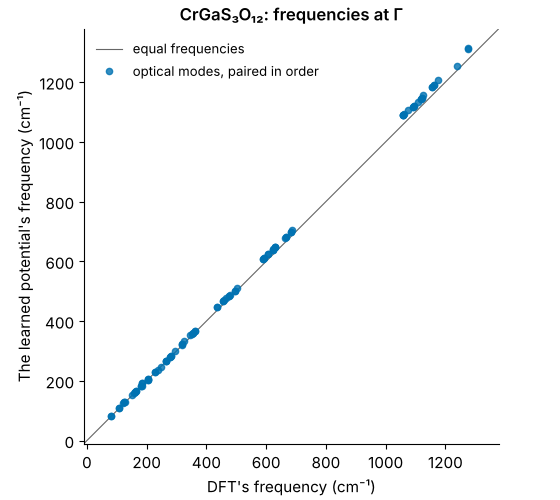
The optical frequencies at Γ of ordering F1-1 (R-3), in the learned potential against DFT, paired in order of frequency and not by symmetry. An imaginary frequency is drawn as negative.

### Ordering F1-3 (R3)

#### The relaxed cell

A calculation with spin can converge on a state that isn't the lowest. With a U, here 3.38 eV on Cr, several fillings of a partly filled shell can each be self-consistent too. So a single point in r²SCAN+rVV10+U came before the relaxation, on a coarse k-mesh and with scf.lower_state_search set to standard. At that setting our DFT code can try other magnetic orders of the same cell and keep a lower one. It doesn't always try any, and no setting proves that a state is the lowest.

That run ended at an energy of -33403.5779 eV, with a net moment of 0.00 μB in its cell. It left the order that it started from, going from parallel moments on 2 Cr to opposed moments (1 Cr up, 1 Cr down). The relaxed cell has a net moment of 0.00 μB, with opposed moments (1 Cr up, 1 Cr down). The table has each atom that was given a starting moment or ended either run with at least 0.3 μB. These moments needn't add up to the cell's.

| Atom | Start (μB) | After the single point (μB) | Relaxed (μB) |
|---|---:|---:|---:|
| Cr1 | 2.66 | 2.46 | 2.47 |
| Cr2 | 2.66 | -2.45 | -2.47 |

Frequencies are curvatures of the energy at its minimum, and a low one moves a lot with a small error in the structure. So the cell and the atoms were relaxed again with the settings that give the forces: r²SCAN+rVV10 with a Hubbard U of 3.38 eV on Cr in our DFT code, with projector-augmented waves up to 500 eV and a mesh of 4×4×3 k-points through Γ. All the runs here are without spin–orbit coupling. Our DFT code's steps follow, between which the energy can also shift slightly as the basis follows the cell. The aim was forces under 0.004 eV/Å and stresses under 0.01 GPa.

| Step | Energy above the lowest (meV/atom) | Largest force component (eV/Å) | Pressure (GPa) |
| --- | --- | --- | --- |
| 1 | 0.497 | 0.1646 | 0.779 |
| 2 | 0.161 | 0.0837 | 0.361 |
| 3 | 0.036 | 0.0393 | -0.020 |
| 4 | 0.035 | 0.0141 | -0.003 |
| 5 | 0.032 | 0.0014 | 0.000 |
| 6 | 0.000 | 0.0014 | -0.002 |

The volume went from 12.073 to 12.127 Å³ per atom. The total energy at rest is -982.4587 eV per atom, which compares only with runs of the same build and settings and the same U. The space group is R3 and the point group 3. The gap on this mesh is 3.93 eV. The primitive cell that it returned, averaged over that symmetry, has these vectors, as rows in Å. They fix the Cartesian axes x, y and z of every tensor below:

```
8.0569  0.0012  0.0002
4.0274  6.9780  0.0007
4.0279  2.3258  7.3346
```

The conventional cell, to whose axes a, b and c the modes' labels refer, is:

```
 8.0569   0.0012   0.0002
-4.0295   6.9768   0.0005
-0.0005  -0.0018  22.0029
```

| Atom | Fractional coordinates in the primitive cell | Moment (μB) |
| --- | --- | --- |
| O1 | 0.01396 0.80152 0.57589 | 0.00 |
| O2 | 0.80215 0.60956 0.57589 | 0.00 |
| O3 | 0.61019 0.01333 0.57589 | 0.00 |
| O4 | 0.16908 0.53831 0.79967 | 0.00 |
| O5 | 0.49450 0.16846 0.79967 | 0.00 |
| O6 | 0.53893 0.49387 0.79967 | 0.00 |
| O7 | 0.74757 0.86607 0.26642 | 0.00 |
| O8 | 0.86670 0.12088 0.26642 | 0.00 |
| O9 | 0.12151 0.74694 0.26642 | 0.00 |
| O10 | 0.52955 0.15755 0.10631 | 0.00 |
| O11 | 0.20815 0.52893 0.10631 | 0.00 |
| O12 | 0.15817 0.20752 0.10631 | 0.00 |
| O13 | 0.25686 0.13207 0.73462 | -0.01 |
| O14 | 0.13270 0.87738 0.73462 | -0.01 |
| O15 | 0.87801 0.25623 0.73462 | -0.01 |
| O16 | 0.79198 0.47456 0.89384 | 0.00 |
| O17 | 0.84117 0.79136 0.89384 | 0.00 |
| O18 | 0.47519 0.84055 0.89384 | 0.00 |
| O19 | 0.20296 0.39295 0.42260 | 0.00 |
| O20 | 0.39358 0.98242 0.42260 | 0.00 |
| O21 | 0.98305 0.20233 0.42260 | 0.00 |
| O22 | 0.82933 0.46189 0.19688 | 0.00 |
| O23 | 0.51346 0.82871 0.19688 | 0.00 |
| O24 | 0.46251 0.51283 0.19688 | 0.00 |
| S1 | 0.96014 0.24888 0.24735 | 0.00 |
| S2 | 0.24951 0.54456 0.24735 | 0.00 |
| S3 | 0.54519 0.95951 0.24735 | 0.00 |
| S4 | 0.75186 0.45951 0.75186 | 0.00 |
| S5 | 0.46014 0.03770 0.75186 | 0.00 |
| S6 | 0.03833 0.75124 0.75186 | 0.00 |
| Cr1 | 0.14438 0.14376 0.56904 | 2.47 |
| Cr2 | 0.34905 0.34842 0.95505 | -2.47 |
| Ga1 | 0.65224 0.65162 0.04546 | 0.00 |
| Ga2 | 0.85730 0.85668 0.43028 | 0.00 |

The spins are collinear and not all parallel, with 0.0 μB in the cell: opposed moments (1 Cr up, 1 Cr down), reached from a parallel start; the magnetic calculations found this polymorph's lowest order in another arrangement of its atoms, so it isn't used here.

The U is the same as in the magnetic calculations, where it is calculated by linear response. A U belongs to its program's projectors, so this one is our DFT code's alone.

The tensors are averaged over the crystal's symmetry without its spins, which this order may break slightly.

#### Displaced cells and force constants

Each atom that symmetry doesn't relate to an earlier one was moved by 0.015 Å, in as many directions as its site's symmetry needs, and in both senses unless symmetry turns one into the other. That takes 68 cells, where there would be 204 without symmetry. Our DFT code returned these energies in eV (at zero smearing) and forces along x, y and z in eV/Å, with the shifts in Å:

```
at rest; energy -33403.594952
O1 0.00008 0.00002 0.00049
O2 -0.00003 -0.00009 0.00051
O3 -0.00006 0.00006 0.00050
O4 0.00032 -0.00006 -0.00016
O5 -0.00011 0.00030 -0.00015
O6 -0.00020 -0.00025 -0.00016
O7 0.00005 -0.00023 -0.00044
O8 -0.00023 0.00008 -0.00044
O9 0.00018 0.00016 -0.00044
O10 -0.00010 0.00008 -0.00005
O11 -0.00003 -0.00014 -0.00006
O12 0.00011 0.00004 -0.00004
O13 -0.00008 -0.00006 0.00085
O14 -0.00001 0.00010 0.00085
O15 0.00009 -0.00005 0.00084
O16 -0.00012 -0.00004 -0.00021
O17 0.00010 -0.00008 -0.00022
O18 0.00002 0.00013 -0.00022
O19 0.00033 0.00017 -0.00053
O20 -0.00003 -0.00036 -0.00052
O21 -0.00029 0.00020 -0.00051
O22 0.00033 -0.00033 -0.00028
O23 0.00012 0.00046 -0.00029
O24 -0.00045 -0.00012 -0.00029
S1 -0.00048 -0.00004 0.00063
S2 0.00021 0.00042 0.00065
S3 0.00027 -0.00039 0.00064
S4 0.00024 -0.00007 -0.00011
S5 -0.00020 -0.00017 -0.00009
S6 -0.00005 0.00025 -0.00009
Cr1 -0.00001 0.00000 -0.00136
Cr2 0.00000 0.00001 0.00119
Ga1 0.00000 0.00000 0.00016
Ga2 0.00000 0.00000 -0.00064

O1 moved by 0.01500 0.00000 0.00000; energy -33403.592232
O1 -0.36247 -0.00730 -0.34286
O2 0.02283 0.02132 -0.01569
O3 0.02261 -0.02145 -0.01681
O4 0.01812 -0.03125 0.04912
O5 -0.00115 -0.00554 -0.00378
O6 0.00761 0.00070 -0.00533
O7 0.00500 -0.00211 0.00147
O8 -0.00663 -0.01075 0.00861
O9 -0.00228 0.01799 0.01382
O10 0.00209 -0.00266 0.00164
O11 0.00385 0.00427 0.00505
O12 -0.00388 -0.00090 0.00405
O13 0.01035 -0.00304 -0.00257
O14 0.05229 0.03437 0.05296
O15 -0.00054 0.00823 -0.00092
O16 0.00004 0.00086 -0.00377
O17 -0.02396 -0.00517 -0.01483
O18 0.00071 -0.00001 -0.00385
O19 0.00255 0.00584 -0.00394
O20 0.00343 -0.00189 -0.00432
O21 -0.00526 0.00252 -0.00527
O22 -0.00205 -0.00253 0.00020
O23 0.00070 -0.00043 -0.00076
O24 -0.00081 0.00204 -0.00020
S1 0.01674 0.00772 -0.00083
S2 -0.00256 -0.01698 -0.00086
S3 -0.00575 0.00504 0.00268
S4 -0.00900 -0.01464 0.02430
S5 -0.00980 0.01444 0.02548
S6 0.23458 0.01480 0.20803
Cr1 -0.00882 -0.02173 0.01281
Cr2 -0.01357 0.01008 -0.00606
Ga1 0.00354 0.00238 0.00074
Ga2 0.05150 -0.00417 0.02171

O1 moved by -0.01500 0.00000 0.00000; energy -33403.592223
O1 0.36398 0.00606 0.33452
O2 -0.02352 -0.02204 0.01695
O3 -0.02330 0.02214 0.01804
O4 -0.01799 0.03085 -0.04894
O5 0.00098 0.00621 0.00353
O6 -0.00812 -0.00119 0.00509
O7 -0.00493 0.00165 -0.00238
O8 0.00625 0.01116 -0.00970
O9 0.00278 -0.01794 -0.01499
O10 -0.00230 0.00281 -0.00176
O11 -0.00398 -0.00462 -0.00525
O12 0.00414 0.00100 -0.00415
O13 -0.01055 0.00298 0.00433
O14 -0.05055 -0.03278 -0.04943
O15 0.00073 -0.00838 0.00266
O16 -0.00022 -0.00090 0.00345
O17 0.02430 0.00486 0.01329
O18 -0.00060 0.00024 0.00349
O19 -0.00188 -0.00552 0.00286
O20 -0.00349 0.00113 0.00324
O21 0.00465 -0.00213 0.00429
O22 0.00271 0.00201 -0.00084
O23 -0.00048 0.00126 0.00011
O24 -0.00003 -0.00231 -0.00039
S1 -0.01787 -0.00800 0.00212
S2 0.00298 0.01802 0.00222
S3 0.00639 -0.00573 -0.00129
S4 0.00952 0.01461 -0.02489
S5 0.00938 -0.01489 -0.02603
S6 -0.23085 -0.01388 -0.19525
Cr1 0.00883 0.02174 -0.01544
Cr2 0.01367 -0.01018 0.00856
Ga1 -0.00392 -0.00254 -0.00026
Ga2 -0.05670 0.00432 -0.02774

O1 moved by 0.00750 0.01299 0.00000; energy -33403.593646
O1 -0.18757 -0.09277 -0.18508
O2 0.01936 0.01490 -0.01055
O3 0.00320 -0.00628 -0.00467
O4 -0.02606 0.00145 -0.02238
O5 0.00071 0.00086 -0.00037
O6 0.00338 0.00085 -0.00332
O7 0.00271 -0.00107 0.00017
O8 -0.00349 -0.00461 0.00106
O9 0.00123 0.01396 0.01654
O10 0.00006 0.00161 -0.00206
O11 0.00188 0.00256 0.00236
O12 0.00051 -0.00090 -0.00225
O13 0.00551 0.00041 0.00028
O14 0.05194 0.01139 0.04600
O15 -0.00075 0.00750 0.00016
O16 -0.00018 0.00021 -0.00368
O17 -0.01397 -0.01556 0.01777
O18 0.00019 -0.00008 -0.00101
O19 0.00253 0.00571 -0.00321
O20 0.00252 -0.00159 -0.00415
O21 -0.00037 0.01023 -0.01243
O22 -0.00173 -0.00143 -0.00102
O23 0.00042 0.00117 0.00022
O24 -0.00218 0.00141 0.00028
S1 0.00859 0.00514 0.01037
S2 -0.00008 -0.01423 -0.00138
S3 -0.00442 0.00050 0.00465
S4 -0.00543 -0.01403 0.01739
S5 -0.00541 0.00223 0.00623
S6 0.12603 0.08785 0.11349
Cr1 -0.00999 -0.01874 0.00913
Cr2 -0.00011 -0.00421 0.00309
Ga1 0.00738 0.00416 -0.00170
Ga2 0.02359 0.00143 0.01009

O1 moved by -0.00750 -0.01299 0.00000; energy -33403.593644
O1 0.18709 0.09317 0.18468
O2 -0.01999 -0.01540 0.01172
O3 -0.00336 0.00651 0.00577
O4 0.02640 -0.00117 0.02155
O5 -0.00089 -0.00021 0.00010
O6 -0.00389 -0.00135 0.00308
O7 -0.00266 0.00062 -0.00108
O8 0.00310 0.00491 -0.00205
O9 -0.00083 -0.01378 -0.01773
O10 -0.00029 -0.00141 0.00191
O11 -0.00200 -0.00289 -0.00255
O12 -0.00024 0.00099 0.00210
O13 -0.00565 -0.00051 0.00145
O14 -0.04996 -0.01082 -0.04292
O15 0.00093 -0.00765 0.00155
O16 -0.00006 -0.00027 0.00334
O17 0.01395 0.01522 -0.01840
O18 -0.00010 0.00034 0.00058
O19 -0.00188 -0.00541 0.00210
O20 -0.00257 0.00085 0.00308
O21 -0.00016 -0.00949 0.01114
O22 0.00239 0.00085 0.00040
O23 -0.00019 -0.00029 -0.00083
O24 0.00130 -0.00167 -0.00087
S1 -0.00962 -0.00525 -0.00903
S2 0.00053 0.01515 0.00280
S3 0.00501 -0.00127 -0.00327
S4 0.00601 0.01397 -0.01788
S5 0.00494 -0.00261 -0.00651
S6 -0.12604 -0.08909 -0.11191
Cr1 0.00996 0.01876 -0.01181
Cr2 0.00035 0.00410 -0.00058
Ga1 -0.00757 -0.00426 0.00212
Ga2 -0.02401 -0.00061 -0.01201

O1 moved by 0.00696 0.00402 0.01267; energy -33403.588730
O1 -0.47044 -0.04690 -0.72262
O2 0.02344 0.02226 -0.02202
O3 0.01752 -0.01912 -0.02061
O4 0.03516 -0.04234 0.04480
O5 -0.00188 -0.00452 -0.00405
O6 0.00793 0.00081 -0.00639
O7 0.00711 -0.00175 0.00330
O8 -0.00858 -0.02026 0.01608
O9 0.00244 0.04045 0.03666
O10 0.00233 -0.00299 0.00382
O11 0.00736 0.01005 0.01045
O12 -0.00606 -0.00156 0.00715
O13 0.00864 -0.00196 -0.00352
O14 0.05853 0.02842 0.03628
O15 -0.00041 0.00786 -0.00266
O16 -0.00348 -0.00217 -0.00577
O17 -0.01199 0.00379 0.06155
O18 -0.00217 0.00167 -0.00490
O19 0.00360 0.01000 -0.00551
O20 0.00188 -0.00146 -0.00274
O21 -0.00626 -0.00566 -0.00150
O22 -0.00067 -0.01080 0.00559
O23 -0.00035 0.00305 0.00426
O24 -0.00404 0.00445 0.00200
S1 0.02041 0.01973 -0.01015
S2 -0.00255 -0.03812 -0.00566
S3 -0.00582 0.00195 -0.00437
S4 -0.00652 -0.01443 0.03126
S5 -0.00578 0.01058 0.02744
S6 0.31025 0.05293 0.52566
Cr1 -0.00725 -0.02309 0.02040
Cr2 -0.01576 0.01157 -0.01365
Ga1 0.02325 0.01017 -0.01537
Ga2 0.03016 -0.00260 0.01482

O1 moved by -0.00696 -0.00402 -0.01267; energy -33403.589031
O1 0.44306 0.04510 0.66470
O2 -0.02368 -0.02260 0.02323
O3 -0.01752 0.01927 0.02167
O4 -0.03433 0.04161 -0.04487
O5 0.00168 0.00510 0.00371
O6 -0.00835 -0.00130 0.00608
O7 -0.00696 0.00130 -0.00412
O8 0.00814 0.02077 -0.01728
O9 -0.00213 -0.04070 -0.03863
O10 -0.00252 0.00315 -0.00390
O11 -0.00747 -0.01037 -0.01061
O12 0.00630 0.00166 -0.00719
O13 -0.00872 0.00186 0.00520
O14 -0.05625 -0.02733 -0.03353
O15 0.00059 -0.00795 0.00435
O16 0.00327 0.00210 0.00531
O17 0.01173 -0.00368 -0.05983
O18 0.00221 -0.00139 0.00441
O19 -0.00292 -0.00964 0.00443
O20 -0.00195 0.00072 0.00171
O21 0.00568 0.00591 0.00073
O22 0.00139 0.01012 -0.00609
O23 0.00056 -0.00209 -0.00477
O24 0.00319 -0.00472 -0.00257
S1 -0.02163 -0.01991 0.01119
S2 0.00296 0.03901 0.00691
S3 0.00638 -0.00276 0.00557
S4 0.00688 0.01417 -0.03143
S5 0.00524 -0.01081 -0.02737
S6 -0.27709 -0.05121 -0.46532
Cr1 0.00726 0.02297 -0.02291
Cr2 0.01577 -0.01158 0.01602
Ga1 -0.02307 -0.01007 0.01565
Ga2 -0.03771 0.00333 -0.02041

O4 moved by 0.01500 0.00000 0.00000; energy -33403.593248
O1 0.01833 -0.04042 0.04423
O2 0.00463 0.00252 -0.00176
O3 0.00271 -0.00385 -0.00267
O4 -0.22809 0.19709 -0.10783
O5 -0.00199 -0.01061 -0.00261
O6 0.02093 -0.00258 -0.00246
O7 0.00235 -0.00318 0.00122
O8 -0.00204 -0.00188 0.00281
O9 0.00082 0.00569 0.00293
O10 0.00227 -0.01254 0.01099
O11 0.00675 0.00534 0.01048
O12 -0.00708 0.00270 0.00415
O13 0.00061 -0.00073 0.00073
O14 -0.00639 0.04282 -0.01429
O15 0.00228 0.00035 0.00063
O16 0.01404 0.00399 0.00231
O17 0.01181 -0.04700 -0.01041
O18 0.00191 -0.00268 0.00081
O19 0.00178 0.00184 0.00075
O20 -0.00056 -0.00189 0.00006
O21 -0.00263 -0.00085 0.00027
O22 -0.00100 0.00272 -0.00249
O23 -0.00128 -0.00429 -0.00272
O24 0.00245 0.00076 -0.00044
S1 0.00636 -0.00390 -0.00458
S2 -0.00656 -0.00735 -0.00589
S3 0.00443 0.01210 -0.00360
S4 -0.01973 -0.00244 -0.00007
S5 0.00164 0.00965 0.00272
S6 0.14829 -0.11819 0.03839
Cr1 -0.00106 -0.00227 0.00281
Cr2 0.05406 -0.01603 0.03554
Ga1 -0.01387 -0.00259 0.01125
Ga2 -0.01614 -0.00231 -0.01122

O4 moved by -0.01500 0.00000 0.00000; energy -33403.593257
O1 -0.01779 0.04102 -0.04404
O2 -0.00461 -0.00267 0.00271
O3 -0.00282 0.00392 0.00363
O4 0.22510 -0.19739 0.10483
O5 0.00169 0.01099 0.00222
O6 -0.02076 0.00200 0.00204
O7 -0.00223 0.00268 -0.00206
O8 0.00156 0.00203 -0.00365
O9 -0.00044 -0.00531 -0.00375
O10 -0.00234 0.01247 -0.01086
O11 -0.00673 -0.00552 -0.01040
O12 0.00719 -0.00255 -0.00416
O13 -0.00086 0.00060 0.00095
O14 0.00617 -0.04297 0.01616
O15 -0.00203 -0.00058 0.00100
O16 -0.01440 -0.00406 -0.00268
O17 -0.01150 0.04790 0.01040
O18 -0.00187 0.00291 -0.00125
O19 -0.00112 -0.00154 -0.00171
O20 0.00047 0.00118 -0.00101
O21 0.00206 0.00126 -0.00121
O22 0.00165 -0.00334 0.00194
O23 0.00150 0.00515 0.00215
O24 -0.00334 -0.00099 -0.00011
S1 -0.00725 0.00374 0.00570
S2 0.00690 0.00812 0.00705
S3 -0.00383 -0.01274 0.00469
S4 0.02001 0.00241 0.00003
S5 -0.00184 -0.00984 -0.00284
S6 -0.14718 0.12004 -0.03863
Cr1 0.00114 0.00251 -0.00578
Cr2 -0.05225 0.01378 -0.03027
Ga1 0.01376 0.00253 -0.01085
Ga2 0.01600 0.00228 0.00981

O4 moved by 0.00750 0.01299 0.00000; energy -33403.591960
O1 -0.01786 -0.00370 -0.01105
O2 -0.00190 -0.00023 0.00252
O3 -0.00092 0.00316 0.00278
O4 0.06452 -0.50156 0.11495
O5 0.00089 0.01513 0.00147
O6 -0.00302 -0.00076 0.00360
O7 -0.00070 0.00182 -0.00233
O8 0.00194 0.00154 -0.00375
O9 -0.00007 -0.00190 -0.00271
O10 -0.00664 0.00950 -0.01233
O11 0.00048 -0.00459 -0.00026
O12 0.00515 0.00347 -0.01710
O13 0.00581 0.00477 0.00286
O14 0.01423 0.08724 -0.03601
O15 -0.00151 0.00674 0.00264
O16 0.00506 -0.00055 0.00022
O17 -0.02652 0.00889 0.00381
O18 -0.00080 0.00339 -0.00180
O19 0.00289 0.00391 -0.00510
O20 0.00268 -0.00195 -0.00688
O21 -0.00272 -0.00041 -0.00787
O22 0.00197 -0.00306 -0.00138
O23 0.00066 0.00298 0.00023
O24 0.00007 -0.00061 -0.00115
S1 -0.00800 0.00528 0.01797
S2 0.00216 0.00262 0.00639
S3 -0.00376 -0.00946 0.01246
S4 0.00259 -0.00911 -0.00675
S5 -0.00819 -0.01309 -0.00223
S6 -0.05228 0.40111 -0.08051
Cr1 -0.01135 -0.01871 0.01726
Cr2 0.02071 0.00013 0.01169
Ga1 0.00714 0.00745 -0.00652
Ga2 0.00726 0.00058 0.00490

O4 moved by -0.00750 -0.01299 0.00000; energy -33403.592050
O1 0.01785 0.00335 0.01204
O2 0.00183 0.00008 -0.00150
O3 0.00082 -0.00303 -0.00177
O4 -0.05108 0.47249 -0.10548
O5 -0.00096 -0.01459 -0.00173
O6 0.00252 0.00030 -0.00393
O7 0.00081 -0.00230 0.00143
O8 -0.00240 -0.00137 0.00285
O9 0.00044 0.00223 0.00180
O10 0.00651 -0.00929 0.01224
O11 -0.00062 0.00431 0.00009
O12 -0.00489 -0.00346 0.01716
O13 -0.00586 -0.00494 -0.00113
O14 -0.01325 -0.08319 0.03640
O15 0.00165 -0.00671 -0.00092
O16 -0.00538 0.00051 -0.00062
O17 0.02623 -0.00915 -0.00407
O18 0.00086 -0.00314 0.00136
O19 -0.00217 -0.00346 0.00387
O20 -0.00269 0.00116 0.00575
O21 0.00206 0.00082 0.00679
O22 -0.00131 0.00243 0.00079
O23 -0.00043 -0.00209 -0.00082
O24 -0.00098 0.00036 0.00055
S1 0.00708 -0.00543 -0.01658
S2 -0.00172 -0.00177 -0.00492
S3 0.00427 0.00874 -0.01107
S4 -0.00204 0.00881 0.00649
S5 0.00765 0.01269 0.00203
S6 0.03992 -0.37430 0.07184
Cr1 0.01117 0.01845 -0.01968
Cr2 -0.02144 -0.00050 -0.00987
Ga1 -0.00717 -0.00743 0.00685
Ga2 -0.00728 -0.00058 -0.00621

O4 moved by 0.00696 0.00402 0.01267; energy -33403.593541
O1 0.04115 -0.05825 0.04645
O2 0.00373 0.00256 -0.00224
O3 0.00322 -0.00371 -0.00340
O4 -0.14367 0.07277 -0.16732
O5 -0.00361 -0.00253 -0.00398
O6 0.00887 -0.00073 -0.00327
O7 0.00227 -0.00192 0.00198
O8 -0.00279 -0.00370 0.00374
O9 0.00072 0.00596 0.00356
O10 0.00203 -0.00949 0.00714
O11 0.01119 0.00547 0.01448
O12 -0.00468 -0.00346 0.00941
O13 -0.00007 0.00078 0.00006
O14 -0.00191 0.01874 -0.02366
O15 0.00121 0.00018 0.00026
O16 0.00467 0.00040 -0.00141
O17 -0.01885 0.00832 -0.01678
O18 -0.00077 0.00040 -0.00170
O19 0.00190 0.00168 0.00303
O20 -0.00073 -0.00073 0.00156
O21 -0.00127 -0.00131 0.00259
O22 -0.00101 -0.00104 0.00144
O23 -0.00083 -0.00125 0.00032
O24 0.00217 0.00094 0.00067
S1 0.00692 0.00200 -0.00970
S2 -0.00666 -0.00859 -0.00941
S3 0.00292 0.00645 -0.00732
S4 -0.00965 -0.00205 0.00374
S5 0.00269 0.00245 0.00676
S6 0.06588 -0.00737 0.10525
Cr1 -0.00122 -0.00209 -0.00081
Cr2 0.05346 -0.01992 0.05125
Ga1 0.00104 0.00117 0.00136
Ga2 -0.01834 -0.00212 -0.01403

O4 moved by -0.00696 -0.00402 -0.01267; energy -33403.593551
O1 -0.04180 0.05977 -0.04665
O2 -0.00375 -0.00274 0.00325
O3 -0.00336 0.00382 0.00441
O4 0.14051 -0.06671 0.16482
O5 0.00331 0.00301 0.00359
O6 -0.00908 0.00021 0.00285
O7 -0.00216 0.00141 -0.00282
O8 0.00229 0.00387 -0.00459
O9 -0.00033 -0.00555 -0.00437
O10 -0.00210 0.00936 -0.00697
O11 -0.01086 -0.00554 -0.01406
O12 0.00474 0.00350 -0.00926
O13 -0.00016 -0.00092 0.00164
O14 0.00184 -0.01900 0.02541
O15 -0.00098 -0.00037 0.00142
O16 -0.00483 -0.00043 0.00102
O17 0.01919 -0.00892 0.01620
O18 0.00085 -0.00018 0.00127
O19 -0.00124 -0.00139 -0.00394
O20 0.00064 0.00000 -0.00251
O21 0.00070 0.00173 -0.00351
O22 0.00162 0.00046 -0.00200
O23 0.00104 0.00208 -0.00093
O24 -0.00298 -0.00117 -0.00124
S1 -0.00775 -0.00222 0.01074
S2 0.00693 0.00932 0.01053
S3 -0.00229 -0.00701 0.00843
S4 0.00993 0.00199 -0.00394
S5 -0.00297 -0.00267 -0.00696
S6 -0.06437 0.00388 -0.10405
Cr1 0.00131 0.00231 -0.00219
Cr2 -0.05086 0.01728 -0.04739
Ga1 -0.00130 -0.00130 -0.00079
Ga2 0.01827 0.00212 0.01263

O7 moved by 0.01500 0.00000 0.00000; energy -33403.589672
O1 0.00501 0.00025 0.00601
O2 -0.00545 -0.01644 0.03036
O3 -0.00583 0.01139 0.01966
O4 0.00261 -0.00226 0.00191
O5 0.00224 0.00465 0.00512
O6 -0.00633 -0.00186 0.00441
O7 -0.69598 0.20824 -0.12629
O8 0.03251 0.02861 -0.00593
O9 0.02977 -0.03017 -0.00618
O10 0.02092 -0.03883 0.02392
O11 -0.00015 -0.00768 -0.00343
O12 0.00972 -0.00124 -0.00498
O13 -0.00231 0.00042 0.00190
O14 0.00236 0.00081 -0.00046
O15 0.00017 -0.00841 0.00158
O16 0.00057 0.00052 0.00490
O17 -0.00201 0.00168 0.00347
O18 0.00228 -0.00093 0.00831
O19 -0.00011 -0.00773 0.00299
O20 0.03433 -0.04373 -0.02972
O21 0.00863 0.00053 0.00397
O22 0.00128 0.00854 -0.00332
O23 0.07406 0.00642 0.02339
O24 0.00887 -0.00433 -0.00328
S1 -0.02548 -0.00841 0.00355
S2 -0.00561 0.03347 0.00317
S3 0.49761 -0.15294 0.06059
S4 0.01011 0.00822 -0.01743
S5 0.00329 -0.00337 -0.01724
S6 -0.00456 -0.00001 -0.00501
Cr1 -0.00673 0.01897 0.01210
Cr2 -0.01073 0.01030 -0.00937
Ga1 -0.00253 -0.02701 -0.01407
Ga2 0.02745 0.01234 0.02545

O7 moved by -0.01500 0.00000 0.00000; energy -33403.589418
O1 -0.00491 -0.00022 -0.00505
O2 0.00520 0.01626 -0.02941
O3 0.00572 -0.01128 -0.01878
O4 -0.00197 0.00212 -0.00221
O5 -0.00245 -0.00405 -0.00546
O6 0.00590 0.00137 -0.00473
O7 0.74655 -0.23797 0.12732
O8 -0.03261 -0.02794 0.00494
O9 -0.02870 0.03021 0.00516
O10 -0.02068 0.03912 -0.02394
O11 0.00005 0.00739 0.00329
O12 -0.00945 0.00133 0.00488
O13 0.00218 -0.00053 -0.00020
O14 -0.00240 -0.00064 0.00219
O15 0.00000 0.00836 0.00012
O16 -0.00080 -0.00060 -0.00536
O17 0.00225 -0.00180 -0.00387
O18 -0.00226 0.00121 -0.00888
O19 0.00076 0.00808 -0.00405
O20 -0.03514 0.04419 0.02949
O21 -0.00919 -0.00011 -0.00497
O22 -0.00058 -0.00909 0.00274
O23 -0.07737 -0.00605 -0.02502
O24 -0.00982 0.00403 0.00272
S1 0.02457 0.00830 -0.00226
S2 0.00613 -0.03265 -0.00185
S3 -0.54971 0.17907 -0.06604
S4 -0.00970 -0.00848 0.01743
S5 -0.00380 0.00303 0.01725
S6 0.00453 0.00052 0.00476
Cr1 0.00678 -0.01907 -0.01495
Cr2 0.01071 -0.01023 0.01170
Ga1 0.00243 0.02731 0.01459
Ga2 -0.02223 -0.01119 -0.02154

O7 moved by 0.00750 0.01299 0.00000; energy -33403.593768
O1 0.00095 0.00023 0.00257
O2 -0.00361 -0.00098 -0.00270
O3 -0.00256 0.00595 0.01352
O4 -0.00105 0.00235 -0.00055
O5 0.00008 0.00135 0.00202
O6 0.00066 -0.00004 -0.00063
O7 -0.16973 -0.08428 -0.05214
O8 0.02441 0.02013 -0.00340
O9 0.00524 -0.00653 -0.00163
O10 -0.03376 0.00827 -0.02115
O11 0.00025 0.00025 0.00042
O12 0.00286 0.00076 -0.00178
O13 -0.00088 -0.00006 0.00202
O14 -0.00089 -0.00006 0.00191
O15 0.00038 -0.00033 0.00083
O16 0.00028 0.00083 -0.00058
O17 -0.00207 0.00213 0.00469
O18 0.00142 -0.00197 0.00646
O19 0.00058 -0.00039 -0.00073
O20 -0.01501 -0.01563 -0.00137
O21 0.00296 0.00229 0.00120
O22 0.00024 0.00977 -0.00233
O23 0.06451 -0.00756 0.01918
O24 0.00365 0.00040 -0.00138
S1 -0.00974 -0.01253 0.00385
S2 -0.00243 0.00486 0.00182
S3 0.10010 0.07934 0.02361
S4 -0.00098 -0.00150 0.00022
S5 0.00314 0.00095 -0.01191
S6 0.00260 -0.00271 -0.00467
Cr1 -0.00116 0.00026 -0.00026
Cr2 0.00193 -0.00462 0.00375
Ga1 -0.00383 -0.01644 -0.01050
Ga2 0.03145 0.01551 0.02966

O7 moved by -0.00750 -0.01299 0.00000; energy -33403.593777
O1 -0.00076 -0.00020 -0.00155
O2 0.00352 0.00074 0.00381
O3 0.00240 -0.00565 -0.01224
O4 0.00173 -0.00250 0.00026
O5 -0.00027 -0.00068 -0.00228
O6 -0.00110 -0.00047 0.00034
O7 0.16489 0.08572 0.04976
O8 -0.02410 -0.01938 0.00245
O9 -0.00471 0.00666 0.00067
O10 0.03368 -0.00847 0.02104
O11 -0.00033 -0.00060 -0.00057
O12 -0.00251 -0.00068 0.00164
O13 0.00068 -0.00003 -0.00032
O14 0.00091 0.00027 -0.00023
O15 -0.00019 0.00017 0.00084
O16 -0.00053 -0.00091 0.00016
O17 0.00228 -0.00229 -0.00514
O18 -0.00137 0.00223 -0.00688
O19 0.00006 0.00067 -0.00029
O20 0.01531 0.01452 0.00020
O21 -0.00342 -0.00187 -0.00213
O22 0.00042 -0.01043 0.00174
O23 -0.06618 0.00854 -0.02028
O24 -0.00453 -0.00069 0.00079
S1 0.00860 0.01242 -0.00260
S2 0.00289 -0.00379 -0.00051
S3 -0.09542 -0.08144 -0.02189
S4 0.00151 0.00140 -0.00048
S5 -0.00349 -0.00137 0.01162
S6 -0.00278 0.00323 0.00446
Cr1 0.00110 -0.00007 -0.00232
Cr2 -0.00210 0.00471 -0.00154
Ga1 0.00382 0.01641 0.01083
Ga2 -0.03000 -0.01616 -0.02935

O7 moved by 0.00696 0.00402 0.01267; energy -33403.592380
O1 0.00351 -0.00016 0.00576
O2 -0.00045 -0.02107 0.03700
O3 -0.00395 0.01374 0.02406
O4 0.00199 -0.00262 0.00283
O5 0.00347 0.00677 0.00638
O6 -0.00657 -0.00122 0.00475
O7 -0.38186 0.05155 -0.21393
O8 0.02130 0.01842 -0.00648
O9 0.01337 -0.01519 -0.00596
O10 0.03500 -0.05138 0.01782
O11 -0.00081 -0.00470 -0.00286
O12 0.00700 -0.00073 -0.00437
O13 -0.00049 0.00065 0.00323
O14 -0.00138 -0.00132 0.00284
O15 -0.00132 -0.00459 0.00437
O16 0.00137 0.00140 0.00640
O17 -0.00175 0.00319 0.00669
O18 0.00190 -0.00155 0.00826
O19 0.00098 -0.00176 -0.00203
O20 -0.03162 0.00914 -0.00467
O21 0.00161 0.00140 -0.00092
O22 0.00053 0.00799 -0.00308
O23 0.07241 0.00185 0.00536
O24 0.00543 -0.00184 -0.00241
S1 -0.01423 -0.00777 0.00747
S2 -0.00274 0.01701 0.00779
S3 0.22948 -0.02656 0.12132
S4 0.01018 0.00552 -0.01981
S5 0.00169 -0.00486 -0.02093
S6 0.00233 0.00078 -0.00963
Cr1 -0.00139 0.00139 -0.00214
Cr2 -0.00965 0.00655 -0.01261
Ga1 -0.00504 -0.02136 -0.01338
Ga2 0.04969 0.02136 0.05290

O7 moved by -0.00696 -0.00402 -0.01267; energy -33403.592434
O1 -0.00334 0.00021 -0.00478
O2 0.00043 0.02033 -0.03525
O3 0.00378 -0.01321 -0.02254
O4 -0.00134 0.00250 -0.00314
O5 -0.00366 -0.00607 -0.00660
O6 0.00611 0.00070 -0.00503
O7 0.38125 -0.05776 0.20523
O8 -0.02146 -0.01794 0.00544
O9 -0.01273 0.01532 0.00500
O10 -0.03524 0.05230 -0.01769
O11 0.00073 0.00439 0.00272
O12 -0.00670 0.00081 0.00427
O13 0.00024 -0.00073 -0.00153
O14 0.00142 0.00154 -0.00117
O15 0.00151 0.00433 -0.00269
O16 -0.00159 -0.00147 -0.00675
O17 0.00196 -0.00337 -0.00717
O18 -0.00186 0.00180 -0.00864
O19 -0.00034 0.00202 0.00102
O20 0.03204 -0.01047 0.00317
O21 -0.00210 -0.00100 -0.00004
O22 0.00015 -0.00859 0.00251
O23 -0.07417 -0.00112 -0.00555
O24 -0.00630 0.00155 0.00182
S1 0.01312 0.00763 -0.00623
S2 0.00315 -0.01596 -0.00649
S3 -0.23455 0.03003 -0.11829
S4 -0.00960 -0.00556 0.01944
S5 -0.00197 0.00444 0.02057
S6 -0.00254 -0.00031 0.00944
Cr1 0.00130 -0.00109 -0.00034
Cr2 0.00958 -0.00641 0.01490
Ga1 0.00499 0.02129 0.01365
Ga2 -0.04229 -0.02012 -0.04923

O10 moved by 0.01500 0.00000 0.00000; energy -33403.593489
O1 0.00227 -0.00103 0.00248
O2 -0.00052 -0.00197 0.00535
O3 -0.00071 0.00293 0.00451
O4 0.00254 -0.00885 0.00377
O5 0.00534 0.00489 0.00765
O6 -0.00559 0.00136 -0.00006
O7 0.02101 -0.05173 0.04615
O8 0.00645 0.00367 -0.00231
O9 0.00215 -0.00292 -0.00162
O10 -0.19486 0.02406 -0.03719
O11 -0.00186 -0.00622 -0.00274
O12 0.01727 -0.00491 -0.00395
O13 0.00143 0.00021 0.00157
O14 -0.00049 -0.00164 0.00119
O15 0.00064 -0.00028 -0.00093
O16 0.00035 0.00137 0.00047
O17 0.00024 -0.00141 -0.00062
O18 0.00062 0.00120 0.00072
O19 -0.00015 -0.00051 -0.00089
O20 -0.02028 0.00712 -0.01260
O21 0.00095 0.00003 -0.00197
O22 0.00157 -0.00049 -0.00162
O23 -0.00540 0.03689 -0.01237
O24 0.00103 0.00331 -0.00043
S1 -0.01242 0.00118 0.01094
S2 0.00442 0.00437 0.00381
S3 0.12027 0.02648 -0.02605
S4 0.00388 -0.00222 -0.00162
S5 -0.00371 -0.00544 -0.00475
S6 -0.00186 0.00782 0.00010
Cr1 -0.00151 0.00281 0.00005
Cr2 0.07312 -0.02896 0.03919
Ga1 -0.00186 -0.00705 -0.00517
Ga2 -0.01430 -0.00408 -0.01101

O10 moved by -0.01500 0.00000 0.00000; energy -33403.593487
O1 -0.00212 0.00111 -0.00153
O2 0.00048 0.00182 -0.00441
O3 0.00056 -0.00286 -0.00357
O4 -0.00206 0.00900 -0.00425
O5 -0.00567 -0.00445 -0.00815
O6 0.00533 -0.00187 -0.00033
O7 -0.02060 0.05017 -0.04646
O8 -0.00695 -0.00355 0.00150
O9 -0.00178 0.00331 0.00078
O10 0.19557 -0.02883 0.04339
O11 0.00189 0.00609 0.00275
O12 -0.01775 0.00515 0.00402
O13 -0.00164 -0.00034 0.00010
O14 0.00055 0.00190 0.00046
O15 -0.00040 0.00012 0.00255
O16 -0.00056 -0.00143 -0.00091
O17 -0.00006 0.00131 0.00022
O18 -0.00056 -0.00098 -0.00113
O19 0.00083 0.00082 -0.00011
O20 0.02053 -0.00770 0.01132
O21 -0.00151 0.00039 0.00104
O22 -0.00096 -0.00006 0.00108
O23 0.00578 -0.03650 0.01186
O24 -0.00184 -0.00350 -0.00012
S1 0.01161 -0.00143 -0.00997
S2 -0.00419 -0.00361 -0.00269
S3 -0.11878 -0.02388 0.02400
S4 -0.00352 0.00213 0.00148
S5 0.00347 0.00525 0.00462
S6 0.00174 -0.00758 -0.00023
Cr1 0.00138 -0.00260 -0.00263
Cr2 -0.07508 0.03164 -0.03984
Ga1 0.00185 0.00685 0.00536
Ga2 0.01448 0.00412 0.00982

O10 moved by 0.00750 0.01299 0.00000; energy -33403.592317
O1 -0.00117 0.00236 -0.00126
O2 0.00194 0.00328 -0.00612
O3 -0.00107 -0.00187 -0.00143
O4 -0.00938 0.01109 -0.00683
O5 0.00041 -0.00613 0.00293
O6 0.00595 0.00401 -0.01062
O7 -0.02303 0.00222 -0.02059
O8 -0.00060 0.00019 0.00054
O9 -0.00054 0.00656 0.00198
O10 -0.07535 -0.35924 0.25909
O11 -0.00104 0.01457 0.00415
O12 -0.00079 -0.00159 0.00483
O13 -0.00039 -0.00137 0.00041
O14 0.00094 0.00231 -0.00047
O15 0.00293 -0.00240 -0.00258
O16 0.00210 0.00174 -0.00124
O17 -0.00346 0.00353 0.00435
O18 0.00131 -0.00101 0.00329
O19 0.00062 0.00087 0.00240
O20 -0.00533 -0.01260 -0.01486
O21 -0.00018 0.00056 -0.00010
O22 -0.00176 0.00518 -0.00082
O23 0.02011 0.06540 -0.02803
O24 0.00829 0.01063 0.00097
S1 0.00168 -0.00679 -0.00085
S2 -0.00798 -0.01433 -0.01027
S3 0.07006 0.28545 -0.19166
S4 -0.01102 -0.00010 0.00999
S5 0.00297 0.00548 -0.00035
S6 0.00332 -0.01451 0.00101
Cr1 -0.00334 0.00905 0.00259
Cr2 0.02031 0.00869 0.01051
Ga1 -0.00646 -0.02288 -0.01618
Ga2 0.00996 0.00166 0.00530

O10 moved by -0.00750 -0.01299 0.00000; energy -33403.592240
O1 0.00137 -0.00233 0.00226
O2 -0.00202 -0.00348 0.00716
O3 0.00094 0.00203 0.00245
O4 0.00998 -0.01128 0.00652
O5 -0.00057 0.00681 -0.00326
O6 -0.00643 -0.00441 0.01016
O7 0.02369 -0.00255 0.02000
O8 0.00019 -0.00003 -0.00143
O9 0.00089 -0.00624 -0.00286
O10 0.07389 0.37778 -0.28086
O11 0.00078 -0.01466 -0.00434
O12 0.00115 0.00163 -0.00492
O13 0.00025 0.00128 0.00129
O14 -0.00092 -0.00212 0.00216
O15 -0.00275 0.00227 0.00426
O16 -0.00234 -0.00182 0.00078
O17 0.00372 -0.00369 -0.00483
O18 -0.00127 0.00134 -0.00382
O19 0.00001 -0.00053 -0.00340
O20 0.00547 0.01240 0.01362
O21 -0.00039 -0.00017 -0.00090
O22 0.00249 -0.00596 0.00028
O23 -0.02133 -0.06779 0.02882
O24 -0.00922 -0.01073 -0.00150
S1 -0.00274 0.00683 0.00219
S2 0.00852 0.01520 0.01156
S3 -0.06848 -0.30270 0.21287
S4 0.01155 0.00000 -0.01020
S5 -0.00344 -0.00599 0.00020
S6 -0.00349 0.01505 -0.00116
Cr1 0.00331 -0.00897 -0.00529
Cr2 -0.01932 -0.00858 -0.00794
Ga1 0.00647 0.02315 0.01683
Ga2 -0.00998 -0.00170 -0.00664

O10 moved by 0.00696 0.00402 0.01267; energy -33403.592959
O1 0.00179 -0.00234 0.00449
O2 -0.00183 -0.00331 0.00808
O3 0.00126 0.00536 0.00768
O4 0.00719 -0.01655 0.00643
O5 0.01596 0.01200 0.01630
O6 -0.00885 -0.00341 0.00768
O7 0.01954 -0.04804 0.02435
O8 0.00496 0.00262 -0.00263
O9 0.00202 -0.00276 -0.00232
O10 -0.11491 0.17882 -0.30778
O11 -0.00495 -0.00379 -0.00845
O12 0.01109 -0.00273 -0.00862
O13 0.00669 0.00126 0.00405
O14 -0.00558 -0.00454 0.00545
O15 -0.00335 0.00270 0.00476
O16 -0.00092 0.00019 0.00078
O17 -0.00062 -0.00125 0.00020
O18 0.00133 0.00243 -0.00008
O19 0.00010 0.00293 -0.00286
O20 -0.02519 -0.02506 0.05379
O21 -0.00177 0.00052 -0.00347
O22 0.00142 -0.00131 -0.00205
O23 0.00163 0.02141 -0.02697
O24 0.00057 0.00261 -0.00194
S1 -0.00805 0.00286 0.01235
S2 0.00450 0.00229 0.01012
S3 0.05244 -0.08915 0.20758
S4 0.01057 -0.00086 -0.00845
S5 -0.01417 -0.01445 -0.00969
S6 0.00490 0.01570 -0.00568
Cr1 0.00760 -0.01400 -0.01525
Cr2 0.05064 -0.01454 0.04247
Ga1 -0.00094 -0.00221 0.00170
Ga2 -0.01506 -0.00335 -0.01197

O10 moved by -0.00696 -0.00402 -0.01267; energy -33403.592950
O1 -0.00166 0.00241 -0.00356
O2 0.00181 0.00318 -0.00718
O3 -0.00140 -0.00534 -0.00677
O4 -0.00671 0.01666 -0.00688
O5 -0.01667 -0.01170 -0.01721
O6 0.00862 0.00300 -0.00817
O7 -0.01933 0.04648 -0.02549
O8 -0.00545 -0.00248 0.00175
O9 -0.00164 0.00315 0.00145
O10 0.12000 -0.17517 0.30612
O11 0.00500 0.00351 0.00847
O12 -0.01093 0.00283 0.00868
O13 -0.00693 -0.00140 -0.00237
O14 0.00557 0.00477 -0.00374
O15 0.00358 -0.00281 -0.00311
O16 0.00073 -0.00024 -0.00118
O17 0.00076 0.00113 -0.00057
O18 -0.00127 -0.00223 -0.00028
O19 0.00059 -0.00256 0.00181
O20 0.02416 0.02365 -0.05335
O21 0.00116 -0.00010 0.00244
O22 -0.00080 0.00073 0.00148
O23 -0.00114 -0.01998 0.02634
O24 -0.00134 -0.00278 0.00136
S1 0.00718 -0.00303 -0.01110
S2 -0.00428 -0.00146 -0.00883
S3 -0.05341 0.08319 -0.20332
S4 -0.01032 0.00073 0.00834
S5 0.01396 0.01440 0.00950
S6 -0.00493 -0.01537 0.00552
Cr1 -0.00761 0.01399 0.01259
Cr2 -0.05337 0.01750 -0.04185
Ga1 0.00090 0.00195 -0.00166
Ga2 0.01520 0.00339 0.01082

O13 moved by 0.01500 0.00000 0.00000; energy -33403.589465
O1 0.01053 0.00042 0.00490
O2 -0.00055 -0.00845 0.00360
O3 0.03530 -0.04343 -0.02950
O4 0.00104 0.00620 -0.00251
O5 0.08235 0.00787 0.02411
O6 0.00710 -0.00363 -0.00270
O7 -0.00220 0.00016 0.00023
O8 0.00670 0.00449 -0.00140
O9 -0.00040 -0.00228 0.00230
O10 0.00144 -0.00119 0.00761
O11 0.00237 0.00333 0.00827
O12 -0.00291 0.00224 0.00619
O13 -0.74040 0.23869 -0.12657
O14 0.02173 0.02048 -0.00473
O15 0.01985 -0.02152 -0.00220
O16 0.00019 -0.00857 -0.00336
O17 0.00998 -0.00212 -0.00465
O18 0.02163 -0.03985 0.02384
O19 -0.00546 -0.01194 0.02010
O20 -0.00659 0.00897 0.01378
O21 0.01998 0.00126 0.02469
O22 0.00299 -0.00252 0.00349
O23 0.00294 0.00418 0.00508
O24 -0.00686 -0.00175 0.00551
S1 -0.00865 -0.00445 -0.01949
S2 0.00762 0.00667 -0.01961
S3 0.00285 -0.00508 -0.01779
S4 -0.00603 0.02770 0.00253
S5 0.53377 -0.18131 0.06202
S6 -0.02410 -0.01072 0.00463
Cr1 0.03752 0.01232 0.02510
Cr2 -0.00194 -0.02615 -0.01495
Ga1 -0.01264 0.01261 -0.01293
Ga2 -0.00913 0.01737 0.01441

O13 moved by -0.01500 0.00000 0.00000; energy -33403.589722
O1 -0.01037 -0.00040 -0.00391
O2 0.00051 0.00828 -0.00259
O3 -0.03488 0.04254 0.02981
O4 -0.00043 -0.00643 0.00220
O5 -0.07896 -0.00670 -0.02339
O6 -0.00748 0.00322 0.00239
O7 0.00229 -0.00064 -0.00113
O8 -0.00720 -0.00436 0.00046
O9 0.00078 0.00261 -0.00319
O10 -0.00163 0.00132 -0.00763
O11 -0.00240 -0.00356 -0.00831
O12 0.00311 -0.00223 -0.00640
O13 0.68918 -0.20920 0.12673
O14 -0.02201 -0.02065 0.00651
O15 -0.02017 0.02175 0.00395
O16 -0.00037 0.00855 0.00299
O17 -0.00986 0.00196 0.00426
O18 -0.02212 0.04008 -0.02441
O19 0.00635 0.01225 -0.02104
O20 0.00662 -0.00972 -0.01476
O21 -0.02090 -0.00086 -0.02607
O22 -0.00237 0.00190 -0.00412
O23 -0.00275 -0.00329 -0.00566
O24 0.00600 0.00151 -0.00609
S1 0.00773 0.00444 0.02105
S2 -0.00723 -0.00581 0.02084
S3 -0.00223 0.00435 0.01901
S4 0.00634 -0.02804 -0.00283
S5 -0.48121 0.15333 -0.05615
S6 0.02406 0.01133 -0.00487
Cr1 -0.04231 -0.01336 -0.03247
Cr2 0.00206 0.02588 0.01716
Ga1 0.01274 -0.01269 0.01335
Ga2 0.00910 -0.01733 -0.01565

O13 moved by 0.00750 0.01299 0.00000; energy -33403.593779
O1 0.00262 0.00219 0.00150
O2 0.00018 -0.00089 0.00054
O3 -0.01610 -0.01275 0.00141
O4 0.00011 0.00830 -0.00178
O5 0.06773 -0.00762 0.01889
O6 0.00352 0.00011 -0.00124
O7 -0.00064 -0.00029 0.00046
O8 -0.00047 0.00026 0.00138
O9 0.00050 0.00100 0.00010
O10 0.00091 -0.00201 0.00544
O11 0.00143 0.00217 0.00147
O12 -0.00221 0.00197 0.00528
O13 -0.16110 -0.08733 -0.05277
O14 0.01591 0.01360 -0.00079
O15 0.00385 -0.00569 -0.00095
O16 0.00003 0.00040 0.00019
O17 0.00064 0.00067 -0.00080
O18 -0.03385 0.00808 -0.02166
O19 -0.00354 -0.00039 -0.00452
O20 -0.00129 0.00241 0.00659
O21 0.00574 -0.00056 0.00853
O22 0.00054 -0.00043 0.00120
O23 -0.00062 -0.00018 0.00040
O24 0.00068 0.00036 -0.00072
S1 0.00103 -0.00264 -0.00971
S2 -0.00281 -0.00073 -0.00114
S3 0.00288 0.00095 -0.00941
S4 -0.00271 0.00388 0.00058
S5 0.08776 0.08182 0.02097
S6 -0.00624 -0.01191 0.00406
Cr1 0.03795 0.02429 0.03351
Cr2 -0.00407 -0.01517 -0.00937
Ga1 0.00238 -0.00305 0.00268
Ga2 -0.00072 -0.00080 -0.00029

O13 moved by -0.00750 -0.01299 0.00000; energy -33403.593780
O1 -0.00261 -0.00216 -0.00060
O2 -0.00022 0.00080 0.00044
O3 0.01561 0.01331 -0.00023
O4 0.00053 -0.00840 0.00149
O5 -0.06607 0.00817 -0.01869
O6 -0.00394 -0.00056 0.00093
O7 0.00078 -0.00019 -0.00134
O8 -0.00008 -0.00017 -0.00224
O9 -0.00012 -0.00066 -0.00100
O10 -0.00110 0.00217 -0.00557
O11 -0.00147 -0.00245 -0.00160
O12 0.00243 -0.00190 -0.00538
O13 0.16562 0.08498 0.05614
O14 -0.01654 -0.01387 0.00256
O15 -0.00371 0.00581 0.00270
O16 -0.00024 -0.00035 -0.00056
O17 -0.00060 -0.00081 0.00044
O18 0.03372 -0.00736 0.02118
O19 0.00425 0.00074 0.00341
O20 0.00130 -0.00327 -0.00785
O21 -0.00659 0.00099 -0.00980
O22 0.00009 -0.00020 -0.00180
O23 0.00082 0.00102 -0.00104
O24 -0.00151 -0.00058 0.00009
S1 -0.00184 0.00260 0.01118
S2 0.00314 0.00154 0.00257
S3 -0.00239 -0.00162 0.01086
S4 0.00312 -0.00432 -0.00083
S5 -0.09214 -0.08083 -0.02169
S6 0.00638 0.01249 -0.00426
Cr1 -0.03936 -0.02365 -0.03792
Cr2 0.00408 0.01522 0.01176
Ga1 -0.00215 0.00291 -0.00213
Ga2 0.00082 0.00059 -0.00118

O13 moved by 0.00696 0.00402 0.01267; energy -33403.592419
O1 0.00114 0.00193 -0.00096
O2 0.00080 -0.00164 -0.00129
O3 -0.03191 0.01129 -0.00283
O4 0.00037 0.00644 -0.00276
O5 0.07698 0.00300 0.00414
O6 0.00483 -0.00194 -0.00235
O7 0.00005 0.00050 0.00174
O8 0.00117 0.00111 0.00315
O9 -0.00080 -0.00211 0.00265
O10 0.00130 -0.00175 0.00710
O11 0.00226 0.00263 0.00783
O12 -0.00295 0.00385 0.00908
O13 -0.37780 0.05396 -0.20853
O14 0.01273 0.01297 -0.00555
O15 0.00877 -0.01298 -0.00480
O16 -0.00086 -0.00689 -0.00378
O17 0.00769 -0.00146 -0.00445
O18 0.03570 -0.05237 0.01607
O19 -0.00006 -0.01474 0.02412
O20 -0.00266 0.00765 0.01327
O21 0.01591 0.00028 0.01924
O22 0.00165 -0.00220 0.00348
O23 0.00340 0.00475 0.00518
O24 -0.00591 -0.00155 0.00515
S1 -0.00051 -0.00325 -0.02209
S2 0.00721 0.00672 -0.01828
S3 0.00047 -0.00492 -0.01736
S4 -0.00264 0.01520 0.00783
S5 0.21899 -0.02940 0.11838
S6 -0.01269 -0.00857 0.00959
Cr1 0.05439 0.02536 0.06431
Cr2 -0.00458 -0.02004 -0.01282
Ga1 -0.01137 0.00926 -0.01361
Ga2 -0.00109 -0.00109 -0.00081

O13 moved by -0.00696 -0.00402 -0.01267; energy -33403.592355
O1 -0.00111 -0.00188 0.00188
O2 -0.00083 0.00163 0.00223
O3 0.03127 -0.01051 0.00435
O4 0.00024 -0.00662 0.00245
O5 -0.07542 -0.00224 -0.00490
O6 -0.00530 0.00153 0.00204
O7 0.00011 -0.00098 -0.00262
O8 -0.00177 -0.00105 -0.00400
O9 0.00118 0.00252 -0.00357
O10 -0.00150 0.00190 -0.00726
O11 -0.00234 -0.00293 -0.00803
O12 0.00318 -0.00377 -0.00918
O13 0.37863 -0.04815 0.21821
O14 -0.01295 -0.01302 0.00738
O15 -0.00878 0.01329 0.00664
O16 0.00068 0.00691 0.00341
O17 -0.00760 0.00133 0.00405
O18 -0.03569 0.05196 -0.01682
O19 0.00075 0.01548 -0.02573
O20 0.00267 -0.00860 -0.01463
O21 -0.01697 0.00016 -0.02063
O22 -0.00105 0.00158 -0.00412
O23 -0.00321 -0.00393 -0.00585
O24 0.00510 0.00133 -0.00579
S1 -0.00018 0.00329 0.02369
S2 -0.00693 -0.00598 0.01982
S3 -0.00003 0.00427 0.01887
S4 0.00309 -0.01582 -0.00804
S5 -0.21369 0.02459 -0.12030
S6 0.01288 0.00922 -0.00976
Cr1 -0.06183 -0.02698 -0.07243
Cr2 0.00463 0.02018 0.01528
Ga1 0.01153 -0.00945 0.01410
Ga2 0.00124 0.00074 -0.00075

O16 moved by 0.01500 0.00000 0.00000; energy -33403.592286
O1 0.00021 -0.00011 -0.00356
O2 -0.01384 -0.00085 0.01098
O3 -0.00018 -0.00027 0.00028
O4 0.01465 -0.00220 -0.00167
O5 0.00227 0.00335 0.00037
O6 0.06594 0.01454 0.02875
O7 0.00075 -0.00017 0.00092
O8 0.00018 -0.00315 0.00198
O9 -0.00092 -0.00073 -0.00017
O10 0.00037 0.00236 -0.00199
O11 -0.00037 -0.00176 -0.00286
O12 0.00627 -0.00208 -0.00215
O13 0.00023 -0.00009 -0.00020
O14 0.00706 0.00381 -0.00277
O15 -0.00991 0.02120 0.02067
O16 -0.35286 -0.11626 -0.26475
O17 0.02011 0.01307 -0.00935
O18 -0.00257 0.00004 -0.00270
O19 -0.00110 0.00001 0.00050
O20 -0.00002 0.00117 0.00098
O21 0.00454 -0.00098 0.00606
O22 0.01311 -0.00762 0.01685
O23 0.00179 0.00405 0.00130
O24 -0.00407 -0.00264 -0.00330
S1 -0.00978 0.01560 -0.00824
S2 0.00344 0.00121 0.00164
S3 -0.00290 -0.00548 -0.00072
S4 0.28544 0.08347 0.20010
S5 -0.00371 -0.00384 0.00072
S6 -0.01999 0.00197 0.01552
Cr1 0.00488 -0.00727 -0.00555
Cr2 -0.02218 -0.00378 0.01584
Ga1 0.00615 -0.01368 -0.01044
Ga2 0.00704 0.00711 -0.00299

O16 moved by -0.01500 0.00000 0.00000; energy -33403.592216
O1 -0.00005 0.00018 0.00449
O2 0.01429 0.00074 -0.00972
O3 0.00004 0.00036 0.00074
O4 -0.01380 0.00216 0.00131
O5 -0.00256 -0.00285 -0.00068
O6 -0.06996 -0.01540 -0.03047
O7 -0.00062 -0.00032 -0.00177
O8 -0.00067 0.00329 -0.00285
O9 0.00132 0.00105 -0.00070
O10 -0.00054 -0.00225 0.00193
O11 0.00037 0.00153 0.00282
O12 -0.00609 0.00216 0.00215
O13 -0.00034 -0.00007 0.00194
O14 -0.00706 -0.00358 0.00447
O15 0.01052 -0.02168 -0.01924
O16 0.36736 0.12596 0.28588
O17 -0.01974 -0.01288 0.00890
O18 0.00269 -0.00006 0.00238
O19 0.00179 0.00036 -0.00158
O20 -0.00001 -0.00191 -0.00204
O21 -0.00513 0.00139 -0.00704
O22 -0.01229 0.00698 -0.01715
O23 -0.00156 -0.00317 -0.00189
O24 0.00335 0.00239 0.00269
S1 0.00890 -0.01570 0.00947
S2 -0.00325 -0.00035 -0.00037
S3 0.00340 0.00475 0.00199
S4 -0.29827 -0.09261 -0.22028
S5 0.00341 0.00372 -0.00105
S6 0.01994 -0.00157 -0.01570
Cr1 -0.00495 0.00722 0.00286
Cr2 0.02243 0.00393 -0.01380
Ga1 -0.00597 0.01329 0.01070
Ga2 -0.00696 -0.00705 0.00168

O16 moved by 0.00750 0.01299 0.00000; energy -33403.591993
O1 0.00089 -0.00026 -0.00412
O2 -0.00995 -0.02207 0.00111
O3 -0.00031 0.00040 -0.00265
O4 0.01097 -0.00373 -0.00160
O5 0.00314 0.00608 -0.00098
O6 0.03756 -0.00845 0.01677
O7 0.00092 0.00037 0.00128
O8 -0.00021 -0.00243 0.00017
O9 -0.00235 0.00110 0.00072
O10 0.00135 0.00231 -0.00182
O11 -0.00169 -0.00185 -0.00205
O12 0.00385 -0.00196 -0.00050
O13 -0.00737 0.00462 -0.00418
O14 0.00932 0.00617 -0.00436
O15 0.02326 0.06482 0.06621
O16 -0.27835 -0.29356 -0.30333
O17 0.02948 0.01540 -0.01272
O18 -0.00921 0.02858 -0.01302
O19 -0.00415 -0.00270 0.00514
O20 -0.00127 0.00341 0.00334
O21 0.00576 -0.00070 0.00959
O22 0.01375 -0.01136 0.01617
O23 0.00296 0.00575 0.00254
O24 -0.01633 0.00110 0.00862
S1 -0.00905 0.01878 -0.00977
S2 0.01347 0.00009 -0.00284
S3 -0.00421 -0.00781 -0.00243
S4 0.20571 0.17516 0.17683
S5 -0.00114 -0.01838 0.01680
S6 -0.02598 0.00606 0.02068
Cr1 0.01621 -0.01673 -0.01455
Cr2 -0.01626 -0.00213 0.00955
Ga1 0.00313 0.04895 0.02647
Ga2 0.00607 0.00496 -0.00106

O16 moved by -0.00750 -0.01299 0.00000; energy -33403.591964
O1 -0.00076 0.00028 0.00499
O2 0.01038 0.02191 0.00094
O3 0.00020 -0.00032 0.00359
O4 -0.01022 0.00353 0.00126
O5 -0.00333 -0.00543 0.00066
O6 -0.03849 0.00854 -0.01750
O7 -0.00073 -0.00089 -0.00210
O8 -0.00029 0.00255 -0.00107
O9 0.00269 -0.00075 -0.00158
O10 -0.00153 -0.00216 0.00172
O11 0.00163 0.00157 0.00193
O12 -0.00362 0.00201 0.00038
O13 0.00719 -0.00468 0.00585
O14 -0.00928 -0.00600 0.00603
O15 -0.02389 -0.06765 -0.06699
O16 0.29129 0.29301 0.31599
O17 -0.02854 -0.01497 0.01216
O18 0.00896 -0.02792 0.01243
O19 0.00479 0.00308 -0.00620
O20 0.00127 -0.00419 -0.00445
O21 -0.00636 0.00108 -0.01061
O22 -0.01283 0.01059 -0.01639
O23 -0.00270 -0.00485 -0.00312
O24 0.01534 -0.00142 -0.00918
S1 0.00814 -0.01865 0.01104
S2 -0.01307 0.00070 0.00412
S3 0.00460 0.00704 0.00374
S4 -0.21810 -0.17846 -0.19272
S5 0.00071 0.01795 -0.01684
S6 0.02575 -0.00536 -0.02065
Cr1 -0.01644 0.01680 0.01194
Cr2 0.01618 0.00215 -0.00714
Ga1 -0.00308 -0.04439 -0.02188
Ga2 -0.00587 -0.00470 -0.00034

O16 moved by 0.00696 0.00402 0.01267; energy -33403.589434
O1 -0.00267 -0.00178 -0.00547
O2 0.01928 -0.00886 0.06186
O3 0.00048 -0.00308 -0.00375
O4 0.01007 -0.00268 -0.00320
O5 0.00295 0.00478 -0.00155
O6 0.04417 0.00488 -0.00009
O7 0.00481 -0.00286 0.00555
O8 0.00096 -0.00589 0.00479
O9 -0.00655 0.00530 0.00371
O10 0.00107 0.00018 -0.00014
O11 -0.00366 -0.00201 -0.00284
O12 0.00740 -0.00327 -0.00175
O13 -0.00489 0.00329 -0.00371
O14 0.00828 0.00556 -0.00454
O15 0.02191 0.05994 0.04275
O16 -0.41026 -0.28852 -0.54249
O17 0.02606 0.01247 -0.01721
O18 -0.00640 0.01917 -0.01513
O19 -0.00805 -0.00311 0.00938
O20 -0.00017 0.00250 0.00416
O21 0.00892 -0.00180 0.01358
O22 0.02483 -0.01460 0.02823
O23 0.00422 0.00637 0.00317
O24 -0.03328 0.00871 0.02127
S1 -0.01699 0.02743 -0.01653
S2 0.02852 -0.00506 -0.00762
S3 -0.01010 -0.00368 -0.00686
S4 0.30297 0.16053 0.38790
S5 -0.00383 -0.01210 0.01576
S6 -0.02205 0.00508 0.02496
Cr1 0.01393 -0.01603 -0.01599
Cr2 -0.01929 -0.00260 0.01625
Ga1 0.00108 0.03047 0.02182
Ga2 0.01627 0.02123 -0.01624

O16 moved by -0.00696 -0.00402 -0.01267; energy -33403.589132
O1 0.00284 0.00179 0.00651
O2 -0.02004 0.00917 -0.06351
O3 -0.00064 0.00327 0.00487
O4 -0.00949 0.00252 0.00285
O5 -0.00322 -0.00425 0.00127
O6 -0.04556 -0.00542 -0.00001
O7 -0.00479 0.00243 -0.00652
O8 -0.00142 0.00601 -0.00564
O9 0.00696 -0.00498 -0.00462
O10 -0.00127 0.00001 0.00000
O11 0.00360 0.00173 0.00272
O12 -0.00719 0.00333 0.00166
O13 0.00480 -0.00341 0.00551
O14 -0.00831 -0.00544 0.00627
O15 -0.02252 -0.06225 -0.04199
O16 0.45450 0.30370 0.58598
O17 -0.02569 -0.01241 0.01658
O18 0.00646 -0.01936 0.01477
O19 0.00873 0.00344 -0.01043
O20 0.00013 -0.00325 -0.00525
O21 -0.00952 0.00220 -0.01460
O22 -0.02368 0.01397 -0.02818
O23 -0.00403 -0.00555 -0.00381
O24 0.03220 -0.00896 -0.02173
S1 0.01610 -0.02752 0.01787
S2 -0.02829 0.00596 0.00902
S3 0.01073 0.00285 0.00824
S4 -0.34519 -0.18028 -0.43299
S5 0.00354 0.01197 -0.01630
S6 0.02214 -0.00440 -0.02517
Cr1 -0.01418 0.01616 0.01337
Cr2 0.01940 0.00268 -0.01392
Ga1 -0.00060 -0.02420 -0.01778
Ga2 -0.01647 -0.02150 0.01502

O19 moved by 0.01500 0.00000 0.00000; energy -33403.593733
O1 0.00228 0.00127 0.00271
O2 0.00402 -0.00753 -0.00662
O3 0.00017 -0.00030 0.00073
O4 0.00178 0.00199 0.00027
O5 -0.00009 0.00216 0.00006
O6 0.00016 -0.00076 -0.00146
O7 -0.00037 0.00031 0.00039
O8 0.00412 0.00233 0.00112
O9 -0.02062 0.01198 -0.00663
O10 -0.00059 0.00073 -0.00029
O11 -0.01346 -0.00357 0.03329
O12 0.00116 0.00033 0.00129
O13 -0.00595 -0.00115 0.00395
O14 0.00547 0.00752 -0.00397
O15 0.00186 -0.00447 -0.00344
O16 -0.00156 -0.00436 -0.00798
O17 0.00275 -0.00009 -0.00161
O18 -0.00034 0.00431 -0.00508
O19 -0.16269 -0.11455 0.15043
O20 -0.00259 0.00237 0.00325
O21 0.01413 0.00731 0.00560
O22 0.00539 -0.00440 0.00215
O23 0.00318 0.00455 0.00123
O24 0.04781 0.02201 -0.07186
S1 -0.01263 0.00128 -0.01201
S2 0.11876 0.05514 -0.08251
S3 -0.00140 -0.00364 -0.00397
S4 0.00271 0.00536 0.01164
S5 0.00134 -0.00498 0.00010
S6 -0.01032 -0.00454 -0.00105
Cr1 0.03144 0.03361 -0.01613
Cr2 0.00010 -0.00516 0.00048
Ga1 -0.01894 -0.00491 0.01155
Ga2 0.00291 -0.00013 -0.00560

O19 moved by -0.01500 0.00000 0.00000; energy -33403.593721
O1 -0.00215 -0.00127 -0.00178
O2 -0.00418 0.00757 0.00775
O3 -0.00027 0.00042 0.00029
O4 -0.00112 -0.00218 -0.00054
O5 -0.00007 -0.00150 -0.00033
O6 -0.00065 0.00030 0.00118
O7 0.00051 -0.00080 -0.00129
O8 -0.00466 -0.00226 -0.00205
O9 0.02065 -0.01201 0.00608
O10 0.00039 -0.00053 0.00016
O11 0.01358 0.00331 -0.03317
O12 -0.00090 -0.00026 -0.00144
O13 0.00587 0.00104 -0.00226
O14 -0.00563 -0.00756 0.00582
O15 -0.00177 0.00450 0.00523
O16 0.00133 0.00430 0.00756
O17 -0.00257 -0.00008 0.00119
O18 0.00037 -0.00405 0.00465
O19 0.16387 0.11677 -0.15235
O20 0.00260 -0.00309 -0.00440
O21 -0.01521 -0.00717 -0.00680
O22 -0.00474 0.00376 -0.00274
O23 -0.00294 -0.00363 -0.00181
O24 -0.04741 -0.02192 0.06929
S1 0.01183 -0.00129 0.01363
S2 -0.11971 -0.05487 0.08485
S3 0.00189 0.00287 0.00537
S4 -0.00214 -0.00567 -0.01191
S5 -0.00183 0.00466 -0.00034
S6 0.01033 0.00519 0.00086
Cr1 -0.03107 -0.03465 0.01437
Cr2 -0.00013 0.00494 0.00173
Ga1 0.01899 0.00488 -0.01128
Ga2 -0.00305 0.00029 0.00452

O19 moved by 0.00750 0.01299 0.00000; energy -33403.592106
O1 0.00609 0.00335 0.00811
O2 -0.00486 -0.00301 0.00568
O3 -0.00237 0.00221 0.00079
O4 0.00252 0.00376 -0.00005
O5 -0.00274 0.00002 -0.00154
O6 -0.00020 -0.00294 -0.00071
O7 -0.00699 0.00345 0.00069
O8 0.00547 0.00706 0.00176
O9 -0.00549 0.06207 -0.05255
O10 -0.00092 0.00146 0.00258
O11 -0.00802 -0.02400 0.01402
O12 0.00126 0.00082 0.00214
O13 -0.01333 0.00486 -0.00900
O14 0.01416 0.01526 -0.00873
O15 0.00316 -0.01127 -0.00371
O16 -0.00098 -0.00497 -0.00645
O17 0.00400 0.00063 -0.00131
O18 -0.00119 0.00636 -0.00710
O19 -0.18023 -0.33413 0.35496
O20 -0.00397 0.01862 0.00943
O21 0.01813 0.00670 0.00984
O22 0.00556 -0.00363 0.00251
O23 0.00332 0.00666 0.00301
O24 0.03556 -0.00044 -0.05179
S1 -0.01705 -0.00232 -0.01683
S2 0.10778 0.21924 -0.20986
S3 0.00590 -0.01459 -0.01639
S4 0.00336 0.01632 0.00244
S5 0.01198 -0.01038 0.00490
S6 -0.01999 -0.00986 -0.00533
Cr1 0.04259 0.06272 -0.02803
Cr2 0.00097 0.00303 0.00277
Ga1 -0.01724 -0.00637 0.01104
Ga2 0.01377 -0.01668 -0.01729

O19 moved by -0.00750 -0.01299 0.00000; energy -33403.592090
O1 -0.00596 -0.00337 -0.00716
O2 0.00484 0.00283 -0.00477
O3 0.00229 -0.00211 0.00022
O4 -0.00186 -0.00400 -0.00020
O5 0.00264 0.00066 0.00128
O6 -0.00030 0.00253 0.00044
O7 0.00714 -0.00395 -0.00163
O8 -0.00598 -0.00692 -0.00271
O9 0.00549 -0.05967 0.04990
O10 0.00072 -0.00123 -0.00280
O11 0.00823 0.02376 -0.01291
O12 -0.00099 -0.00072 -0.00231
O13 0.01353 -0.00500 0.01085
O14 -0.01439 -0.01547 0.01072
O15 -0.00307 0.01146 0.00548
O16 0.00076 0.00497 0.00608
O17 -0.00385 -0.00081 0.00092
O18 0.00127 -0.00622 0.00676
O19 0.18329 0.33478 -0.34621
O20 0.00404 -0.01989 -0.01073
O21 -0.01922 -0.00640 -0.01109
O22 -0.00496 0.00307 -0.00314
O23 -0.00314 -0.00587 -0.00367
O24 -0.03659 -0.00042 0.05083
S1 0.01623 0.00214 0.01851
S2 -0.10607 -0.21444 0.19732
S3 -0.00546 0.01393 0.01812
S4 -0.00285 -0.01686 -0.00263
S5 -0.01271 0.01020 -0.00515
S6 0.02012 0.01066 0.00508
Cr1 -0.04583 -0.06747 0.03013
Cr2 -0.00105 -0.00343 -0.00059
Ga1 0.01749 0.00644 -0.01091
Ga2 -0.01381 0.01683 0.01601

O19 moved by 0.00696 0.00402 0.01267; energy -33403.592888
O1 -0.00025 0.00054 0.00044
O2 -0.00618 0.00475 0.00386
O3 0.00233 -0.00131 0.00072
O4 0.00246 -0.00319 0.00447
O5 0.00436 0.00434 0.00327
O6 -0.00684 0.00195 0.00432
O7 0.00070 -0.00085 -0.00236
O8 0.00053 -0.00005 -0.00159
O9 -0.00720 -0.00585 -0.01254
O10 -0.00082 0.00369 -0.00237
O11 0.00497 -0.01300 0.07429
O12 0.00236 0.00091 -0.00151
O13 0.01132 -0.01288 0.01871
O14 -0.00760 -0.00970 0.00557
O15 -0.00449 0.00545 0.00540
O16 0.00004 0.00212 0.00329
O17 -0.00117 -0.00028 0.00204
O18 0.00253 -0.00477 0.00509
O19 0.01850 0.12333 -0.37340
O20 0.00155 -0.00165 -0.00818
O21 0.00148 0.00329 -0.00730
O22 -0.00002 0.00108 -0.00140
O23 -0.00072 -0.00106 -0.00166
O24 -0.02063 -0.00923 0.00002
S1 -0.00299 -0.00154 0.00620
S2 -0.00173 -0.08670 0.30208
S3 -0.00064 -0.00116 0.00990
S4 0.00854 -0.00818 -0.00975
S5 -0.01687 0.00716 -0.00658
S6 0.00381 0.00421 -0.00594
Cr1 0.01382 0.01584 -0.00105
Cr2 -0.00425 -0.01949 -0.01417
Ga1 0.00541 0.00189 -0.00776
Ga2 -0.00233 0.00035 0.00792

O19 moved by -0.00696 -0.00402 -0.01267; energy -33403.592860
O1 0.00040 -0.00046 0.00052
O2 0.00611 -0.00492 -0.00295
O3 -0.00247 0.00142 0.00028
O4 -0.00186 0.00307 -0.00481
O5 -0.00463 -0.00379 -0.00362
O6 0.00650 -0.00245 -0.00468
O7 -0.00059 0.00037 0.00149
O8 -0.00099 0.00019 0.00072
O9 0.00763 0.00605 0.01212
O10 0.00064 -0.00358 0.00233
O11 -0.00571 0.01337 -0.07798
O12 -0.00219 -0.00083 0.00149
O13 -0.01148 0.01254 -0.01665
O14 0.00752 0.00983 -0.00388
O15 0.00465 -0.00555 -0.00369
O16 -0.00027 -0.00217 -0.00369
O17 0.00134 0.00013 -0.00246
O18 -0.00249 0.00500 -0.00550
O19 -0.02394 -0.13446 0.38781
O20 -0.00157 0.00099 0.00713
O21 -0.00213 -0.00287 0.00631
O22 0.00066 -0.00173 0.00085
O23 0.00095 0.00196 0.00110
O24 0.01974 0.00894 -0.00010
S1 0.00207 0.00145 -0.00502
S2 0.00815 0.09764 -0.31404
S3 0.00121 0.00039 -0.00872
S4 -0.00816 0.00798 0.00960
S5 0.01657 -0.00749 0.00641
S6 -0.00386 -0.00378 0.00581
Cr1 -0.01314 -0.01492 -0.00169
Cr2 0.00429 0.01983 0.01665
Ga1 -0.00528 -0.00186 0.00802
Ga2 0.00231 -0.00028 -0.00911

O22 moved by 0.01500 0.00000 0.00000; energy -33403.593281
O1 -0.00231 -0.00098 0.00086
O2 0.00147 0.00024 0.00359
O3 0.00041 -0.00163 -0.00131
O4 -0.00100 0.00259 -0.00183
O5 -0.00027 -0.00233 -0.00201
O6 0.00509 0.00060 -0.00078
O7 0.00103 -0.00086 -0.00052
O8 -0.00733 0.04185 -0.01599
O9 0.00267 0.00048 -0.00084
O10 0.00117 -0.00310 0.00158
O11 0.01364 0.00350 0.00291
O12 0.01282 -0.04777 -0.00984
O13 0.00260 -0.00134 0.00137
O14 -0.00197 -0.00086 0.00273
O15 0.00104 0.00581 0.00422
O16 0.01253 0.00790 0.01884
O17 -0.00668 0.00065 0.00606
O18 0.00091 -0.00302 0.00143
O19 0.00536 0.00331 -0.00468
O20 0.00177 -0.00371 -0.00370
O21 0.01761 -0.03914 0.04349
O22 -0.22248 0.19979 -0.10589
O23 -0.00212 -0.01455 -0.00274
O24 0.03103 -0.00462 -0.00472
S1 0.14704 -0.12504 0.04143
S2 -0.02122 0.00015 0.00223
S3 0.00380 0.00985 0.00421
S4 -0.01074 -0.00668 -0.00802
S5 -0.00099 0.00689 0.00173
S6 0.00660 -0.00414 -0.00491
Cr1 -0.01367 -0.00372 -0.00911
Cr2 -0.01394 -0.00302 0.01022
Ga1 0.03705 -0.01489 0.02592
Ga2 -0.00095 -0.00220 0.00410

O22 moved by -0.01500 0.00000 0.00000; energy -33403.593253
O1 0.00245 0.00102 0.00005
O2 -0.00154 -0.00040 -0.00263
O3 -0.00051 0.00174 0.00225
O4 0.00165 -0.00272 0.00150
O5 0.00005 0.00294 0.00170
O6 -0.00553 -0.00110 0.00045
O7 -0.00084 0.00042 -0.00035
O8 0.00706 -0.04140 0.01496
O9 -0.00237 0.00000 0.00001
O10 -0.00136 0.00327 -0.00168
O11 -0.01361 -0.00378 -0.00308
O12 -0.01262 0.04676 0.00932
O13 -0.00276 0.00123 0.00031
O14 0.00197 0.00105 -0.00104
O15 -0.00086 -0.00597 -0.00257
O16 -0.01287 -0.00812 -0.01957
O17 0.00697 -0.00078 -0.00662
O18 -0.00085 0.00329 -0.00190
O19 -0.00476 -0.00299 0.00369
O20 -0.00183 0.00301 0.00268
O21 -0.01844 0.03893 -0.04359
O22 0.22680 -0.20034 0.10774
O23 0.00235 0.01572 0.00223
O24 -0.03273 0.00450 0.00423
S1 -0.14923 0.12367 -0.03996
S2 0.02177 0.00059 -0.00105
S3 -0.00340 -0.01071 -0.00299
S4 0.01129 0.00657 0.00787
S5 0.00060 -0.00726 -0.00185
S6 -0.00674 0.00468 0.00483
Cr1 0.01370 0.00374 0.00646
Cr2 0.01400 0.00311 -0.00788
Ga1 -0.03867 0.01737 -0.02832
Ga2 0.00086 0.00195 -0.00517

O22 moved by 0.00750 0.01299 0.00000; energy -33403.592124
O1 -0.00304 -0.00050 -0.00892
O2 0.00026 0.00041 0.00141
O3 0.00211 -0.00104 -0.00472
O4 0.00228 -0.00301 -0.00184
O5 -0.00079 0.00072 -0.00021
O6 -0.00211 -0.00074 0.00064
O7 0.00809 0.00517 0.00201
O8 0.00968 0.07964 -0.03490
O9 -0.00136 0.00875 0.00114
O10 0.00034 0.00418 -0.00199
O11 0.00488 0.00008 0.00033
O12 -0.02591 0.00881 0.00376
O13 -0.00066 0.00030 -0.00008
O14 0.00358 0.00133 -0.00229
O15 -0.00004 -0.00219 -0.00032
O16 -0.00003 -0.00331 0.00060
O17 0.00914 0.00556 -0.02561
O18 -0.00114 0.00272 -0.00344
O19 -0.00067 0.00043 0.00118
O20 -0.00021 0.00328 0.00279
O21 -0.01827 -0.00447 -0.01153
O22 0.05541 -0.46378 0.11052
O23 0.00204 0.02470 0.00363
O24 -0.00458 -0.00029 0.00253
S1 -0.03733 0.36794 -0.07521
S2 0.00069 -0.00777 -0.00475
S3 -0.01150 -0.01529 -0.00287
S4 0.00194 0.00112 0.00022
S5 0.00036 -0.00284 0.00513
S6 -0.01012 0.00904 0.01877
Cr1 0.00528 -0.00014 0.00309
Cr2 0.00693 0.00736 -0.00448
Ga1 0.01459 -0.00650 0.01010
Ga2 -0.00985 -0.01964 0.01533

O22 moved by -0.00750 -0.01299 0.00000; energy -33403.592039
O1 0.00328 0.00051 0.00997
O2 -0.00031 -0.00062 -0.00032
O3 -0.00229 0.00122 0.00583
O4 -0.00164 0.00286 0.00155
O5 0.00058 -0.00009 -0.00009
O6 0.00176 0.00024 -0.00096
O7 -0.00811 -0.00558 -0.00291
O8 -0.01103 -0.08328 0.03538
O9 0.00179 -0.00859 -0.00206
O10 -0.00055 -0.00400 0.00187
O11 -0.00486 -0.00039 -0.00047
O12 0.02668 -0.00865 -0.00403
O13 0.00049 -0.00040 0.00179
O14 -0.00357 -0.00113 0.00399
O15 0.00024 0.00214 0.00203
O16 -0.00008 0.00332 -0.00089
O17 -0.00890 -0.00561 0.02492
O18 0.00119 -0.00248 0.00303
O19 0.00134 -0.00011 -0.00224
O20 0.00013 -0.00398 -0.00379
O21 0.01783 0.00532 0.01047
O22 -0.06701 0.49069 -0.12068
O23 -0.00191 -0.02352 -0.00416
O24 0.00384 0.00000 -0.00314
S1 0.04821 -0.39308 0.08500
S2 -0.00038 0.00875 0.00609
S3 0.01214 0.01452 0.00417
S4 -0.00157 -0.00129 -0.00057
S5 -0.00074 0.00245 -0.00540
S6 0.01000 -0.00847 -0.01903
Cr1 -0.00525 0.00013 -0.00580
Cr2 -0.00691 -0.00737 0.00688
Ga1 -0.01435 0.00658 -0.00952
Ga2 0.00997 0.01991 -0.01688

O22 moved by 0.00696 0.00402 0.01267; energy -33403.593571
O1 -0.00120 -0.00139 0.00355
O2 0.00132 0.00014 0.00616
O3 0.00029 -0.00100 0.00037
O4 -0.00133 -0.00015 0.00154
O5 0.00036 -0.00011 0.00054
O6 0.00327 0.00079 0.00112
O7 0.00032 0.00074 -0.00093
O8 -0.00301 0.01693 -0.02424
O9 0.00137 0.00058 -0.00092
O10 -0.00072 0.00050 -0.00133
O11 0.00462 0.00029 -0.00102
O12 -0.01792 0.00809 -0.01586
O13 0.00381 -0.00073 0.00289
O14 -0.00342 -0.00279 0.00408
O15 0.00067 0.00692 0.00530
O16 0.01789 0.00887 0.02347
O17 -0.00666 -0.00532 0.01347
O18 0.00098 -0.00218 0.00140
O19 0.00363 0.00280 -0.00405
O20 0.00203 -0.00264 -0.00337
O21 0.04350 -0.05794 0.04798
O22 -0.13873 0.07588 -0.16527
O23 -0.00234 -0.00239 -0.00330
O24 0.01334 -0.00225 -0.00424
S1 0.06477 -0.01431 0.10332
S2 -0.00935 -0.00067 0.00468
S3 0.00267 0.00126 0.00704
S4 -0.01019 -0.00897 -0.01249
S5 -0.00224 0.00381 -0.00264
S6 0.00888 -0.00011 -0.01193
Cr1 -0.01602 -0.00404 -0.01387
Cr2 0.00083 0.00023 0.00163
Ga1 0.03978 -0.01991 0.03691
Ga2 -0.00119 -0.00089 0.00005

O22 moved by -0.00696 -0.00402 -0.01267; energy -33403.593566
O1 0.00134 0.00142 -0.00266
O2 -0.00140 -0.00028 -0.00527
O3 -0.00039 0.00112 0.00058
O4 0.00202 -0.00002 -0.00187
O5 -0.00057 0.00075 -0.00082
O6 -0.00383 -0.00130 -0.00142
O7 -0.00014 -0.00118 0.00006
O8 0.00257 -0.01635 0.02332
O9 -0.00104 -0.00013 0.00006
O10 0.00051 -0.00030 0.00121
O11 -0.00474 -0.00060 0.00086
O12 0.01800 -0.00761 0.01589
O13 -0.00392 0.00063 -0.00118
O14 0.00344 0.00298 -0.00240
O15 -0.00051 -0.00710 -0.00368
O16 -0.01869 -0.00922 -0.02470
O17 0.00702 0.00531 -0.01418
O18 -0.00093 0.00248 -0.00187
O19 -0.00301 -0.00245 0.00299
O20 -0.00206 0.00193 0.00234
O21 -0.04315 0.05683 -0.04765
O22 0.14294 -0.08235 0.16701
O23 0.00261 0.00355 0.00282
O24 -0.01453 0.00204 0.00377
S1 -0.06722 0.01800 -0.10359
S2 0.00989 0.00142 -0.00335
S3 -0.00226 -0.00212 -0.00576
S4 0.01084 0.00888 0.01238
S5 0.00180 -0.00421 0.00248
S6 -0.00906 0.00071 0.01191
Cr1 0.01597 0.00401 0.01119
Cr2 -0.00060 -0.00009 0.00055
Ga1 -0.04199 0.02258 -0.03788
Ga2 0.00110 0.00065 -0.00110

S1 moved by 0.01500 0.00000 0.00000; energy -33403.586134
O1 0.01741 0.00051 0.01571
O2 -0.00458 -0.00632 0.00257
O3 -0.01295 0.01176 0.03084
O4 0.00713 -0.01269 0.00880
O5 0.00276 0.01353 0.01038
O6 -0.01469 -0.00186 0.00415
O7 -0.02506 0.00364 -0.00417
O8 0.40778 0.20701 -0.02361
O9 0.00265 -0.02818 -0.00537
O10 -0.01211 0.00958 -0.00543
O11 -0.01698 -0.01642 -0.00868
O12 0.26281 -0.11019 -0.19475
O13 -0.00827 0.00633 0.00312
O14 0.00517 0.00331 -0.00195
O15 -0.00236 -0.01196 -0.00738
O16 -0.00942 -0.00457 -0.01316
O17 0.00648 0.00092 -0.00822
O18 -0.00135 0.00419 0.00520
O19 -0.01189 -0.01199 0.00699
O20 -0.01324 0.00958 0.00551
O21 0.24273 0.01612 0.23153
O22 0.14930 -0.13421 0.03926
O23 -0.00681 0.00915 -0.00004
O24 -0.01446 -0.00026 -0.00006
S1 -1.17172 -0.00120 -0.02300
S2 0.03846 0.02861 0.00149
S3 0.03869 -0.02855 -0.00275
S4 0.02034 0.01710 0.00962
S5 0.00399 -0.02749 -0.03066
S6 -0.02049 0.00746 -0.00054
Cr1 0.03884 0.00451 0.03540
Cr2 0.05645 0.00380 -0.04385
Ga1 0.01714 -0.03089 0.01805
Ga2 0.02824 0.06969 -0.05495

S1 moved by -0.01500 0.00000 0.00000; energy -33403.586043
O1 -0.01720 -0.00055 -0.01473
O2 0.00456 0.00618 -0.00157
O3 0.01281 -0.01157 -0.02999
O4 -0.00648 0.01257 -0.00911
O5 -0.00298 -0.01303 -0.01078
O6 0.01443 0.00140 -0.00450
O7 0.02499 -0.00407 0.00319
O8 -0.44407 -0.23768 0.02801
O9 -0.00219 0.02839 0.00437
O10 0.01193 -0.00940 0.00543
O11 0.01684 0.01607 0.00865
O12 -0.25290 0.09995 0.17820
O13 0.00811 -0.00644 -0.00144
O14 -0.00513 -0.00312 0.00368
O15 0.00258 0.01195 0.00915
O16 0.00926 0.00449 0.01289
O17 -0.00626 -0.00101 0.00772
O18 0.00140 -0.00399 -0.00563
O19 0.01256 0.01231 -0.00815
O20 0.01315 -0.01026 -0.00659
O21 -0.23974 -0.01483 -0.21849
O22 -0.14698 0.13495 -0.03966
O23 0.00697 -0.00814 -0.00051
O24 0.01374 -0.00013 -0.00053
S1 1.19187 0.04050 0.02128
S2 -0.03810 -0.02753 -0.00001
S3 -0.03804 0.02748 0.00404
S4 -0.02004 -0.01736 -0.01000
S5 -0.00439 0.02736 0.03070
S6 0.02041 -0.00692 0.00042
Cr1 -0.03907 -0.00460 -0.03756
Cr2 -0.05671 -0.00380 0.04552
Ga1 -0.01691 0.03118 -0.01804
Ga2 -0.02841 -0.07034 0.05409

S1 moved by 0.00750 0.01299 0.00000; energy -33403.586131
O1 0.01552 0.00152 0.02421
O2 -0.00136 -0.00630 0.00370
O3 -0.01262 0.00870 0.02871
O4 0.00039 0.00093 0.00598
O5 0.00083 0.00466 0.00412
O6 0.00801 -0.00015 -0.00324
O7 -0.01964 -0.00670 -0.00360
O8 0.39989 0.34240 -0.04473
O9 0.00525 -0.03318 -0.00571
O10 -0.00492 -0.00266 0.00203
O11 -0.00882 -0.00661 -0.00205
O12 0.04871 0.11006 0.00811
O13 -0.00795 0.00274 0.00092
O14 -0.00012 0.00306 0.00248
O15 0.00058 -0.00167 -0.00068
O16 0.00878 0.00855 0.01054
O17 -0.00677 -0.00290 0.01935
O18 0.00129 -0.00426 0.00938
O19 -0.00469 -0.00872 0.00195
O20 -0.00729 0.00193 0.00202
O21 0.13377 0.09065 0.13699
O22 -0.03963 0.38819 -0.08261
O23 -0.00728 -0.01598 -0.00374
O24 0.01482 -0.00486 -0.00619
S1 -0.57504 -1.01832 0.02067
S2 0.01038 0.03882 0.00886
S3 0.02847 0.01016 -0.00329
S4 -0.00460 0.00606 0.00149
S5 0.00415 -0.01129 -0.02374
S6 -0.00243 -0.00896 -0.03153
Cr1 0.02670 0.00584 0.01978
Cr2 0.00133 -0.01520 -0.00277
Ga1 -0.04839 0.04145 -0.04020
Ga2 0.04271 0.08205 -0.05718

S1 moved by -0.00750 -0.01299 0.00000; energy -33403.585935
O1 -0.01540 -0.00154 -0.02337
O2 0.00134 0.00616 -0.00285
O3 0.01253 -0.00857 -0.02783
O4 0.00020 -0.00098 -0.00632
O5 -0.00103 -0.00411 -0.00445
O6 -0.00829 -0.00029 0.00285
O7 0.01985 0.00605 0.00265
O8 -0.45189 -0.37527 0.05042
O9 -0.00491 0.03386 0.00476
O10 0.00483 0.00276 -0.00207
O11 0.00850 0.00640 0.00199
O12 -0.05162 -0.10805 -0.00482
O13 0.00793 -0.00284 0.00087
O14 0.00008 -0.00292 -0.00073
O15 -0.00042 0.00164 0.00235
O16 -0.00898 -0.00869 -0.01100
O17 0.00704 0.00277 -0.01981
O18 -0.00123 0.00447 -0.00976
O19 0.00530 0.00918 -0.00315
O20 0.00736 -0.00273 -0.00312
O21 -0.13477 -0.09211 -0.13559
O22 0.02822 -0.36263 0.07354
O23 0.00756 0.01698 0.00322
O24 -0.01600 0.00463 0.00568
S1 0.64243 1.02590 -0.02387
S2 -0.00960 -0.03824 -0.00735
S3 -0.02827 -0.01068 0.00461
S4 0.00496 -0.00631 -0.00157
S5 -0.00460 0.01115 0.02367
S6 0.00255 0.00950 0.03146
Cr1 -0.02692 -0.00626 -0.02249
Cr2 -0.00138 0.01488 0.00494
Ga1 0.04813 -0.04127 0.04038
Ga2 -0.04349 -0.08283 0.05681

S1 moved by 0.00696 0.00402 0.01267; energy -33403.586074
O1 0.00899 0.01086 -0.00069
O2 -0.00017 -0.00686 -0.00464
O3 -0.00619 0.00589 0.01353
O4 -0.00194 0.01566 -0.00946
O5 -0.00369 -0.00331 -0.00528
O6 0.01139 -0.00441 -0.01006
O7 -0.01136 0.00070 0.00238
O8 0.22485 0.13464 0.07247
O9 0.00153 -0.01706 0.00242
O10 0.00356 -0.00442 0.00789
O11 0.00127 0.00132 0.00852
O12 -0.05034 0.11024 0.21783
O13 -0.02205 0.00251 -0.01170
O14 0.00848 0.01586 -0.00877
O15 0.00100 -0.02300 -0.01437
O16 -0.00764 -0.00462 -0.01208
O17 0.00285 0.00203 -0.00420
O18 -0.00146 0.00218 -0.00174
O19 -0.01585 -0.01732 0.01761
O20 -0.01700 0.01411 0.01822
O21 0.30643 0.05206 0.54166
O22 0.07120 -0.02588 0.10468
O23 0.00026 0.00230 0.00390
O24 -0.00606 -0.00166 0.00432
S1 -0.59253 -0.28417 -1.00139
S2 0.01468 0.02459 -0.03020
S3 0.01402 -0.00905 -0.03520
S4 0.00413 0.03793 0.02625
S5 0.01216 -0.00942 0.00444
S6 -0.00842 -0.03163 0.02150
Cr1 0.07945 0.00345 0.07436
Cr2 -0.03411 -0.01094 0.03536
Ga1 0.00470 -0.01477 0.00922
Ga2 0.00786 0.03221 -0.03676

S1 moved by -0.00696 -0.00402 -0.01267; energy -33403.586428
O1 -0.00877 -0.01076 0.00161
O2 0.00015 0.00666 0.00567
O3 0.00602 -0.00571 -0.01244
O4 0.00249 -0.01582 0.00914
O5 0.00350 0.00389 0.00496
O6 -0.01152 0.00398 0.00962
O7 0.01143 -0.00121 -0.00333
O8 -0.23289 -0.14043 -0.06867
O9 -0.00114 0.01741 -0.00334
O10 -0.00366 0.00455 -0.00795
O11 -0.00134 -0.00159 -0.00856
O12 0.05831 -0.11365 -0.22237
O13 0.02216 -0.00255 0.01366
O14 -0.00860 -0.01581 0.01056
O15 -0.00093 0.02306 0.01612
O16 0.00761 0.00450 0.01182
O17 -0.00269 -0.00218 0.00374
O18 0.00152 -0.00198 0.00134
O19 0.01645 0.01769 -0.01873
O20 0.01693 -0.01485 -0.01930
O21 -0.27079 -0.04917 -0.47763
O22 -0.06837 0.02112 -0.10274
O23 -0.00004 -0.00134 -0.00446
O24 0.00515 0.00139 -0.00490
S1 0.55291 0.29526 0.93426
S2 -0.01423 -0.02376 0.03141
S3 -0.01357 0.00827 0.03643
S4 -0.00405 -0.03815 -0.02661
S5 -0.01261 0.00912 -0.00467
S6 0.00855 0.03219 -0.02153
Cr1 -0.07945 -0.00379 -0.07709
Cr2 0.03415 0.01085 -0.03282
Ga1 -0.00474 0.01509 -0.00873
Ga2 -0.00794 -0.03229 0.03555

S4 moved by 0.01500 0.00000 0.00000; energy -33403.586395
O1 -0.00918 -0.00127 -0.00195
O2 0.11639 0.05182 -0.08572
O3 -0.00057 -0.00929 -0.00444
O4 -0.01963 0.01406 -0.00538
O5 -0.01519 -0.01917 -0.00662
O6 0.50508 -0.09675 -0.10228
O7 0.00991 -0.00738 0.00805
O8 -0.00623 0.00114 -0.00063
O9 0.00285 0.00288 0.00386
O10 0.00362 -0.01506 0.01506
O11 0.00657 0.01111 0.02316
O12 -0.02209 0.00400 0.01558
O13 -0.00627 0.00018 0.00082
O14 -0.00992 0.00285 0.00113
O15 0.11461 -0.05670 -0.01704
O16 0.29872 0.08079 0.20894
O17 -0.01605 -0.00361 0.00648
O18 0.00635 -0.01686 0.00694
O19 0.00277 0.00236 0.00736
O20 0.00019 -0.00162 0.00052
O21 -0.00306 0.00251 -0.00037
O22 -0.01063 0.00805 -0.00930
O23 -0.00191 -0.00735 -0.00186
O24 0.01928 -0.00328 -0.00797
S1 0.01978 -0.01721 -0.00015
S2 -0.02305 -0.00518 -0.03062
S3 -0.00721 0.02027 -0.00787
S4 -1.13257 -0.01591 0.01156
S5 0.02278 0.01898 0.00696
S6 0.03770 -0.01026 -0.00228
Cr1 0.00508 -0.02283 -0.00430
Cr2 0.09748 0.01448 -0.05138
Ga1 0.00695 0.05777 0.04414
Ga2 0.00744 0.01647 -0.02036

S4 moved by -0.01500 0.00000 0.00000; energy -33403.586121
O1 0.00934 0.00125 0.00294
O2 -0.11873 -0.05260 0.08826
O3 0.00041 0.00956 0.00554
O4 0.02011 -0.01421 0.00495
O5 0.01505 0.01980 0.00625
O6 -0.56800 0.11320 0.11994
O7 -0.00991 0.00693 -0.00904
O8 0.00570 -0.00102 -0.00023
O9 -0.00246 -0.00251 -0.00472
O10 -0.00378 0.01527 -0.01523
O11 -0.00657 -0.01131 -0.02320
O12 0.02205 -0.00399 -0.01552
O13 0.00609 -0.00021 0.00094
O14 0.00989 -0.00282 0.00063
O15 -0.11622 0.06132 0.01957
O16 -0.28500 -0.07181 -0.18855
O17 0.01632 0.00342 -0.00700
O18 -0.00639 0.01709 -0.00743
O19 -0.00208 -0.00202 -0.00836
O20 -0.00020 0.00080 -0.00161
O21 0.00243 -0.00214 -0.00065
O22 0.01141 -0.00874 0.00883
O23 0.00212 0.00821 0.00126
O24 -0.02025 0.00302 0.00749
S1 -0.02061 0.01714 0.00144
S2 0.02336 0.00603 0.03188
S3 0.00787 -0.02105 0.00915
S4 1.18655 -0.01495 -0.05342
S5 -0.02309 -0.01939 -0.00731
S6 -0.03771 0.01104 0.00212
Cr1 -0.00538 0.02287 0.00132
Cr2 -0.09769 -0.01424 0.05421
Ga1 -0.00695 -0.05754 -0.04336
Ga2 -0.00768 -0.01640 0.01893

S4 moved by 0.00750 0.01299 0.00000; energy -33403.586214
O1 -0.01727 -0.00731 -0.00632
O2 0.10722 0.20867 -0.22207
O3 0.00466 -0.01747 -0.00559
O4 -0.01178 -0.00071 -0.00121
O5 -0.00722 -0.01261 -0.00099
O6 0.19326 0.05958 -0.04009
O7 0.01222 -0.00942 0.00725
O8 -0.00749 -0.00101 -0.00398
O9 -0.00045 0.00507 0.00348
O10 -0.00012 -0.00644 0.00732
O11 0.00332 0.00507 0.00660
O12 -0.00511 0.00095 -0.00527
O13 0.02108 -0.00980 0.00665
O14 -0.01789 -0.01752 0.00493
O15 0.02950 0.45096 0.01779
O16 0.22868 0.17230 0.19783
O17 -0.01524 -0.00714 0.00382
O18 0.00595 -0.02643 0.00914
O19 0.00634 0.01512 -0.01192
O20 0.00978 -0.01802 -0.01635
O21 -0.01543 -0.00274 -0.02523
O22 -0.01087 0.00839 -0.01220
O23 -0.00247 -0.00859 -0.00420
O24 0.01627 -0.00207 -0.01213
S1 0.02451 -0.01102 0.03176
S2 -0.01778 -0.01284 0.00237
S3 -0.01163 0.02255 0.00383
S4 -0.59075 -1.00004 0.01435
S5 -0.00868 0.04833 -0.00380
S6 0.04621 0.02082 0.00378
Cr1 -0.04244 0.06363 0.05219
Cr2 0.03418 -0.00271 -0.01017
Ga1 0.02098 0.05349 0.04855
Ga2 0.01846 0.03900 -0.04008

S4 moved by -0.00750 -0.01299 0.00000; energy -33403.586099
O1 0.01731 0.00733 0.00730
O2 -0.10607 -0.20570 0.20952
O3 -0.00472 0.01752 0.00664
O4 0.01229 0.00065 0.00087
O5 0.00718 0.01319 0.00066
O6 -0.19382 -0.05814 0.03949
O7 -0.01215 0.00898 -0.00827
O8 0.00700 0.00113 0.00314
O9 0.00087 -0.00468 -0.00442
O10 -0.00005 0.00664 -0.00759
O11 -0.00342 -0.00536 -0.00672
O12 0.00529 -0.00090 0.00522
O13 -0.02102 0.00966 -0.00482
O14 0.01766 0.01758 -0.00309
O15 -0.02074 -0.49854 -0.02127
O16 -0.21551 -0.16959 -0.18190
O17 0.01528 0.00703 -0.00422
O18 -0.00586 0.02649 -0.00962
O19 -0.00563 -0.01473 0.01081
O20 -0.00968 0.01706 0.01498
O21 0.01474 0.00320 0.02430
O22 0.01163 -0.00904 0.01173
O23 0.00266 0.00943 0.00353
O24 -0.01718 0.00184 0.01159
S1 -0.02552 0.01101 -0.03062
S2 0.01813 0.01365 -0.00093
S3 0.01218 -0.02338 -0.00220
S4 0.56799 1.03950 -0.01225
S5 0.00793 -0.04833 0.00340
S6 -0.04580 -0.02044 -0.00401
Cr1 0.04260 -0.06377 -0.05493
Cr2 -0.03421 0.00317 0.01294
Ga1 -0.02090 -0.05340 -0.04739
Ga2 -0.01846 -0.03905 0.03819

S4 moved by 0.00696 0.00402 0.01267; energy -33403.586263
O1 0.01273 0.00259 0.01595
O2 -0.00280 -0.06848 0.29762
O3 -0.00417 0.01381 0.01459
O4 -0.00960 -0.00236 0.00383
O5 -0.00520 -0.00598 0.00426
O6 0.12994 0.00383 0.06987
O7 -0.00787 0.00350 -0.00976
O8 -0.00407 0.00471 -0.00823
O9 0.01079 -0.00862 -0.00972
O10 -0.00025 0.00395 -0.00407
O11 0.00330 0.00052 0.00114
O12 -0.00763 0.00096 -0.00276
O13 0.00680 -0.00363 0.00951
O14 -0.00907 -0.00885 0.00911
O15 0.02631 0.17436 0.09667
O16 0.35923 0.16456 0.43160
O17 -0.02379 -0.01065 0.01366
O18 0.00807 -0.03107 0.01878
O19 0.01287 0.00222 -0.01573
O20 -0.00052 -0.00321 -0.00906
O21 -0.01008 -0.00218 -0.01621
O22 -0.01323 0.00923 -0.01681
O23 -0.00575 -0.00559 -0.00671
O24 0.03100 -0.00861 -0.02264
S1 0.02182 -0.01213 0.03287
S2 -0.03885 0.01024 0.02292
S3 0.01426 -0.00519 0.02031
S4 -0.53869 -0.33253 -0.98392
S5 0.00947 0.01993 -0.03722
S6 0.02890 0.01210 -0.03772
Cr1 -0.01397 0.03182 0.01369
Cr2 0.02021 0.00285 -0.00300
Ga1 0.02557 0.08636 0.07329
Ga2 -0.02571 -0.03843 0.03392

S4 moved by -0.00696 -0.00402 -0.01267; energy -33403.586587
O1 -0.01239 -0.00251 -0.01491
O2 0.00872 0.07782 -0.30981
O3 0.00401 -0.01354 -0.01349
O4 0.01021 0.00218 -0.00414
O5 0.00501 0.00656 -0.00457
O6 -0.12734 -0.00447 -0.06957
O7 0.00792 -0.00406 0.00884
O8 0.00357 -0.00452 0.00732
O9 -0.01033 0.00886 0.00873
O10 0.00011 -0.00383 0.00403
O11 -0.00331 -0.00077 -0.00120
O12 0.00768 -0.00086 0.00284
O13 -0.00693 0.00351 -0.00777
O14 0.00904 0.00895 -0.00737
O15 -0.02468 -0.17653 -0.09309
O16 -0.31467 -0.14432 -0.38540
O17 0.02407 0.01059 -0.01411
O18 -0.00807 0.03116 -0.01915
O19 -0.01222 -0.00184 0.01464
O20 0.00051 0.00237 0.00791
O21 0.00944 0.00269 0.01526
O22 0.01396 -0.00987 0.01639
O23 0.00596 0.00643 0.00613
O24 -0.03173 0.00822 0.02200
S1 -0.02271 0.01190 -0.03176
S2 0.03899 -0.00927 -0.02158
S3 -0.01377 0.00453 -0.01903
S4 0.48272 0.30373 0.94685
S5 -0.00988 -0.02017 0.03680
S6 -0.02895 -0.01150 0.03743
Cr1 0.01421 -0.03179 -0.01601
Cr2 -0.02000 -0.00277 0.00525
Ga1 -0.02503 -0.08543 -0.07228
Ga2 0.02585 0.03853 -0.03515

Cr1 moved by 0.00696 0.00402 0.01267; energy -33403.592389
O1 0.00206 -0.00208 0.01035
O2 -0.00179 -0.01083 0.01201
O3 -0.01904 0.01645 0.02126
O4 0.00275 0.00462 -0.00374
O5 -0.02564 -0.00879 -0.00926
O6 0.01209 -0.01136 -0.00656
O7 0.01346 -0.00751 -0.00674
O8 -0.01846 -0.01211 -0.00796
O9 -0.00061 0.00123 -0.00292
O10 0.00107 0.00426 -0.01622
O11 0.00145 0.00034 -0.00444
O12 0.00489 -0.00564 -0.02611
O13 0.05031 0.03697 0.07558
O14 0.00928 -0.01605 0.03518
O15 -0.01779 0.01055 0.04022
O16 -0.00328 -0.00753 -0.00812
O17 0.00222 0.00157 -0.00396
O18 -0.01553 0.01808 -0.01643
O19 0.01080 0.00904 0.00331
O20 -0.00886 0.02537 0.01358
O21 0.05553 -0.00123 0.02104
O22 -0.01356 0.01481 -0.02002
O23 -0.00375 -0.00707 -0.01004
O24 0.00212 -0.00014 -0.00539
S1 0.04911 0.00792 0.09080
S2 -0.00663 -0.01165 0.02640
S3 -0.01421 0.02372 0.05825
S4 -0.00592 0.05256 0.00378
S5 0.09319 -0.04125 0.00679
S6 -0.01082 0.00546 -0.01298
Cr1 -0.15853 -0.09174 -0.28749
Cr2 -0.00477 0.00229 0.02785
Ga1 0.01272 -0.00326 0.02379
Ga2 0.00610 0.00302 -0.02178

Cr1 moved by -0.00696 -0.00402 -0.01267; energy -33403.592430
O1 -0.00197 0.00210 -0.00950
O2 0.00172 0.01072 -0.01101
O3 0.01874 -0.01617 -0.02017
O4 -0.00220 -0.00500 0.00343
O5 0.02546 0.00938 0.00888
O6 -0.01262 0.01096 0.00622
O7 -0.01331 0.00705 0.00584
O8 0.01796 0.01224 0.00702
O9 0.00096 -0.00071 0.00193
O10 -0.00130 -0.00407 0.01609
O11 -0.00156 -0.00065 0.00430
O12 -0.00462 0.00568 0.02613
O13 -0.04227 -0.03560 -0.06776
O14 -0.00962 0.01609 -0.03389
O15 0.01686 -0.00962 -0.03780
O16 0.00314 0.00749 0.00773
O17 -0.00219 -0.00174 0.00361
O18 0.01544 -0.01774 0.01586
O19 -0.01071 -0.00950 -0.00416
O20 0.00982 -0.02756 -0.01554
O21 -0.06333 0.00223 -0.02642
O22 0.01428 -0.01550 0.01949
O23 0.00391 0.00792 0.00937
O24 -0.00288 -0.00009 0.00468
S1 -0.05108 -0.00791 -0.09020
S2 0.00723 0.01259 -0.02469
S3 0.01502 -0.02492 -0.05715
S4 0.00623 -0.05277 -0.00387
S5 -0.09269 0.04082 -0.00648
S6 0.01138 -0.00451 0.01304
Cr1 0.15812 0.09090 0.28367
Cr2 0.00487 -0.00216 -0.02560
Ga1 -0.01270 0.00325 -0.02346
Ga2 -0.00607 -0.00320 0.02044

Cr2 moved by 0.00696 0.00402 0.01267; energy -33403.592348
O1 -0.00972 0.00609 -0.01592
O2 -0.00225 -0.00204 -0.00334
O3 -0.00387 -0.01553 -0.01884
O4 0.04723 -0.00471 0.04615
O5 -0.00926 0.03393 0.04312
O6 -0.00013 0.00044 0.01553
O7 -0.01107 0.00833 -0.01402
O8 0.00088 0.00072 -0.00638
O9 -0.00448 -0.01916 -0.01473
O10 0.06109 -0.01362 0.03798
O11 -0.00288 0.05816 0.03483
O12 0.01054 0.00504 0.01138
O13 -0.02147 -0.00479 -0.00876
O14 0.00849 0.01780 -0.00578
O15 0.00091 0.00079 -0.00033
O16 0.00105 -0.00189 0.00342
O17 -0.00808 0.01201 0.00822
O18 -0.00780 -0.02051 0.01155
O19 -0.00148 0.00435 -0.02485
O20 0.00370 -0.00026 -0.01975
O21 0.00005 0.00291 -0.00409
O22 0.00064 -0.00002 0.00044
O23 0.00885 0.01622 -0.00006
O24 -0.01981 -0.00438 -0.00277
S1 -0.01094 -0.00185 0.01859
S2 0.05527 0.04189 0.07626
S3 -0.00433 -0.04918 0.05453
S4 0.00461 0.00353 0.00405
S5 0.05928 0.06428 0.02655
S6 0.00807 -0.05541 0.01601
Cr1 -0.00056 -0.00530 0.02536
Cr2 -0.16426 -0.09490 -0.29224
Ga1 0.00781 0.00429 -0.02477
Ga2 0.00393 0.01275 0.02269

Cr2 moved by -0.00696 -0.00402 -0.01267; energy -33403.592325
O1 0.00983 -0.00596 0.01681
O2 0.00237 0.00188 0.00417
O3 0.00367 0.01561 0.01980
O4 -0.04968 0.00749 -0.04865
O5 0.00865 -0.03837 -0.04640
O6 -0.00070 -0.00125 -0.01512
O7 0.01118 -0.00894 0.01319
O8 -0.00156 -0.00058 0.00564
O9 0.00497 0.01955 0.01392
O10 -0.05816 0.01072 -0.03553
O11 0.00347 -0.05277 -0.03121
O12 -0.00953 -0.00447 -0.01169
O13 0.02144 0.00482 0.01055
O14 -0.00849 -0.01765 0.00753
O15 -0.00066 -0.00099 0.00197
O16 -0.00124 0.00185 -0.00377
O17 0.00831 -0.01219 -0.00862
O18 0.00786 0.02087 -0.01197
O19 0.00217 -0.00412 0.02381
O20 -0.00381 -0.00040 0.01877
O21 -0.00057 -0.00247 0.00316
O22 -0.00005 -0.00051 -0.00098
O23 -0.00863 -0.01532 -0.00054
O24 0.01887 0.00403 0.00217
S1 0.01002 0.00142 -0.01775
S2 -0.05484 -0.03997 -0.07445
S3 0.00526 0.04823 -0.05307
S4 -0.00443 -0.00351 -0.00437
S5 -0.05991 -0.06556 -0.02724
S6 -0.00831 0.05586 -0.01645
Cr1 0.00041 0.00528 -0.02809
Cr2 0.16370 0.09455 0.29334
Ga1 -0.00770 -0.00436 0.02512
Ga2 -0.00393 -0.01276 -0.02402

Ga1 moved by 0.00696 0.00402 0.01267; energy -33403.593037
O1 0.00286 0.00182 -0.00127
O2 -0.00335 0.00261 -0.02283
O3 0.00383 0.00123 -0.01970
O4 0.00260 -0.00181 0.00123
O5 0.00951 0.01820 -0.00025
O6 -0.02221 -0.00487 -0.00229
O7 -0.02051 -0.00597 -0.01042
O8 0.00636 0.01734 -0.00705
O9 0.00034 0.00318 -0.00122
O10 -0.00726 -0.02250 0.01155
O11 0.00152 -0.00006 0.00376
O12 -0.01156 0.01306 0.00973
O13 -0.01368 0.01047 -0.01220
O14 0.00207 0.00105 -0.00319
O15 -0.00357 -0.02279 -0.01375
O16 -0.01010 0.04274 0.01814
O17 0.00436 0.00044 0.00480
O18 0.04554 -0.00782 0.02084
O19 -0.00020 -0.00015 -0.00448
O20 -0.00151 -0.01925 -0.02271
O21 -0.01297 0.00701 -0.01869
O22 0.03774 -0.00728 0.03565
O23 -0.01145 0.03262 0.03612
O24 -0.00136 -0.00047 0.00732
S1 0.01443 -0.06096 0.01870
S2 0.00085 0.00125 0.00282
S3 0.05644 0.06920 0.02814
S4 0.05584 0.04188 0.06962
S5 -0.00437 -0.05449 0.05148
S6 -0.01201 0.00051 0.01186
Cr1 0.00353 0.01263 0.02227
Cr2 0.00757 0.00459 -0.02375
Ga1 -0.11865 -0.06860 -0.21544
Ga2 -0.00061 -0.00482 0.02526

Ga1 moved by -0.00696 -0.00402 -0.01267; energy -33403.593030
O1 -0.00275 -0.00182 0.00212
O2 0.00326 -0.00271 0.02385
O3 -0.00391 -0.00117 0.02066
O4 -0.00188 0.00156 -0.00158
O5 -0.00974 -0.01763 -0.00005
O6 0.02186 0.00447 0.00199
O7 0.02054 0.00539 0.00950
O8 -0.00681 -0.01713 0.00613
O9 -0.00008 -0.00271 0.00040
O10 0.00707 0.02257 -0.01165
O11 -0.00170 -0.00025 -0.00395
O12 0.01175 -0.01296 -0.00984
O13 0.01351 -0.01051 0.01387
O14 -0.00195 -0.00084 0.00481
O15 0.00368 0.02268 0.01539
O16 0.00939 -0.04783 -0.02170
O17 -0.00486 -0.00094 -0.00478
O18 -0.04802 0.01077 -0.02334
O19 0.00073 0.00046 0.00355
O20 0.00151 0.01855 0.02174
O21 0.01242 -0.00665 0.01776
O22 -0.03454 0.00389 -0.03443
O23 0.01215 -0.02664 -0.03392
O24 0.00101 0.00049 -0.00851
S1 -0.01524 0.06086 -0.01730
S2 0.00005 -0.00051 -0.00159
S3 -0.05591 -0.06928 -0.02658
S4 -0.05537 -0.04295 -0.07026
S5 0.00372 0.05436 -0.05171
S6 0.01175 0.00024 -0.01160
Cr1 -0.00354 -0.01264 -0.02499
Cr2 -0.00767 -0.00452 0.02615
Ga1 0.11879 0.06859 0.21646
Ga2 0.00078 0.00482 -0.02659

Ga2 moved by 0.00696 0.00402 0.01267; energy -33403.593098
O1 0.04814 -0.00224 0.01377
O2 0.00410 0.00416 0.00086
O3 -0.00940 0.02233 0.00864
O4 -0.01669 0.01926 -0.02106
O5 -0.00446 -0.01104 -0.01091
O6 0.00325 0.00006 -0.00384
O7 0.03086 0.02948 0.05133
O8 0.00332 -0.01517 0.02256
O9 -0.01571 0.00581 0.02624
O10 -0.01659 0.02126 -0.01839
O11 -0.00422 -0.01018 -0.00845
O12 0.00425 0.00141 -0.00336
O13 0.01301 -0.00780 -0.00483
O14 -0.02105 -0.01267 -0.00691
O15 -0.00066 0.00336 -0.00009
O16 0.00310 0.00250 -0.00255
O17 0.00297 -0.00504 -0.02629
O18 0.00159 0.00306 -0.01617
O19 -0.00262 -0.01219 0.01236
O20 -0.01917 0.01725 0.02054
O21 0.00483 -0.00167 0.01126
O22 0.00330 0.00235 -0.00303
O23 -0.02408 -0.00771 -0.00990
O24 0.00872 -0.00979 -0.00545
S1 -0.01487 0.00093 -0.01360
S2 -0.00533 0.05045 0.00207
S3 0.09215 -0.04354 0.00822
S4 -0.00846 -0.01121 0.01615
S5 -0.01576 0.02698 0.05353
S6 0.05438 0.00202 0.08819
Cr1 0.00574 0.00380 -0.02246
Cr2 0.01302 -0.00295 0.02454
Ga1 -0.00459 0.00174 0.02615
Ga2 -0.11308 -0.06500 -0.20910

Ga2 moved by -0.00696 -0.00402 -0.01267; energy -33403.593109
O1 -0.04154 0.00178 -0.00887
O2 -0.00378 -0.00372 -0.00023
O3 0.00819 -0.02088 -0.00690
O4 0.01721 -0.01930 0.02066
O5 0.00430 0.01169 0.01067
O6 -0.00377 -0.00059 0.00364
O7 -0.03821 -0.03101 -0.05737
O8 -0.00362 0.01523 -0.02289
O9 0.01715 -0.00638 -0.02757
O10 0.01655 -0.02123 0.01843
O11 0.00407 0.00985 0.00827
O12 -0.00391 -0.00130 0.00322
O13 -0.01323 0.00772 0.00658
O14 0.02099 0.01287 0.00865
O15 0.00084 -0.00362 0.00185
O16 -0.00324 -0.00252 0.00225
O17 -0.00281 0.00493 0.02574
O18 -0.00151 -0.00284 0.01579
O19 0.00327 0.01247 -0.01339
O20 0.01930 -0.01815 -0.02171
O21 -0.00534 0.00207 -0.01214
O22 -0.00258 -0.00282 0.00243
O23 0.02430 0.00863 0.00938
O24 -0.00954 0.00947 0.00486
S1 0.01344 -0.00140 0.01477
S2 0.00592 -0.04943 -0.00074
S3 -0.09245 0.04281 -0.00733
S4 0.00891 0.01118 -0.01684
S5 0.01519 -0.02712 -0.05380
S6 -0.05352 -0.00163 -0.08781
Cr1 -0.00573 -0.00363 0.01976
Cr2 -0.01301 0.00299 -0.02217
Ga1 0.00445 -0.00187 -0.02571
Ga2 0.11373 0.06578 0.20856
```

The force constants are Φ(iα, jβ) = −ΔF(jβ)/Δu(iα), with the forces at rest taken off. In the first cell the force on O1 changes by -0.36257 eV/Å along its shift, so its spring that way is 0.36257/0.015 = 24.171 eV/Å² from this one sense. The two senses are averaged, and symmetry supplies the other atoms.

An exact Φ is symmetric, and each row sums to zero over the atoms, since moving the whole crystal costs nothing. The raw one is asymmetric by 0.0049 eV/Å² in root mean square and 0.079 at most, and its sums miss zero by up to 0.00031. Both faults were taken out. That repair, weighted by the masses and applied to a mode's eigenvector, measures the mode's noise, which is taken as no less than the root-mean-square asymmetry divided by the mode's mean mass, weighted by the squared displacements. For the lowest mode its size is 0.00106 eV/Å²/amu, which is worth 521.47 × √0.00106 = 17.0 cm⁻¹. A mode whose frequency is under its own noise can't be told from zero.

Each site's own block of Φ gives the springs that hold it when all other atoms stand still, and the frequencies at which it would rattle alone:

| Site | Atoms | Principal springs (eV/Å²) | Lone frequencies (cm⁻¹) |
| --- | --- | --- | --- |
| O1 | 3 | 6.82 8.86 57.41 | 341 388 988 |
| O4 | 3 | 6.96 11.50 54.94 | 344 442 966 |
| O7 | 3 | 7.83 12.22 55.38 | 365 456 970 |
| O10 | 3 | 7.21 12.83 52.20 | 350 467 942 |
| O13 | 3 | 7.64 12.65 55.03 | 360 464 967 |
| O16 | 3 | 7.25 12.35 52.58 | 351 458 945 |
| O19 | 3 | 6.63 9.09 58.77 | 336 393 999 |
| O22 | 3 | 6.93 11.01 54.81 | 343 433 965 |
| S1 | 3 | 73.66 79.48 79.93 | 790 821 823 |
| S4 | 3 | 75.16 78.47 79.49 | 798 816 821 |
| Cr1 | 1 | 22.54 22.75 22.75 | 343 345 345 |
| Cr2 | 1 | 23.11 23.57 23.57 | 348 351 351 |
| Ga1 | 1 | 17.05 17.07 17.07 | 258 258 258 |
| Ga2 | 1 | 16.30 16.30 16.49 | 252 252 254 |

#### The modes

Dividing Φ by the square roots of the two masses gives the dynamical matrix, whose eigenvalues are the squared frequencies. Three are the crystal's rigid translations, which leaves 99 optical modes. The matrix was first split by the point group's representations, so that each mode has a label however close two frequencies lie. By symmetry the optical modes are 33A + 33E, allowed in both Raman and infrared spectra.

For the highest mode the eigenvalue is 5.9777 eV/Å²/amu, and 521.47 × √5.9777 = 1275.0 cm⁻¹. These are transverse frequencies, without the field of a long polar wave. The number of atoms that take part is the inverse of the sum of the squares of their shares of the kinetic energy.

| Mode | cm⁻¹ | THz | Symmetry | Allowed in | Atoms taking part | Kinetic energy and motion |
| --- | --- | --- | --- | --- | --- | --- |
| 1 | 83.8 | 2.51 | E | Raman and infrared | 22.8 | O 87%; turns SO₄ groups |
| 2 | 107.0 | 3.21 | E | Raman and infrared | 21.5 | O 83%; turns SO₄ groups |
| 3 | 121.0 | 3.63 | A | Raman and infrared | 14.5 | O 84%; turns SO₄ groups |
| 4 | 123.3 | 3.70 | E | Raman and infrared | 31.6 | O 69%, S 20%; shifts SO₄ groups |
| 5 | 127.0 | 3.81 | A | Raman and infrared | 13.8 | O 68%, Ga 22%; turns SO₄ groups |
| 6 | 156.0 | 4.68 | E | Raman and infrared | 13.7 | O 57%, Ga 31% |
| 7 | 156.8 | 4.70 | A | Raman and infrared | 9.0 | O 48%, Ga 31%, S 21%; shifts SO₄ groups |
| 8 | 164.4 | 4.93 | A | Raman and infrared | 23.4 | O 57%, S 22%; shifts SO₄ groups |
| 9 | 167.4 | 5.02 | E | Raman and infrared | 27.3 | O 73% |
| 10 | 178.8 | 5.36 | E | Raman and infrared | 13.1 | O 43%, Ga 33%, S 15% |
| 11 | 180.6 | 5.42 | A | Raman and infrared | 21.4 | O 60%, S 25%; shifts SO₄ groups |
| 12 | 190.3 | 5.71 | E | Raman and infrared | 22.4 | O 78%; turns SO₄ groups |
| 13 | 203.4 | 6.10 | E | Raman and infrared | 27.3 | O 72%, S 16% |
| 14 | 203.5 | 6.10 | A | Raman and infrared | 18.6 | O 70%, Ga 21% |
| 15 | 215.7 | 6.47 | A | Raman and infrared | 20.2 | O 83%; turns SO₄ groups |
| 16 | 226.6 | 6.79 | E | Raman and infrared | 23.8 | O 74% |
| 17 | 234.4 | 7.03 | A | Raman and infrared | 20.4 | O 79% |
| 18 | 239.4 | 7.18 | A | Raman and infrared | 21.0 | O 84%; turns SO₄ groups |
| 19 | 261.9 | 7.85 | E | Raman and infrared | 30.0 | O 73% |
| 20 | 264.8 | 7.94 | A | Raman and infrared | 17.1 | O 69%, Cr 16% |
| 21 | 276.5 | 8.29 | E | Raman and infrared | 27.0 | O 82% |
| 22 | 291.3 | 8.73 | A | Raman and infrared | 18.0 | O 69%, S 17% |
| 23 | 291.9 | 8.75 | E | Raman and infrared | 19.6 | O 60%, Ga 18% |
| 24 | 301.4 | 9.04 | A | Raman and infrared | 14.9 | O 57%, Ga 26%, S 16% |
| 25 | 308.3 | 9.24 | E | Raman and infrared | 11.6 | O 54%, Ga 37% |
| 26 | 325.1 | 9.75 | A | Raman and infrared | 23.4 | O 72%, S 19%; shifts SO₄ groups |
| 27 | 346.1 | 10.38 | A | Raman and infrared | 5.0 | O 50%, Cr 41% |
| 28 | 350.8 | 10.52 | E | Raman and infrared | 9.5 | O 54%, Cr 35% |
| 29 | 358.8 | 10.76 | A | Raman and infrared | 6.7 | O 55%, Cr 37% |
| 30 | 372.8 | 11.17 | E | Raman and infrared | 5.4 | Cr 51%, O 43% |
| 31 | 438.5 | 13.15 | E | Raman and infrared | 23.7 | O 96%; bends SO₄ groups |
| 32 | 457.1 | 13.70 | E | Raman and infrared | 24.5 | O 94%; bends SO₄ groups |
| 33 | 462.4 | 13.86 | A | Raman and infrared | 13.9 | O 95%; bends SO₄ groups |
| 34 | 468.8 | 14.05 | E | Raman and infrared | 21.7 | O 96%; bends SO₄ groups |
| 35 | 473.0 | 14.18 | A | Raman and infrared | 13.2 | O 88%; bends SO₄ groups |
| 36 | 475.9 | 14.27 | A | Raman and infrared | 19.0 | O 97%; bends SO₄ groups |
| 37 | 487.8 | 14.62 | E | Raman and infrared | 21.5 | O 91%; bends SO₄ groups |
| 38 | 493.9 | 14.81 | A | Raman and infrared | 20.3 | O 89%; bends SO₄ groups |
| 39 | 589.0 | 17.66 | E | Raman and infrared | 28.5 | O 69%, S 30%; bends SO₄ groups |
| 40 | 595.2 | 17.84 | E | Raman and infrared | 29.1 | O 69%, S 29%; bends SO₄ groups |
| 41 | 603.1 | 18.08 | A | Raman and infrared | 18.0 | O 68%, S 28%; bends SO₄ groups |
| 42 | 606.8 | 18.19 | A | Raman and infrared | 17.7 | O 71%, S 28%; bends SO₄ groups |
| 43 | 624.4 | 18.72 | E | Raman and infrared | 25.0 | O 70%, S 27%; bends SO₄ groups |
| 44 | 624.8 | 18.73 | A | Raman and infrared | 27.3 | O 72%, S 28%; bends SO₄ groups |
| 45 | 629.8 | 18.88 | E | Raman and infrared | 27.8 | O 73%, S 23%; bends SO₄ groups |
| 46 | 633.3 | 18.99 | A | Raman and infrared | 30.3 | O 70%, S 24%; bends SO₄ groups |
| 47 | 660.5 | 19.80 | A | Raman and infrared | 26.9 | O 70%, S 30%; bends SO₄ groups |
| 48 | 664.5 | 19.92 | E | Raman and infrared | 29.4 | O 71%, S 27%; bends SO₄ groups |
| 49 | 679.4 | 20.37 | E | Raman and infrared | 30.7 | O 71%, S 24%; bends SO₄ groups |
| 50 | 686.6 | 20.58 | A | Raman and infrared | 31.1 | O 71%, S 22%; bends SO₄ groups |
| 51 | 1055.7 | 31.65 | E | Raman and infrared | 20.3 | O 92%; stretches S–O |
| 52 | 1061.8 | 31.83 | E | Raman and infrared | 21.2 | O 94%; stretches S–O |
| 53 | 1062.6 | 31.86 | A | Raman and infrared | 20.5 | O 93%; stretches S–O |
| 54 | 1077.4 | 32.30 | A | Raman and infrared | 20.3 | O 95%; stretches S–O |
| 55 | 1089.8 | 32.67 | E | Raman and infrared | 21.2 | O 63%, S 37%; stretches S–O out of phase |
| 56 | 1100.2 | 32.98 | E | Raman and infrared | 20.7 | O 62%, S 38%; stretches S–O out of phase |
| 57 | 1113.3 | 33.38 | A | Raman and infrared | 21.4 | O 66%, S 34%; stretches S–O out of phase |
| 58 | 1117.7 | 33.51 | E | Raman and infrared | 17.6 | O 60%, S 40%; stretches S–O out of phase |
| 59 | 1126.6 | 33.78 | A | Raman and infrared | 19.1 | O 59%, S 41%; stretches S–O out of phase |
| 60 | 1135.0 | 34.03 | E | Raman and infrared | 12.0 | O 61%, S 39%; stretches S–O out of phase |
| 61 | 1140.6 | 34.19 | E | Raman and infrared | 15.5 | O 60%, S 40%; stretches S–O out of phase |
| 62 | 1161.3 | 34.82 | E | Raman and infrared | 17.3 | O 59%, S 41%; stretches S–O out of phase |
| 63 | 1162.3 | 34.85 | A | Raman and infrared | 16.5 | O 59%, S 41%; stretches S–O out of phase |
| 64 | 1238.5 | 37.13 | A | Raman and infrared | 18.4 | O 63%, S 37%; stretches S–O out of phase |
| 65 | 1272.3 | 38.14 | A | Raman and infrared | 15.9 | O 62%, S 38%; stretches S–O out of phase |
| 66 | 1275.0 | 38.22 | A | Raman and infrared | 18.0 | O 60%, S 40%; stretches S–O out of phase |

The eigenvectors of the lowest and highest modes follow, weighted by mass and of unit length, with one partner of any degenerate set:

| Atom | 84 cm⁻¹ (E) | 107 cm⁻¹ (E) | 121 cm⁻¹ (A) | 1272 cm⁻¹ (A) | 1275 cm⁻¹ (A) |
| --- | --- | --- | --- | --- | --- |
| O1 | 0.081 0.036 -0.066 | 0.162 0.021 -0.141 | 0.056 0.344 -0.015 | -0.169 -0.011 -0.237 | 0.025 -0.007 0.063 |
| O2 | 0.200 0.095 0.188 | -0.014 -0.073 -0.097 | 0.270 -0.220 -0.016 | 0.075 0.152 -0.237 | -0.018 -0.018 0.063 |
| O3 | 0.089 0.168 -0.122 | 0.155 -0.178 0.238 | -0.326 -0.124 -0.016 | 0.094 -0.141 -0.237 | -0.006 0.025 0.063 |
| O4 | 0.070 -0.081 -0.147 | 0.005 0.019 -0.056 | -0.017 0.015 -0.152 | -0.039 0.081 -0.035 | 0.023 -0.082 0.040 |
| O5 | 0.031 -0.121 0.197 | 0.051 -0.014 0.094 | -0.005 -0.022 -0.152 | -0.050 -0.074 -0.035 | 0.060 0.061 0.040 |
| O6 | 0.015 -0.068 -0.050 | -0.001 -0.037 -0.039 | 0.022 0.007 -0.152 | 0.089 -0.006 -0.035 | -0.083 0.021 0.040 |
| O7 | -0.066 -0.028 0.069 | 0.077 0.078 -0.079 | -0.064 0.085 0.111 | 0.244 -0.089 0.056 | -0.046 0.004 -0.023 |
| O8 | -0.011 0.007 -0.086 | -0.032 0.059 0.095 | 0.106 0.013 0.111 | -0.199 -0.167 0.056 | 0.026 0.038 -0.023 |
| O9 | -0.069 0.037 0.017 | 0.039 -0.026 -0.016 | -0.042 -0.098 0.111 | -0.045 0.255 0.056 | 0.019 -0.042 -0.023 |
| O10 | 0.035 0.179 0.174 | -0.149 0.172 0.263 | -0.047 0.004 -0.023 | 0.018 -0.070 0.068 | -0.007 0.043 -0.065 |
| O11 | 0.047 0.147 -0.195 | -0.069 0.092 -0.103 | 0.020 -0.042 -0.023 | 0.051 0.051 0.068 | -0.034 -0.028 -0.065 |
| O12 | 0.013 0.153 0.022 | -0.178 0.063 -0.160 | 0.026 0.039 -0.023 | -0.070 0.019 0.068 | 0.041 -0.015 -0.065 |
| O13 | 0.051 0.000 -0.049 | 0.085 0.066 -0.092 | -0.071 0.054 0.138 | 0.095 -0.045 0.011 | 0.207 -0.072 0.053 |
| O14 | 0.019 -0.003 0.073 | -0.018 0.072 0.114 | 0.082 0.035 0.138 | -0.087 -0.060 0.011 | -0.166 -0.143 0.053 |
| O15 | 0.038 -0.029 -0.024 | 0.028 -0.021 -0.022 | -0.011 -0.088 0.138 | -0.008 0.105 0.012 | -0.041 0.215 0.053 |
| O16 | -0.051 -0.186 0.239 | 0.000 0.055 -0.097 | -0.024 -0.032 0.051 | -0.006 0.000 -0.024 | 0.082 0.072 0.119 |
| O17 | 0.001 -0.162 -0.019 | -0.143 -0.028 -0.139 | 0.040 -0.004 0.051 | 0.003 -0.005 -0.024 | -0.103 0.035 0.119 |
| O18 | -0.004 -0.219 -0.220 | -0.144 0.138 0.236 | -0.016 0.037 0.051 | 0.003 0.005 -0.024 | 0.021 -0.107 0.119 |
| O19 | -0.185 -0.058 -0.143 | -0.043 -0.091 -0.122 | 0.158 -0.213 -0.046 | 0.032 0.083 -0.100 | 0.070 0.135 -0.228 |
| O20 | -0.122 -0.146 0.070 | 0.130 -0.190 0.249 | -0.264 -0.030 -0.046 | 0.056 -0.069 -0.100 | 0.082 -0.128 -0.228 |
| O21 | -0.077 -0.047 0.073 | 0.130 0.010 -0.128 | 0.106 0.243 -0.046 | -0.088 -0.014 -0.100 | -0.152 -0.007 -0.228 |
| O22 | -0.043 0.085 0.152 | -0.076 0.057 0.043 | -0.012 0.017 -0.061 | 0.004 -0.037 0.017 | -0.060 0.141 -0.063 |
| O23 | -0.037 0.114 -0.225 | 0.048 0.012 0.051 | -0.009 -0.019 -0.061 | 0.030 0.021 0.017 | -0.092 -0.122 -0.063 |
| O24 | -0.014 0.095 0.072 | -0.053 -0.073 -0.094 | 0.021 0.001 -0.061 | -0.033 0.015 0.017 | 0.152 -0.018 -0.063 |
| S1 | -0.039 0.076 0.057 | -0.052 0.062 -0.043 | 0.086 0.087 -0.001 | 0.225 0.114 -0.013 | 0.077 -0.096 0.235 |
| S2 | -0.081 0.068 -0.076 | -0.053 -0.037 -0.112 | 0.033 -0.118 -0.001 | -0.014 -0.252 -0.013 | -0.122 -0.019 0.235 |
| S3 | -0.054 0.035 0.019 | 0.034 0.011 0.155 | -0.119 0.030 -0.001 | -0.211 0.138 -0.013 | 0.045 0.115 0.235 |
| S4 | 0.077 -0.057 0.110 | -0.004 -0.029 -0.083 | 0.070 -0.102 0.011 | -0.094 -0.147 0.182 | 0.024 -0.185 -0.164 |
| S5 | 0.047 -0.050 -0.049 | 0.046 -0.005 0.150 | -0.123 -0.009 0.011 | -0.081 0.155 0.182 | -0.172 0.071 -0.164 |
| S6 | 0.056 -0.079 -0.061 | 0.001 0.026 -0.067 | 0.054 0.111 0.011 | 0.174 -0.007 0.182 | 0.148 0.113 -0.164 |
| Cr1 | -0.030 -0.104 0.000 | 0.092 -0.094 0.000 | 0.000 0.000 0.140 | 0.000 0.000 0.008 | 0.000 0.000 -0.006 |
| Cr2 | 0.059 0.059 0.000 | -0.089 0.062 0.000 | 0.000 0.000 -0.200 | 0.000 0.000 0.000 | 0.000 0.000 -0.002 |
| Ga1 | -0.043 -0.101 0.000 | -0.129 0.041 0.000 | 0.000 0.000 -0.063 | 0.000 0.000 -0.001 | 0.000 0.000 0.000 |
| Ga2 | 0.009 0.160 0.000 | 0.149 -0.120 0.000 | 0.000 0.000 0.090 | 0.000 0.000 0.000 | 0.000 0.000 0.009 |

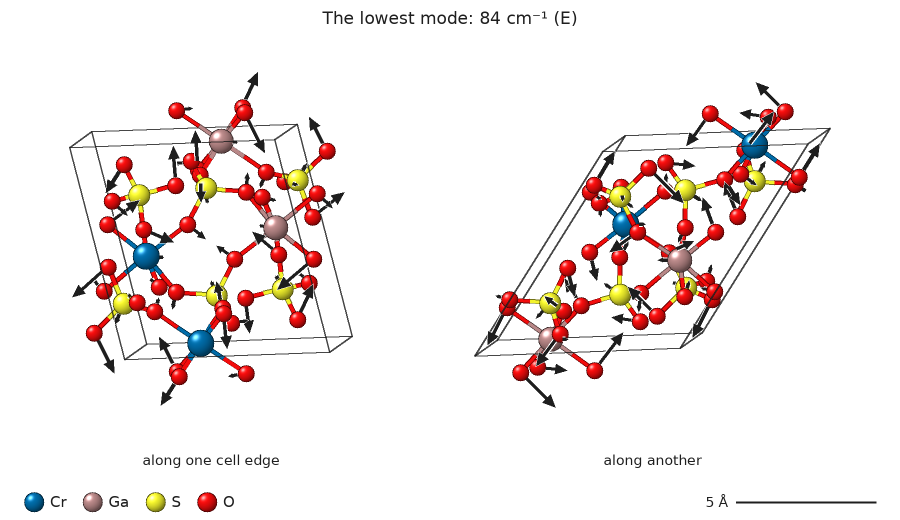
The lowest mode of ordering F1-3 (R3), at 84 cm⁻¹ (E). Its kinetic energy and motion: O 87%; turns SO₄ groups. One of its partners is drawn. The arrows give the atoms' displacements, much enlarged and seen along two edges of the cell. Those under 15% of the largest are left out.

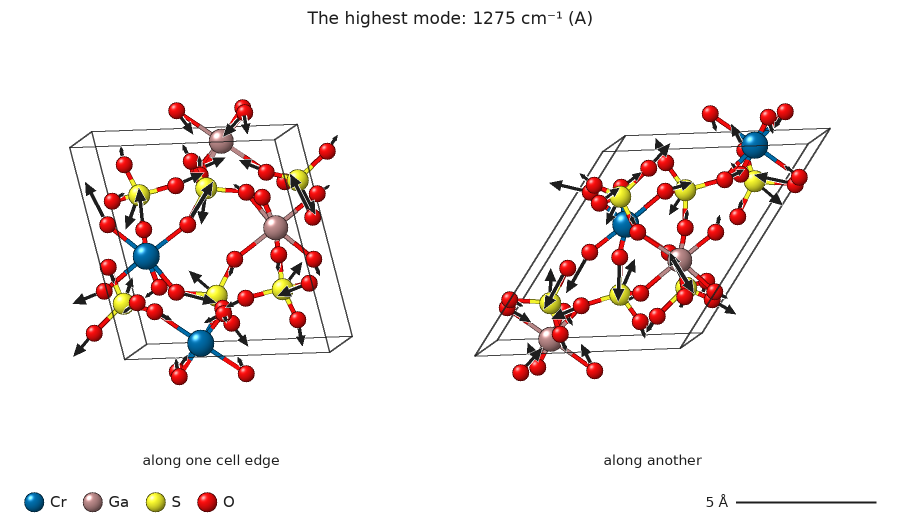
The highest mode of ordering F1-3 (R3), at 1275 cm⁻¹ (A). Its kinetic energy and motion: O 60%, S 40%; stretches S–O out of phase. The arrows give the atoms' displacements, much enlarged and seen along two edges of the cell. Those under 15% of the largest are left out.

#### Convergence and error bars

To test the settings, a mode was frozen in, by 0.03 Å for the atom that moves most, in both senses. The table has its normal coordinate Q in Å √amu, and the returned forces projected on it, in eV/(Å √amu). The frequency is 521.47 times the root of (F₋ − F₊)/2Q.

| Mode | k-mesh | Cutoff (eV) | Q | F₊ | F₋ | cm⁻¹ |
| --- | --- | --- | --- | --- | --- | --- |
| 373 cm⁻¹ (E) | 4×4×3 | 500 | 0.34278 | -0.175793 | 0.174709 | 372.87 |
| 373 cm⁻¹ (E) | 5×5×5 | 500 | 0.34278 | -0.175792 | 0.174710 | 372.87 |
| 373 cm⁻¹ (E) | 4×4×3 | 650 | 0.34278 | -0.175800 | 0.174720 | 372.88 |
| 1275 cm⁻¹ (A) | 4×4×3 | 500 | 0.43834 | -2.771129 | 2.502388 | 1278.96 |
| 1275 cm⁻¹ (A) | 5×5×5 | 500 | 0.43834 | -2.771126 | 2.502389 | 1278.96 |
| 1275 cm⁻¹ (A) | 4×4×3 | 650 | 0.43834 | -2.769628 | 2.502671 | 1278.82 |

So the mode at 373 cm⁻¹ (E) moves by 0.00 for the finer mesh, 0.01 for the higher cutoff, 0.11 for freezing the mode in place of single atoms and 0.23 for the noise in the force constants, which add in quadrature to ±0.3 cm⁻¹.

So the mode at 1275 cm⁻¹ (A) moves by 0.00 for the finer mesh, 0.15 for the higher cutoff, 4.00 for freezing the mode in place of single atoms and 0.24 for the noise in the force constants, which add in quadrature to ±4.1 cm⁻¹.

A frozen mode moves its atoms further than the force constants' step does, so in a stiff bond the change from freezing it is largely that longer step's anharmonicity, and overstates the error.

The error bars are numerical, and rounded up. They leave out the functional's own error, which is usually the larger, and all effects of temperature.

#### Against the learned potential

The search for structures calculated the same modes in its learned interatomic potential, which is neither PET-MAD nor PET-OMat, and returned the frequencies in the last column.

| Place | DFT (cm⁻¹) | Potential (cm⁻¹) |
| --- | --- | --- |
| 1 | 84 | 82 |
| 2 | 84 | 82 |
| 3 | 107 | 108 |
| 4 | 107 | 108 |
| 5 | 121 | 126 |
| 6 | 123 | 126 |
| 7 | 123 | 126 |
| 8 | 127 | 129 |
| 9 | 156 | 157 |
| 10 | 156 | 157 |
| 11 | 157 | 157 |
| 12 | 164 | 167 |
| 13 | 167 | 170 |
| 14 | 167 | 171 |
| 15 | 179 | 180 |
| 16 | 179 | 181 |
| 17 | 181 | 181 |
| 18 | 190 | 196 |
| 19 | 190 | 196 |
| 20 | 203 | 202 |
| 21 | 203 | 204 |
| 22 | 204 | 204 |
| 23 | 216 | 217 |
| 24 | 227 | 230 |
| 25 | 227 | 230 |
| 26 | 234 | 233 |
| 27 | 239 | 236 |
| 28 | 262 | 264 |
| 29 | 262 | 264 |
| 30 | 265 | 266 |
| 31 | 276 | 279 |
| 32 | 276 | 280 |
| 33 | 291 | 295 |
| 34 | 292 | 295 |
| 35 | 292 | 296 |
| 36 | 301 | 306 |
| 37 | 308 | 310 |
| 38 | 308 | 310 |
| 39 | 325 | 332 |
| 40 | 346 | 352 |
| 41 | 351 | 358 |
| 42 | 351 | 358 |
| 43 | 359 | 368 |
| 44 | 373 | 379 |
| 45 | 373 | 379 |
| 46 | 439 | 448 |
| 47 | 439 | 448 |
| 48 | 457 | 467 |
| 49 | 457 | 468 |
| 50 | 462 | 474 |
| 51 | 469 | 478 |
| 52 | 469 | 478 |
| 53 | 473 | 485 |
| 54 | 476 | 486 |
| 55 | 488 | 496 |
| 56 | 488 | 496 |
| 57 | 494 | 502 |
| 58 | 589 | 607 |
| 59 | 589 | 607 |
| 60 | 595 | 613 |
| 61 | 595 | 613 |
| 62 | 603 | 621 |
| 63 | 607 | 625 |
| 64 | 624 | 640 |
| 65 | 624 | 640 |
| 66 | 625 | 641 |
| 67 | 630 | 646 |
| 68 | 630 | 646 |
| 69 | 633 | 649 |
| 70 | 660 | 678 |
| 71 | 665 | 682 |
| 72 | 665 | 682 |
| 73 | 679 | 697 |
| 74 | 679 | 697 |
| 75 | 687 | 705 |
| 76 | 1056 | 1087 |
| 77 | 1056 | 1087 |
| 78 | 1062 | 1094 |
| 79 | 1062 | 1094 |
| 80 | 1063 | 1094 |
| 81 | 1077 | 1112 |
| 82 | 1090 | 1115 |
| 83 | 1090 | 1115 |
| 84 | 1100 | 1126 |
| 85 | 1100 | 1126 |
| 86 | 1113 | 1138 |
| 87 | 1118 | 1143 |
| 88 | 1118 | 1143 |
| 89 | 1127 | 1154 |
| 90 | 1135 | 1159 |
| 91 | 1135 | 1159 |
| 92 | 1141 | 1163 |
| 93 | 1141 | 1163 |
| 94 | 1161 | 1189 |
| 95 | 1161 | 1189 |
| 96 | 1162 | 1192 |
| 97 | 1239 | 1263 |
| 98 | 1272 | 1302 |
| 99 | 1275 | 1310 |

Paired in order of frequency, the learned potential's 99 optical modes differ from DFT's by 16 cm⁻¹ in root mean square, and by 35 at most. Above 100 cm⁻¹ the potential is 2.2% higher at the median. Its lowest is 82 cm⁻¹ and its highest 1310. Each method is on its own relaxed cell.

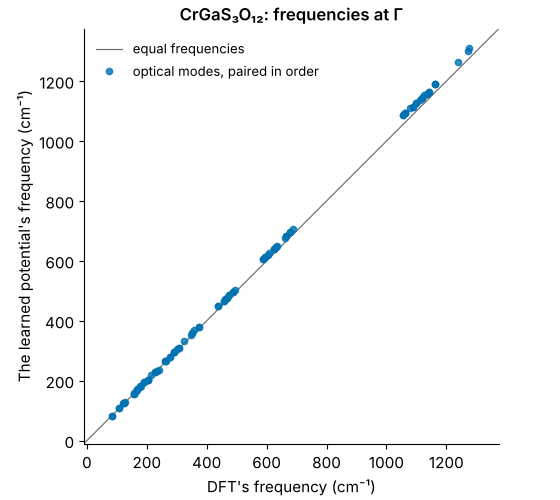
The optical frequencies at Γ of ordering F1-3 (R3), in the learned potential against DFT, paired in order of frequency and not by symmetry. An imaginary frequency is drawn as negative.

```
Our DFT code, r²SCAN+rVV10+U with spin, the search for a lower electronic state: 34 atoms (R-3 at rest), 3×3×3 k-points, 500 eV, 8 s on one NVIDIA GB200 GPU
Our DFT code, r²SCAN+rVV10+U with spin, a relaxation of the cell and the atoms: 34 atoms (R-3 at rest), 4×4×3 k-points, 500 eV, 38 s on one NVIDIA GB200 GPU
Our DFT code, r²SCAN+rVV10+U with spin, the forces and stress at rest: 34 atoms (R-3 at rest), 4×4×3 k-points, 500 eV, 7 s on one NVIDIA GB200 GPU
Our DFT code, r²SCAN+rVV10+U with spin, the forces of a displaced cell: 34 atoms (R-3 at rest), 4×4×3 k-points, 500 eV, 7 s (median of 34 runs) on one NVIDIA GB200 GPU
Our DFT code, r²SCAN+rVV10+U with spin, the forces of a frozen mode: 34 atoms (R-3 at rest), 4×4×3 k-points, 500 eV, 7 s (median of 4 runs) on one NVIDIA GB200 GPU
Our DFT code, r²SCAN+rVV10+U with spin, the forces of a frozen mode: 34 atoms (R-3 at rest), 5×5×5 k-points, 500 eV, 13 s (median of 4 runs) on one NVIDIA GB200 GPU
Our DFT code, r²SCAN+rVV10+U with spin, the forces of a frozen mode: 34 atoms (R-3 at rest), 4×4×3 k-points, 650 eV, 10 s (median of 4 runs) on one NVIDIA GB200 GPU
Our DFT code, r²SCAN+rVV10+U with spin, the search for a lower electronic state: 34 atoms (R3 at rest), 3×3×3 k-points, 500 eV, 10 s on one NVIDIA GB200 GPU
Our DFT code, r²SCAN+rVV10+U with spin, a relaxation of the cell and the atoms: 34 atoms (R3 at rest), 4×4×3 k-points, 500 eV, 35 s on one NVIDIA GB200 GPU
Our DFT code, r²SCAN+rVV10+U with spin, the forces and stress at rest: 34 atoms (R3 at rest), 4×4×3 k-points, 500 eV, 7 s on one NVIDIA GB200 GPU
Our DFT code, r²SCAN+rVV10+U with spin, the forces of a displaced cell: 34 atoms (R3 at rest), 4×4×3 k-points, 500 eV, 7 s (median of 68 runs) on one NVIDIA GB200 GPU
Our DFT code, r²SCAN+rVV10+U with spin, the forces of a frozen mode: 34 atoms (R3 at rest), 4×4×3 k-points, 500 eV, 7 s (median of 4 runs) on one NVIDIA GB200 GPU
Our DFT code, r²SCAN+rVV10+U with spin, the forces of a frozen mode: 34 atoms (R3 at rest), 5×5×5 k-points, 500 eV, 12 s (median of 4 runs) on one NVIDIA GB200 GPU
Our DFT code, r²SCAN+rVV10+U with spin, the forces of a frozen mode: 34 atoms (R3 at rest), 4×4×3 k-points, 650 eV, 9 s (median of 4 runs) on one NVIDIA GB200 GPU
```

### Limits

Only Γ was calculated, so these modes say nothing of distortions that enlarge the cell. They are harmonic, at 0 K.

## Raman spectrum: polymorph F1 of CrGaS3O12

Polymorph F1 of CrGaS3O12 has several orderings, and each that is calculated stands for those nearest to it. At 300 K, ordering F1-1 (R-3) stands for 51% and ordering F1-3 (R3) stands for 45% of the polymorph. Orderings that stand for the other 3% weren't taken further.

### Ordering F1-1 (R-3)

#### The Raman tensors

A vibration scatters light if it changes the polarisability. The modes are from r²SCAN+rVV10 with a Hubbard U of 3.38 eV on Cr. Each allowed mode was frozen in, by 0.03 Å for the atom that moves most and in both senses, and ε∞ was calculated for both in HSE06, in our DFT code, on a mesh of 3×3×2 k-points. The slope of the polarisability is V/4π times that of ε∞, and was averaged over the symmetry. This took the place of third-order perturbation theory, which was used only without spin.

The log of the vibrations tells of the spins and the U.

Our DFT code returned these values of ε∞, as xx, yy, zz, yz, xz and xy, with the normal coordinate Q in Å √amu:

| cm⁻¹ | Symmetry | Q | At +Q | At −Q |
| --- | --- | --- | --- | --- |
| 81.7 | Eg | 0.3884 | 2.770467 2.769661 2.736416 0.000072 -0.000652 0.000415 | 2.770566 2.769543 2.736401 0.000159 0.000993 -0.000555 |
| 81.7 | Eg | 0.4122 | 2.771168 2.769029 2.736456 -0.000703 0.000244 -0.000074 | 2.770142 2.770063 2.736458 0.001052 0.000159 -0.000179 |
| 124.9 | Eg | 0.4574 | 2.769753 2.770243 2.736343 -0.000150 0.000598 -0.001666 | 2.771241 2.768750 2.736340 0.000411 -0.000230 0.001460 |
| 124.9 | Eg | 0.4742 | 2.772145 2.767899 2.736374 -0.000279 -0.000101 -0.000856 | 2.768900 2.771121 2.736357 0.000593 0.000473 0.000678 |
| 129.0 | Ag | 0.5706 | 2.771085 2.770089 2.735961 0.000148 0.000182 -0.000095 | 2.770748 2.769731 2.737733 0.000139 0.000188 -0.000098 |
| 150.7 | Ag | 0.4935 | 2.771702 2.770683 2.733309 0.000143 0.000188 -0.000098 | 2.769258 2.768264 2.739144 0.000143 0.000182 -0.000095 |
| 162.9 | Eg | 0.4871 | 2.771284 2.769002 2.736427 -0.000305 0.001031 -0.000137 | 2.769959 2.770318 2.736421 0.000659 -0.000744 -0.000097 |
| 162.9 | Eg | 0.5014 | 2.770713 2.769620 2.736447 -0.000795 -0.000266 0.000603 | 2.770672 2.769656 2.736448 0.001011 0.000724 -0.000751 |
| 180.6 | Eg | 0.4877 | 2.769645 2.770729 2.736434 -0.000073 -0.001172 -0.001391 | 2.771726 2.768646 2.736435 0.000365 0.001598 0.001235 |
| 180.6 | Eg | 0.5430 | 2.772265 2.768331 2.736538 0.001674 -0.000094 -0.001272 | 2.769343 2.771240 2.736528 -0.001393 0.000395 0.001034 |
| 185.3 | Ag | 0.5496 | 2.771104 2.770119 2.732660 0.000140 0.000179 -0.000093 | 2.770352 2.769323 2.740232 0.000147 0.000191 -0.000100 |
| 203.5 | Ag | 0.5328 | 2.778216 2.777200 2.738412 0.000146 0.000186 -0.000097 | 2.764082 2.763082 2.734992 0.000141 0.000184 -0.000096 |
| 204.1 | Eg | 0.4119 | 2.770767 2.769226 2.736303 0.000559 0.000612 0.000689 | 2.770279 2.769717 2.736306 -0.000277 -0.000142 -0.000877 |
| 204.1 | Eg | 0.3828 | 2.769716 2.770193 2.736259 -0.000207 0.000531 0.000127 | 2.771175 2.768760 2.736271 0.000501 -0.000246 -0.000324 |
| 239.6 | Ag | 0.4012 | 2.761620 2.760623 2.726720 0.000137 0.000182 -0.000094 | 2.779673 2.778654 2.746372 0.000152 0.000188 -0.000099 |
| 265.8 | Ag | 0.4700 | 2.780480 2.779470 2.744917 0.000155 0.000187 -0.000099 | 2.761222 2.760220 2.727911 0.000132 0.000183 -0.000094 |
| 277.6 | Eg | 0.3695 | 2.771316 2.768684 2.736398 0.000136 0.000732 0.001095 | 2.769631 2.770370 2.736394 0.000375 -0.000309 -0.001343 |
| 277.6 | Eg | 0.4046 | 2.771923 2.768176 2.736463 0.000583 0.000281 -0.000991 | 2.769261 2.770852 2.736476 -0.000564 0.000026 0.000864 |
| 318.5 | Eg | 0.4773 | 2.773027 2.767196 2.736339 -0.002669 0.002517 -0.001955 | 2.768071 2.772153 2.736349 0.003034 -0.002009 0.001848 |
| 318.5 | Eg | 0.4605 | 2.772484 2.767693 2.736324 -0.002080 -0.002634 0.002253 | 2.768816 2.771348 2.736319 0.002297 0.002875 -0.002526 |
| 324.9 | Ag | 0.4656 | 2.779244 2.778253 2.742944 0.000145 0.000178 -0.000092 | 2.762693 2.761665 2.730696 0.000143 0.000193 -0.000101 |
| 351.5 | Ag | 0.4811 | 2.773363 2.772354 2.739842 0.000149 0.000186 -0.000098 | 2.767443 2.766442 2.731687 0.000138 0.000183 -0.000095 |
| 353.8 | Eg | 0.3940 | 2.772152 2.767736 2.736333 -0.004815 0.000505 0.000491 | 2.768576 2.771310 2.736333 0.005036 -0.000019 -0.000611 |
| 353.8 | Eg | 0.4050 | 2.771111 2.768794 2.736350 0.000443 0.005188 -0.001968 | 2.769981 2.769936 2.736352 -0.000087 -0.004941 0.001699 |
| 454.8 | Eg | 0.3795 | 2.769871 2.771182 2.736976 0.000377 0.003781 -0.003767 | 2.772268 2.768786 2.736962 -0.000164 -0.003366 0.003782 |
| 454.8 | Eg | 0.3790 | 2.767211 2.773812 2.736963 0.003730 -0.000118 0.001000 | 2.774769 2.766309 2.736971 -0.003369 0.000444 -0.001400 |
| 464.8 | Ag | 0.5396 | 2.759301 2.758284 2.744702 0.000163 0.000190 -0.000102 | 2.784641 2.783642 2.730870 0.000127 0.000181 -0.000092 |
| 479.5 | Ag | 0.4496 | 2.793178 2.792127 2.760523 0.000144 0.000195 -0.000102 | 2.750534 2.749569 2.714923 0.000144 0.000175 -0.000091 |
| 495.2 | Eg | 0.3905 | 2.771455 2.769677 2.736925 0.000194 0.001446 0.001237 | 2.770410 2.770743 2.736931 0.000342 -0.000952 -0.001396 |
| 495.2 | Eg | 0.3598 | 2.769860 2.771028 2.736791 -0.001071 0.000073 0.000375 | 2.772277 2.768614 2.736792 0.001147 0.000192 -0.000598 |
| 593.3 | Eg | 0.5465 | 2.784198 2.761934 2.738952 0.001223 -0.004121 -0.000775 | 2.763014 2.783088 2.738951 -0.000201 0.004661 -0.000033 |
| 593.3 | Eg | 0.5040 | 2.773370 2.771729 2.738512 0.003902 0.000761 0.009920 | 2.772693 2.772449 2.738514 -0.004234 -0.000531 -0.009593 |
| 605.9 | Ag | 0.5979 | 2.781128 2.780062 2.756287 0.000173 0.000199 -0.000106 | 2.767737 2.766775 2.723398 0.000121 0.000174 -0.000089 |
| 629.2 | Ag | 0.5463 | 2.776301 2.775298 2.726718 0.000145 0.000185 -0.000096 | 2.770036 2.769015 2.750946 0.000147 0.000187 -0.000098 |
| 629.7 | Eg | 0.4370 | 2.776279 2.767265 2.737920 0.004126 0.000276 -0.004427 | 2.768307 2.775272 2.737914 -0.003915 0.000361 0.004091 |
| 629.7 | Eg | 0.4168 | 2.776154 2.767037 2.737760 0.000212 0.003899 0.003777 | 2.768035 2.775158 2.737733 0.000150 -0.003770 -0.003841 |
| 667.2 | Eg | 0.4516 | 2.772695 2.772130 2.738734 -0.001323 -0.002823 0.003733 | 2.773406 2.771404 2.738722 0.000366 0.002630 -0.003073 |
| 667.2 | Eg | 0.4356 | 2.769324 2.775120 2.738531 0.003354 -0.000359 -0.000842 | 2.775884 2.768563 2.738550 -0.001904 0.001262 -0.000146 |
| 688.1 | Ag | 0.6027 | 2.771056 2.770046 2.735591 0.000148 0.000187 -0.000099 | 2.778443 2.777392 2.745872 0.000140 0.000193 -0.000098 |
| 1059.7 | Eg | 0.3361 | 2.772751 2.769105 2.737374 -0.004356 0.004316 0.002002 | 2.770242 2.771597 2.737376 0.004858 -0.004256 -0.002256 |
| 1059.7 | Eg | 0.3018 | 2.773066 2.768360 2.737139 0.003908 0.004437 -0.001196 | 2.769226 2.772119 2.737085 -0.003792 -0.003813 0.001052 |
| 1074.7 | Ag | 0.4114 | 2.794841 2.793801 2.764480 0.000148 0.000189 -0.000098 | 2.751733 2.750744 2.712501 0.000143 0.000184 -0.000097 |
| 1094.7 | Eg | 0.4375 | 2.781790 2.758415 2.736110 0.026209 0.008718 -0.000061 | 2.759544 2.780624 2.736088 -0.026076 -0.009058 0.000093 |
| 1094.7 | Eg | 0.4086 | 2.770607 2.769537 2.736115 -0.008123 0.024966 0.010202 | 2.770370 2.769672 2.736063 0.008543 -0.023977 -0.010591 |
| 1109.9 | Ag | 0.4213 | 2.800351 2.799296 2.748852 0.000151 0.000193 -0.000097 | 2.741440 2.740492 2.718761 0.000137 0.000175 -0.000094 |
| 1123.0 | Eg | 0.4181 | 2.791635 2.747820 2.736920 -0.007580 0.020212 -0.016886 | 2.748947 2.790181 2.736845 0.006583 -0.020243 0.016169 |
| 1123.0 | Eg | 0.3783 | 2.755072 2.784206 2.736729 0.018940 0.006778 -0.019137 | 2.785027 2.754338 2.736724 -0.017602 -0.006076 0.019370 |
| 1160.6 | Eg | 0.4339 | 2.757925 2.783001 2.737255 -0.005692 -0.026012 0.012825 | 2.784342 2.756684 2.737399 0.005461 0.026596 -0.012938 |
| 1160.6 | Eg | 0.4398 | 2.783952 2.757097 2.737365 -0.026202 0.005793 0.013237 | 2.757790 2.783183 2.737358 0.027027 -0.005638 -0.013512 |
| 1174.2 | Ag | 0.5294 | 2.787943 2.786925 2.723263 0.000122 0.000184 -0.000092 | 2.756369 2.755354 2.751714 0.000162 0.000187 -0.000100 |
| 1275.4 | Ag | 0.6164 | 2.801431 2.799989 2.788292 0.000179 0.000280 -0.000150 | 2.762638 2.761784 2.710840 0.000141 0.000141 -0.000070 |

So the Raman tensors, in Å²/√amu, are as follows, with one for each partner of a degenerate mode.

| cm⁻¹ | Symmetry | xx | yy | zz | yz | xz | xy |
| --- | --- | --- | --- | --- | --- | --- | --- |
| 81.7 | Eg | -0.004 | 0.004 | 0.000 | -0.004 | -0.070 | 0.041 |
| 81.7 | Eg | 0.041 | -0.041 | 0.000 | -0.070 | 0.004 | 0.004 |
| 124.9 | Eg | -0.053 | 0.053 | 0.000 | -0.020 | 0.030 | -0.112 |
| 124.9 | Eg | 0.112 | -0.112 | 0.000 | -0.030 | -0.020 | -0.053 |
| 129.0 | Ag | 0.010 | 0.010 | -0.051 | 0.000 | 0.000 | 0.000 |
| 150.7 | Ag | 0.081 | 0.081 | -0.194 | 0.000 | 0.000 | 0.000 |
| 162.9 | Eg | 0.044 | -0.044 | 0.000 | -0.033 | 0.059 | -0.001 |
| 162.9 | Eg | 0.001 | -0.001 | 0.000 | -0.059 | -0.033 | 0.044 |
| 180.6 | Eg | -0.070 | 0.070 | 0.000 | -0.015 | -0.093 | -0.088 |
| 180.6 | Eg | 0.088 | -0.088 | 0.000 | 0.093 | -0.015 | -0.070 |
| 185.3 | Ag | 0.023 | 0.023 | -0.226 | 0.000 | 0.000 | 0.000 |
| 203.5 | Ag | 0.435 | 0.435 | 0.105 | 0.000 | 0.000 | 0.000 |
| 204.1 | Eg | 0.019 | -0.019 | 0.000 | 0.033 | 0.030 | 0.062 |
| 204.1 | Eg | -0.062 | 0.062 | 0.000 | -0.030 | 0.033 | 0.019 |
| 239.6 | Ag | -0.738 | -0.738 | -0.804 | 0.000 | 0.000 | 0.000 |
| 265.8 | Ag | 0.673 | 0.673 | 0.594 | 0.000 | 0.000 | 0.000 |
| 277.6 | Eg | 0.075 | -0.075 | 0.000 | -0.011 | 0.046 | 0.108 |
| 277.6 | Eg | 0.108 | -0.108 | 0.000 | 0.046 | 0.011 | -0.075 |
| 318.5 | Eg | 0.170 | -0.170 | 0.000 | -0.196 | 0.156 | -0.131 |
| 318.5 | Eg | 0.131 | -0.131 | 0.000 | -0.156 | -0.196 | 0.170 |
| 324.9 | Ag | 0.584 | 0.584 | 0.432 | 0.000 | 0.000 | 0.000 |
| 351.5 | Ag | 0.202 | 0.202 | 0.278 | 0.000 | 0.000 | 0.000 |
| 353.8 | Eg | 0.149 | -0.149 | 0.000 | -0.411 | 0.022 | 0.046 |
| 353.8 | Eg | 0.046 | -0.046 | 0.000 | 0.022 | 0.411 | -0.149 |
| 454.8 | Eg | -0.104 | 0.104 | 0.000 | 0.024 | 0.308 | -0.326 |
| 454.8 | Eg | -0.326 | 0.326 | 0.000 | 0.308 | -0.024 | 0.104 |
| 464.8 | Ag | -0.771 | -0.771 | 0.421 | 0.000 | 0.000 | 0.000 |
| 479.5 | Ag | 1.556 | 1.556 | 1.666 | 0.000 | 0.000 | 0.000 |
| 495.2 | Eg | 0.044 | -0.044 | 0.000 | -0.006 | 0.101 | 0.110 |
| 495.2 | Eg | -0.110 | 0.110 | 0.000 | -0.101 | -0.006 | 0.044 |
| 593.3 | Eg | 0.636 | -0.636 | 0.000 | 0.042 | -0.264 | -0.023 |
| 593.3 | Eg | 0.023 | -0.023 | 0.000 | 0.264 | 0.042 | 0.636 |
| 605.9 | Ag | 0.366 | 0.366 | 0.903 | 0.000 | 0.000 | 0.000 |
| 629.2 | Ag | 0.189 | 0.189 | -0.728 | 0.000 | 0.000 | 0.000 |
| 629.7 | Eg | 0.300 | -0.300 | 0.000 | 0.302 | -0.003 | -0.320 |
| 629.7 | Eg | 0.320 | -0.320 | 0.000 | 0.003 | 0.302 | 0.300 |
| 667.2 | Eg | -0.026 | 0.026 | 0.000 | -0.061 | -0.198 | 0.247 |
| 667.2 | Eg | -0.247 | 0.247 | 0.000 | 0.198 | -0.061 | -0.026 |
| 688.1 | Ag | -0.201 | -0.201 | -0.280 | 0.000 | 0.000 | 0.000 |
| 1059.7 | Eg | 0.122 | -0.122 | 0.000 | -0.450 | 0.419 | 0.207 |
| 1059.7 | Eg | 0.207 | -0.207 | 0.000 | 0.419 | 0.450 | -0.122 |
| 1074.7 | Ag | 1.720 | 1.720 | 2.075 | 0.000 | 0.000 | 0.000 |
| 1094.7 | Eg | 0.835 | -0.835 | 0.000 | 1.965 | 0.668 | -0.007 |
| 1094.7 | Eg | 0.007 | -0.007 | 0.000 | -0.668 | 1.965 | 0.835 |
| 1109.9 | Ag | 2.294 | 2.294 | 1.173 | 0.000 | 0.000 | 0.000 |
| 1123.0 | Eg | 1.671 | -1.671 | 0.000 | -0.557 | 1.588 | -1.298 |
| 1123.0 | Eg | -1.298 | 1.298 | 0.000 | 1.588 | 0.557 | -1.671 |
| 1160.6 | Eg | -0.998 | 0.998 | 0.000 | -0.424 | -1.989 | 0.975 |
| 1160.6 | Eg | 0.975 | -0.975 | 0.000 | -1.989 | 0.424 | 0.998 |
| 1174.2 | Ag | 0.979 | 0.979 | -0.882 | 0.000 | 0.000 | 0.000 |
| 1275.4 | Ag | 1.026 | 1.026 | 2.063 | 0.000 | 0.000 | 0.000 |

#### The lines of a powder

A powder sees only a tensor's mean a and its anisotropy γ, summed in squares over any partners. The activity, here for each primitive cell, is 45a² + 7γ², and the depolarisation ratio is 3γ²/(45a² + 4γ²), which is 0.75 unless the mode keeps the whole symmetry. For the strongest line, at 479 cm⁻¹ (Ag), a² = 2.5364 and γ² = 0.0120 Å⁴/amu, so 45a² + 7γ² = 114.22. A line's area is the activity times (ν₀ − ν)⁴ (n + 1)/ν, where ν₀ is the laser's 18,797 cm⁻¹ and n is the mode's occupation, here 0.111 at 300 K. As the share of the light that is sent straight back, this line's is 42.2 × 10⁻⁹ per cm and steradian.

| cm⁻¹ | Symmetry | a² | γ² | Activity (Å⁴/amu) | Depolarisation | Area (strongest = 100) | Kinetic energy and motion |
| --- | --- | --- | --- | --- | --- | --- | --- |
| 81.7 | Eg | 0 | 0.0395 | 0.276 | 0.75 | 4.3 | O 87%; turns SO₄ groups |
| 124.9 | Eg | 0 | 0.100 | 0.702 | 0.75 | 5.1 | O 67%, S 19%; shifts SO₄ groups |
| 129.0 | Ag | 0.0001 | 0.0037 | 0.0308 | 0.57 | 0.2 | O 75%, Cr 18%; turns SO₄ groups |
| 150.7 | Ag | 0.0001 | 0.0757 | 0.535 | 0.74 | 2.8 | Ga 52%, O 32%, S 16% |
| 162.9 | Eg | 0 | 0.0394 | 0.276 | 0.75 | 1.3 | O 64%, Ga 18% |
| 180.6 | Eg | 0 | 0.129 | 0.905 | 0.75 | 3.5 | O 47%, Ga 25% |
| 185.3 | Ag | 0.0036 | 0.0622 | 0.597 | 0.45 | 2.2 | O 66%, S 30%; shifts SO₄ groups |
| 203.5 | Ag | 0.106 | 0.109 | 5.53 | 0.06 | 17.5 | O 71% |
| 204.1 | Eg | 0 | 0.0376 | 0.263 | 0.75 | 0.8 | O 70%, S 17% |
| 239.6 | Ag | 0.578 | 0.0043 | 26.1 | 0.00 | 63.3 | O 83% |
| 265.8 | Ag | 0.418 | 0.0062 | 18.9 | 0.00 | 38.9 | O 67%, Ga 19% |
| 277.6 | Eg | 0 | 0.118 | 0.825 | 0.75 | 1.6 | O 86% |
| 318.5 | Eg | 0 | 0.654 | 4.58 | 0.75 | 7.2 | O 54%, Ga 33% |
| 324.9 | Ag | 0.285 | 0.0232 | 13.0 | 0.01 | 19.8 | O 73%, S 20%; shifts SO₄ groups |
| 351.5 | Ag | 0.0517 | 0.0058 | 2.37 | 0.01 | 3.2 | O 47%, Cr 40% |
| 353.8 | Eg | 0 | 1.16 | 8.12 | 0.75 | 10.9 | O 54%, Cr 41% |
| 454.8 | Eg | 0 | 1.28 | 8.95 | 0.75 | 8.4 | O 95%; bends SO₄ groups |
| 464.8 | Ag | 0.140 | 1.42 | 16.2 | 0.36 | 14.8 | O 96%; bends SO₄ groups |
| 479.5 | Ag | 2.54 | 0.0120 | 114 | 0.00 | 100.0 | O 97%; bends SO₄ groups |
| 495.2 | Eg | 0 | 0.147 | 1.03 | 0.75 | 0.9 | O 89%; bends SO₄ groups |
| 593.3 | Eg | 0 | 2.86 | 20.0 | 0.75 | 13.2 | O 69%, S 29%; bends SO₄ groups |
| 605.9 | Ag | 0.297 | 0.288 | 15.4 | 0.06 | 9.9 | O 73%, S 27%; bends SO₄ groups |
| 629.2 | Ag | 0.0137 | 0.841 | 6.50 | 0.63 | 4.0 | O 71%, S 23%; bends SO₄ groups |
| 629.7 | Eg | 0 | 1.70 | 11.9 | 0.75 | 7.3 | O 73%, S 23%; bends SO₄ groups |
| 667.2 | Eg | 0 | 0.630 | 4.41 | 0.75 | 2.5 | O 71%, S 26%; bends SO₄ groups |
| 688.1 | Ag | 0.0516 | 0.0063 | 2.37 | 0.01 | 1.3 | O 70%, S 23%; bends SO₄ groups |
| 1059.7 | Eg | 0 | 2.61 | 18.3 | 0.75 | 5.8 | O 93%; stretches S–O |
| 1074.7 | Ag | 3.38 | 0.126 | 153 | 0.00 | 47.4 | O 91%; stretches S–O |
| 1094.7 | Eg | 0 | 30.0 | 210 | 0.75 | 63.6 | O 63%, S 37%; stretches S–O out of phase |
| 1109.9 | Ag | 3.69 | 1.26 | 175 | 0.02 | 51.9 | O 67%, S 33%; stretches S–O out of phase |
| 1123.0 | Eg | 0 | 43.9 | 307 | 0.75 | 89.9 | O 61%, S 39%; stretches S–O out of phase |
| 1160.6 | Eg | 0 | 36.5 | 256 | 0.75 | 71.7 | O 58%, S 42%; stretches S–O out of phase |
| 1174.2 | Ag | 0.129 | 3.47 | 30.1 | 0.53 | 8.3 | O 59%, S 41%; stretches S–O out of phase |
| 1275.4 | Ag | 1.88 | 1.08 | 92.2 | 0.04 | 22.9 | O 60%, S 40%; stretches S–O out of phase |

The Raman tensors are static ones, which hold for a laser well below the crystal's electronic transitions. The laser's 2.33 eV is 1.81 eV below the smallest calculated gap. A band gap doesn't give the energies of any transitions within the d shell of Cr, which can lie below it. One near the laser's energy could change the lines' strengths.

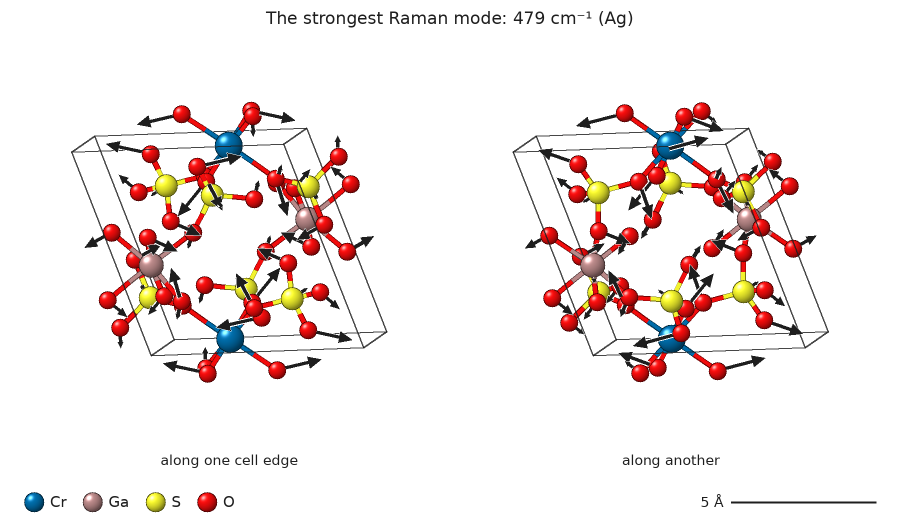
The strongest Raman mode of ordering F1-1 (R-3), at 479 cm⁻¹ (Ag). Its kinetic energy and motion: O 97%; bends SO₄ groups. The arrows give the atoms' displacements, much enlarged and seen along two edges of the cell. Those under 15% of the largest are left out.

With each line a Lorentzian of 6 cm⁻¹, an assumed width, the spectrum's peaks are as follows, in % of the tallest.

| cm⁻¹ | Height |
| --- | --- |
| 82 | 4.4 |
| 125 | 5.3 |
| 151 | 3.2 |
| 163 | 1.8 |
| 181 | 4.7 |
| 184 | 4.1 |
| 204 | 18.8 |
| 240 | 63.5 |
| 266 | 39.7 |
| 325 | 21.3 |
| 354 | 13.4 |
| 455 | 11.1 |
| 465 | 19.5 |
| 480 | 100.0 |
| 593 | 13.8 |
| 606 | 10.8 |
| 630 | 11.4 |
| 667 | 2.7 |
| 688 | 1.4 |
| 1060 | 8.5 |
| 1075 | 49.4 |
| 1095 | 67.3 |
| 1110 | 58.9 |
| 1123 | 93.1 |
| 1160 | 72.5 |
| 1174 | 12.2 |
| 1275 | 22.8 |

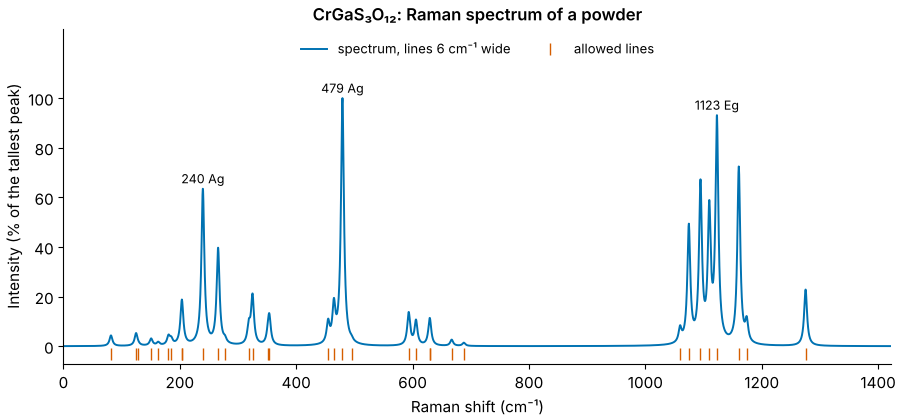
The Stokes Raman spectrum of a powder of ordering F1-1 (R-3), for a laser at 532 nm and 300 K, with resonance left out, with an assumed width of 6 cm⁻¹. The ticks mark every real line that symmetry allows.

#### Error bars

Strong modes were repeated from a mesh of 3×3×3, which returned:

| cm⁻¹ | Symmetry | Q | At +Q | At −Q |
| --- | --- | --- | --- | --- |
| 1123.0 | Eg | 0.4181 | 2.791625 2.748761 2.738542 -0.007768 0.020025 -0.016780 | 2.748939 2.791236 2.738503 0.006486 -0.020424 0.016254 |
| 479.5 | Ag | 0.4496 | 2.793169 2.793169 2.762221 0.000000 0.000000 0.000000 | 2.750525 2.750525 2.716505 0.000000 0.000000 0.000000 |

For the mode at 1123 cm⁻¹ (Eg), the tensor above, which is averaged over the symmetry, has a summed square of 14.62 Å⁴/amu. Times (8πQ/V)², with V = 412.71 Å³, that is 0.009475 for the change in ε∞. The repeat gives 0.009487, which differs by 1%, rounded up. For the mode at 479 cm⁻¹ (Ag), the tensor above, which is averaged over the symmetry, has a summed square of 7.617 Å⁴/amu. Times (8πQ/V)², with V = 412.71 Å³, that is 0.005709 for the change in ε∞. The repeat gives 0.005727, which differs by 1%, rounded up. The areas are uncertain by about as much.

The error bars are numerical, and rounded up. They leave out the functional's own error, which is usually the larger, and all effects of temperature.

### Ordering F1-3 (R3)

#### The Raman tensors

A vibration scatters light if it changes the polarisability. The modes are from r²SCAN+rVV10 with a Hubbard U of 3.38 eV on Cr. Each allowed mode was frozen in, by 0.03 Å for the atom that moves most and in both senses, and ε∞ was calculated for both in HSE06, in our DFT code, on a mesh of 3×3×2 k-points. The slope of the polarisability is V/4π times that of ε∞, and was averaged over the symmetry. This took the place of third-order perturbation theory, which was used only without spin.

The log of the vibrations tells of the spins and the U.

Our DFT code returned these values of ε∞, as xx, yy, zz, yz, xz and xy, with the normal coordinate Q in Å √amu:

| cm⁻¹ | Symmetry | Q | At +Q | At −Q |
| --- | --- | --- | --- | --- |
| 83.8 | E | 0.3869 | 2.768337 2.769574 2.755444 -0.000560 0.000413 -0.000813 | 2.769005 2.768918 2.755452 0.000166 -0.000901 0.000049 |
| 83.8 | E | 0.3492 | 2.769067 2.768725 2.755377 -0.000778 -0.000609 -0.000758 | 2.768295 2.769495 2.755377 0.000410 0.000050 -0.000164 |
| 107.0 | E | 0.3449 | 2.768427 2.769304 2.755321 -0.000022 -0.000168 -0.000686 | 2.768820 2.768919 2.755325 -0.000404 -0.000392 -0.000220 |
| 107.0 | E | 0.3559 | 2.768875 2.768893 2.755341 -0.000281 -0.000050 -0.000595 | 2.768391 2.769374 2.755339 -0.000049 -0.000442 -0.000197 |
| 121.0 | A | 0.3442 | 2.767335 2.767823 2.756161 -0.000191 -0.000258 -0.000426 | 2.770003 2.770505 2.754655 -0.000189 -0.000270 -0.000425 |
| 123.3 | E | 0.4660 | 2.769329 2.768456 2.755394 -0.000126 0.000451 -0.001132 | 2.767946 2.769830 2.755388 -0.000280 -0.000951 0.000307 |
| 123.3 | E | 0.4357 | 2.769287 2.768419 2.755346 -0.000832 -0.000206 0.000205 | 2.767941 2.769778 2.755354 0.000475 -0.000346 -0.001078 |
| 127.0 | A | 0.4715 | 2.769565 2.770060 2.755315 -0.000189 -0.000266 -0.000425 | 2.768092 2.768586 2.755802 -0.000190 -0.000262 -0.000426 |
| 156.0 | E | 0.4947 | 2.768461 2.769644 2.755498 -0.001707 -0.000239 -0.002053 | 2.769094 2.769001 2.755491 0.001286 -0.000289 0.001123 |
| 156.0 | E | 0.5024 | 2.767232 2.770901 2.755511 -0.000148 0.001253 -0.000064 | 2.770452 2.767670 2.755505 -0.000189 -0.001780 -0.000706 |
| 156.8 | A | 0.4537 | 2.767772 2.768272 2.754895 -0.000191 -0.000269 -0.000427 | 2.769508 2.769997 2.755597 -0.000189 -0.000258 -0.000424 |
| 164.4 | A | 0.5322 | 2.767741 2.768231 2.756425 -0.000186 -0.000262 -0.000419 | 2.769958 2.770457 2.754564 -0.000194 -0.000265 -0.000432 |
| 167.4 | E | 0.4698 | 2.770292 2.767929 2.755548 -0.000345 -0.000016 -0.001392 | 2.767448 2.770782 2.755556 -0.000023 -0.000560 0.000544 |
| 167.4 | E | 0.4394 | 2.767902 2.770209 2.755495 0.000063 -0.000090 -0.001757 | 2.769696 2.768396 2.755487 -0.000453 -0.000395 0.000902 |
| 178.8 | E | 0.5033 | 2.768331 2.769710 2.755401 -0.000161 -0.000079 -0.000034 | 2.769219 2.768822 2.755405 -0.000276 -0.000415 -0.000809 |
| 178.8 | E | 0.4684 | 2.768363 2.769577 2.755359 -0.000325 -0.000221 -0.000840 | 2.769073 2.768856 2.755357 -0.000005 -0.000336 -0.000019 |
| 180.6 | A | 0.4921 | 2.768010 2.768503 2.754263 -0.000188 -0.000265 -0.000421 | 2.769697 2.770193 2.756592 -0.000192 -0.000262 -0.000430 |
| 190.3 | E | 0.3178 | 2.769323 2.768476 2.755402 0.000168 0.000216 -0.000550 | 2.767962 2.769831 2.755400 -0.000535 -0.000819 -0.000265 |
| 190.3 | E | 0.3161 | 2.768512 2.769276 2.755399 0.000322 -0.000574 -0.001114 | 2.768800 2.768991 2.755397 -0.000715 0.000120 0.000228 |
| 203.4 | E | 0.3596 | 2.768086 2.769549 2.755314 -0.000589 -0.001165 -0.001239 | 2.769040 2.768572 2.755301 0.000233 0.000582 0.000426 |
| 203.4 | E | 0.3628 | 2.767719 2.769907 2.755307 -0.001086 0.000174 0.000041 | 2.769420 2.768214 2.755316 0.000682 -0.000645 -0.000932 |
| 203.5 | A | 0.4887 | 2.773777 2.774281 2.759135 -0.000191 -0.000274 -0.000427 | 2.764195 2.764681 2.751997 -0.000189 -0.000254 -0.000424 |
| 215.7 | A | 0.4496 | 2.766550 2.767036 2.754395 -0.000186 -0.000255 -0.000420 | 2.771659 2.772164 2.757108 -0.000193 -0.000274 -0.000431 |
| 226.6 | E | 0.4138 | 2.768761 2.769323 2.755416 0.000949 0.000106 0.000756 | 2.768824 2.769269 2.755416 -0.001222 -0.000596 -0.001627 |
| 226.6 | E | 0.3757 | 2.769805 2.768129 2.755353 0.000086 -0.001267 -0.000396 | 2.767647 2.770298 2.755356 -0.000554 0.000708 -0.000439 |
| 234.4 | A | 0.4422 | 2.772161 2.772659 2.759633 -0.000193 -0.000272 -0.000427 | 2.765699 2.766190 2.751642 -0.000187 -0.000256 -0.000425 |
| 239.4 | A | 0.4238 | 2.780126 2.780625 2.764253 -0.000200 -0.000273 -0.000435 | 2.757959 2.758451 2.746905 -0.000181 -0.000255 -0.000418 |
| 261.9 | E | 0.4755 | 2.768502 2.769428 2.755430 -0.001811 0.000380 -0.000848 | 2.769016 2.768913 2.755431 0.001220 -0.000909 0.000045 |
| 261.9 | E | 0.4632 | 2.768219 2.769664 2.755408 0.000539 0.001214 -0.000201 | 2.769102 2.768804 2.755417 -0.000717 -0.001740 -0.000695 |
| 264.8 | A | 0.4145 | 2.761052 2.761542 2.748483 -0.000185 -0.000254 -0.000422 | 2.776735 2.777234 2.762330 -0.000195 -0.000274 -0.000429 |
| 276.5 | E | 0.3928 | 2.768581 2.769209 2.755431 -0.000576 -0.000345 -0.001713 | 2.768653 2.769140 2.755434 0.000376 -0.000068 0.000801 |
| 276.5 | E | 0.3519 | 2.767491 2.770188 2.755359 -0.000390 0.000113 -0.000367 | 2.769747 2.767939 2.755362 -0.000135 -0.000733 -0.000435 |
| 291.3 | A | 0.3791 | 2.767506 2.767995 2.755198 -0.000192 -0.000266 -0.000422 | 2.770230 2.770731 2.755691 -0.000187 -0.000262 -0.000430 |
| 291.9 | E | 0.3317 | 2.768741 2.768922 2.755311 0.000567 -0.000351 0.001146 | 2.768318 2.769349 2.755313 -0.000955 -0.000276 -0.001986 |
| 291.9 | E | 0.3448 | 2.767033 2.770661 2.755328 -0.000144 0.000578 -0.000210 | 2.770293 2.767412 2.755335 -0.000226 -0.000998 -0.000654 |
| 301.4 | A | 0.4653 | 2.769894 2.770390 2.757292 -0.000190 -0.000270 -0.000424 | 2.767781 2.768274 2.753748 -0.000190 -0.000258 -0.000428 |
| 308.3 | E | 0.4261 | 2.769494 2.768553 2.755417 0.001928 0.004031 -0.001385 | 2.768055 2.770011 2.755430 -0.002217 -0.004611 0.000635 |
| 308.3 | E | 0.4158 | 2.769742 2.768269 2.755405 -0.004454 0.001786 0.000233 | 2.767792 2.770231 2.755406 0.003988 -0.002265 -0.001182 |
| 325.1 | A | 0.4679 | 2.776765 2.777270 2.762969 -0.000190 -0.000275 -0.000426 | 2.761516 2.762003 2.749145 -0.000191 -0.000254 -0.000428 |
| 346.1 | A | 0.3373 | 2.767200 2.767695 2.752662 -0.000187 -0.000260 -0.000424 | 2.769839 2.770333 2.757235 -0.000192 -0.000268 -0.000426 |
| 350.8 | E | 0.3396 | 2.770254 2.766972 2.755179 -0.002117 -0.000478 0.000384 | 2.766420 2.770817 2.755183 0.001812 -0.000131 -0.001345 |
| 350.8 | E | 0.3243 | 2.769230 2.768014 2.755177 -0.000389 0.001654 -0.002209 | 2.767566 2.769655 2.755166 -0.000058 -0.002107 0.001460 |
| 358.8 | A | 0.3614 | 2.768992 2.769481 2.758517 -0.000190 -0.000262 -0.000423 | 2.768269 2.768767 2.751771 -0.000189 -0.000264 -0.000427 |
| 372.8 | E | 0.3428 | 2.771571 2.765909 2.755185 -0.001854 -0.000534 -0.000677 | 2.765324 2.772165 2.755191 0.001498 0.000001 -0.000265 |
| 372.8 | E | 0.3428 | 2.768334 2.769143 2.755186 -0.000463 0.001412 -0.003507 | 2.768751 2.768739 2.755189 0.000060 -0.001932 0.002749 |
| 438.5 | E | 0.3488 | 2.768832 2.769641 2.755780 -0.000823 -0.000023 -0.001446 | 2.769224 2.769245 2.755774 0.000389 -0.000500 0.000472 |
| 438.5 | E | 0.3730 | 2.768004 2.770645 2.755881 0.000095 0.000387 -0.000145 | 2.770057 2.768589 2.755878 -0.000414 -0.000920 -0.000566 |
| 457.1 | E | 0.3574 | 2.765312 2.773387 2.755945 0.002170 0.000468 -0.002900 | 2.772890 2.765790 2.755934 -0.002481 -0.000997 0.002146 |
| 457.1 | E | 0.4086 | 2.772214 2.766936 2.756211 -0.001087 0.002396 -0.004827 | 2.766414 2.772703 2.756201 0.000616 -0.002924 0.003845 |
| 462.4 | A | 0.3892 | 2.761771 2.762268 2.757208 -0.000197 -0.000271 -0.000430 | 2.776871 2.777363 2.754985 -0.000183 -0.000257 -0.000421 |
| 468.8 | E | 0.3673 | 2.767575 2.771285 2.755966 0.000630 -0.001632 0.001340 | 2.770711 2.768137 2.755954 -0.000704 0.000928 -0.001951 |
| 468.8 | E | 0.3426 | 2.767575 2.771076 2.755849 0.000871 0.000423 -0.002000 | 2.770639 2.768000 2.755841 -0.001518 -0.000798 0.000939 |
| 473.0 | A | 0.3643 | 2.773947 2.774448 2.753251 -0.000186 -0.000261 -0.000426 | 2.764427 2.764917 2.758770 -0.000194 -0.000267 -0.000426 |
| 475.9 | A | 0.4119 | 2.751815 2.752307 2.736570 -0.000186 -0.000272 -0.000414 | 2.787413 2.787911 2.776372 -0.000195 -0.000257 -0.000438 |
| 487.8 | E | 0.3742 | 2.768659 2.770058 2.755890 0.001597 0.002336 0.000023 | 2.769417 2.769303 2.755898 -0.001829 -0.002754 -0.001057 |
| 487.8 | E | 0.3494 | 2.769598 2.768943 2.755795 0.002120 -0.001910 0.000010 | 2.768564 2.769952 2.755780 -0.002630 0.001285 -0.000701 |
| 493.9 | A | 0.4506 | 2.770208 2.770702 2.758654 -0.000194 -0.000264 -0.000429 | 2.768843 2.769339 2.754026 -0.000186 -0.000264 -0.000423 |
| 589.0 | E | 0.4603 | 2.771725 2.770271 2.757204 -0.001448 -0.001563 -0.000268 | 2.770207 2.771790 2.757201 0.000499 0.001829 -0.000340 |
| 589.0 | E | 0.4749 | 2.770640 2.771669 2.757352 0.001877 -0.001692 0.000219 | 2.770710 2.771595 2.757333 -0.001653 0.000312 -0.001337 |
| 595.2 | E | 0.4987 | 2.779179 2.763731 2.757586 0.001518 0.002892 0.001124 | 2.763265 2.779618 2.757570 -0.001315 -0.003621 -0.002016 |
| 595.2 | E | 0.5132 | 2.772960 2.770289 2.757738 0.002839 -0.001610 -0.008582 | 2.769723 2.773487 2.757714 -0.003843 0.001286 0.007763 |
| 603.1 | A | 0.4487 | 2.771980 2.772484 2.762404 -0.000198 -0.000275 -0.000435 | 2.769158 2.769646 2.751467 -0.000184 -0.000255 -0.000419 |
| 606.8 | A | 0.4572 | 2.775491 2.775993 2.767702 -0.000204 -0.000280 -0.000437 | 2.765899 2.766391 2.747087 -0.000177 -0.000252 -0.000417 |
| 624.4 | E | 0.3391 | 2.768557 2.771125 2.756224 -0.000851 0.001814 0.000276 | 2.770475 2.769224 2.756227 0.000907 -0.002498 -0.001403 |
| 624.4 | E | 0.3439 | 2.768862 2.770898 2.756258 -0.002598 -0.001074 -0.001255 | 2.770566 2.769191 2.756256 0.001768 0.000702 0.000682 |
| 624.8 | A | 0.5713 | 2.772266 2.772763 2.759884 -0.000194 -0.000275 -0.000425 | 2.772099 2.772600 2.758018 -0.000189 -0.000258 -0.000433 |
| 629.8 | E | 0.3942 | 2.772799 2.768009 2.756697 0.000997 -0.000250 0.002192 | 2.767306 2.773501 2.756695 -0.001488 -0.000607 -0.002887 |
| 629.8 | E | 0.3730 | 2.772461 2.767971 2.756535 0.000033 -0.001297 -0.003095 | 2.767660 2.772774 2.756514 -0.000316 0.001060 0.002099 |
| 633.3 | A | 0.5709 | 2.771537 2.772042 2.774630 -0.000190 -0.000266 -0.000432 | 2.771716 2.772208 2.742077 -0.000193 -0.000267 -0.000425 |
| 660.5 | A | 0.5965 | 2.776523 2.777040 2.759900 -0.000193 -0.000271 -0.000440 | 2.769713 2.770198 2.760067 -0.000192 -0.000263 -0.000422 |
| 664.5 | E | 0.4634 | 2.768721 2.773981 2.757890 0.001483 -0.000689 -0.001270 | 2.772892 2.769791 2.757885 -0.000656 0.000863 0.000240 |
| 664.5 | E | 0.4533 | 2.770511 2.771936 2.757755 -0.001533 -0.001660 0.001694 | 2.772004 2.770465 2.757779 -0.000010 0.000454 -0.002387 |
| 679.4 | E | 0.4527 | 2.773380 2.768965 2.757644 -0.002648 -0.002076 -0.000120 | 2.768939 2.773404 2.757657 0.001625 0.000670 -0.000324 |
| 679.4 | E | 0.4225 | 2.770494 2.771210 2.757322 -0.001194 0.002108 -0.002687 | 2.770284 2.771388 2.757313 0.001369 -0.001873 0.001467 |
| 686.6 | A | 0.5811 | 2.770993 2.771480 2.750426 -0.000191 -0.000258 -0.000427 | 2.773856 2.774374 2.768282 -0.000195 -0.000274 -0.000440 |
| 1055.7 | E | 0.3149 | 2.766692 2.772873 2.756241 -0.001377 -0.004632 -0.002104 | 2.772394 2.767156 2.756219 0.000948 0.004204 0.001223 |
| 1055.7 | E | 0.3405 | 2.767905 2.772029 2.756424 -0.004926 0.000931 0.002666 | 2.771523 2.768454 2.756437 0.004600 -0.001579 -0.003493 |
| 1061.8 | E | 0.3136 | 2.767262 2.772398 2.756434 -0.002289 0.002918 -0.001483 | 2.771844 2.767821 2.756470 0.001777 -0.003354 0.000876 |
| 1061.8 | E | 0.3193 | 2.768442 2.771298 2.756508 0.003072 0.001757 0.001774 | 2.770875 2.768895 2.756501 -0.003318 -0.002389 -0.002889 |
| 1062.6 | A | 0.4102 | 2.770479 2.770983 2.755963 -0.000197 -0.000269 -0.000435 | 2.770721 2.771221 2.757266 -0.000186 -0.000266 -0.000426 |
| 1077.4 | A | 0.4411 | 2.742570 2.743037 2.726800 -0.000182 -0.000247 -0.000409 | 2.801305 2.801838 2.790395 -0.000203 -0.000288 -0.000452 |
| 1089.8 | E | 0.4125 | 2.768539 2.768927 2.755349 -0.011129 -0.015302 -0.010864 | 2.768657 2.768797 2.755330 0.010765 0.014875 0.010165 |
| 1089.8 | E | 0.3639 | 2.759085 2.778363 2.755293 -0.013527 0.009388 -0.000432 | 2.777649 2.759725 2.755265 0.013136 -0.009999 -0.000538 |
| 1100.2 | E | 0.3691 | 2.774092 2.763485 2.755434 0.005694 -0.011253 -0.012675 | 2.763428 2.774025 2.755375 -0.005967 0.010162 0.011505 |
| 1100.2 | E | 0.4057 | 2.754993 2.782658 2.755501 -0.012058 -0.006297 -0.006029 | 2.781481 2.756019 2.755451 0.011547 0.006446 0.005558 |
| 1113.3 | A | 0.5088 | 2.746582 2.747026 2.735973 -0.000185 -0.000235 -0.000400 | 2.792678 2.793228 2.767537 -0.000194 -0.000300 -0.000450 |
| 1117.7 | E | 0.3819 | 2.771270 2.766091 2.755528 0.004662 0.002642 -0.015277 | 2.766084 2.771118 2.755475 -0.004646 -0.002941 0.013850 |
| 1117.7 | E | 0.4316 | 2.751618 2.785746 2.755638 0.002731 -0.005662 -0.002920 | 2.784465 2.752772 2.755606 -0.003618 0.004839 0.002800 |
| 1126.6 | A | 0.5318 | 2.748801 2.749296 2.759384 -0.000185 -0.000263 -0.000420 | 2.790096 2.790590 2.749119 -0.000196 -0.000261 -0.000434 |
| 1135.0 | E | 0.2699 | 2.777843 2.759570 2.755287 -0.003841 0.008600 -0.006626 | 2.758977 2.778440 2.755296 0.003291 -0.008840 0.005611 |
| 1135.0 | E | 0.2538 | 2.774223 2.763150 2.755252 -0.008326 -0.003740 0.008512 | 2.762764 2.774649 2.755278 0.008096 0.002959 -0.009218 |
| 1140.6 | E | 0.3521 | 2.780605 2.756118 2.755711 -0.021086 -0.010141 0.003430 | 2.755680 2.780835 2.755630 0.021582 0.009706 -0.003583 |
| 1140.6 | E | 0.3719 | 2.764239 2.772268 2.755740 0.009870 -0.022859 0.012280 | 2.771645 2.764957 2.755748 -0.011228 0.022231 -0.013908 |
| 1161.3 | E | 0.3676 | 2.767005 2.771307 2.755920 0.011660 0.011703 0.000737 | 2.770967 2.767381 2.755961 -0.012270 -0.012154 -0.001309 |
| 1161.3 | E | 0.3803 | 2.769931 2.768439 2.755994 0.012308 -0.012709 0.001451 | 2.767837 2.770622 2.756021 -0.012446 0.012099 -0.002611 |
| 1162.3 | A | 0.4378 | 2.757754 2.758247 2.767219 -0.000196 -0.000265 -0.000431 | 2.780812 2.781311 2.742508 -0.000183 -0.000260 -0.000423 |
| 1238.5 | A | 0.4632 | 2.768958 2.769483 2.753504 -0.000191 -0.000301 -0.000429 | 2.776735 2.777238 2.764994 -0.000211 -0.000249 -0.000464 |
| 1272.3 | A | 0.4117 | 2.783006 2.783578 2.772566 -0.000229 -0.000272 -0.000517 | 2.762810 2.763277 2.746048 -0.000170 -0.000269 -0.000383 |
| 1275.0 | A | 0.4383 | 2.778002 2.778547 2.754046 -0.000189 -0.000303 -0.000439 | 2.770550 2.771050 2.769257 -0.000207 -0.000257 -0.000454 |

So the Raman tensors, in Å²/√amu, are as follows, with one for each partner of a degenerate mode.

| cm⁻¹ | Symmetry | xx | yy | zz | yz | xz | xy |
| --- | --- | --- | --- | --- | --- | --- | --- |
| 83.8 | E | -0.028 | 0.028 | 0.000 | -0.031 | 0.056 | -0.036 |
| 83.8 | E | 0.036 | -0.036 | 0.000 | -0.056 | -0.031 | -0.028 |
| 107.0 | E | -0.018 | 0.018 | 0.000 | 0.018 | 0.011 | -0.022 |
| 107.0 | E | 0.022 | -0.022 | 0.000 | -0.011 | 0.018 | -0.018 |
| 121.0 | A | -0.128 | -0.128 | 0.072 | 0.000 | 0.000 | 0.000 |
| 123.3 | E | 0.048 | -0.048 | 0.000 | 0.005 | 0.049 | -0.051 |
| 123.3 | E | 0.051 | -0.051 | 0.000 | -0.049 | 0.005 | 0.048 |
| 127.0 | A | 0.051 | 0.051 | -0.017 | 0.000 | 0.000 | 0.000 |
| 156.0 | E | -0.021 | 0.021 | 0.000 | -0.099 | 0.001 | -0.105 |
| 156.0 | E | -0.105 | 0.105 | 0.000 | 0.002 | 0.099 | 0.021 |
| 156.8 | A | -0.063 | -0.063 | -0.025 | 0.000 | 0.000 | 0.000 |
| 164.4 | A | -0.068 | -0.068 | 0.057 | 0.000 | 0.000 | 0.000 |
| 167.4 | E | 0.099 | -0.099 | 0.000 | -0.011 | 0.019 | -0.067 |
| 167.4 | E | -0.067 | 0.067 | 0.000 | 0.019 | 0.011 | -0.099 |
| 178.8 | E | -0.029 | 0.029 | 0.000 | 0.004 | 0.011 | 0.025 |
| 178.8 | E | -0.025 | 0.025 | 0.000 | -0.011 | 0.004 | -0.029 |
| 180.6 | A | -0.056 | -0.056 | -0.078 | 0.000 | 0.000 | 0.000 |
| 190.3 | E | 0.070 | -0.070 | 0.000 | 0.036 | 0.054 | -0.015 |
| 190.3 | E | -0.015 | 0.015 | 0.000 | 0.054 | -0.036 | -0.070 |
| 203.4 | E | -0.044 | 0.044 | 0.000 | -0.037 | -0.080 | -0.076 |
| 203.4 | E | -0.076 | 0.076 | 0.000 | -0.080 | 0.037 | 0.044 |
| 203.5 | A | 0.322 | 0.322 | 0.240 | 0.000 | 0.000 | 0.000 |
| 215.7 | A | -0.187 | -0.187 | -0.099 | 0.000 | 0.000 | 0.000 |
| 226.6 | E | -0.002 | 0.002 | 0.000 | 0.086 | 0.028 | 0.094 |
| 226.6 | E | 0.094 | -0.094 | 0.000 | 0.028 | -0.086 | 0.002 |
| 234.4 | A | 0.240 | 0.240 | 0.296 | 0.000 | 0.000 | 0.000 |
| 239.4 | A | 0.858 | 0.858 | 0.672 | 0.000 | 0.000 | 0.000 |
| 261.9 | E | -0.018 | 0.018 | 0.000 | -0.105 | 0.044 | -0.031 |
| 261.9 | E | -0.031 | 0.031 | 0.000 | 0.044 | 0.105 | 0.018 |
| 264.8 | A | -0.621 | -0.621 | -0.548 | 0.000 | 0.000 | 0.000 |
| 276.5 | E | -0.003 | 0.003 | 0.000 | -0.040 | -0.012 | -0.105 |
| 276.5 | E | -0.105 | 0.105 | 0.000 | -0.012 | 0.040 | 0.003 |
| 291.3 | A | -0.118 | -0.118 | -0.021 | 0.000 | 0.000 | 0.000 |
| 291.9 | E | 0.021 | -0.021 | 0.000 | 0.075 | -0.004 | 0.155 |
| 291.9 | E | -0.155 | 0.155 | 0.000 | 0.004 | 0.075 | 0.021 |
| 301.4 | A | 0.075 | 0.075 | 0.125 | 0.000 | 0.000 | 0.000 |
| 308.3 | E | 0.056 | -0.056 | 0.000 | 0.160 | 0.333 | -0.078 |
| 308.3 | E | 0.077 | -0.077 | 0.000 | -0.333 | 0.160 | 0.056 |
| 325.1 | A | 0.535 | 0.535 | 0.485 | 0.000 | 0.000 | 0.000 |
| 346.1 | A | -0.128 | -0.128 | -0.222 | 0.000 | 0.000 | 0.000 |
| 350.8 | E | 0.186 | -0.185 | 0.000 | -0.190 | -0.017 | 0.084 |
| 350.8 | E | 0.084 | -0.084 | 0.000 | -0.017 | 0.190 | -0.186 |
| 358.8 | A | 0.033 | 0.033 | 0.306 | 0.000 | 0.000 | 0.000 |
| 372.8 | E | 0.299 | -0.299 | 0.000 | -0.160 | -0.025 | -0.020 |
| 372.8 | E | -0.020 | 0.020 | 0.000 | -0.025 | 0.160 | -0.299 |
| 438.5 | E | -0.019 | 0.019 | 0.000 | -0.057 | 0.022 | -0.090 |
| 438.5 | E | -0.090 | 0.090 | 0.000 | 0.022 | 0.057 | 0.019 |
| 457.1 | E | -0.348 | 0.348 | 0.000 | 0.214 | 0.068 | -0.232 |
| 457.1 | E | 0.232 | -0.232 | 0.000 | -0.068 | 0.214 | -0.348 |
| 462.4 | A | -0.636 | -0.636 | 0.094 | 0.000 | 0.000 | 0.000 |
| 468.8 | E | -0.141 | 0.141 | 0.000 | 0.059 | -0.114 | 0.147 |
| 468.8 | E | -0.147 | 0.147 | 0.000 | 0.114 | 0.059 | -0.141 |
| 473.0 | A | 0.429 | 0.429 | -0.249 | 0.000 | 0.000 | 0.000 |
| 475.9 | A | -1.418 | -1.418 | -1.585 | 0.000 | 0.000 | 0.000 |
| 487.8 | E | -0.033 | 0.033 | 0.000 | 0.150 | 0.223 | 0.048 |
| 487.8 | E | 0.048 | -0.048 | 0.000 | 0.223 | -0.150 | 0.033 |
| 493.9 | A | 0.050 | 0.050 | 0.168 | 0.000 | 0.000 | 0.000 |
| 589.0 | E | 0.054 | -0.054 | 0.000 | -0.069 | -0.121 | 0.003 |
| 589.0 | E | -0.003 | 0.003 | 0.000 | 0.121 | -0.069 | 0.054 |
| 595.2 | E | 0.523 | -0.523 | 0.000 | 0.093 | 0.214 | 0.103 |
| 595.2 | E | 0.103 | -0.103 | 0.000 | 0.214 | -0.093 | -0.523 |
| 603.1 | A | 0.103 | 0.103 | 0.400 | 0.000 | 0.000 | 0.000 |
| 606.8 | A | 0.344 | 0.344 | 0.740 | 0.000 | 0.000 | 0.000 |
| 624.4 | E | -0.092 | 0.092 | 0.000 | -0.085 | 0.208 | 0.081 |
| 624.4 | E | -0.081 | 0.081 | 0.000 | -0.208 | -0.085 | -0.092 |
| 624.8 | A | 0.005 | 0.005 | 0.054 | 0.000 | 0.000 | 0.000 |
| 629.8 | E | 0.229 | -0.229 | 0.000 | 0.104 | 0.015 | 0.211 |
| 629.8 | E | 0.211 | -0.211 | 0.000 | 0.015 | -0.104 | -0.228 |
| 633.3 | A | -0.005 | -0.005 | 0.935 | 0.000 | 0.000 | 0.000 |
| 660.5 | A | 0.188 | 0.188 | -0.005 | 0.000 | 0.000 | 0.000 |
| 664.5 | E | -0.148 | 0.148 | 0.000 | 0.076 | -0.055 | -0.054 |
| 664.5 | E | -0.054 | 0.054 | 0.000 | -0.055 | -0.076 | 0.148 |
| 679.4 | E | 0.161 | -0.161 | 0.000 | -0.155 | -0.100 | 0.007 |
| 679.4 | E | 0.007 | -0.007 | 0.000 | -0.100 | 0.155 | -0.161 |
| 686.6 | A | -0.081 | -0.081 | -0.504 | 0.000 | 0.000 | 0.000 |
| 1055.7 | E | -0.297 | 0.297 | 0.000 | -0.121 | -0.460 | -0.173 |
| 1055.7 | E | -0.173 | 0.173 | 0.000 | -0.460 | 0.121 | 0.297 |
| 1061.8 | E | -0.240 | 0.240 | 0.000 | -0.213 | 0.328 | -0.124 |
| 1061.8 | E | -0.124 | 0.124 | 0.000 | 0.328 | 0.213 | 0.240 |
| 1062.6 | A | -0.010 | -0.010 | -0.052 | 0.000 | 0.000 | 0.000 |
| 1077.4 | A | -2.186 | -2.186 | -2.365 | 0.000 | 0.000 | 0.000 |
| 1089.8 | E | -0.005 | 0.005 | 0.000 | -0.872 | -1.201 | -0.837 |
| 1089.8 | E | -0.838 | 0.838 | 0.000 | -1.201 | 0.872 | 0.005 |
| 1100.2 | E | 0.470 | -0.470 | 0.000 | 0.517 | -0.953 | -1.074 |
| 1100.2 | E | -1.075 | 1.075 | 0.000 | -0.953 | -0.517 | -0.470 |
| 1113.3 | A | -1.488 | -1.488 | -1.018 | 0.000 | 0.000 | 0.000 |
| 1117.7 | E | 0.218 | -0.218 | 0.000 | 0.399 | 0.240 | -1.251 |
| 1117.7 | E | -1.251 | 1.251 | 0.000 | 0.241 | -0.400 | -0.218 |
| 1126.6 | A | -1.274 | -1.274 | 0.317 | 0.000 | 0.000 | 0.000 |
| 1135.0 | E | 1.146 | -1.146 | 0.000 | -0.433 | 1.061 | -0.743 |
| 1135.0 | E | 0.743 | -0.743 | 0.000 | -1.061 | -0.433 | 1.147 |
| 1140.6 | E | 1.156 | -1.156 | 0.000 | -1.989 | -0.928 | 0.326 |
| 1140.6 | E | -0.326 | 0.326 | 0.000 | 0.928 | -1.988 | 1.156 |
| 1161.3 | E | -0.176 | 0.175 | 0.000 | 1.069 | 1.066 | 0.092 |
| 1161.3 | E | 0.092 | -0.092 | 0.000 | 1.066 | -1.069 | 0.176 |
| 1162.3 | A | -0.864 | -0.864 | 0.926 | 0.000 | 0.000 | 0.000 |
| 1238.5 | A | -0.275 | -0.275 | -0.407 | 0.000 | 0.000 | 0.000 |
| 1272.3 | A | 0.807 | 0.807 | 1.057 | 0.000 | 0.000 | 0.000 |
| 1275.0 | A | 0.280 | 0.280 | -0.569 | 0.000 | 0.000 | 0.000 |

#### The lines of a powder

A powder sees only a tensor's mean a and its anisotropy γ, summed in squares over any partners. The activity, here for each primitive cell, is 45a² + 7γ², and the depolarisation ratio is 3γ²/(45a² + 4γ²), which is 0.75 unless the mode keeps the whole symmetry. For the strongest line, at 476 cm⁻¹ (A), a² = 2.1716 and γ² = 0.0280 Å⁴/amu, so 45a² + 7γ² = 97.92. A line's area is the activity times (ν₀ − ν)⁴ (n + 1)/ν, where ν₀ is the laser's 18,797 cm⁻¹ and n is the mode's occupation, here 0.114 at 300 K. These modes include polar ones. Light that is sent straight back makes a wave along its own path, whose field mixes those modes and moves some of their scattering to other frequencies. So the waves were found for 300 directions, and each one's scattering was shared among the modes that it is made of, with a weight of 1/(1 + (Δ/15 cm⁻¹)⁴) for its distance Δ from each. That usually lowers a polar line's activity, and mixing can raise it. The depolarisation ratios are those of the plain tensors. For this line the activity that is seen becomes 94.51. As the share of the light that is sent straight back, this line's is 35.3 × 10⁻⁹ per cm and steradian.

| cm⁻¹ | Symmetry | a² | γ² | Activity (Å⁴/amu) | Activity seen | Depolarisation | Area (strongest = 100) | Kinetic energy and motion |
| --- | --- | --- | --- | --- | --- | --- | --- | --- |
| 83.8 | E | 0 | 0.0370 | 0.259 | 0.259 | 0.75 | 4.6 | O 87%; turns SO₄ groups |
| 107.0 | E | 0 | 0.0077 | 0.0536 | 0.0567 | 0.75 | 0.6 | O 83%; turns SO₄ groups |
| 121.0 | A | 0.0037 | 0.0397 | 0.446 | 0.446 | 0.36 | 4.1 | O 84%; turns SO₄ groups |
| 123.3 | E | 0 | 0.0443 | 0.310 | 0.307 | 0.75 | 2.7 | O 69%, S 20%; shifts SO₄ groups |
| 127.0 | A | 0.0008 | 0.0047 | 0.0692 | 0.0682 | 0.25 | 0.6 | O 68%, Ga 22%; turns SO₄ groups |
| 156.0 | E | 0 | 0.128 | 0.897 | 0.892 | 0.75 | 5.3 | O 57%, Ga 31% |
| 156.8 | A | 0.0025 | 0.0014 | 0.123 | 0.116 | 0.03 | 0.7 | O 48%, Ga 31%, S 21%; shifts SO₄ groups |
| 164.4 | A | 0.0007 | 0.0158 | 0.143 | 0.154 | 0.50 | 0.8 | O 57%, S 22%; shifts SO₄ groups |
| 167.4 | E | 0 | 0.0895 | 0.627 | 0.645 | 0.75 | 3.4 | O 73% |
| 178.8 | E | 0 | 0.0096 | 0.0673 | 0.121 | 0.75 | 0.6 | O 43%, Ga 33%, S 15% |
| 180.6 | A | 0.0040 | 0.0005 | 0.184 | 0.143 | 0.01 | 0.7 | O 60%, S 25%; shifts SO₄ groups |
| 190.3 | E | 0 | 0.0557 | 0.390 | 0.497 | 0.75 | 2.1 | O 78%; turns SO₄ groups |
| 203.4 | E | 0 | 0.0931 | 0.652 | 1.11 | 0.75 | 4.2 | O 72%, S 16% |
| 203.5 | A | 0.0867 | 0.0068 | 3.95 | 4.47 | 0.01 | 16.9 | O 70%, Ga 21% |
| 215.7 | A | 0.0248 | 0.0077 | 1.17 | 0.720 | 0.02 | 2.5 | O 83%; turns SO₄ groups |
| 226.6 | E | 0 | 0.103 | 0.719 | 1.69 | 0.75 | 5.4 | O 74% |
| 234.4 | A | 0.0669 | 0.0032 | 3.03 | 7.46 | 0.00 | 22.5 | O 79% |
| 239.4 | A | 0.634 | 0.0349 | 28.8 | 20.5 | 0.00 | 59.7 | O 84%; turns SO₄ groups |
| 261.9 | E | 0 | 0.0850 | 0.595 | 0.770 | 0.75 | 1.9 | O 73% |
| 264.8 | A | 0.356 | 0.0053 | 16.1 | 16.0 | 0.00 | 39.9 | O 69%, Cr 16% |
| 276.5 | E | 0 | 0.0765 | 0.535 | 0.483 | 0.75 | 1.1 | O 82% |
| 291.3 | A | 0.0074 | 0.0094 | 0.397 | 0.554 | 0.08 | 1.2 | O 69%, S 17% |
| 291.9 | E | 0 | 0.181 | 1.26 | 1.32 | 0.75 | 2.8 | O 60%, Ga 18% |
| 301.4 | A | 0.0083 | 0.0025 | 0.393 | 0.494 | 0.02 | 1.0 | O 57%, Ga 26%, S 16% |
| 308.3 | E | 0 | 0.873 | 6.11 | 5.90 | 0.75 | 11.6 | O 54%, Ga 37% |
| 325.1 | A | 0.268 | 0.0025 | 12.1 | 12.2 | 0.00 | 22.2 | O 72%, S 19%; shifts SO₄ groups |
| 346.1 | A | 0.0255 | 0.0089 | 1.21 | 1.11 | 0.02 | 1.8 | O 50%, Cr 41% |
| 350.8 | E | 0 | 0.467 | 3.27 | 2.11 | 0.75 | 3.4 | O 54%, Cr 35% |
| 358.8 | A | 0.0153 | 0.0749 | 1.21 | 1.21 | 0.23 | 1.9 | O 55%, Cr 37% |
| 372.8 | E | 0 | 0.698 | 4.88 | 2.91 | 0.75 | 4.3 | Cr 51%, O 43% |
| 438.5 | E | 0 | 0.0737 | 0.516 | 0.622 | 0.75 | 0.7 | O 96%; bends SO₄ groups |
| 457.1 | E | 0 | 1.35 | 9.46 | 9.53 | 0.75 | 10.7 | O 94%; bends SO₄ groups |
| 462.4 | A | 0.154 | 0.533 | 10.7 | 11.1 | 0.18 | 12.2 | O 95%; bends SO₄ groups |
| 468.8 | E | 0 | 0.348 | 2.43 | 3.65 | 0.75 | 3.9 | O 96%; bends SO₄ groups |
| 473.0 | A | 0.0413 | 0.459 | 5.07 | 6.39 | 0.37 | 6.8 | O 88%; bends SO₄ groups |
| 475.9 | A | 2.17 | 0.0280 | 97.9 | 94.5 | 0.00 | 100.0 | O 97%; bends SO₄ groups |
| 487.8 | E | 0 | 0.454 | 3.18 | 3.09 | 0.75 | 3.2 | O 91%; bends SO₄ groups |
| 493.9 | A | 0.0080 | 0.0141 | 0.457 | 0.443 | 0.10 | 0.4 | O 89%; bends SO₄ groups |
| 589.0 | E | 0 | 0.135 | 0.944 | 1.28 | 0.75 | 1.0 | O 69%, S 30%; bends SO₄ groups |
| 595.2 | E | 0 | 2.03 | 14.2 | 13.9 | 0.75 | 10.9 | O 69%, S 29%; bends SO₄ groups |
| 603.1 | A | 0.0409 | 0.0879 | 2.46 | 2.80 | 0.12 | 2.2 | O 68%, S 28%; bends SO₄ groups |
| 606.8 | A | 0.227 | 0.156 | 11.3 | 11.0 | 0.04 | 8.4 | O 71%, S 28%; bends SO₄ groups |
| 624.4 | E | 0 | 0.395 | 2.76 | 2.82 | 0.75 | 2.1 | O 70%, S 27%; bends SO₄ groups |
| 624.8 | A | 0.0004 | 0.0024 | 0.0366 | 0.367 | 0.24 | 0.3 | O 72%, S 28%; bends SO₄ groups |
| 629.8 | E | 0 | 0.647 | 4.53 | 3.98 | 0.75 | 2.9 | O 73%, S 23%; bends SO₄ groups |
| 633.3 | A | 0.0952 | 0.884 | 10.5 | 10.5 | 0.34 | 7.6 | O 70%, S 24%; bends SO₄ groups |
| 660.5 | A | 0.0153 | 0.0370 | 0.947 | 0.869 | 0.13 | 0.6 | O 70%, S 30%; bends SO₄ groups |
| 664.5 | E | 0 | 0.201 | 1.41 | 1.44 | 0.75 | 1.0 | O 71%, S 27%; bends SO₄ groups |
| 679.4 | E | 0 | 0.359 | 2.51 | 2.81 | 0.75 | 1.9 | O 71%, S 24%; bends SO₄ groups |
| 686.6 | A | 0.0494 | 0.179 | 3.47 | 3.15 | 0.18 | 2.1 | O 71%, S 22%; bends SO₄ groups |
| 1055.7 | E | 0 | 2.07 | 14.5 | 14.5 | 0.75 | 5.5 | O 92%; stretches S–O |
| 1061.8 | E | 0 | 1.35 | 9.48 | 8.75 | 0.75 | 3.3 | O 94%; stretches S–O |
| 1062.6 | A | 0.0006 | 0.0018 | 0.0381 | 0.930 | 0.17 | 0.3 | O 93%; stretches S–O |
| 1077.4 | A | 5.04 | 0.0322 | 227 | 230 | 0.00 | 84.8 | O 95%; stretches S–O |
| 1089.8 | E | 0 | 17.4 | 122 | 139 | 0.75 | 50.5 | O 63%, S 37%; stretches S–O out of phase |
| 1100.2 | E | 0 | 15.3 | 107 | 79.0 | 0.75 | 28.4 | O 62%, S 38%; stretches S–O out of phase |
| 1113.3 | A | 1.77 | 0.221 | 81.3 | 58.8 | 0.01 | 20.8 | O 66%, S 34%; stretches S–O out of phase |
| 1117.7 | E | 0 | 11.0 | 76.9 | 79.7 | 0.75 | 28.1 | O 60%, S 40%; stretches S–O out of phase |
| 1126.6 | A | 0.553 | 2.53 | 42.6 | 57.7 | 0.22 | 20.1 | O 59%, S 41%; stretches S–O out of phase |
| 1135.0 | E | 0 | 19.1 | 134 | 134 | 0.75 | 46.2 | O 61%, S 39%; stretches S–O out of phase |
| 1140.6 | E | 0 | 37.5 | 263 | 253 | 0.75 | 87.0 | O 60%, S 40%; stretches S–O out of phase |
| 1161.3 | E | 0 | 13.9 | 97.4 | 89.5 | 0.75 | 30.0 | O 59%, S 41%; stretches S–O out of phase |
| 1162.3 | A | 0.0715 | 3.21 | 25.7 | 31.1 | 0.60 | 10.4 | O 59%, S 41%; stretches S–O out of phase |
| 1238.5 | A | 0.102 | 0.0174 | 4.70 | 5.76 | 0.01 | 1.8 | O 63%, S 37%; stretches S–O out of phase |
| 1272.3 | A | 0.792 | 0.0624 | 36.1 | 11.2 | 0.01 | 3.3 | O 62%, S 38%; stretches S–O out of phase |
| 1275.0 | A | 0 | 0.721 | 5.05 | 10.3 | 0.75 | 3.1 | O 60%, S 40%; stretches S–O out of phase |

The Raman tensors are static ones, which hold for a laser well below the crystal's electronic transitions. The laser's 2.33 eV is 1.60 eV below the smallest calculated gap. A band gap doesn't give the energies of any transitions within the d shell of Cr, which can lie below it. One near the laser's energy could change the lines' strengths.

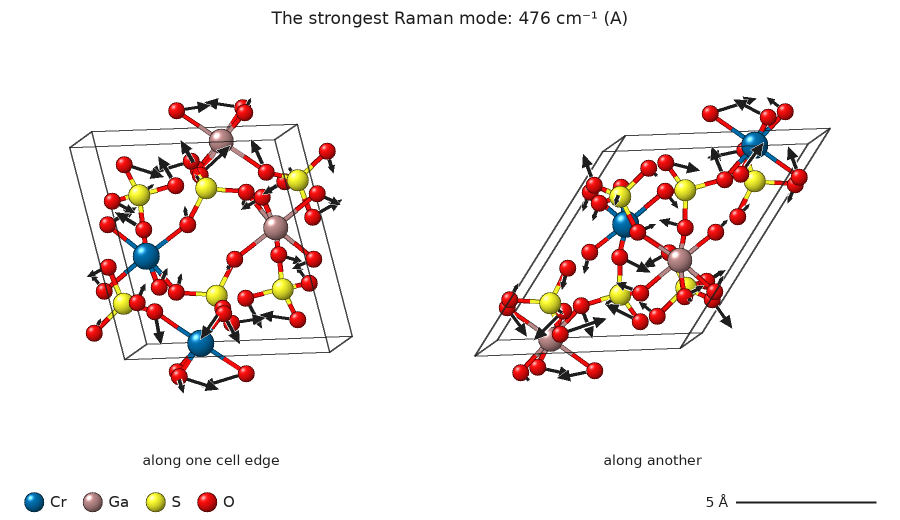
The strongest Raman mode of ordering F1-3 (R3), at 476 cm⁻¹ (A). Its kinetic energy and motion: O 97%; bends SO₄ groups. The arrows give the atoms' displacements, much enlarged and seen along two edges of the cell. Those under 15% of the largest are left out.

With each line a Lorentzian of 6 cm⁻¹, an assumed width, the spectrum's peaks are as follows, in % of the tallest.

| cm⁻¹ | Height |
| --- | --- |
| 84 | 4.5 |
| 107 | 1.1 |
| 122 | 6.1 |
| 156 | 6.3 |
| 167 | 4.5 |
| 180 | 2.2 |
| 191 | 3.7 |
| 204 | 21.2 |
| 216 | 5.6 |
| 239 | 63.6 |
| 265 | 40.3 |
| 292 | 5.3 |
| 308 | 12.4 |
| 325 | 21.8 |
| 350 | 4.6 |
| 358 | 2.9 |
| 373 | 4.6 |
| 439 | 2.0 |
| 458 | 16.3 |
| 462 | 19.8 |
| 476 | 100.0 |
| 595 | 11.5 |
| 606 | 9.8 |
| 633 | 9.0 |
| 664 | 1.5 |
| 680 | 2.2 |
| 686 | 2.4 |
| 1056 | 8.3 |
| 1062 | 8.5 |
| 1078 | 84.7 |
| 1090 | 56.0 |
| 1100 | 35.0 |
| 1117 | 39.9 |
| 1127 | 32.8 |
| 1136 | 68.7 |
| 1140 | 95.7 |
| 1162 | 40.5 |
| 1238 | 2.0 |
| 1274 | 5.3 |

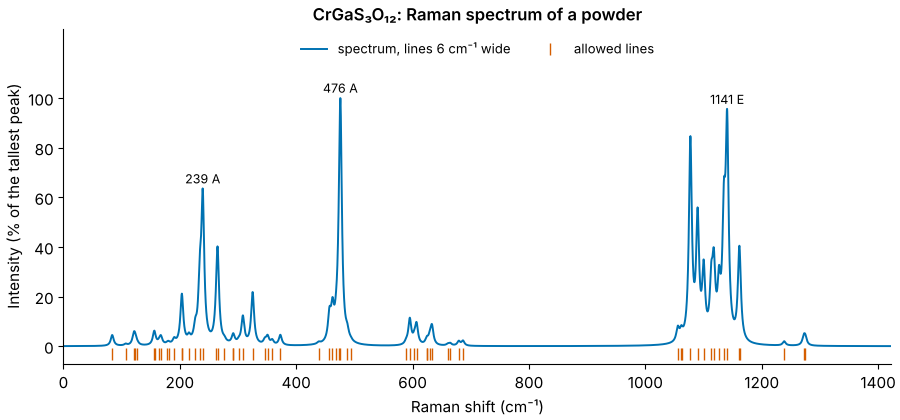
The Stokes Raman spectrum of a powder of ordering F1-3 (R3), for a laser at 532 nm and 300 K, with resonance left out, with an assumed width of 6 cm⁻¹. The ticks mark every real line that symmetry allows.

#### Error bars

Strong modes were repeated from a mesh of 3×3×3, which returned:

| cm⁻¹ | Symmetry | Q | At +Q | At −Q |
| --- | --- | --- | --- | --- |
| 1140.6 | E | 0.3719 | 2.764980 2.772520 2.757455 0.010068 -0.022630 0.012715 | 2.772374 2.765190 2.757458 -0.011046 0.022527 -0.013493 |
| 1077.4 | A | 0.4411 | 2.743271 2.743271 2.728383 0.000001 0.000000 0.000000 | 2.802096 2.802096 2.792277 0.000001 0.000000 0.000000 |

For the mode at 1141 cm⁻¹ (E), the tensor above, which is averaged over the symmetry, has a summed square of 12.51 Å⁴/amu. Times (8πQ/V)², with V = 412.31 Å³, that is 0.006431 for the change in ε∞. The repeat gives 0.006452, which differs by 1%, rounded up. For the mode at 1077 cm⁻¹ (A), the tensor above, which is averaged over the symmetry, has a summed square of 15.15 Å⁴/amu. Times (8πQ/V)², with V = 412.31 Å³, that is 0.01095 for the change in ε∞. The repeat gives 0.011, which differs by 1%, rounded up. The areas are uncertain by about as much.

The error bars are numerical, and rounded up. They leave out the functional's own error, which is usually the larger, and all effects of temperature.

### The polymorph's average

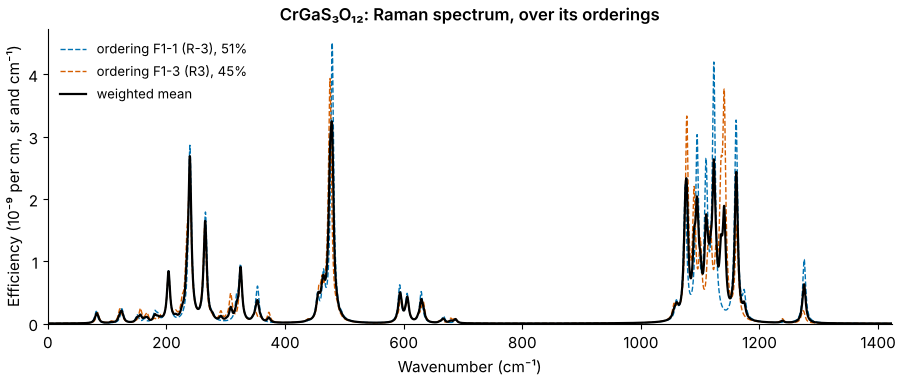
The Raman spectrum of each ordering that was calculated, with the share of the polymorph that it stands for at 300 K, and their mean, weighted by those shares alone. Real disorder would also widen the lines.

```
Our DFT code, HSE06 with spin, ε∞ of a frozen mode: 34 atoms (R-3 at rest), 3×3×2 k-points, 500 eV, 69 s (median of 102 runs) on one NVIDIA GB200 GPU
Our DFT code, HSE06 with spin, ε∞ of a frozen mode, from a finer mesh: 34 atoms (R-3 at rest), 3×3×3 k-points, 500 eV, 91 s (median of 4 runs) on one NVIDIA GB200 GPU
Our DFT code, HSE06 with spin, ε∞ of a frozen mode: 34 atoms (R3 at rest), 3×3×2 k-points, 500 eV, 70 s (median of 198 runs) on one NVIDIA GB200 GPU
Our DFT code, HSE06 with spin, ε∞ of a frozen mode, from a finer mesh: 34 atoms (R3 at rest), 3×3×3 k-points, 500 eV, 92 s (median of 4 runs) on one NVIDIA GB200 GPU
```

### Limits

The polarisability is the static one. Widths are assumed, and overtones and longitudinal lines are left out.

## The vibrations under pressure: polymorph F1 of CrGaS3O12

### Ordering F1-1 (R-3)

It stands for 51% of the polymorph at 300 K. Its modes are its own, so what follows isn't averaged with other orderings.

The modes are from r²SCAN+rVV10 with a Hubbard U of 3.38 eV on Cr, in our DFT code. The log of the vibrations tells of the spins and the U.

Pressure shortens bonds and usually raises their frequencies, and a mode that falls instead may point to a coming distortion. The elastic constants and the atoms' shifts under strain, from strained cells, gave the cell and the atoms for a small pressure of each sign. Each of those cells then had its force constants calculated as the relaxed one had, by displacements of 0.015 Å in r²SCAN+rVV10 with a Hubbard U of 3.38 eV on Cr, in our DFT code.

### The squeezed cell

Its vectors, as rows in Å, are:

```
-4.0127   6.9503   0.0000
 4.0127   6.9503   0.0000
 0.0000   4.6335  -7.3106
```

It returned this stress in GPa, positive in tension:

```
-0.8105   0.0000   0.0000
 0.0000  -0.8104   0.0000
 0.0000   0.0000  -0.8205
```

So its pressure is +0.8105 GPa from the relaxed cell's 0.0034, at a volume -1.20% from it. The largest force left on an atom is 7.0 meV/Å. Its displaced cells returned these forces in eV/Å, with the shifts in Å:

```
at rest
O1 -0.00134 -0.00023 -0.00288
O2 0.00087 -0.00104 -0.00288
O3 0.00047 0.00127 -0.00287
O4 -0.00577 0.00390 0.00074
O5 0.00627 0.00305 0.00074
O6 -0.00049 -0.00695 0.00073
O7 -0.00079 0.00580 0.00039
O8 -0.00463 -0.00359 0.00039
O9 0.00542 -0.00222 0.00039
O10 0.00162 -0.00113 -0.00210
O11 -0.00181 -0.00084 -0.00212
O12 0.00017 0.00197 -0.00211
O13 0.00079 -0.00580 -0.00039
O14 0.00463 0.00359 -0.00039
O15 -0.00542 0.00222 -0.00039
O16 0.00181 0.00084 0.00212
O17 -0.00017 -0.00197 0.00211
O18 -0.00162 0.00113 0.00210
O19 -0.00087 0.00104 0.00288
O20 -0.00047 -0.00127 0.00287
O21 0.00134 0.00023 0.00288
O22 0.00577 -0.00390 -0.00074
O23 -0.00627 -0.00305 -0.00074
O24 0.00049 0.00695 -0.00073
S1 -0.00215 0.00496 -0.00148
S2 -0.00322 -0.00434 -0.00147
S3 0.00537 -0.00063 -0.00148
S4 0.00322 0.00434 0.00147
S5 -0.00537 0.00063 0.00148
S6 0.00215 -0.00496 0.00148
Cr1 0.00000 0.00001 0.00065
Cr2 0.00000 -0.00001 -0.00065
Ga1 0.00000 0.00000 -0.00115
Ga2 0.00000 0.00000 0.00115

O1 moved by -0.00750 0.01299 0.00000
O1 -0.01489 -0.19881 -0.16077
O2 0.00822 -0.00132 -0.00806
O3 -0.00298 0.02638 -0.01507
O4 -0.01192 0.05830 0.07221
O5 -0.00016 0.00470 -0.00268
O6 0.00148 -0.00324 -0.00128
O7 -0.00055 0.00837 0.00168
O8 -0.01182 -0.00309 0.00825
O9 0.00683 -0.00731 -0.00268
O10 -0.00095 0.00276 0.00163
O11 0.00073 0.00014 0.00081
O12 -0.00200 -0.00184 0.00432
O13 0.00058 0.00067 -0.00303
O14 0.02456 -0.00714 0.00640
O15 -0.00459 0.00199 -0.00162
O16 0.00231 0.00062 0.00197
O17 0.00364 -0.01565 -0.03069
O18 -0.00147 0.00178 -0.00048
O19 -0.00154 0.00098 0.00291
O20 -0.00008 -0.00038 0.00266
O21 -0.00889 -0.00016 0.01079
O22 0.00435 -0.00343 0.00074
O23 -0.00710 -0.00220 -0.00144
O24 0.00181 0.00808 -0.00114
S1 0.00425 0.01038 -0.01337
S2 -0.00662 -0.00562 -0.00151
S3 0.00825 -0.00411 -0.00365
S4 0.00102 0.00137 0.00845
S5 0.00318 -0.00961 0.02084
S6 -0.00762 0.12633 0.09284
Cr1 -0.00328 -0.00260 0.00234
Cr2 0.00561 -0.01887 -0.01012
Ga1 -0.00226 0.00296 0.00279
Ga2 0.01190 0.02956 0.01599

O1 moved by 0.00750 -0.01299 0.00000
O1 0.01136 0.19694 0.15449
O2 -0.00644 -0.00081 0.00225
O3 0.00391 -0.02311 0.00916
O4 0.00081 -0.05186 -0.07279
O5 0.01271 0.00141 0.00415
O6 -0.00248 -0.01068 0.00276
O7 -0.00101 0.00324 -0.00089
O8 0.00241 -0.00399 -0.00730
O9 0.00408 0.00279 0.00354
O10 0.00422 -0.00508 -0.00589
O11 -0.00434 -0.00181 -0.00504
O12 0.00234 0.00578 -0.00852
O13 0.00104 -0.01214 0.00220
O14 -0.01525 0.01472 -0.00693
O15 -0.00622 0.00242 0.00084
O16 0.00128 0.00104 0.00226
O17 -0.00391 0.01155 0.03513
O18 -0.00173 0.00045 0.00462
O19 -0.00019 0.00109 0.00285
O20 -0.00085 -0.00214 0.00305
O21 0.01131 0.00060 -0.00488
O22 0.00711 -0.00430 -0.00217
O23 -0.00540 -0.00392 -0.00001
O24 -0.00085 0.00575 -0.00030
S1 -0.00841 -0.00051 0.01035
S2 0.00015 -0.00300 -0.00143
S3 0.00241 0.00284 0.00071
S4 0.00542 0.00736 -0.00546
S5 -0.01393 0.01072 -0.01757
S6 0.01140 -0.13474 -0.08911
Cr1 0.00346 0.00275 -0.00119
Cr2 -0.00558 0.01893 0.00880
Ga1 0.00208 -0.00290 -0.00492
Ga2 -0.01089 -0.02938 -0.01275

O1 moved by 0.00750 0.01299 0.00000
O1 -0.19284 -0.31733 -0.34505
O2 0.03164 0.00829 -0.01932
O3 -0.00696 0.03250 -0.02040
O4 -0.02431 0.03522 0.05061
O5 0.00064 0.00506 -0.00298
O6 0.00416 -0.00057 -0.00458
O7 0.00000 0.01121 0.00228
O8 -0.01777 -0.00357 0.00995
O9 0.01975 -0.01356 0.01575
O10 0.00035 0.00219 -0.00033
O11 0.00419 0.00043 0.00368
O12 -0.00270 -0.00107 0.00209
O13 0.00399 0.00461 -0.00410
O14 0.05658 0.02987 0.04996
O15 0.00206 -0.00270 -0.00251
O16 0.00273 0.00052 -0.00178
O17 -0.01692 -0.02112 -0.01045
O18 -0.00107 0.00192 -0.00166
O19 0.00231 -0.00014 0.00280
O20 0.00022 0.00278 -0.00179
O21 0.00160 -0.00584 -0.00267
O22 0.00282 -0.00506 -0.00039
O23 -0.00701 -0.00194 -0.00145
O24 0.00130 0.00410 0.00042
S1 0.01378 0.01623 -0.00329
S2 -0.01933 0.00258 -0.00570
S3 0.00732 -0.00830 0.00023
S4 -0.01325 0.00317 0.02671
S5 0.00249 -0.01481 0.02743
S6 0.13483 0.19294 0.20100
Cr1 0.00446 0.00244 0.00092
Cr2 0.00200 -0.01724 -0.00847
Ga1 -0.02266 0.00437 0.01330
Ga2 0.02558 0.05284 0.02979

O1 moved by -0.00750 -0.01299 0.00000
O1 0.19067 0.31503 0.34891
O2 -0.02911 -0.01011 0.01333
O3 0.00770 -0.02918 0.01443
O4 0.01330 -0.02711 -0.04963
O5 0.01183 0.00102 0.00441
O6 -0.00510 -0.01324 0.00596
O7 -0.00157 0.00041 -0.00148
O8 0.00826 -0.00354 -0.00897
O9 -0.00874 0.00885 -0.01468
O10 0.00289 -0.00444 -0.00385
O11 -0.00772 -0.00208 -0.00785
O12 0.00301 0.00499 -0.00629
O13 -0.00243 -0.01614 0.00325
O14 -0.04939 -0.02353 -0.05258
O15 -0.01285 0.00710 0.00169
O16 0.00085 0.00114 0.00592
O17 0.01666 0.01697 0.01578
O18 -0.00216 0.00028 0.00577
O19 -0.00403 0.00221 0.00297
O20 -0.00113 -0.00532 0.00756
O21 0.00112 0.00630 0.00838
O22 0.00862 -0.00271 -0.00104
O23 -0.00549 -0.00417 0.00002
O24 -0.00034 0.00969 -0.00186
S1 -0.01782 -0.00623 0.00033
S2 0.01273 -0.01111 0.00271
S3 0.00332 0.00701 -0.00328
S4 0.01958 0.00554 -0.02339
S5 -0.01312 0.01603 -0.02412
S6 -0.13298 -0.20602 -0.21137
Cr1 -0.00417 -0.00218 0.00026
Cr2 -0.00194 0.01709 0.00707
Ga1 0.02259 -0.00440 -0.01569
Ga2 -0.02305 -0.04816 -0.02266

O1 moved by 0.00000 0.00803 -0.01267
O1 0.09840 0.09231 0.38747
O2 -0.00223 -0.00163 0.00453
O3 0.00150 0.00505 0.00207
O4 -0.00343 -0.01827 0.00133
O5 0.00604 0.00393 0.00119
O6 -0.00104 -0.00758 0.00213
O7 -0.00212 0.00392 -0.00154
O8 0.00527 -0.00680 -0.00781
O9 -0.01830 0.00604 -0.02471
O10 0.00201 -0.00174 -0.00445
O11 -0.00871 -0.00069 -0.00780
O12 0.00205 0.00374 -0.00557
O13 0.00031 -0.00498 0.00062
O14 0.00426 -0.00539 0.01240
O15 -0.00603 0.00252 0.00149
O16 0.00534 0.00201 0.00438
O17 -0.01388 -0.00539 -0.07439
O18 -0.00191 0.00353 0.00332
O19 -0.00404 0.00276 0.00322
O20 -0.00019 0.00016 0.00172
O21 0.00957 -0.00289 -0.00082
O22 0.01168 -0.00886 -0.00533
O23 -0.00820 -0.00115 -0.00488
O24 0.00157 0.01397 -0.00427
S1 -0.01535 0.00723 0.00886
S2 0.01591 -0.01774 0.00446
S3 0.00692 -0.00193 0.00559
S4 0.00281 0.00237 -0.00709
S5 -0.00476 -0.00321 -0.00173
S6 -0.07535 -0.06313 -0.31466
Cr1 -0.01595 -0.01302 0.01560
Cr2 -0.00048 0.00358 0.00738
Ga1 0.00125 -0.00258 -0.00930
Ga2 0.00710 0.01384 0.00661

O1 moved by 0.00000 -0.00803 0.01267
O1 -0.09463 -0.08214 -0.37830
O2 0.00387 -0.00051 -0.01023
O3 -0.00055 -0.00249 -0.00771
O4 -0.00809 0.02612 0.00069
O5 0.00650 0.00218 0.00031
O6 0.00006 -0.00632 -0.00064
O7 0.00051 0.00767 0.00229
O8 -0.01462 -0.00031 0.00868
O9 0.02949 -0.01049 0.02606
O10 0.00119 -0.00049 0.00027
O11 0.00513 -0.00096 0.00359
O12 -0.00172 0.00018 0.00137
O13 0.00128 -0.00660 -0.00139
O14 0.00514 0.01254 -0.01271
O15 -0.00480 0.00191 -0.00224
O16 -0.00166 -0.00033 -0.00007
O17 0.01266 0.00165 0.07504
O18 -0.00135 -0.00123 0.00096
O19 0.00232 -0.00066 0.00251
O20 -0.00079 -0.00270 0.00400
O21 -0.00690 0.00336 0.00646
O22 -0.00012 0.00100 0.00382
O23 -0.00439 -0.00493 0.00337
O24 -0.00054 -0.00003 0.00278
S1 0.01108 0.00280 -0.01176
S2 -0.02241 0.00899 -0.00737
S3 0.00394 0.00067 -0.00850
S4 0.00366 0.00628 0.00987
S5 -0.00597 0.00444 0.00454
S6 0.07424 0.04308 0.30466
Cr1 0.01569 0.01284 -0.01422
Cr2 0.00052 -0.00372 -0.00874
Ga1 -0.00132 0.00257 0.00710
Ga2 -0.00741 -0.01438 -0.00449

O4 moved by -0.00750 0.01299 0.00000
O1 -0.01596 0.05046 0.05394
O2 0.00647 0.00314 -0.00701
O3 -0.00373 0.00786 -0.00823
O4 0.47406 -0.60645 -0.22988
O5 -0.01725 0.01342 -0.00319
O6 0.00961 0.01444 -0.00526
O7 -0.00360 0.01079 0.00396
O8 -0.00957 -0.00534 0.00688
O9 0.01271 -0.00495 0.00551
O10 -0.01270 0.01744 0.02140
O11 0.00998 -0.00014 0.00834
O12 -0.00641 -0.00802 0.01902
O13 -0.00735 -0.00791 -0.00251
O14 -0.03873 0.00743 0.01902
O15 -0.01041 0.00936 -0.00237
O16 0.00877 0.00598 0.00405
O17 -0.03155 0.06087 -0.01355
O18 -0.00593 0.00529 0.00468
O19 -0.00011 0.00159 0.00454
O20 -0.00214 -0.00455 0.01075
O21 0.00069 0.00110 0.01195
O22 0.00855 -0.00892 -0.00079
O23 -0.01331 -0.00177 -0.00280
O24 0.00540 0.01231 -0.00240
S1 -0.00329 0.02176 -0.02392
S2 -0.01708 -0.00986 -0.01088
S3 0.02750 -0.00435 -0.01739
S4 -0.00208 -0.01768 0.00792
S5 0.01856 -0.00206 0.00675
S6 -0.37072 0.43504 0.13171
Cr1 -0.01816 -0.01352 0.01798
Cr2 0.00287 0.03557 0.02084
Ga1 0.01910 0.00039 -0.01430
Ga2 -0.01421 -0.01870 -0.01477

O4 moved by 0.00750 -0.01299 0.00000
O1 0.01301 -0.05030 -0.05821
O2 -0.00471 -0.00526 0.00124
O3 0.00469 -0.00529 0.00251
O4 -0.43885 0.57304 0.21682
O5 0.03013 -0.00759 0.00473
O6 -0.01075 -0.02851 0.00678
O7 0.00204 0.00073 -0.00323
O8 0.00029 -0.00178 -0.00609
O9 -0.00183 0.00048 -0.00473
O10 0.01601 -0.02000 -0.02592
O11 -0.01355 -0.00136 -0.01242
O12 0.00679 0.01216 -0.02342
O13 0.00895 -0.00360 0.00174
O14 0.04771 -0.00055 -0.01954
O15 -0.00043 -0.00494 0.00159
O16 -0.00524 -0.00448 0.00020
O17 0.02974 -0.06222 0.01691
O18 0.00274 -0.00297 -0.00046
O19 -0.00163 0.00051 0.00122
O20 0.00121 0.00203 -0.00509
O21 0.00196 -0.00064 -0.00625
O22 0.00294 0.00111 -0.00064
O23 0.00080 -0.00432 0.00126
O24 -0.00435 0.00166 0.00090
S1 -0.00082 -0.01199 0.02096
S2 0.01053 0.00119 0.00799
S3 -0.01685 0.00315 0.01466
S4 0.00863 0.02652 -0.00489
S5 -0.02940 0.00307 -0.00390
S6 0.32997 -0.40140 -0.11129
Cr1 0.01781 0.01354 -0.01654
Cr2 -0.00254 -0.04024 -0.02602
Ga1 -0.01909 -0.00043 0.01205
Ga2 0.01410 0.01868 0.01708

O4 moved by 0.00750 0.01299 0.00000
O1 -0.02861 0.03560 0.04163
O2 0.00539 0.00167 -0.00517
O3 -0.00149 0.00546 -0.00592
O4 0.05083 -0.28814 -0.10672
O5 -0.00379 0.00692 -0.00157
O6 0.00786 0.01207 -0.00135
O7 -0.00224 0.00927 0.00204
O8 -0.00730 -0.00417 0.00363
O9 0.01014 -0.00390 0.00367
O10 -0.00804 0.00704 0.00906
O11 0.00644 0.00259 0.00878
O12 -0.00111 -0.00546 0.00210
O13 0.00109 -0.00437 -0.00039
O14 0.03895 -0.02339 -0.01586
O15 -0.00334 0.00323 -0.00050
O16 0.01188 0.01119 0.00430
O17 -0.03596 0.03146 -0.00874
O18 -0.00337 0.00373 0.00342
O19 0.00047 0.00161 0.00500
O20 -0.00179 -0.00106 0.00328
O21 -0.00081 -0.00139 0.00338
O22 0.00734 -0.00637 -0.00245
O23 -0.01113 -0.00234 -0.00274
O24 0.00354 0.01052 -0.00149
S1 -0.00205 0.01242 -0.00695
S2 -0.01309 -0.00807 -0.00870
S3 0.01805 -0.00291 -0.00590
S4 -0.00844 -0.01158 0.00175
S5 0.00397 -0.00270 0.00425
S6 -0.02608 0.17882 0.04135
Cr1 -0.00803 -0.01071 0.01099
Cr2 0.01390 0.05429 0.03174
Ga1 -0.00346 0.00130 0.00292
Ga2 -0.00971 -0.01265 -0.00884

O4 moved by -0.00750 -0.01299 0.00000
O1 0.02525 -0.03612 -0.04658
O2 -0.00370 -0.00380 -0.00052
O3 0.00247 -0.00296 0.00022
O4 -0.06070 0.29938 0.11102
O5 0.01657 -0.00086 0.00314
O6 -0.00906 -0.02653 0.00291
O7 0.00068 0.00228 -0.00129
O8 -0.00193 -0.00298 -0.00290
O9 0.00064 -0.00052 -0.00294
O10 0.01141 -0.00951 -0.01349
O11 -0.01019 -0.00429 -0.01322
O12 0.00146 0.00954 -0.00639
O13 0.00057 -0.00714 -0.00036
O14 -0.02936 0.03059 0.01496
O15 -0.00741 0.00107 -0.00023
O16 -0.00818 -0.00940 -0.00012
O17 0.03469 -0.03499 0.01254
O18 0.00016 -0.00148 0.00079
O19 -0.00222 0.00046 0.00071
O20 0.00086 -0.00143 0.00235
O21 0.00349 0.00182 0.00229
O22 0.00418 -0.00141 0.00096
O23 -0.00137 -0.00376 0.00124
O24 -0.00258 0.00335 0.00002
S1 -0.00223 -0.00259 0.00416
S2 0.00676 -0.00056 0.00588
S3 -0.00743 0.00169 0.00314
S4 0.01488 0.02049 0.00101
S5 -0.01493 0.00385 -0.00139
S6 0.02893 -0.18942 -0.03844
Cr1 0.00810 0.01077 -0.00976
Cr2 -0.01281 -0.05705 -0.03598
Ga1 0.00318 -0.00126 -0.00499
Ga2 0.00980 0.01277 0.01127

O4 moved by 0.00000 0.00803 -0.01267
O1 0.00478 -0.03336 -0.00952
O2 0.00087 -0.00044 -0.00222
O3 0.00027 0.00044 -0.00183
O4 0.05526 -0.10702 0.06846
O5 0.00093 0.00834 0.00243
O6 0.00324 0.00285 0.00185
O7 -0.00171 0.00615 -0.00046
O8 -0.00245 -0.00385 -0.00082
O9 0.00460 -0.00146 -0.00066
O10 -0.00010 -0.00018 0.00102
O11 -0.00459 -0.00471 -0.00685
O12 0.00422 -0.00261 -0.00742
O13 0.00000 -0.00422 0.00030
O14 0.02200 -0.01059 0.00928
O15 -0.00467 0.00267 0.00006
O16 0.00839 0.00643 0.00557
O17 -0.03160 0.05051 0.00851
O18 -0.00316 0.00432 0.00473
O19 -0.00084 0.00105 0.00036
O20 -0.00104 -0.00090 0.00168
O21 0.00144 -0.00088 0.00070
O22 0.00852 -0.00535 -0.00416
O23 -0.00857 -0.00237 -0.00318
O24 0.00126 0.00869 -0.00267
S1 -0.00771 0.00684 0.00374
S2 -0.00134 -0.00635 0.00260
S3 0.00962 -0.00183 0.00231
S4 -0.00114 -0.00303 -0.00233
S5 -0.00042 -0.00364 -0.00281
S6 -0.05035 0.10542 -0.06582
Cr1 -0.00941 -0.01027 0.00932
Cr2 0.00271 -0.00474 -0.01941
Ga1 -0.00105 0.00087 0.00198
Ga2 0.00204 0.00325 0.00523

O4 moved by 0.00000 -0.00803 0.01267
O1 -0.00741 0.03291 0.00372
O2 0.00085 -0.00167 -0.00351
O3 0.00069 0.00208 -0.00388
O4 -0.06809 0.11507 -0.06824
O5 0.01169 -0.00228 -0.00094
O6 -0.00430 -0.01692 -0.00039
O7 0.00013 0.00544 0.00123
O8 -0.00677 -0.00332 0.00155
O9 0.00620 -0.00296 0.00140
O10 0.00335 -0.00215 -0.00536
O11 0.00085 0.00300 0.00249
O12 -0.00377 0.00655 0.00308
O13 0.00163 -0.00733 -0.00107
O14 -0.01243 0.01757 -0.01038
O15 -0.00611 0.00170 -0.00081
O16 -0.00474 -0.00473 -0.00131
O17 0.03030 -0.05284 -0.00437
O18 -0.00007 -0.00205 -0.00051
O19 -0.00090 0.00104 0.00537
O20 0.00010 -0.00161 0.00399
O21 0.00125 0.00131 0.00499
O22 0.00306 -0.00245 0.00260
O23 -0.00398 -0.00373 0.00168
O24 -0.00029 0.00520 0.00119
S1 0.00336 0.00310 -0.00658
S2 -0.00505 -0.00235 -0.00549
S3 0.00109 0.00059 -0.00518
S4 0.00757 0.01181 0.00520
S5 -0.01039 0.00484 0.00570
S6 0.05639 -0.11752 0.06955
Cr1 0.00939 0.01028 -0.00804
Cr2 -0.00254 0.00542 0.01926
Ga1 0.00085 -0.00086 -0.00413
Ga2 -0.00195 -0.00314 -0.00281

O7 moved by -0.00750 0.01299 0.00000
O1 0.00084 0.00349 0.00063
O2 -0.01338 0.00560 0.03105
O3 0.00370 -0.00450 0.00338
O4 -0.00780 0.00946 0.00334
O5 0.01035 0.00321 0.00394
O6 -0.00526 -0.01263 0.00610
O7 -0.00882 -0.66149 -0.07826
O8 0.00728 -0.00042 -0.00198
O9 -0.00319 0.03056 -0.00395
O10 -0.01313 0.07221 0.04484
O11 -0.00899 0.00286 -0.00601
O12 0.00186 0.00899 -0.00526
O13 0.00015 -0.00707 -0.00104
O14 0.00855 0.00662 -0.00427
O15 -0.00998 0.00376 0.00209
O16 0.00373 0.00143 0.00954
O17 -0.00054 -0.00095 0.00020
O18 -0.00043 0.00104 0.00342
O19 -0.00835 0.00441 0.00664
O20 -0.00084 0.05671 -0.02556
O21 0.00310 0.00782 0.00657
O22 0.00467 -0.00200 -0.00162
O23 0.01202 -0.00002 0.00391
O24 -0.00155 0.01386 -0.00267
S1 -0.00729 -0.01086 -0.00268
S2 0.02032 -0.02129 -0.00038
S3 0.00338 0.52066 0.03783
S4 0.01430 0.00951 -0.01729
S5 -0.00932 0.00339 -0.00370
S6 0.00003 -0.01318 0.00083
Cr1 -0.00869 0.00613 -0.00285
Cr2 0.00625 -0.01842 -0.01425
Ga1 0.01292 -0.01624 0.01177
Ga2 -0.00589 -0.00265 -0.00430

O7 moved by 0.00750 -0.01299 0.00000
O1 -0.00351 -0.00388 -0.00634
O2 0.01510 -0.00766 -0.03697
O3 -0.00264 0.00690 -0.00884
O4 -0.00379 -0.00153 -0.00181
O5 0.00233 0.00287 -0.00237
O6 0.00424 -0.00132 -0.00459
O7 -0.00115 0.62417 0.07369
O8 -0.01622 -0.00659 0.00272
O9 0.01391 -0.03545 0.00482
O10 0.01566 -0.07186 -0.04710
O11 0.00531 -0.00454 0.00172
O12 -0.00146 -0.00494 0.00095
O13 0.00142 -0.00458 0.00025
O14 0.00076 0.00059 0.00343
O15 -0.00086 0.00066 -0.00285
O16 -0.00012 0.00022 -0.00531
O17 0.00018 -0.00295 0.00397
O18 -0.00281 0.00121 0.00082
O19 0.00655 -0.00230 -0.00087
O20 0.00013 -0.05730 0.03003
O21 -0.00035 -0.00724 -0.00074
O22 0.00694 -0.00579 0.00014
O23 -0.02427 -0.00643 -0.00548
O24 0.00252 -0.00001 0.00120
S1 0.00281 0.02059 -0.00024
S2 -0.02659 0.01253 -0.00251
S3 0.01581 -0.47597 -0.03557
S4 -0.00774 -0.00073 0.02003
S5 -0.00153 -0.00201 0.00645
S6 0.00427 0.00311 0.00214
Cr1 0.00871 -0.00609 0.00415
Cr2 -0.00624 0.01811 0.01279
Ga1 -0.01277 0.01608 -0.01394
Ga2 0.00539 0.00215 0.00621

O7 moved by 0.00750 0.01299 0.00000
O1 0.00141 0.00407 0.00254
O2 -0.01590 0.00291 0.02779
O3 0.00759 -0.00966 0.01633
O4 -0.00641 0.00692 0.00283
O5 0.01120 0.00279 0.00610
O6 -0.00433 -0.01164 0.00558
O7 -0.16150 -0.76140 -0.12687
O8 0.03602 0.01068 -0.00478
O9 -0.00638 0.03791 -0.00497
O10 -0.02194 0.03580 0.02172
O11 -0.00837 0.00284 -0.00539
O12 0.00365 0.01091 -0.00686
O13 -0.00037 -0.00808 -0.00011
O14 0.00782 0.00594 -0.00301
O15 -0.00931 0.00363 0.00276
O16 0.00654 0.00150 0.01093
O17 0.00000 -0.00359 0.00447
O18 -0.00191 0.00296 0.00940
O19 -0.00885 0.00497 0.00669
O20 -0.02070 0.04896 -0.02470
O21 0.00649 0.00948 0.00819
O22 0.01298 -0.00655 -0.00353
O23 0.03812 0.06283 0.02350
O24 0.00044 0.01703 -0.00382
S1 -0.02250 -0.01261 0.00056
S2 0.02255 -0.02544 0.00024
S3 0.11549 0.56541 0.05949
S4 0.01105 0.00810 -0.01802
S5 -0.00677 0.00623 -0.01549
S6 -0.00095 -0.00918 -0.00361
Cr1 -0.02426 0.01029 -0.01315
Cr2 0.00323 -0.01389 -0.01117
Ga1 0.01234 -0.01651 0.01185
Ga2 0.02355 0.01640 0.02454

O7 moved by -0.00750 -0.01299 0.00000
O1 -0.00406 -0.00448 -0.00828
O2 0.01774 -0.00482 -0.03346
O3 -0.00663 0.01218 -0.02194
O4 -0.00511 0.00087 -0.00137
O5 0.00134 0.00329 -0.00458
O6 0.00335 -0.00224 -0.00410
O7 0.16117 0.71540 0.12647
O8 -0.04590 -0.01790 0.00566
O9 0.01713 -0.04311 0.00589
O10 0.02484 -0.03841 -0.02602
O11 0.00478 -0.00449 0.00117
O12 -0.00334 -0.00701 0.00268
O13 0.00193 -0.00353 -0.00068
O14 0.00147 0.00124 0.00220
O15 -0.00152 0.00080 -0.00352
O16 -0.00285 0.00018 -0.00659
O17 -0.00040 -0.00037 -0.00029
O18 -0.00135 -0.00068 -0.00509
O19 0.00709 -0.00286 -0.00093
O20 0.01913 -0.05039 0.02970
O21 -0.00383 -0.00902 -0.00245
O22 -0.00156 -0.00122 0.00207
O23 -0.04837 -0.06601 -0.02392
O24 0.00060 -0.00312 0.00234
S1 0.01820 0.02250 -0.00353
S2 -0.02902 0.01668 -0.00320
S3 -0.10271 -0.50817 -0.05626
S4 -0.00453 0.00057 0.02072
S5 -0.00392 -0.00487 0.01824
S6 0.00522 -0.00078 0.00661
Cr1 0.02400 -0.01004 0.01423
Cr2 -0.00325 0.01392 0.00993
Ga1 -0.01230 0.01642 -0.01406
Ga2 -0.02735 -0.02052 -0.02761

O7 moved by 0.00000 0.00803 -0.01267
O1 -0.00032 0.00069 -0.00302
O2 0.00414 -0.00832 -0.01206
O3 -0.00296 0.00156 -0.00868
O4 -0.00494 0.00395 -0.00030
O5 0.00354 0.00304 -0.00084
O6 -0.00035 -0.00676 0.00025
O7 -0.00976 -0.32806 0.09133
O8 0.00711 0.00019 0.00147
O9 0.00111 0.01644 0.00081
O10 0.00743 -0.02306 0.00262
O11 -0.00360 0.00097 -0.00236
O12 0.00080 0.00386 -0.00216
O13 -0.00056 -0.00674 -0.00234
O14 0.00950 0.00613 -0.00503
O15 -0.00479 0.00249 -0.00128
O16 0.00198 0.00059 0.00139
O17 -0.00151 -0.00078 -0.00168
O18 -0.00085 0.00070 0.00117
O19 -0.00745 0.00312 0.00814
O20 -0.01263 0.08012 -0.02011
O21 0.00438 0.00854 0.00864
O22 0.00588 -0.00309 -0.00052
O23 -0.00349 -0.00664 0.01676
O24 -0.00028 0.01032 -0.00119
S1 -0.00772 -0.00325 -0.00691
S2 0.00801 -0.01330 -0.00703
S3 0.02075 0.29093 -0.06277
S4 0.00179 0.00353 0.00487
S5 -0.00340 0.00119 0.00668
S6 -0.00268 -0.01060 0.00608
Cr1 -0.00225 0.00440 0.00067
Cr2 0.00268 -0.00154 0.00297
Ga1 0.01103 -0.01482 0.01201
Ga2 -0.02057 -0.01580 -0.02755

O7 moved by 0.00000 -0.00803 0.01267
O1 -0.00235 -0.00114 -0.00273
O2 -0.00235 0.00610 0.00623
O3 0.00382 0.00097 0.00286
O4 -0.00656 0.00381 0.00175
O5 0.00897 0.00305 0.00230
O6 -0.00063 -0.00712 0.00121
O7 0.00675 0.32750 -0.09502
O8 -0.01630 -0.00729 -0.00072
O9 0.00969 -0.02112 0.00001
O10 -0.00415 0.02016 -0.00706
O11 0.00001 -0.00267 -0.00186
O12 -0.00045 0.00006 -0.00203
O13 0.00211 -0.00491 0.00153
O14 -0.00017 0.00106 0.00420
O15 -0.00607 0.00198 0.00050
O16 0.00163 0.00109 0.00286
O17 0.00122 -0.00315 0.00594
O18 -0.00239 0.00154 0.00302
O19 0.00563 -0.00102 -0.00233
O20 0.01124 -0.07935 0.02460
O21 -0.00167 -0.00797 -0.00281
O22 0.00565 -0.00470 -0.00094
O23 -0.00887 0.00042 -0.01807
O24 0.00126 0.00354 -0.00026
S1 0.00336 0.01314 0.00385
S2 -0.01442 0.00463 0.00400
S3 -0.00877 -0.28198 0.06480
S4 0.00470 0.00509 -0.00196
S5 -0.00732 0.00013 -0.00370
S6 0.00688 0.00068 -0.00313
Cr1 0.00227 -0.00442 0.00067
Cr2 -0.00270 0.00166 -0.00415
Ga1 -0.01089 0.01467 -0.01415
Ga2 0.02085 0.01554 0.03061

O10 moved by -0.00750 0.01299 0.00000
O1 -0.00254 0.00453 0.00103
O2 -0.00507 -0.00056 0.00842
O3 0.00486 -0.00085 0.00317
O4 -0.01723 0.02458 0.01180
O5 0.01835 0.00171 0.00539
O6 -0.00888 -0.01583 0.01141
O7 -0.02609 0.07000 0.06631
O8 0.00196 0.00090 -0.00251
O9 -0.00147 0.00477 -0.00330
O10 0.27525 -0.30311 -0.30714
O11 -0.02055 0.00952 -0.00901
O12 0.00670 0.01968 -0.01102
O13 0.00319 -0.00519 0.00090
O14 -0.00015 0.00405 0.00188
O15 -0.00607 0.00030 0.00023
O16 -0.00134 -0.00067 0.00184
O17 -0.00249 0.00300 -0.00192
O18 0.00033 -0.00039 -0.00006
O19 -0.00179 0.00097 -0.00080
O20 0.00915 -0.02431 0.00471
O21 0.00126 0.00076 0.00058
O22 0.00315 0.00125 -0.00168
O23 -0.04404 -0.01184 0.01576
O24 -0.00959 0.00459 -0.00229
S1 -0.00218 -0.01152 0.01099
S2 0.01931 -0.00324 0.01339
S3 -0.19260 0.17227 0.16719
S4 0.01057 0.01927 -0.00899
S5 -0.01819 0.00003 -0.00305
S6 0.01935 -0.02052 0.00040
Cr1 0.01521 -0.00323 0.01084
Cr2 -0.00653 0.07223 0.03406
Ga1 -0.00465 0.00510 -0.00346
Ga2 -0.01718 -0.01825 -0.01506

O10 moved by 0.00750 -0.01299 0.00000
O1 -0.00019 -0.00494 -0.00674
O2 0.00683 -0.00157 -0.01418
O3 -0.00390 0.00345 -0.00889
O4 0.00548 -0.01632 -0.01006
O5 -0.00572 0.00429 -0.00398
O6 0.00774 0.00174 -0.00973
O7 0.02537 -0.06099 -0.06790
O8 -0.01118 -0.00801 0.00326
O9 0.01225 -0.00925 0.00404
O10 -0.28557 0.30005 0.31564
O11 0.01637 -0.01079 0.00462
O12 -0.00620 -0.01550 0.00665
O13 -0.00158 -0.00639 -0.00164
O14 0.00924 0.00308 -0.00255
O15 -0.00471 0.00407 -0.00103
O16 0.00493 0.00229 0.00234
O17 0.00210 -0.00689 0.00611
O18 -0.00356 0.00265 0.00426
O19 0.00009 0.00108 0.00642
O20 -0.01063 0.02174 0.00217
O21 0.00141 -0.00034 0.00510
O22 0.00837 -0.00901 0.00018
O23 0.03190 0.00634 -0.01763
O24 0.01047 0.00919 0.00079
S1 -0.00212 0.02129 -0.01371
S2 -0.02557 -0.00511 -0.01602
S3 0.21658 -0.17660 -0.18575
S4 -0.00415 -0.01027 0.01190
S5 0.00736 0.00114 0.00593
S6 -0.01469 0.01043 0.00249
Cr1 -0.01511 0.00322 -0.00946
Cr2 0.00666 -0.06747 -0.03102
Ga1 0.00444 -0.00479 0.00098
Ga2 0.01730 0.01821 0.01740

O10 moved by 0.00750 0.01299 0.00000
O1 -0.00122 0.00230 -0.00087
O2 -0.00104 -0.00044 0.00225
O3 0.00267 -0.00078 0.00123
O4 -0.01258 0.01059 0.00498
O5 0.01297 0.00538 0.00845
O6 -0.00170 -0.01252 0.00081
O7 -0.03512 0.04906 0.04653
O8 0.00186 0.00052 -0.00156
O9 0.00373 0.00087 -0.00077
O10 -0.07591 -0.18840 -0.04381
O11 -0.00835 0.00067 -0.00502
O12 0.00481 0.02053 -0.00618
O13 0.00173 -0.00465 0.00032
O14 0.00280 0.00408 0.00010
O15 -0.00506 0.00264 -0.00193
O16 0.00408 0.00071 0.00378
O17 -0.00144 -0.00090 0.00133
O18 -0.00068 0.00126 0.00308
O19 -0.00160 0.00095 0.00241
O20 -0.00438 -0.02294 -0.00794
O21 0.00167 0.00115 0.00116
O22 0.00570 -0.00225 -0.00208
O23 0.02459 -0.02635 -0.01328
O24 0.00435 0.00587 -0.00072
S1 -0.00679 -0.00631 0.00938
S2 0.00237 -0.00196 0.00182
S3 0.08848 0.08941 -0.02953
S4 0.00244 0.00821 -0.00072
S5 -0.01166 0.00040 -0.00332
S6 0.00823 -0.01048 0.00153
Cr1 -0.00632 0.00152 -0.00504
Cr2 0.01054 0.08460 0.04303
Ga1 0.00153 -0.00222 0.00000
Ga2 -0.01072 -0.01052 -0.00941

O10 moved by -0.00750 -0.01299 0.00000
O1 -0.00149 -0.00272 -0.00485
O2 0.00274 -0.00165 -0.00792
O3 -0.00167 0.00332 -0.00691
O4 0.00088 -0.00250 -0.00334
O5 -0.00023 0.00073 -0.00678
O6 0.00065 -0.00151 0.00071
O7 0.03434 -0.03826 -0.04629
O8 -0.01106 -0.00767 0.00226
O9 0.00706 -0.00528 0.00151
O10 0.08289 0.18283 0.03321
O11 0.00455 -0.00234 0.00064
O12 -0.00425 -0.01588 0.00181
O13 -0.00010 -0.00691 -0.00107
O14 0.00635 0.00305 -0.00080
O15 -0.00579 0.00175 0.00119
O16 -0.00051 0.00094 0.00045
O17 0.00106 -0.00300 0.00286
O18 -0.00253 0.00099 0.00110
O19 -0.00012 0.00111 0.00329
O20 0.00317 0.02020 0.01392
O21 0.00098 -0.00073 0.00451
O22 0.00578 -0.00547 0.00058
O23 -0.03668 0.01985 0.01172
O24 -0.00345 0.00799 -0.00077
S1 0.00258 0.01603 -0.01203
S2 -0.00864 -0.00661 -0.00457
S3 -0.08114 -0.08993 0.02988
S4 0.00406 0.00061 0.00360
S5 0.00071 0.00079 0.00621
S6 -0.00368 0.00044 0.00137
Cr1 0.00646 -0.00158 0.00643
Cr2 -0.01185 -0.08143 -0.04113
Ga1 -0.00167 0.00244 -0.00245
Ga2 0.01059 0.01040 0.01162

O10 moved by 0.00000 0.00803 -0.01267
O1 0.00003 -0.00068 -0.00512
O2 0.00330 -0.00065 -0.00617
O3 -0.00292 0.00092 -0.00649
O4 -0.00088 -0.00475 -0.00221
O5 -0.00583 -0.00279 -0.00852
O6 0.00583 -0.00657 -0.00721
O7 -0.00085 0.00553 0.01893
O8 -0.00336 -0.00310 0.00086
O9 0.00540 -0.00223 0.00127
O10 -0.17035 0.02216 0.27549
O11 -0.00208 0.00317 0.00410
O12 0.00121 0.00781 0.00314
O13 -0.00321 -0.00943 -0.00336
O14 0.01005 0.00688 -0.00532
O15 -0.00396 0.00500 -0.00459
O16 0.00492 0.00155 0.00314
O17 0.00016 -0.00117 0.00120
O18 -0.00339 0.00126 0.00281
O19 -0.00467 0.00274 0.00510
O20 0.02978 -0.01195 -0.06209
O21 0.00241 0.00377 0.00480
O22 0.00601 -0.00371 -0.00001
O23 0.00422 -0.01597 0.01519
O24 0.00046 0.00669 0.00096
S1 -0.00546 0.00266 -0.00408
S2 -0.00187 -0.00524 -0.00856
S3 0.13463 -0.00634 -0.23846
S4 -0.00423 -0.00094 0.00796
S5 0.00857 0.00532 0.00683
S6 -0.00885 -0.00610 0.00686
Cr1 -0.00413 0.00142 -0.00667
Cr2 -0.00183 0.01999 -0.00680
Ga1 0.01041 -0.01720 0.01399
Ga2 0.00049 0.00193 0.00303

O10 moved by 0.00000 -0.00803 0.01267
O1 -0.00271 0.00023 -0.00061
O2 -0.00159 -0.00142 0.00047
O3 0.00387 0.00159 0.00077
O4 -0.01063 0.01262 0.00368
O5 0.01849 0.00898 0.01011
O6 -0.00689 -0.00726 0.00878
O7 -0.00077 0.00617 -0.01775
O8 -0.00588 -0.00405 -0.00009
O9 0.00542 -0.00219 -0.00049
O10 0.16623 -0.01782 -0.27284
O11 -0.00160 -0.00486 -0.00835
O12 -0.00079 -0.00378 -0.00735
O13 0.00479 -0.00217 0.00256
O14 -0.00075 0.00032 0.00451
O15 -0.00694 -0.00059 0.00391
O16 -0.00134 0.00012 0.00111
O17 -0.00046 -0.00276 0.00300
O18 0.00016 0.00097 0.00136
O19 0.00287 -0.00064 0.00068
O20 -0.02963 0.00911 0.06485
O21 0.00028 -0.00327 0.00100
O22 0.00552 -0.00408 -0.00146
O23 -0.01695 0.00983 -0.01626
O24 0.00051 0.00718 -0.00243
S1 0.00116 0.00720 0.00108
S2 -0.00455 -0.00337 0.00556
S3 -0.11724 -0.00013 0.23052
S4 0.01071 0.00960 -0.00500
S5 -0.01936 -0.00402 -0.00382
S6 0.01311 -0.00384 -0.00392
Cr1 0.00420 -0.00145 0.00810
Cr2 0.00163 -0.02127 0.00539
Ga1 -0.01031 0.01705 -0.01624
Ga2 -0.00057 -0.00198 -0.00082

S1 moved by -0.00750 0.01299 0.00000
O1 -0.00106 0.00170 -0.01170
O2 -0.00115 -0.00327 -0.00278
O3 0.00330 0.00053 -0.00345
O4 -0.01454 0.01645 0.00348
O5 0.01799 0.00030 0.00709
O6 -0.01332 -0.02527 0.00852
O7 0.00535 -0.00349 -0.00037
O8 -0.11635 0.06639 0.02097
O9 0.00827 -0.00669 0.00087
O10 0.00854 -0.01358 -0.00969
O11 -0.01385 -0.00223 -0.00849
O12 -0.08493 0.27866 -0.18467
O13 0.00469 -0.01042 -0.00039
O14 0.00605 0.00724 -0.00464
O15 -0.01540 0.00476 -0.00834
O16 -0.01469 -0.00538 -0.01483
O17 0.00599 0.00916 -0.02131
O18 0.01256 -0.01584 -0.01402
O19 -0.00875 -0.00434 0.00818
O20 0.00325 -0.00979 0.00534
O21 -0.01096 0.13052 0.09561
O22 -0.38144 0.42904 0.12259
O23 0.01552 -0.01314 0.00421
O24 -0.00895 -0.01533 0.00556
S1 0.60988 -1.00901 -0.06880
S2 0.00259 0.02588 -0.00983
S3 -0.02380 0.02742 0.00038
S4 0.02573 0.01897 0.00987
S5 -0.02924 0.00897 0.00323
S6 0.00897 -0.02636 0.03320
Cr1 -0.03580 0.09256 0.05625
Cr2 0.04425 0.03890 -0.04329
Ga1 0.00953 0.01469 0.01674
Ga2 -0.01825 -0.00801 0.00451

S1 moved by 0.00750 -0.01299 0.00000
O1 -0.00160 -0.00220 0.00601
O2 0.00285 0.00117 -0.00286
O3 -0.00235 0.00209 -0.00233
O4 0.00301 -0.00860 -0.00200
O5 -0.00539 0.00578 -0.00557
O6 0.01216 0.01123 -0.00693
O7 -0.00678 0.01512 0.00118
O8 0.10198 -0.07453 -0.01930
O9 0.00243 0.00228 -0.00007
O10 -0.00518 0.01127 0.00533
O11 0.01021 0.00065 0.00413
O12 0.08459 -0.29184 0.20158
O13 -0.00312 -0.00108 -0.00037
O14 0.00319 -0.00011 0.00390
O15 0.00450 -0.00028 0.00749
O16 0.01826 0.00697 0.01899
O17 -0.00638 -0.01320 0.02563
O18 -0.01585 0.01836 0.01835
O19 0.00685 0.00640 -0.00235
O20 -0.00414 0.00727 0.00039
O21 0.01302 -0.12769 -0.08818
O22 0.34651 -0.39177 -0.10568
O23 -0.02811 0.00720 -0.00581
O24 0.00994 0.02915 -0.00710
S1 -0.56064 0.98911 0.02351
S2 -0.00879 -0.03460 0.00683
S3 0.03427 -0.02884 -0.00323
S4 -0.01919 -0.01025 -0.00705
S5 0.01853 -0.00783 -0.00030
S6 -0.00469 0.01649 -0.03038
Cr1 0.03551 -0.09253 -0.05453
Cr2 -0.04410 -0.03886 0.04238
Ga1 -0.00972 -0.01453 -0.01919
Ga2 0.01822 0.00820 -0.00248

S1 moved by 0.00750 0.01299 0.00000
O1 0.00842 0.01446 0.01201
O2 -0.00678 -0.00181 -0.00066
O3 0.00383 -0.01526 0.02700
O4 -0.01322 0.01576 0.00962
O5 0.02012 -0.00047 0.01167
O6 -0.00890 -0.01873 0.00528
O7 -0.01000 -0.01809 -0.00308
O8 0.42828 0.26987 -0.02600
O9 -0.01800 0.01395 -0.00430
O10 0.00381 -0.01628 -0.00748
O11 -0.02419 -0.00741 -0.01082
O12 0.03745 0.26778 -0.17752
O13 0.00374 -0.01344 0.00338
O14 0.01014 0.00532 -0.00461
O15 -0.01648 0.00485 -0.00904
O16 -0.00557 -0.00438 -0.00919
O17 0.00274 0.00317 -0.00459
O18 0.00153 -0.00268 0.00735
O19 -0.01809 -0.00410 0.00970
O20 0.00171 -0.01890 0.00917
O21 0.13162 0.19978 0.22194
O22 -0.03613 0.18752 0.03809
O23 -0.00096 -0.01337 0.00031
O24 -0.00703 -0.00517 -0.00008
S1 -0.63626 -1.00817 -0.02625
S2 0.04060 0.01523 -0.00077
S3 -0.00021 0.04669 -0.00532
S4 0.02666 0.01308 0.01070
S5 -0.02791 0.01468 -0.02839
S6 -0.00210 -0.02490 0.00133
Cr1 -0.01947 0.02939 0.01509
Cr2 0.03160 0.04732 -0.04619
Ga1 0.02314 0.03550 0.03529
Ga2 0.07591 -0.01118 -0.05364

S1 moved by -0.00750 -0.01299 0.00000
O1 -0.01107 -0.01499 -0.01776
O2 0.00848 -0.00030 -0.00508
O3 -0.00294 0.01785 -0.03258
O4 0.00167 -0.00796 -0.00813
O5 -0.00749 0.00652 -0.01008
O6 0.00782 0.00472 -0.00378
O7 0.00848 0.02986 0.00394
O8 -0.39208 -0.26036 0.02177
O9 0.02891 -0.01852 0.00519
O10 -0.00060 0.01402 0.00316
O11 0.02069 0.00579 0.00647
O12 -0.03286 -0.27677 0.18935
O13 -0.00214 0.00191 -0.00411
O14 -0.00090 0.00179 0.00379
O15 0.00556 -0.00040 0.00817
O16 0.00916 0.00599 0.01331
O17 -0.00310 -0.00709 0.00882
O18 -0.00475 0.00499 -0.00310
O19 0.01643 0.00618 -0.00394
O20 -0.00269 0.01647 -0.00346
O21 -0.13123 -0.20206 -0.23015
O22 0.04608 -0.19643 -0.03989
O23 -0.01167 0.00736 -0.00183
O24 0.00810 0.01893 -0.00142
S1 0.58563 1.01842 0.02667
S2 -0.04727 -0.02383 -0.00225
S3 0.01118 -0.04820 0.00246
S4 -0.02010 -0.00431 -0.00764
S5 0.01701 -0.01337 0.03106
S6 0.00640 0.01497 0.00158
Cr1 0.01909 -0.02961 -0.01345
Cr2 -0.03141 -0.04711 0.04560
Ga1 -0.02311 -0.03548 -0.03819
Ga2 -0.07527 0.01103 0.05553

S1 moved by 0.00000 0.00803 -0.01267
O1 -0.00676 0.01160 0.01353
O2 -0.00063 -0.00495 0.00503
O3 0.00239 -0.00819 0.01346
O4 -0.02498 0.02511 0.01811
O5 0.02218 -0.00141 0.01536
O6 -0.01092 -0.02972 0.01470
O7 -0.00448 -0.00487 -0.00656
O8 0.13824 0.10748 -0.09271
O9 -0.00182 0.00254 -0.00729
O10 0.00583 -0.02093 -0.01581
O11 -0.02483 -0.00735 -0.01935
O12 -0.03779 0.33721 -0.37576
O13 0.00664 -0.00678 0.00714
O14 -0.00741 0.00853 0.00892
O15 0.00389 -0.00595 0.00967
O16 0.00328 0.00028 0.00382
O17 -0.00139 0.00099 0.00099
O18 0.00275 -0.00480 0.00448
O19 0.01307 0.00394 -0.01039
O20 -0.00449 0.01158 -0.01277
O21 -0.06166 -0.04781 -0.30690
O22 -0.04960 0.10211 -0.07074
O23 -0.00325 -0.01212 -0.00472
O24 -0.00238 0.00015 -0.00535
S1 -0.02863 -0.55036 0.93456
S2 0.00885 0.01470 0.03296
S3 0.00159 0.02748 0.03470
S4 -0.00775 0.02783 -0.01613
S5 -0.02682 0.01236 -0.03026
S6 0.02984 -0.03317 -0.02212
Cr1 -0.00675 0.01974 0.00721
Cr2 0.05707 0.06708 -0.07527
Ga1 -0.02183 -0.04197 -0.03800
Ga2 0.03851 -0.00036 -0.01451

S1 moved by 0.00000 -0.00803 0.01267
O1 0.00403 -0.01204 -0.01927
O2 0.00236 0.00285 -0.01072
O3 -0.00151 0.01069 -0.01906
O4 0.01358 -0.01727 -0.01670
O5 -0.00951 0.00746 -0.01370
O6 0.00975 0.01567 -0.01306
O7 0.00300 0.01651 0.00736
O8 -0.14498 -0.11491 0.09557
O9 0.01268 -0.00704 0.00810
O10 -0.00256 0.01860 0.01152
O11 0.02132 0.00573 0.01508
O12 0.04330 -0.38198 0.41786
O13 -0.00511 -0.00478 -0.00796
O14 0.01679 -0.00138 -0.00979
O15 -0.01467 0.01045 -0.01046
O16 0.00037 0.00132 0.00047
O17 0.00103 -0.00497 0.00328
O18 -0.00607 0.00720 -0.00012
O19 -0.01497 -0.00189 0.01620
O20 0.00361 -0.01429 0.01855
O21 0.05902 0.03819 0.29960
O22 0.06300 -0.11273 0.06976
O23 -0.00922 0.00610 0.00324
O24 0.00338 0.01371 0.00387
S1 0.01993 0.62353 -0.97392
S2 -0.01526 -0.02338 -0.03599
S3 0.00898 -0.02881 -0.03766
S4 0.01413 -0.01901 0.01894
S5 0.01612 -0.01114 0.03299
S6 -0.02568 0.02328 0.02499
Cr1 0.00681 -0.01991 -0.00602
Cr2 -0.05716 -0.06775 0.07428
Ga1 0.02179 0.04178 0.03572
Ga2 -0.03827 0.00019 0.01703

Cr1 moved by 0.00000 0.00803 -0.01267
O1 0.00260 -0.00135 0.01952
O2 -0.00028 0.00230 0.01620
O3 0.00126 0.00503 -0.00147
O4 0.00159 -0.01703 0.00262
O5 0.00357 0.00402 -0.00072
O6 0.00913 0.00978 0.00073
O7 0.01000 0.01921 0.00611
O8 -0.00221 -0.00181 0.00115
O9 0.01075 -0.02233 0.00987
O10 0.01761 -0.00380 -0.01207
O11 -0.01659 -0.01791 -0.01402
O12 -0.00129 0.00358 -0.00643
O13 0.00056 -0.00391 0.00539
O14 -0.00951 -0.01050 0.01342
O15 0.00806 -0.00286 0.01315
O16 -0.03911 0.04800 -0.03584
O17 0.05004 0.02282 -0.03183
O18 -0.00264 0.01153 -0.01030
O19 -0.01294 -0.01001 0.02249
O20 0.00993 -0.00707 0.01934
O21 0.00088 -0.00259 0.00680
O22 0.00651 -0.00264 -0.01584
O23 -0.03954 0.03697 -0.05095
O24 0.03997 0.01998 -0.04879
S1 -0.00133 0.00879 -0.00510
S2 0.02602 0.08104 -0.02790
S3 -0.04966 -0.01961 -0.01659
S4 -0.03734 -0.02568 -0.05138
S5 0.00009 -0.00955 -0.01465
S6 0.00872 0.06466 -0.07149
Cr1 -0.00003 -0.19464 0.30291
Cr2 0.00005 0.00869 0.02470
Ga1 0.00901 0.00982 -0.02475
Ga2 -0.00388 -0.00294 -0.02426

Cr1 moved by 0.00000 -0.00803 0.01267
O1 -0.00516 0.00092 -0.02525
O2 0.00193 -0.00437 -0.02188
O3 -0.00031 -0.00257 -0.00419
O4 -0.01304 0.02493 -0.00118
O5 0.00882 0.00208 0.00223
O6 -0.01012 -0.02367 0.00072
O7 -0.01155 -0.00761 -0.00529
O8 -0.00691 -0.00537 -0.00042
O9 0.00004 0.01773 -0.00901
O10 -0.01434 0.00154 0.00790
O11 0.01289 0.01618 0.00979
O12 0.00164 0.00032 0.00228
O13 0.00091 -0.00749 -0.00604
O14 0.01877 0.01753 -0.01413
O15 -0.01876 0.00736 -0.01387
O16 0.04713 -0.04761 0.04277
O17 -0.05514 -0.03017 0.03987
O18 -0.00062 -0.01022 0.01424
O19 0.01120 0.01218 -0.01679
O20 -0.01099 0.00452 -0.01370
O21 0.00188 0.00289 -0.00122
O22 0.00510 -0.00463 0.01511
O23 0.02284 -0.04180 0.04723
O24 -0.03469 -0.00317 0.04426
S1 -0.00327 0.00128 0.00205
S2 -0.03176 -0.08905 0.02447
S3 0.06039 0.01850 0.01339
S4 0.04415 0.03410 0.05449
S5 -0.01050 0.01094 0.01717
S6 -0.00538 -0.07512 0.07494
Cr1 0.00001 0.19534 -0.30294
Cr2 0.00005 -0.00877 -0.02597
Ga1 -0.00900 -0.00981 0.02239
Ga2 0.00381 0.00308 0.02657

Ga1 moved by 0.00000 0.00803 -0.01267
O1 -0.00952 -0.00690 -0.01368
O2 0.02490 -0.00905 -0.02326
O3 -0.00253 0.00287 -0.01329
O4 -0.01971 0.00890 0.00641
O5 0.00837 0.00670 0.00355
O6 0.00472 -0.03290 0.00997
O7 -0.00105 -0.01687 0.00846
O8 -0.00373 -0.00335 0.00230
O9 -0.00709 0.00474 0.00578
O10 -0.00521 0.00017 0.02462
O11 0.00087 0.00203 0.01383
O12 -0.00016 0.00392 0.00151
O13 -0.01438 -0.01099 -0.02252
O14 0.02042 -0.00825 -0.02790
O15 0.00078 0.05508 -0.05985
O16 0.02849 -0.00305 0.02084
O17 -0.00692 -0.01027 0.01068
O18 -0.00227 0.00524 0.00541
O19 0.02263 0.00415 -0.00502
O20 -0.02398 0.03560 -0.00760
O21 0.00243 0.00485 0.00242
O22 0.00400 -0.00088 0.00319
O23 0.01868 -0.00754 0.02050
O24 -0.00689 -0.00256 0.01028
S1 -0.00689 -0.00625 -0.01913
S2 0.02647 -0.00464 -0.05593
S3 -0.01789 0.04459 -0.09067
S4 -0.08113 0.06393 -0.00826
S5 0.00234 -0.01083 0.01457
S6 0.04956 0.01390 -0.00207
Cr1 -0.00902 0.00982 -0.02292
Cr2 0.00387 -0.00293 -0.02600
Ga1 -0.00007 -0.13621 0.21277
Ga2 -0.00008 0.00699 0.02097

Ga1 moved by 0.00000 -0.00803 0.01267
O1 0.00690 0.00647 0.00793
O2 -0.02292 0.00690 0.01739
O3 0.00353 -0.00039 0.00770
O4 0.00829 -0.00114 -0.00497
O5 0.00404 -0.00075 -0.00209
O6 -0.00573 0.01902 -0.00845
O7 -0.00055 0.02848 -0.00765
O8 -0.00538 -0.00373 -0.00145
O9 0.01788 -0.00912 -0.00496
O10 0.00840 -0.00242 -0.02896
O11 -0.00444 -0.00370 -0.01802
O12 0.00051 -0.00007 -0.00560
O13 0.01615 -0.00066 0.02233
O14 -0.00984 0.01493 0.02671
O15 -0.01453 -0.04336 0.05379
O16 -0.02468 0.00464 -0.01646
O17 0.00657 0.00642 -0.00652
O18 -0.00093 -0.00311 -0.00126
O19 -0.02607 -0.00178 0.01149
O20 0.02673 -0.04355 0.01728
O21 -0.00010 -0.00504 0.00293
O22 0.00751 -0.00681 -0.00455
O23 -0.03135 0.00149 -0.02207
O24 0.00786 0.01638 -0.01169
S1 0.00247 0.01614 0.01570
S2 -0.03316 -0.00398 0.05292
S3 0.02921 -0.04659 0.08829
S4 0.08712 -0.05456 0.01081
S5 -0.01300 0.01271 -0.01173
S6 -0.04535 -0.02405 0.00507
Cr1 0.00900 -0.00981 0.02421
Cr2 -0.00383 0.00309 0.02483
Ga1 -0.00024 0.13503 -0.21433
Ga2 -0.00008 -0.00710 -0.01863
```

### The stretched cell

Its vectors, as rows in Å, are:

```
-4.0492   7.0134   0.0000
 4.0492   7.0134   0.0000
 0.0000   4.6756  -7.3538
```

It returned this stress in GPa, positive in tension:

```
0.8158  0.0000  0.0000
0.0000  0.8158  0.0000
0.0000  0.0000  0.8058
```

So its pressure is -0.8158 GPa from the relaxed cell's 0.0034, at a volume +1.20% from it. The largest force left on an atom is 7.9 meV/Å. Its displaced cells returned these forces in eV/Å, with the shifts in Å:

```
at rest
O1 -0.00142 -0.00011 -0.00252
O2 0.00080 -0.00117 -0.00252
O3 0.00062 0.00128 -0.00251
O4 -0.00643 0.00451 0.00107
O5 0.00712 0.00331 0.00108
O6 -0.00069 -0.00782 0.00107
O7 0.00010 0.00519 0.00060
O8 -0.00455 -0.00250 0.00061
O9 0.00444 -0.00268 0.00061
O10 0.00175 -0.00111 -0.00207
O11 -0.00185 -0.00096 -0.00208
O12 0.00010 0.00206 -0.00206
O13 -0.00010 -0.00519 -0.00060
O14 0.00455 0.00250 -0.00061
O15 -0.00444 0.00268 -0.00061
O16 0.00185 0.00096 0.00208
O17 -0.00009 -0.00206 0.00206
O18 -0.00175 0.00111 0.00207
O19 -0.00080 0.00117 0.00252
O20 -0.00062 -0.00128 0.00251
O21 0.00142 0.00011 0.00252
O22 0.00643 -0.00451 -0.00107
O23 -0.00712 -0.00331 -0.00108
O24 0.00069 0.00782 -0.00107
S1 -0.00331 0.00510 -0.00057
S2 -0.00276 -0.00541 -0.00057
S3 0.00608 0.00031 -0.00056
S4 0.00276 0.00541 0.00057
S5 -0.00608 -0.00031 0.00056
S6 0.00331 -0.00510 0.00057
Cr1 -0.00001 0.00001 0.00060
Cr2 0.00001 -0.00001 -0.00060
Ga1 0.00000 0.00000 -0.00118
Ga2 0.00000 0.00000 0.00118

O1 moved by -0.00750 0.01299 0.00000
O1 -0.01604 -0.19428 -0.15166
O2 0.00828 -0.00142 -0.00772
O3 -0.00292 0.02593 -0.01457
O4 -0.01156 0.05882 0.07115
O5 0.00065 0.00497 -0.00233
O6 0.00130 -0.00407 -0.00095
O7 0.00041 0.00778 0.00195
O8 -0.01205 -0.00198 0.00870
O9 0.00601 -0.00766 -0.00202
O10 -0.00086 0.00267 0.00164
O11 0.00073 0.00003 0.00091
O12 -0.00214 -0.00173 0.00420
O13 -0.00025 0.00121 -0.00316
O14 0.02367 -0.00927 0.00496
O15 -0.00362 0.00243 -0.00180
O16 0.00239 0.00072 0.00193
O17 0.00372 -0.01588 -0.02991
O18 -0.00161 0.00171 -0.00054
O19 -0.00142 0.00112 0.00260
O20 -0.00025 -0.00045 0.00236
O21 -0.00708 -0.00056 0.00898
O22 0.00497 -0.00415 0.00027
O23 -0.00795 -0.00246 -0.00174
O24 0.00198 0.00893 -0.00148
S1 0.00380 0.01075 -0.01183
S2 -0.00620 -0.00649 -0.00064
S3 0.00886 -0.00314 -0.00281
S4 0.00039 0.00271 0.00756
S5 0.00229 -0.01046 0.01970
S6 -0.00724 0.12386 0.08641
Cr1 -0.00320 -0.00255 0.00234
Cr2 0.00621 -0.01873 -0.01013
Ga1 -0.00208 0.00261 0.00240
Ga2 0.01081 0.02903 0.01522

O1 moved by 0.00750 -0.01299 0.00000
O1 0.01219 0.19266 0.14589
O2 -0.00663 -0.00096 0.00262
O3 0.00414 -0.02264 0.00936
O4 -0.00093 -0.05117 -0.07101
O5 0.01361 0.00167 0.00446
O6 -0.00271 -0.01161 0.00311
O7 -0.00019 0.00262 -0.00074
O8 0.00279 -0.00294 -0.00728
O9 0.00296 0.00220 0.00332
O10 0.00440 -0.00495 -0.00583
O11 -0.00444 -0.00193 -0.00506
O12 0.00233 0.00586 -0.00831
O13 0.00009 -0.01147 0.00190
O14 -0.01448 0.01468 -0.00592
O15 -0.00524 0.00290 0.00057
O16 0.00128 0.00117 0.00221
O17 -0.00383 0.01160 0.03426
O18 -0.00185 0.00048 0.00461
O19 -0.00016 0.00122 0.00245
O20 -0.00097 -0.00209 0.00263
O21 0.00969 0.00076 -0.00381
O22 0.00781 -0.00479 -0.00237
O23 -0.00626 -0.00418 -0.00038
O24 -0.00061 0.00665 -0.00064
S1 -0.01026 -0.00059 0.01061
S2 0.00064 -0.00427 -0.00050
S3 0.00320 0.00375 0.00170
S4 0.00514 0.00817 -0.00637
S5 -0.01446 0.00968 -0.01825
S6 0.01346 -0.13258 -0.08433
Cr1 0.00337 0.00271 -0.00129
Cr2 -0.00616 0.01877 0.00891
Ga1 0.00190 -0.00255 -0.00458
Ga2 -0.00982 -0.02881 -0.01192

O1 moved by 0.00750 0.01299 0.00000
O1 -0.19408 -0.31403 -0.33919
O2 0.03125 0.00793 -0.01889
O3 -0.00694 0.03207 -0.01997
O4 -0.02466 0.03778 0.05176
O5 0.00138 0.00541 -0.00264
O6 0.00412 -0.00142 -0.00427
O7 0.00096 0.01069 0.00258
O8 -0.01816 -0.00252 0.01044
O9 0.01875 -0.01384 0.01551
O10 0.00039 0.00222 -0.00018
O11 0.00424 0.00022 0.00384
O12 -0.00284 -0.00104 0.00218
O13 0.00326 0.00537 -0.00418
O14 0.05741 0.02776 0.04857
O15 0.00307 -0.00234 -0.00262
O16 0.00281 0.00061 -0.00185
O17 -0.01657 -0.02113 -0.01016
O18 -0.00128 0.00185 -0.00170
O19 0.00234 -0.00003 0.00244
O20 0.00003 0.00270 -0.00205
O21 0.00116 -0.00555 -0.00274
O22 0.00336 -0.00555 -0.00066
O23 -0.00786 -0.00222 -0.00173
O24 0.00146 0.00497 0.00008
S1 0.01289 0.01630 -0.00243
S2 -0.01861 0.00188 -0.00490
S3 0.00796 -0.00740 0.00093
S4 -0.01401 0.00481 0.02560
S5 0.00167 -0.01589 0.02617
S6 0.13870 0.19168 0.19743
Cr1 0.00451 0.00253 0.00088
Cr2 0.00250 -0.01769 -0.00871
Ga1 -0.02259 0.00391 0.01324
Ga2 0.02337 0.04995 0.02721

O1 moved by -0.00750 -0.01299 0.00000
O1 0.19227 0.31230 0.34420
O2 -0.02888 -0.01001 0.01361
O3 0.00798 -0.02875 0.01472
O4 0.01233 -0.02854 -0.05019
O5 0.01280 0.00121 0.00475
O6 -0.00546 -0.01414 0.00634
O7 -0.00075 -0.00029 -0.00135
O8 0.00881 -0.00243 -0.00901
O9 -0.00968 0.00821 -0.01399
O10 0.00311 -0.00445 -0.00393
O11 -0.00786 -0.00211 -0.00793
O12 0.00300 0.00515 -0.00629
O13 -0.00348 -0.01569 0.00291
O14 -0.05039 -0.02351 -0.05158
O15 -0.01191 0.00767 0.00135
O16 0.00085 0.00128 0.00590
O17 0.01648 0.01681 0.01541
O18 -0.00221 0.00032 0.00575
O19 -0.00393 0.00236 0.00261
O20 -0.00124 -0.00526 0.00710
O21 0.00171 0.00576 0.00774
O22 0.00940 -0.00343 -0.00144
O23 -0.00634 -0.00443 -0.00038
O24 -0.00009 0.01057 -0.00220
S1 -0.01925 -0.00603 0.00128
S2 0.01293 -0.01256 0.00372
S3 0.00408 0.00799 -0.00214
S4 0.01943 0.00605 -0.02409
S5 -0.01373 0.01522 -0.02470
S6 -0.13490 -0.20523 -0.20989
Cr1 -0.00423 -0.00227 0.00020
Cr2 -0.00242 0.01754 0.00740
Ga1 0.02252 -0.00394 -0.01567
Ga2 -0.02098 -0.04540 -0.02018

O1 moved by 0.00000 0.00805 -0.01266
O1 0.10030 0.08708 0.37629
O2 -0.00225 -0.00170 0.00483
O3 0.00158 0.00492 0.00242
O4 -0.00419 -0.01676 0.00236
O5 0.00684 0.00412 0.00152
O6 -0.00124 -0.00842 0.00247
O7 -0.00121 0.00326 -0.00122
O8 0.00580 -0.00579 -0.00784
O9 -0.01817 0.00540 -0.02277
O10 0.00208 -0.00166 -0.00430
O11 -0.00851 -0.00075 -0.00770
O12 0.00201 0.00381 -0.00545
O13 -0.00064 -0.00441 0.00040
O14 0.00404 -0.00668 0.01219
O15 -0.00501 0.00297 0.00121
O16 0.00544 0.00216 0.00440
O17 -0.01422 -0.00558 -0.07365
O18 -0.00211 0.00357 0.00338
O19 -0.00388 0.00289 0.00285
O20 -0.00040 0.00008 0.00138
O21 0.00855 -0.00241 -0.00059
O22 0.01239 -0.00939 -0.00551
O23 -0.00922 -0.00143 -0.00520
O24 0.00180 0.01475 -0.00457
S1 -0.01702 0.00721 0.00919
S2 0.01556 -0.01881 0.00548
S3 0.00792 -0.00081 0.00628
S4 0.00230 0.00339 -0.00798
S5 -0.00527 -0.00403 -0.00268
S6 -0.07555 -0.05952 -0.30732
Cr1 -0.01577 -0.01316 0.01544
Cr2 -0.00065 0.00345 0.00723
Ga1 0.00144 -0.00244 -0.00911
Ga2 0.00728 0.01466 0.00661

O1 moved by 0.00000 -0.00805 0.01266
O1 -0.09667 -0.07701 -0.36696
O2 0.00376 -0.00069 -0.00983
O3 -0.00034 -0.00234 -0.00735
O4 -0.00865 0.02584 0.00032
O5 0.00740 0.00252 0.00066
O6 -0.00015 -0.00723 -0.00030
O7 0.00139 0.00711 0.00240
O8 -0.01499 0.00085 0.00917
O9 0.02739 -0.01078 0.02452
O10 0.00139 -0.00054 0.00019
O11 0.00484 -0.00114 0.00358
O12 -0.00183 0.00030 0.00135
O13 0.00045 -0.00595 -0.00159
O14 0.00521 0.01168 -0.01296
O15 -0.00386 0.00240 -0.00241
O16 -0.00169 -0.00024 -0.00018
O17 0.01315 0.00165 0.07426
O18 -0.00141 -0.00130 0.00082
O19 0.00229 -0.00053 0.00218
O20 -0.00088 -0.00265 0.00362
O21 -0.00572 0.00263 0.00554
O22 0.00049 0.00032 0.00334
O23 -0.00507 -0.00519 0.00301
O24 -0.00037 0.00093 0.00239
S1 0.01044 0.00310 -0.01029
S2 -0.02114 0.00792 -0.00660
S3 0.00434 0.00143 -0.00737
S4 0.00325 0.00740 0.00896
S5 -0.00687 0.00339 0.00367
S6 0.07672 0.03951 0.29607
Cr1 0.01551 0.01299 -0.01417
Cr2 0.00071 -0.00359 -0.00849
Ga1 -0.00152 0.00243 0.00686
Ga2 -0.00756 -0.01520 -0.00441

O4 moved by -0.00750 0.01299 0.00000
O1 -0.01383 0.05113 0.05375
O2 0.00652 0.00300 -0.00667
O3 -0.00364 0.00795 -0.00790
O4 0.45991 -0.60844 -0.22593
O5 -0.01660 0.01320 -0.00309
O6 0.00944 0.01378 -0.00493
O7 -0.00253 0.01020 0.00433
O8 -0.00983 -0.00424 0.00734
O9 0.01179 -0.00554 0.00577
O10 -0.01273 0.01697 0.02107
O11 0.01015 0.00007 0.00893
O12 -0.00640 -0.00810 0.01886
O13 -0.00770 -0.00764 -0.00264
O14 -0.04062 0.00720 0.01958
O15 -0.00956 0.01002 -0.00270
O16 0.00865 0.00578 0.00415
O17 -0.03001 0.06226 -0.01420
O18 -0.00614 0.00544 0.00469
O19 -0.00005 0.00172 0.00439
O20 -0.00225 -0.00456 0.01036
O21 0.00102 0.00102 0.01158
O22 0.00916 -0.00959 -0.00108
O23 -0.01430 -0.00200 -0.00322
O24 0.00564 0.01333 -0.00268
S1 -0.00399 0.02204 -0.02296
S2 -0.01683 -0.01088 -0.01042
S3 0.02799 -0.00338 -0.01666
S4 -0.00312 -0.01661 0.00714
S5 0.01823 -0.00287 0.00598
S6 -0.35840 0.44100 0.13145
Cr1 -0.01826 -0.01369 0.01812
Cr2 0.00306 0.02966 0.01738
Ga1 0.01953 0.00069 -0.01483
Ga2 -0.01428 -0.01891 -0.01494

O4 moved by 0.00750 -0.01299 0.00000
O1 0.01079 -0.05075 -0.05740
O2 -0.00490 -0.00538 0.00162
O3 0.00490 -0.00537 0.00290
O4 -0.42711 0.57443 0.21319
O5 0.03119 -0.00681 0.00532
O6 -0.01099 -0.02961 0.00714
O7 0.00274 0.00010 -0.00318
O8 0.00071 -0.00072 -0.00610
O9 -0.00287 0.00014 -0.00455
O10 0.01632 -0.01952 -0.02554
O11 -0.01381 -0.00182 -0.01293
O12 0.00663 0.01243 -0.02316
O13 0.00750 -0.00266 0.00145
O14 0.04935 -0.00245 -0.02052
O15 0.00068 -0.00468 0.00148
O16 -0.00502 -0.00403 0.00002
O17 0.02846 -0.06377 0.01747
O18 0.00270 -0.00315 -0.00054
O19 -0.00156 0.00064 0.00066
O20 0.00102 0.00202 -0.00542
O21 0.00180 -0.00080 -0.00659
O22 0.00365 0.00057 -0.00102
O23 0.00008 -0.00463 0.00101
O24 -0.00419 0.00240 0.00050
S1 -0.00245 -0.01199 0.02182
S2 0.01120 0.00007 0.00934
S3 -0.01594 0.00405 0.01576
S4 0.00876 0.02760 -0.00593
S5 -0.03049 0.00201 -0.00496
S6 0.32088 -0.40607 -0.11258
Cr1 0.01792 0.01371 -0.01678
Cr2 -0.00262 -0.03413 -0.02231
Ga1 -0.01952 -0.00073 0.01252
Ga2 0.01418 0.01890 0.01731

O4 moved by 0.00750 0.01299 0.00000
O1 -0.02726 0.03710 0.04211
O2 0.00545 0.00149 -0.00493
O3 -0.00137 0.00564 -0.00563
O4 0.05863 -0.29256 -0.10593
O5 -0.00297 0.00694 -0.00129
O6 0.00747 0.01094 -0.00118
O7 -0.00121 0.00862 0.00230
O8 -0.00752 -0.00306 0.00405
O9 0.00925 -0.00448 0.00394
O10 -0.00778 0.00678 0.00878
O11 0.00650 0.00258 0.00918
O12 -0.00125 -0.00525 0.00232
O13 -0.00015 -0.00374 -0.00065
O14 0.03644 -0.02437 -0.01554
O15 -0.00254 0.00394 -0.00083
O16 0.01110 0.00996 0.00450
O17 -0.03559 0.03308 -0.00901
O18 -0.00352 0.00384 0.00343
O19 0.00053 0.00174 0.00473
O20 -0.00191 -0.00111 0.00298
O21 -0.00057 -0.00156 0.00288
O22 0.00795 -0.00711 -0.00272
O23 -0.01202 -0.00255 -0.00314
O24 0.00380 0.01147 -0.00180
S1 -0.00273 0.01279 -0.00601
S2 -0.01289 -0.00902 -0.00800
S3 0.01852 -0.00204 -0.00503
S4 -0.00894 -0.01019 0.00135
S5 0.00338 -0.00381 0.00338
S6 -0.03064 0.18908 0.04368
Cr1 -0.00839 -0.01077 0.01106
Cr2 0.01323 0.04758 0.02768
Ga1 -0.00306 0.00095 0.00240
Ga2 -0.00994 -0.01292 -0.00903

O4 moved by -0.00750 -0.01299 0.00000
O1 0.02373 -0.03730 -0.04629
O2 -0.00390 -0.00389 -0.00005
O3 0.00265 -0.00311 0.00065
O4 -0.06905 0.30388 0.11029
O5 0.01745 -0.00035 0.00353
O6 -0.00907 -0.02713 0.00343
O7 0.00143 0.00172 -0.00113
O8 -0.00155 -0.00193 -0.00286
O9 -0.00042 -0.00086 -0.00276
O10 0.01140 -0.00922 -0.01313
O11 -0.01033 -0.00451 -0.01354
O12 0.00144 0.00951 -0.00652
O13 0.00002 -0.00654 -0.00053
O14 -0.02688 0.02936 0.01415
O15 -0.00624 0.00128 -0.00034
O16 -0.00735 -0.00798 -0.00038
O17 0.03444 -0.03673 0.01270
O18 0.00005 -0.00161 0.00071
O19 -0.00214 0.00059 0.00025
O20 0.00068 -0.00141 0.00192
O21 0.00341 0.00175 0.00207
O22 0.00489 -0.00189 0.00056
O23 -0.00219 -0.00408 0.00096
O24 -0.00244 0.00414 -0.00035
S1 -0.00385 -0.00267 0.00502
S2 0.00748 -0.00175 0.00698
S3 -0.00650 0.00270 0.00411
S4 0.01448 0.02125 -0.00036
S5 -0.01576 0.00307 -0.00234
S6 0.03497 -0.19922 -0.04228
Cr1 0.00845 0.01084 -0.00993
Cr2 -0.01210 -0.05000 -0.03155
Ga1 0.00277 -0.00092 -0.00451
Ga2 0.01003 0.01303 0.01152

O4 moved by 0.00000 0.00805 -0.01266
O1 0.00386 -0.03227 -0.00843
O2 0.00089 -0.00056 -0.00192
O3 0.00039 0.00050 -0.00149
O4 0.05623 -0.11134 0.06684
O5 0.00169 0.00822 0.00255
O6 0.00297 0.00178 0.00201
O7 -0.00080 0.00557 -0.00016
O8 -0.00242 -0.00275 -0.00054
O9 0.00369 -0.00195 -0.00037
O10 -0.00008 -0.00001 0.00108
O11 -0.00447 -0.00470 -0.00662
O12 0.00396 -0.00238 -0.00695
O13 -0.00082 -0.00378 0.00009
O14 0.02094 -0.01183 0.00912
O15 -0.00374 0.00325 -0.00024
O16 0.00799 0.00582 0.00556
O17 -0.03076 0.05204 0.00796
O18 -0.00332 0.00438 0.00472
O19 -0.00072 0.00119 0.00010
O20 -0.00117 -0.00092 0.00138
O21 0.00147 -0.00097 0.00047
O22 0.00912 -0.00608 -0.00427
O23 -0.00953 -0.00260 -0.00355
O24 0.00145 0.00959 -0.00297
S1 -0.00869 0.00705 0.00437
S2 -0.00103 -0.00748 0.00329
S3 0.01048 -0.00091 0.00298
S4 -0.00173 -0.00191 -0.00299
S5 -0.00083 -0.00437 -0.00366
S6 -0.04930 0.10872 -0.06557
Cr1 -0.00958 -0.01025 0.00946
Cr2 0.00298 -0.00485 -0.01910
Ga1 -0.00092 0.00075 0.00179
Ga2 0.00181 0.00305 0.00506

O4 moved by 0.00000 -0.00805 0.01266
O1 -0.00664 0.03203 0.00333
O2 0.00069 -0.00181 -0.00309
O3 0.00086 0.00203 -0.00351
O4 -0.07010 0.12050 -0.06607
O5 0.01263 -0.00163 -0.00039
O6 -0.00442 -0.01760 0.00015
O7 0.00101 0.00480 0.00135
O8 -0.00664 -0.00226 0.00173
O9 0.00516 -0.00340 0.00155
O10 0.00360 -0.00230 -0.00535
O11 0.00065 0.00275 0.00235
O12 -0.00368 0.00651 0.00270
O13 0.00067 -0.00656 -0.00128
O14 -0.01151 0.01664 -0.01066
O15 -0.00508 0.00204 -0.00095
O16 -0.00426 -0.00390 -0.00137
O17 0.02963 -0.05451 -0.00393
O18 -0.00016 -0.00214 -0.00058
O19 -0.00088 0.00116 0.00492
O20 -0.00007 -0.00160 0.00358
O21 0.00138 0.00116 0.00450
O22 0.00376 -0.00294 0.00205
O23 -0.00471 -0.00403 0.00138
O24 -0.00007 0.00605 0.00082
S1 0.00203 0.00317 -0.00541
S2 -0.00445 -0.00336 -0.00437
S3 0.00163 0.00155 -0.00402
S4 0.00725 0.01284 0.00406
S5 -0.01139 0.00370 0.00472
S6 0.05738 -0.12095 0.06763
Cr1 0.00955 0.01026 -0.00828
Cr2 -0.00282 0.00546 0.01901
Ga1 0.00072 -0.00075 -0.00399
Ga2 -0.00171 -0.00293 -0.00259

O7 moved by -0.00750 0.01299 0.00000
O1 0.00083 0.00362 0.00106
O2 -0.01341 0.00528 0.03016
O3 0.00397 -0.00471 0.00407
O4 -0.00849 0.00997 0.00360
O5 0.01136 0.00342 0.00437
O6 -0.00555 -0.01352 0.00643
O7 -0.02168 -0.64265 -0.08134
O8 0.00835 0.00097 -0.00199
O9 -0.00494 0.02984 -0.00375
O10 -0.01176 0.07134 0.04546
O11 -0.00899 0.00238 -0.00605
O12 0.00196 0.00910 -0.00537
O13 -0.00081 -0.00662 -0.00130
O14 0.00845 0.00551 -0.00439
O15 -0.00897 0.00433 0.00178
O16 0.00371 0.00156 0.00934
O17 -0.00030 -0.00105 0.00036
O18 -0.00059 0.00100 0.00344
O19 -0.00832 0.00457 0.00625
O20 0.00037 0.05692 -0.02562
O21 0.00331 0.00768 0.00622
O22 0.00606 -0.00283 -0.00187
O23 0.01129 -0.00156 0.00332
O24 -0.00117 0.01478 -0.00307
S1 -0.00911 -0.01024 -0.00147
S2 0.02075 -0.02231 0.00085
S3 0.01341 0.50446 0.04167
S4 0.01391 0.01029 -0.01800
S5 -0.01005 0.00285 -0.00494
S6 0.00095 -0.01313 -0.00020
Cr1 -0.00871 0.00572 -0.00295
Cr2 0.00667 -0.01837 -0.01421
Ga1 0.01310 -0.01610 0.01176
Ga2 -0.00559 -0.00250 -0.00362

O7 moved by 0.00750 -0.01299 0.00000
O1 -0.00365 -0.00378 -0.00606
O2 0.01501 -0.00761 -0.03538
O3 -0.00262 0.00715 -0.00882
O4 -0.00441 -0.00082 -0.00140
O5 0.00303 0.00319 -0.00213
O6 0.00412 -0.00218 -0.00424
O7 0.01273 0.60653 0.07702
O8 -0.01717 -0.00582 0.00319
O9 0.01371 -0.03566 0.00506
O10 0.01464 -0.07102 -0.04765
O11 0.00523 -0.00430 0.00184
O12 -0.00171 -0.00488 0.00115
O13 0.00060 -0.00382 0.00009
O14 0.00070 -0.00046 0.00310
O15 0.00008 0.00102 -0.00299
O16 -0.00003 0.00032 -0.00520
O17 0.00009 -0.00303 0.00372
O18 -0.00291 0.00122 0.00072
O19 0.00666 -0.00221 -0.00120
O20 -0.00131 -0.05754 0.02940
O21 -0.00041 -0.00734 -0.00111
O22 0.00685 -0.00618 -0.00027
O23 -0.02532 -0.00552 -0.00558
O24 0.00253 0.00082 0.00092
S1 0.00232 0.02027 0.00036
S2 -0.02611 0.01142 -0.00194
S3 0.00799 -0.46015 -0.03734
S4 -0.00827 0.00063 0.01896
S5 -0.00220 -0.00333 0.00587
S6 0.00567 0.00278 0.00136
Cr1 0.00873 -0.00568 0.00415
Cr2 -0.00664 0.01807 0.01286
Ga1 -0.01296 0.01596 -0.01400
Ga2 0.00501 0.00195 0.00552

O7 moved by 0.00750 0.01299 0.00000
O1 0.00139 0.00429 0.00301
O2 -0.01580 0.00271 0.02727
O3 0.00804 -0.01001 0.01754
O4 -0.00715 0.00761 0.00318
O5 0.01240 0.00291 0.00662
O6 -0.00468 -0.01258 0.00597
O7 -0.17180 -0.75780 -0.13040
O8 0.03608 0.01196 -0.00475
O9 -0.00836 0.03685 -0.00479
O10 -0.02160 0.03743 0.02348
O11 -0.00846 0.00254 -0.00547
O12 0.00385 0.01101 -0.00707
O13 -0.00137 -0.00773 -0.00039
O14 0.00781 0.00490 -0.00322
O15 -0.00831 0.00419 0.00246
O16 0.00650 0.00165 0.01078
O17 0.00012 -0.00362 0.00440
O18 -0.00209 0.00291 0.00953
O19 -0.00889 0.00515 0.00635
O20 -0.02001 0.05053 -0.02536
O21 0.00681 0.00947 0.00800
O22 0.01350 -0.00726 -0.00381
O23 0.03904 0.06062 0.02358
O24 0.00095 0.01800 -0.00421
S1 -0.02431 -0.01168 0.00159
S2 0.02296 -0.02661 0.00149
S3 0.12769 0.56346 0.06514
S4 0.01079 0.00896 -0.01889
S5 -0.00754 0.00606 -0.01699
S6 -0.00003 -0.00945 -0.00465
Cr1 -0.02436 0.01004 -0.01323
Cr2 0.00341 -0.01432 -0.01154
Ga1 0.01282 -0.01664 0.01212
Ga2 0.02059 0.01445 0.02224

O7 moved by -0.00750 -0.01299 0.00000
O1 -0.00420 -0.00445 -0.00804
O2 0.01750 -0.00490 -0.03224
O3 -0.00679 0.01256 -0.02244
O4 -0.00569 0.00140 -0.00105
O5 0.00185 0.00370 -0.00444
O6 0.00330 -0.00304 -0.00381
O7 0.17133 0.70987 0.12956
O8 -0.04580 -0.01703 0.00608
O9 0.01716 -0.04296 0.00615
O10 0.02476 -0.03995 -0.02768
O11 0.00478 -0.00443 0.00133
O12 -0.00369 -0.00693 0.00298
O13 0.00114 -0.00267 -0.00083
O14 0.00133 0.00012 0.00196
O15 -0.00057 0.00118 -0.00367
O16 -0.00273 0.00026 -0.00653
O17 -0.00036 -0.00052 -0.00030
O18 -0.00142 -0.00066 -0.00530
O19 0.00726 -0.00278 -0.00130
O20 0.01815 -0.05189 0.02961
O21 -0.00398 -0.00924 -0.00297
O22 -0.00075 -0.00173 0.00168
O23 -0.05097 -0.06450 -0.02467
O24 0.00049 -0.00235 0.00206
S1 0.01769 0.02185 -0.00276
S2 -0.02852 0.01570 -0.00265
S3 -0.11186 -0.50358 -0.05937
S4 -0.00518 0.00186 0.01979
S5 -0.00456 -0.00658 0.01790
S6 0.00661 -0.00079 0.00585
Cr1 0.02409 -0.00980 0.01421
Cr2 -0.00342 0.01435 0.01039
Ga1 -0.01277 0.01655 -0.01438
Ga2 -0.02418 -0.01863 -0.02514

O7 moved by 0.00000 0.00805 -0.01266
O1 -0.00037 0.00078 -0.00254
O2 0.00371 -0.00784 -0.01057
O3 -0.00284 0.00153 -0.00836
O4 -0.00555 0.00445 0.00004
O5 0.00436 0.00332 -0.00050
O6 -0.00060 -0.00765 0.00064
O7 -0.01636 -0.31917 0.08765
O8 0.00750 0.00144 0.00147
O9 -0.00023 0.01569 0.00092
O10 0.00703 -0.02295 0.00241
O11 -0.00358 0.00063 -0.00232
O12 0.00081 0.00389 -0.00214
O13 -0.00149 -0.00620 -0.00257
O14 0.00937 0.00501 -0.00515
O15 -0.00389 0.00297 -0.00147
O16 0.00208 0.00074 0.00145
O17 -0.00112 -0.00095 -0.00129
O18 -0.00099 0.00069 0.00112
O19 -0.00734 0.00327 0.00768
O20 -0.01105 0.08011 -0.01977
O21 0.00454 0.00835 0.00826
O22 0.00684 -0.00381 -0.00082
O23 -0.00435 -0.00763 0.01613
O24 -0.00002 0.01120 -0.00157
S1 -0.00932 -0.00276 -0.00592
S2 0.00839 -0.01438 -0.00584
S3 0.02632 0.28198 -0.06031
S4 0.00144 0.00468 0.00369
S5 -0.00413 0.00019 0.00565
S6 -0.00161 -0.01030 0.00492
Cr1 -0.00243 0.00417 0.00062
Cr2 0.00261 -0.00143 0.00298
Ga1 0.01124 -0.01469 0.01192
Ga2 -0.01896 -0.01530 -0.02643

O7 moved by 0.00000 -0.00805 0.01266
O1 -0.00245 -0.00099 -0.00250
O2 -0.00206 0.00538 0.00546
O3 0.00400 0.00102 0.00325
O4 -0.00727 0.00452 0.00209
O5 0.00985 0.00330 0.00263
O6 -0.00079 -0.00797 0.00150
O7 0.01490 0.31802 -0.09090
O8 -0.01654 -0.00639 -0.00026
O9 0.00908 -0.02130 0.00034
O10 -0.00351 0.02011 -0.00678
O11 -0.00010 -0.00257 -0.00182
O12 -0.00061 0.00022 -0.00196
O13 0.00126 -0.00423 0.00134
O14 -0.00021 0.00001 0.00387
O15 -0.00502 0.00242 0.00025
O16 0.00162 0.00118 0.00272
O17 0.00098 -0.00316 0.00544
O18 -0.00251 0.00153 0.00300
O19 0.00565 -0.00091 -0.00259
O20 0.00944 -0.07939 0.02357
O21 -0.00166 -0.00802 -0.00315
O22 0.00601 -0.00519 -0.00130
O23 -0.00973 0.00086 -0.01813
O24 0.00140 0.00440 -0.00056
S1 0.00265 0.01295 0.00466
S2 -0.01390 0.00356 0.00461
S3 -0.01272 -0.27182 0.06409
S4 0.00413 0.00609 -0.00258
S5 -0.00800 -0.00074 -0.00450
S6 0.00812 0.00010 -0.00377
Cr1 0.00244 -0.00419 0.00062
Cr2 -0.00261 0.00155 -0.00406
Ga1 -0.01111 0.01455 -0.01412
Ga2 0.01924 0.01508 0.02954

O10 moved by -0.00750 0.01299 0.00000
O1 -0.00249 0.00464 0.00129
O2 -0.00524 -0.00069 0.00856
O3 0.00503 -0.00093 0.00357
O4 -0.01788 0.02481 0.01171
O5 0.01932 0.00213 0.00580
O6 -0.00919 -0.01691 0.01170
O7 -0.02267 0.06939 0.06627
O8 0.00209 0.00192 -0.00238
O9 -0.00256 0.00442 -0.00321
O10 0.27010 -0.30121 -0.30407
O11 -0.02090 0.00923 -0.00922
O12 0.00665 0.02011 -0.01117
O13 0.00230 -0.00458 0.00068
O14 -0.00014 0.00298 0.00154
O15 -0.00517 0.00080 0.00006
O16 -0.00141 -0.00061 0.00166
O17 -0.00227 0.00295 -0.00196
O18 0.00024 -0.00047 -0.00015
O19 -0.00176 0.00108 -0.00121
O20 0.00912 -0.02403 0.00401
O21 0.00137 0.00060 0.00011
O22 0.00374 0.00082 -0.00199
O23 -0.04682 -0.01139 0.01615
O24 -0.00857 0.00519 -0.00245
S1 -0.00348 -0.01136 0.01223
S2 0.01999 -0.00374 0.01459
S3 -0.18784 0.17405 0.16700
S4 0.01044 0.02024 -0.00953
S5 -0.01895 -0.00065 -0.00390
S6 0.01991 -0.02078 -0.00033
Cr1 0.01548 -0.00330 0.01114
Cr2 -0.00687 0.06882 0.03177
Ga1 -0.00469 0.00516 -0.00338
Ga2 -0.01686 -0.01869 -0.01489

O10 moved by 0.00750 -0.01299 0.00000
O1 -0.00040 -0.00481 -0.00628
O2 0.00685 -0.00170 -0.01360
O3 -0.00377 0.00354 -0.00857
O4 0.00481 -0.01536 -0.00931
O5 -0.00498 0.00441 -0.00372
O6 0.00765 0.00106 -0.00934
O7 0.02359 -0.06151 -0.06740
O8 -0.01115 -0.00686 0.00358
O9 0.01138 -0.00983 0.00438
O10 -0.27994 0.29854 0.31284
O11 0.01663 -0.01075 0.00491
O12 -0.00631 -0.01575 0.00689
O13 -0.00247 -0.00577 -0.00185
O14 0.00908 0.00197 -0.00267
O15 -0.00365 0.00450 -0.00130
O16 0.00508 0.00247 0.00244
O17 0.00203 -0.00702 0.00606
O18 -0.00373 0.00270 0.00428
O19 0.00020 0.00123 0.00611
O20 -0.01089 0.02144 0.00217
O21 0.00146 -0.00044 0.00485
O22 0.00909 -0.00979 -0.00017
O23 0.03307 0.00536 -0.01873
O24 0.00987 0.01033 0.00028
S1 -0.00312 0.02141 -0.01315
S2 -0.02534 -0.00676 -0.01541
S3 0.21310 -0.17681 -0.18387
S4 -0.00492 -0.00909 0.01065
S5 0.00671 -0.00006 0.00495
S6 -0.01294 0.01041 0.00142
Cr1 -0.01539 0.00330 -0.00986
Cr2 0.00695 -0.06417 -0.02869
Ga1 0.00448 -0.00484 0.00084
Ga2 0.01697 0.01865 0.01728

O10 moved by 0.00750 0.01299 0.00000
O1 -0.00121 0.00233 -0.00059
O2 -0.00123 -0.00053 0.00258
O3 0.00289 -0.00080 0.00168
O4 -0.01291 0.01081 0.00499
O5 0.01374 0.00553 0.00858
O6 -0.00186 -0.01321 0.00111
O7 -0.03262 0.04920 0.04752
O8 0.00182 0.00130 -0.00144
O9 0.00258 0.00063 -0.00063
O10 -0.06907 -0.18586 -0.04672
O11 -0.00842 0.00049 -0.00498
O12 0.00470 0.02065 -0.00623
O13 0.00082 -0.00410 0.00008
O14 0.00279 0.00301 -0.00017
O15 -0.00425 0.00306 -0.00186
O16 0.00397 0.00087 0.00370
O17 -0.00125 -0.00105 0.00137
O18 -0.00081 0.00119 0.00302
O19 -0.00157 0.00107 0.00207
O20 -0.00452 -0.02265 -0.00889
O21 0.00171 0.00094 0.00073
O22 0.00635 -0.00274 -0.00240
O23 0.02227 -0.02706 -0.01330
O24 0.00381 0.00693 -0.00119
S1 -0.00791 -0.00586 0.01036
S2 0.00305 -0.00323 0.00289
S3 0.08395 0.09217 -0.02318
S4 0.00229 0.00898 -0.00155
S5 -0.01242 -0.00025 -0.00430
S6 0.00893 -0.01057 0.00060
Cr1 -0.00615 0.00116 -0.00493
Cr2 0.00979 0.08056 0.04037
Ga1 0.00158 -0.00214 0.00002
Ga2 -0.01082 -0.01083 -0.00932

O10 moved by -0.00750 -0.01299 0.00000
O1 -0.00166 -0.00251 -0.00441
O2 0.00280 -0.00182 -0.00754
O3 -0.00159 0.00336 -0.00665
O4 -0.00010 -0.00151 -0.00268
O5 0.00071 0.00112 -0.00625
O6 0.00041 -0.00257 0.00109
O7 0.03361 -0.03966 -0.04691
O8 -0.01084 -0.00628 0.00260
O9 0.00625 -0.00597 0.00181
O10 0.07632 0.18043 0.03635
O11 0.00454 -0.00240 0.00068
O12 -0.00429 -0.01581 0.00194
O13 -0.00097 -0.00625 -0.00125
O14 0.00620 0.00196 -0.00098
O15 -0.00464 0.00227 0.00067
O16 -0.00032 0.00102 0.00044
O17 0.00103 -0.00303 0.00272
O18 -0.00265 0.00102 0.00108
O19 -0.00001 0.00125 0.00291
O20 0.00302 0.01989 0.01416
O21 0.00111 -0.00077 0.00423
O22 0.00645 -0.00618 0.00023
O23 -0.03617 0.02005 0.01109
O24 -0.00250 0.00866 -0.00098
S1 0.00137 0.01586 -0.01119
S2 -0.00841 -0.00749 -0.00383
S3 -0.07511 -0.09067 0.02538
S4 0.00330 0.00198 0.00264
S5 0.00005 -0.00043 0.00536
S6 -0.00207 0.00024 0.00050
Cr1 0.00629 -0.00122 0.00623
Cr2 -0.01109 -0.07760 -0.03852
Ga1 -0.00172 0.00237 -0.00253
Ga2 0.01069 0.01070 0.01159

O10 moved by 0.00000 0.00805 -0.01266
O1 -0.00010 -0.00062 -0.00473
O2 0.00326 -0.00077 -0.00589
O3 -0.00260 0.00101 -0.00598
O4 -0.00149 -0.00402 -0.00188
O5 -0.00477 -0.00224 -0.00780
O6 0.00589 -0.00710 -0.00700
O7 0.00034 0.00413 0.01838
O8 -0.00340 -0.00215 0.00110
O9 0.00446 -0.00275 0.00154
O10 -0.16431 0.02300 0.27182
O11 -0.00208 0.00300 0.00421
O12 0.00114 0.00780 0.00324
O13 -0.00420 -0.00895 -0.00368
O14 0.00992 0.00570 -0.00542
O15 -0.00323 0.00533 -0.00433
O16 0.00488 0.00175 0.00308
O17 0.00028 -0.00138 0.00121
O18 -0.00353 0.00124 0.00277
O19 -0.00465 0.00288 0.00481
O20 0.02893 -0.01188 -0.06230
O21 0.00248 0.00363 0.00450
O22 0.00664 -0.00426 -0.00034
O23 0.00281 -0.01608 0.01496
O24 0.00087 0.00757 0.00054
S1 -0.00658 0.00294 -0.00335
S2 -0.00142 -0.00639 -0.00778
S3 0.12987 -0.00565 -0.23441
S4 -0.00462 -0.00039 0.00710
S5 0.00782 0.00443 0.00583
S6 -0.00748 -0.00596 0.00588
Cr1 -0.00417 0.00117 -0.00657
Cr2 -0.00206 0.02006 -0.00667
Ga1 0.01049 -0.01702 0.01388
Ga2 0.00060 0.00199 0.00328

O10 moved by 0.00000 -0.00805 0.01266
O1 -0.00273 0.00041 -0.00029
O2 -0.00168 -0.00157 0.00090
O3 0.00385 0.00152 0.00098
O4 -0.01134 0.01310 0.00402
O5 0.01913 0.00896 0.01005
O6 -0.00736 -0.00848 0.00925
O7 -0.00018 0.00634 -0.01678
O8 -0.00568 -0.00284 0.00013
O9 0.00441 -0.00260 -0.00031
O10 0.16069 -0.01866 -0.26910
O11 -0.00168 -0.00492 -0.00838
O12 -0.00088 -0.00359 -0.00736
O13 0.00399 -0.00144 0.00245
O14 -0.00078 -0.00067 0.00416
O15 -0.00571 0.00002 0.00318
O16 -0.00121 0.00016 0.00108
O17 -0.00043 -0.00273 0.00289
O18 0.00005 0.00096 0.00133
O19 0.00298 -0.00052 0.00026
O20 -0.02910 0.00904 0.06437
O21 0.00038 -0.00337 0.00059
O22 0.00620 -0.00474 -0.00180
O23 -0.01726 0.00942 -0.01671
O24 0.00051 0.00805 -0.00269
S1 -0.00002 0.00720 0.00215
S2 -0.00410 -0.00437 0.00658
S3 -0.11129 0.00105 0.22829
S4 0.01019 0.01120 -0.00596
S5 -0.02003 -0.00500 -0.00466
S6 0.01405 -0.00427 -0.00474
Cr1 0.00423 -0.00119 0.00790
Cr2 0.00188 -0.02130 0.00539
Ga1 -0.01039 0.01687 -0.01618
Ga2 -0.00068 -0.00205 -0.00100

S1 moved by -0.00750 0.01299 0.00000
O1 -0.00117 0.00162 -0.01162
O2 -0.00116 -0.00333 -0.00284
O3 0.00329 0.00097 -0.00379
O4 -0.01513 0.01696 0.00382
O5 0.01890 0.00058 0.00733
O6 -0.01328 -0.02603 0.00854
O7 0.00651 -0.00309 -0.00014
O8 -0.12676 0.06355 0.02285
O9 0.00726 -0.00730 0.00108
O10 0.00882 -0.01337 -0.00969
O11 -0.01450 -0.00278 -0.00875
O12 -0.07989 0.27141 -0.17938
O13 0.00351 -0.00964 -0.00100
O14 0.00603 0.00615 -0.00488
O15 -0.01420 0.00525 -0.00833
O16 -0.01471 -0.00543 -0.01538
O17 0.00611 0.00910 -0.02138
O18 0.01250 -0.01558 -0.01407
O19 -0.00858 -0.00407 0.00751
O20 0.00296 -0.00948 0.00474
O21 -0.01156 0.12815 0.08970
O22 -0.36818 0.43539 0.12352
O23 0.01497 -0.01296 0.00389
O24 -0.00887 -0.01482 0.00508
S1 0.60386 -1.00121 -0.06955
S2 0.00411 0.02449 -0.00803
S3 -0.02335 0.02645 0.00116
S4 0.02531 0.01958 0.00976
S5 -0.02955 0.00769 0.00320
S6 0.00987 -0.02666 0.03209
Cr1 -0.03638 0.09168 0.05518
Cr2 0.04281 0.03923 -0.04251
Ga1 0.00928 0.01418 0.01631
Ga2 -0.01883 -0.00670 0.00557

S1 moved by 0.00750 -0.01299 0.00000
O1 -0.00165 -0.00188 0.00665
O2 0.00272 0.00096 -0.00210
O3 -0.00204 0.00166 -0.00127
O4 0.00228 -0.00790 -0.00166
O5 -0.00460 0.00604 -0.00514
O6 0.01173 0.01024 -0.00627
O7 -0.00616 0.01351 0.00138
O8 0.11284 -0.06907 -0.02071
O9 0.00148 0.00196 0.00016
O10 -0.00520 0.01110 0.00539
O11 0.01078 0.00095 0.00447
O12 0.07905 -0.28347 0.19556
O13 -0.00372 -0.00064 -0.00019
O14 0.00305 -0.00119 0.00369
O15 0.00526 0.00015 0.00704
O16 0.01837 0.00725 0.01947
O17 -0.00636 -0.01334 0.02562
O18 -0.01607 0.01809 0.01836
O19 0.00683 0.00639 -0.00240
O20 -0.00415 0.00696 0.00028
O21 0.01392 -0.12554 -0.08279
O22 0.33553 -0.39768 -0.10702
O23 -0.02927 0.00647 -0.00618
O24 0.01027 0.03040 -0.00731
S1 -0.55801 0.97858 0.02644
S2 -0.00940 -0.03538 0.00684
S3 0.03525 -0.02599 -0.00218
S4 -0.01969 -0.00871 -0.00875
S5 0.01745 -0.00842 -0.00211
S6 -0.00328 0.01651 -0.03108
Cr1 0.03612 -0.09169 -0.05360
Cr2 -0.04268 -0.03920 0.04172
Ga1 -0.00948 -0.01404 -0.01883
Ga2 0.01884 0.00689 -0.00349

S1 moved by 0.00750 0.01299 0.00000
O1 0.00787 0.01493 0.01309
O2 -0.00685 -0.00186 -0.00031
O3 0.00402 -0.01493 0.02636
O4 -0.01381 0.01682 0.01009
O5 0.02118 -0.00038 0.01204
O6 -0.00905 -0.01948 0.00546
O7 -0.00883 -0.01846 -0.00283
O8 0.41932 0.25356 -0.02953
O9 -0.01894 0.01344 -0.00418
O10 0.00430 -0.01614 -0.00755
O11 -0.02446 -0.00741 -0.01097
O12 0.04136 0.26407 -0.17599
O13 0.00257 -0.01294 0.00269
O14 0.01076 0.00424 -0.00529
O15 -0.01557 0.00551 -0.00925
O16 -0.00584 -0.00409 -0.00939
O17 0.00309 0.00323 -0.00478
O18 0.00162 -0.00303 0.00668
O19 -0.01808 -0.00374 0.00934
O20 0.00173 -0.01916 0.00894
O21 0.13449 0.19848 0.21838
O22 -0.03975 0.19648 0.04059
O23 -0.00122 -0.01336 0.00006
O24 -0.00703 -0.00427 -0.00026
S1 -0.62947 -0.99693 -0.02462
S2 0.04083 0.01253 0.00059
S3 -0.00057 0.04677 -0.00440
S4 0.02640 0.01347 0.00991
S5 -0.02865 0.01395 -0.02806
S6 -0.00224 -0.02610 0.00002
Cr1 -0.01852 0.03057 0.01521
Cr2 0.03116 0.04707 -0.04567
Ga1 0.02339 0.03601 0.03550
Ga2 0.07480 -0.00887 -0.05188

S1 moved by -0.00750 -0.01299 0.00000
O1 -0.01068 -0.01523 -0.01814
O2 0.00842 -0.00051 -0.00473
O3 -0.00282 0.01754 -0.03122
O4 0.00094 -0.00781 -0.00794
O5 -0.00685 0.00696 -0.00978
O6 0.00756 0.00372 -0.00328
O7 0.00908 0.02900 0.00412
O8 -0.38461 -0.24381 0.02550
O9 0.02792 -0.01895 0.00551
O10 -0.00082 0.01390 0.00329
O11 0.02087 0.00554 0.00670
O12 -0.03727 -0.27291 0.18803
O13 -0.00275 0.00262 -0.00385
O14 -0.00168 0.00071 0.00402
O15 0.00661 -0.00013 0.00795
O16 0.00952 0.00595 0.01343
O17 -0.00330 -0.00732 0.00892
O18 -0.00510 0.00531 -0.00251
O19 0.01656 0.00607 -0.00430
O20 -0.00302 0.01671 -0.00395
O21 -0.13432 -0.20120 -0.22757
O22 0.05023 -0.20589 -0.04277
O23 -0.01311 0.00682 -0.00226
O24 0.00850 0.01978 -0.00192
S1 0.57974 1.00892 0.02692
S2 -0.04659 -0.02327 -0.00178
S3 0.01294 -0.04638 0.00338
S4 -0.02076 -0.00255 -0.00866
S5 0.01634 -0.01452 0.02891
S6 0.00885 0.01589 0.00109
Cr1 0.01811 -0.03079 -0.01366
Cr2 -0.03097 -0.04686 0.04519
Ga1 -0.02336 -0.03600 -0.03847
Ga2 -0.07418 0.00870 0.05384

S1 moved by 0.00000 0.00805 -0.01266
O1 -0.00639 0.01148 0.01328
O2 -0.00087 -0.00500 0.00513
O3 0.00253 -0.00804 0.01348
O4 -0.02559 0.02580 0.01821
O5 0.02351 -0.00118 0.01568
O6 -0.01109 -0.03069 0.01476
O7 -0.00327 -0.00533 -0.00638
O8 0.13628 0.10298 -0.09383
O9 -0.00309 0.00221 -0.00703
O10 0.00636 -0.02103 -0.01615
O11 -0.02539 -0.00754 -0.01975
O12 -0.03084 0.33054 -0.37202
O13 0.00559 -0.00604 0.00648
O14 -0.00773 0.00741 0.00873
O15 0.00473 -0.00547 0.00920
O16 0.00288 0.00028 0.00348
O17 -0.00126 0.00107 0.00081
O18 0.00290 -0.00491 0.00411
O19 0.01283 0.00411 -0.01073
O20 -0.00463 0.01135 -0.01311
O21 -0.06334 -0.04445 -0.29918
O22 -0.04903 0.10505 -0.06986
O23 -0.00391 -0.01176 -0.00497
O24 -0.00225 0.00101 -0.00567
S1 -0.03061 -0.54551 0.92342
S2 0.00960 0.01293 0.03430
S3 0.00110 0.02760 0.03560
S4 -0.00703 0.02881 -0.01631
S5 -0.02811 0.01112 -0.03010
S6 0.03067 -0.03341 -0.02216
Cr1 -0.00691 0.02071 0.00730
Cr2 0.05628 0.06719 -0.07470
Ga1 -0.02121 -0.04166 -0.03752
Ga2 0.03730 0.00037 -0.01451

S1 moved by 0.00000 -0.00805 0.01266
O1 0.00351 -0.01168 -0.01831
O2 0.00246 0.00263 -0.01010
O3 -0.00136 0.01056 -0.01836
O4 0.01286 -0.01673 -0.01614
O5 -0.00913 0.00776 -0.01336
O6 0.00952 0.01488 -0.01242
O7 0.00356 0.01574 0.00760
O8 -0.14299 -0.10834 0.09708
O9 0.01200 -0.00764 0.00829
O10 -0.00281 0.01872 0.01191
O11 0.02180 0.00570 0.01555
O12 0.03522 -0.37458 0.41441
O13 -0.00584 -0.00431 -0.00772
O14 0.01694 -0.00242 -0.01004
O15 -0.01356 0.01089 -0.01042
O16 0.00086 0.00157 0.00073
O17 0.00105 -0.00523 0.00338
O18 -0.00648 0.00729 0.00018
O19 -0.01459 -0.00180 0.01583
O20 0.00346 -0.01407 0.01817
O21 0.06081 0.03495 0.29173
O22 0.06351 -0.11676 0.06833
O23 -0.01027 0.00520 0.00282
O24 0.00365 0.01459 0.00351
S1 0.02101 0.61803 -0.96180
S2 -0.01510 -0.02375 -0.03553
S3 0.01088 -0.02705 -0.03673
S4 0.01250 -0.01784 0.01732
S5 0.01600 -0.01177 0.03101
S6 -0.02418 0.02323 0.02322
Cr1 0.00694 -0.02086 -0.00619
Cr2 -0.05637 -0.06784 0.07382
Ga1 0.02116 0.04147 0.03517
Ga2 -0.03705 -0.00054 0.01707

Cr1 moved by 0.00000 0.00805 -0.01266
O1 0.00258 -0.00122 0.01989
O2 -0.00035 0.00219 0.01632
O3 0.00132 0.00507 -0.00127
O4 0.00105 -0.01666 0.00296
O5 0.00440 0.00415 -0.00029
O6 0.00917 0.00896 0.00117
O7 0.01096 0.01844 0.00640
O8 -0.00214 -0.00087 0.00146
O9 0.00994 -0.02287 0.01007
O10 0.01775 -0.00417 -0.01198
O11 -0.01704 -0.01815 -0.01414
O12 -0.00140 0.00384 -0.00632
O13 -0.00024 -0.00324 0.00511
O14 -0.01014 -0.01149 0.01354
O15 0.00884 -0.00295 0.01298
O16 -0.03617 0.04574 -0.03367
O17 0.04727 0.02131 -0.02970
O18 -0.00279 0.01182 -0.01013
O19 -0.01347 -0.00988 0.02235
O20 0.00951 -0.00738 0.01862
O21 0.00082 -0.00267 0.00634
O22 0.00728 -0.00335 -0.01590
O23 -0.03565 0.03263 -0.04710
O24 0.03492 0.01837 -0.04546
S1 -0.00246 0.00955 -0.00432
S2 0.02650 0.07909 -0.02633
S3 -0.04758 -0.01684 -0.01522
S4 -0.03723 -0.02336 -0.05194
S5 -0.00076 -0.01031 -0.01540
S6 0.00979 0.06399 -0.07228
Cr1 -0.00005 -0.18484 0.28851
Cr2 0.00006 0.00852 0.02451
Ga1 0.00929 0.00979 -0.02471
Ga2 -0.00398 -0.00319 -0.02408

Cr1 moved by 0.00000 -0.00805 0.01266
O1 -0.00531 0.00103 -0.02491
O2 0.00186 -0.00452 -0.02129
O3 -0.00008 -0.00258 -0.00368
O4 -0.01382 0.02576 -0.00085
O5 0.00969 0.00248 0.00247
O6 -0.01057 -0.02459 0.00095
O7 -0.01072 -0.00806 -0.00515
O8 -0.00682 -0.00414 -0.00027
O9 -0.00111 0.01735 -0.00878
O10 -0.01422 0.00193 0.00788
O11 0.01325 0.01617 0.00999
O12 0.00160 0.00025 0.00226
O13 -0.00007 -0.00694 -0.00618
O14 0.01924 0.01636 -0.01470
O15 -0.01759 0.00838 -0.01414
O16 0.04410 -0.04500 0.04042
O17 -0.05208 -0.02886 0.03764
O18 -0.00073 -0.01051 0.01402
O19 0.01187 0.01230 -0.01735
O20 -0.01087 0.00482 -0.01370
O21 0.00209 0.00273 -0.00147
O22 0.00563 -0.00518 0.01448
O23 0.01758 -0.03819 0.04290
O24 -0.02950 0.00017 0.04036
S1 -0.00443 0.00080 0.00305
S2 -0.03136 -0.08923 0.02469
S3 0.05973 0.01762 0.01383
S4 0.04312 0.03392 0.05325
S5 -0.01108 0.00983 0.01609
S6 -0.00412 -0.07473 0.07393
Cr1 0.00000 0.18571 -0.28883
Cr2 0.00006 -0.00860 -0.02568
Ga1 -0.00928 -0.00979 0.02229
Ga2 0.00392 0.00332 0.02645

Ga1 moved by 0.00000 0.00805 -0.01266
O1 -0.00993 -0.00682 -0.01324
O2 0.02466 -0.00964 -0.02255
O3 -0.00206 0.00289 -0.01240
O4 -0.02070 0.00998 0.00696
O5 0.00933 0.00665 0.00391
O6 0.00382 -0.03402 0.01052
O7 -0.00053 -0.01764 0.00841
O8 -0.00369 -0.00232 0.00240
O9 -0.00821 0.00470 0.00586
O10 -0.00503 0.00015 0.02447
O11 0.00074 0.00196 0.01383
O12 -0.00020 0.00414 0.00138
O13 -0.01375 -0.01006 -0.02173
O14 0.01923 -0.00811 -0.02755
O15 0.00094 0.05035 -0.05675
O16 0.02838 -0.00312 0.02113
O17 -0.00681 -0.01052 0.01086
O18 -0.00223 0.00487 0.00532
O19 0.02079 0.00500 -0.00446
O20 -0.02287 0.03201 -0.00587
O21 0.00280 0.00539 0.00191
O22 0.00466 -0.00147 0.00281
O23 0.01811 -0.00807 0.02007
O24 -0.00682 -0.00181 0.00995
S1 -0.00801 -0.00598 -0.01777
S2 0.02712 -0.00626 -0.05475
S3 -0.01661 0.04642 -0.08893
S4 -0.07905 0.06527 -0.00974
S5 0.00072 -0.01037 0.01235
S6 0.05064 0.01351 -0.00359
Cr1 -0.00930 0.00980 -0.02291
Cr2 0.00398 -0.00318 -0.02580
Ga1 -0.00004 -0.13065 0.20467
Ga2 -0.00008 0.00696 0.02123

Ga1 moved by 0.00000 -0.00805 0.01266
O1 0.00714 0.00663 0.00820
O2 -0.02281 0.00723 0.01739
O3 0.00336 -0.00039 0.00752
O4 0.00797 -0.00100 -0.00484
O5 0.00478 -0.00016 -0.00178
O6 -0.00523 0.01838 -0.00831
O7 0.00071 0.02804 -0.00718
O8 -0.00526 -0.00260 -0.00109
O9 0.01704 -0.01001 -0.00461
O10 0.00848 -0.00237 -0.02873
O11 -0.00440 -0.00387 -0.01794
O12 0.00039 -0.00011 -0.00538
O13 0.01374 -0.00034 0.02110
O14 -0.00875 0.01265 0.02585
O15 -0.01281 -0.03809 0.05049
O16 -0.02450 0.00494 -0.01683
O17 0.00662 0.00648 -0.00679
O18 -0.00122 -0.00276 -0.00125
O19 -0.02408 -0.00239 0.01024
O20 0.02522 -0.03975 0.01471
O21 -0.00028 -0.00580 0.00276
O22 0.00817 -0.00744 -0.00483
O23 -0.03248 0.00150 -0.02231
O24 0.00820 0.01739 -0.01204
S1 0.00126 0.01614 0.01614
S2 -0.03290 -0.00453 0.05355
S3 0.02934 -0.04654 0.08838
S4 0.08412 -0.05377 0.01048
S5 -0.01279 0.01036 -0.01133
S6 -0.04411 -0.02393 0.00475
Cr1 0.00926 -0.00978 0.02410
Cr2 -0.00392 0.00333 0.02473
Ga1 -0.00021 0.12961 -0.20631
Ga2 -0.00008 -0.00707 -0.01883
```

### The modes' shifts

Each relaxed mode's eigenvector was applied to the two cells' dynamical matrices, which gives its frequency in each to first order and keeps the modes paired. The bulk modulus from the two cells is 1.6263/0.02400 = 67.8 GPa. For the highest mode the slope is (1278.07 − 1272.01)/1.6263 = 3.73 cm⁻¹ per GPa, and its Grüneisen parameter, the modulus times the slope over the frequency, is 67.8 × 3.73/1275.4 = 0.20. An error bar is half the difference between the slopes from squeezing and from stretching, so it holds both the noise and the curvature.

| cm⁻¹ | Symmetry | Squeezed | Stretched | Slope (cm⁻¹ per GPa) | Grüneisen parameter | Kinetic energy and motion |
| --- | --- | --- | --- | --- | --- | --- |
| 81.68 | Eg | 81.56 | 81.32 | 0.14 ± 0.30 | 0.12 | O 87%; turns SO₄ groups |
| 107.42 | Eu | 106.98 | 107.95 | -0.60 ± 0.06 | -0.38 | O 82%; turns SO₄ groups |
| 120.21 | Au | 119.05 | 121.85 | -1.72 ± 0.30 | -0.97 | O 84%; turns SO₄ groups |
| 124.85 | Eg | 124.17 | 125.44 | -0.78 ± 0.06 | -0.42 | O 67%, S 19%; shifts SO₄ groups |
| 128.96 | Ag | 129.48 | 128.90 | 0.36 ± 0.29 | 0.19 | O 75%, Cr 18%; turns SO₄ groups |
| 150.73 | Ag | 150.85 | 150.64 | 0.13 ± 0.03 | 0.06 | Ga 52%, O 32%, S 16% |
| 157.94 | Au | 159.71 | 155.98 | 2.29 ± 0.12 | 0.98 | O 62%, S 25%; shifts SO₄ groups |
| 161.08 | Eu | 161.70 | 160.64 | 0.66 ± 0.12 | 0.28 | O 65%, S 16% |
| 162.87 | Eg | 164.50 | 161.54 | 1.82 ± 0.20 | 0.76 | O 64%, Ga 18% |
| 180.55 | Eg | 181.51 | 179.81 | 1.05 ± 0.15 | 0.39 | O 47%, Ga 25% |
| 185.30 | Ag | 187.94 | 182.72 | 3.21 ± 0.05 | 1.17 | O 66%, S 30%; shifts SO₄ groups |
| 185.89 | Eu | 186.05 | 185.91 | 0.08 ± 0.11 | 0.03 | O 80%; turns SO₄ groups |
| 202.89 | Au | 204.68 | 201.41 | 2.01 ± 0.20 | 0.67 | O 78%, Ga 21%; turns SO₄ groups |
| 203.53 | Ag | 205.68 | 201.68 | 2.46 ± 0.20 | 0.82 | O 71% |
| 204.10 | Eg | 208.50 | 200.16 | 5.12 ± 0.30 | 1.70 | O 70%, S 17% |
| 228.88 | Eu | 231.44 | 226.59 | 2.98 ± 0.17 | 0.88 | O 72% |
| 239.61 | Ag | 247.29 | 232.47 | 9.12 ± 0.37 | 2.58 | O 83% |
| 247.64 | Au | 251.88 | 243.92 | 4.90 ± 0.35 | 1.34 | O 89%; turns SO₄ groups |
| 265.12 | Eu | 269.16 | 261.31 | 4.82 ± 0.16 | 1.23 | O 77% |
| 265.79 | Ag | 271.62 | 260.21 | 7.02 ± 0.18 | 1.79 | O 67%, Ga 19% |
| 277.56 | Eg | 281.60 | 273.76 | 4.82 ± 0.17 | 1.18 | O 86% |
| 281.75 | Eu | 285.92 | 277.67 | 5.07 ± 0.08 | 1.22 | O 53%, Ga 29% |
| 294.50 | Au | 297.54 | 291.50 | 3.71 ± 0.05 | 0.85 | O 71%, S 27%; shifts SO₄ groups |
| 317.11 | Au | 320.70 | 313.51 | 4.42 ± 0.01 | 0.94 | O 49%, Ga 35% |
| 318.54 | Eg | 323.50 | 313.67 | 6.05 ± 0.08 | 1.29 | O 54%, Ga 33% |
| 324.93 | Ag | 327.63 | 322.23 | 3.31 ± 0.02 | 0.69 | O 73%, S 20%; shifts SO₄ groups |
| 344.88 | Au | 347.81 | 341.94 | 3.60 ± 0.01 | 0.71 | O 54%, Cr 42% |
| 351.53 | Ag | 355.78 | 347.34 | 5.19 ± 0.06 | 1.00 | O 47%, Cr 40% |
| 353.84 | Eg | 357.79 | 349.99 | 4.80 ± 0.08 | 0.92 | O 54%, Cr 41% |
| 361.40 | Eu | 365.43 | 357.38 | 4.95 ± 0.03 | 0.93 | O 48%, Cr 40% |
| 436.73 | Eu | 438.61 | 434.91 | 2.27 ± 0.05 | 0.35 | O 97%; bends SO₄ groups |
| 454.84 | Eg | 456.99 | 452.83 | 2.56 ± 0.10 | 0.38 | O 95%; bends SO₄ groups |
| 459.04 | Au | 461.18 | 456.93 | 2.62 ± 0.03 | 0.39 | O 94%; bends SO₄ groups |
| 464.78 | Ag | 466.82 | 462.82 | 2.46 ± 0.06 | 0.36 | O 96%; bends SO₄ groups |
| 476.85 | Eu | 480.80 | 472.83 | 4.90 ± 0.03 | 0.70 | O 93%; bends SO₄ groups |
| 479.46 | Ag | 483.46 | 475.42 | 4.95 ± 0.02 | 0.70 | O 97%; bends SO₄ groups |
| 495.15 | Eg | 499.50 | 490.81 | 5.35 ± 0.03 | 0.73 | O 89%; bends SO₄ groups |
| 503.65 | Au | 508.17 | 499.13 | 5.56 ± 0.03 | 0.75 | O 86%; bends SO₄ groups |
| 588.23 | Eu | 589.69 | 586.80 | 1.78 ± 0.03 | 0.20 | O 69%, S 30%; bends SO₄ groups |
| 593.34 | Eg | 595.20 | 591.54 | 2.25 ± 0.04 | 0.26 | O 69%, S 29%; bends SO₄ groups |
| 605.85 | Ag | 607.43 | 604.27 | 1.94 ± 0.01 | 0.22 | O 73%, S 27%; bends SO₄ groups |
| 606.12 | Au | 608.37 | 603.87 | 2.77 ± 0.01 | 0.31 | O 64%, S 30%; bends SO₄ groups |
| 622.50 | Eu | 625.93 | 619.16 | 4.17 ± 0.07 | 0.45 | O 70%, S 27%; bends SO₄ groups |
| 623.79 | Au | 627.14 | 620.50 | 4.09 ± 0.06 | 0.44 | O 72%, S 28%; bends SO₄ groups |
| 629.22 | Ag | 632.96 | 625.49 | 4.59 ± 0.02 | 0.49 | O 71%, S 23%; bends SO₄ groups |
| 629.72 | Eg | 633.44 | 626.07 | 4.53 ± 0.06 | 0.49 | O 73%, S 23%; bends SO₄ groups |
| 663.36 | Au | 666.13 | 660.54 | 3.44 ± 0.03 | 0.35 | O 70%, S 30%; bends SO₄ groups |
| 667.21 | Eg | 670.26 | 664.12 | 3.78 ± 0.02 | 0.38 | O 71%, S 26%; bends SO₄ groups |
| 683.18 | Eu | 686.52 | 679.77 | 4.15 ± 0.03 | 0.41 | O 71%, S 23%; bends SO₄ groups |
| 688.08 | Ag | 691.32 | 684.76 | 4.04 ± 0.04 | 0.40 | O 70%, S 23%; bends SO₄ groups |
| 1059.63 | Eu | 1061.95 | 1056.78 | 3.18 ± 0.33 | 0.20 | O 93%; stretches S–O |
| 1059.67 | Eg | 1062.15 | 1056.69 | 3.36 ± 0.31 | 0.21 | O 93%; stretches S–O |
| 1061.70 | Au | 1063.72 | 1059.07 | 2.86 ± 0.37 | 0.18 | O 93%; stretches S–O |
| 1074.71 | Ag | 1077.22 | 1071.73 | 3.37 ± 0.28 | 0.21 | O 91%; stretches S–O |
| 1090.54 | Eu | 1094.00 | 1086.34 | 4.71 ± 0.44 | 0.29 | O 64%, S 36%; stretches S–O out of phase |
| 1094.74 | Eg | 1098.14 | 1090.60 | 4.63 ± 0.44 | 0.29 | O 63%, S 37%; stretches S–O out of phase |
| 1109.86 | Ag | 1112.74 | 1106.12 | 4.07 ± 0.52 | 0.25 | O 67%, S 33%; stretches S–O out of phase |
| 1118.66 | Eu | 1121.97 | 1114.60 | 4.53 ± 0.46 | 0.27 | O 59%, S 41%; stretches S–O out of phase |
| 1122.99 | Eg | 1126.96 | 1118.25 | 5.35 ± 0.46 | 0.32 | O 61%, S 39%; stretches S–O out of phase |
| 1125.30 | Au | 1128.29 | 1121.62 | 4.10 ± 0.42 | 0.25 | O 64%, S 36%; stretches S–O out of phase |
| 1156.36 | Eu | 1160.33 | 1151.61 | 5.36 ± 0.46 | 0.31 | O 60%, S 40%; stretches S–O out of phase |
| 1160.58 | Eg | 1164.85 | 1155.54 | 5.72 ± 0.46 | 0.33 | O 58%, S 42%; stretches S–O out of phase |
| 1174.20 | Ag | 1178.23 | 1169.36 | 5.45 ± 0.48 | 0.31 | O 59%, S 41%; stretches S–O out of phase |
| 1238.54 | Au | 1240.77 | 1235.55 | 3.21 ± 0.47 | 0.18 | O 62%, S 38%; stretches S–O out of phase |
| 1275.28 | Au | 1278.31 | 1271.55 | 4.16 ± 0.42 | 0.22 | O 62%, S 38%; stretches S–O out of phase |
| 1275.36 | Ag | 1278.07 | 1272.01 | 3.73 ± 0.39 | 0.20 | O 60%, S 40%; stretches S–O out of phase |

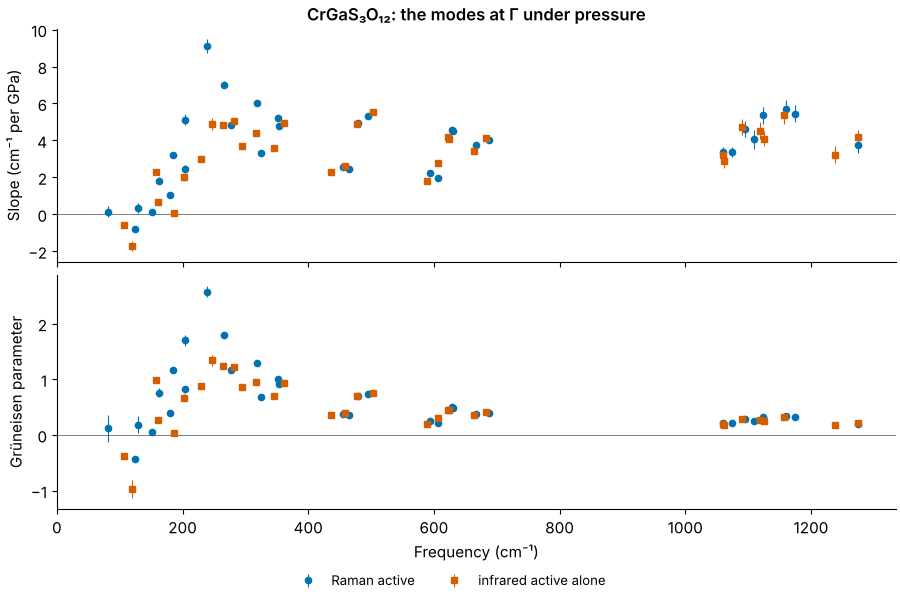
The slope with pressure (top) and the Grüneisen parameter (bottom) of each mode at Γ of ordering F1-1 (R-3). An error bar is half the difference between the slopes from squeezing and from stretching.

The error bars are numerical, and rounded up. They leave out the functional's own error, which is usually the larger, and all effects of temperature.

### Ordering F1-3 (R3)

It stands for 45% of the polymorph at 300 K. Its modes are its own, so what follows isn't averaged with other orderings.

The modes are from r²SCAN+rVV10 with a Hubbard U of 3.38 eV on Cr, in our DFT code. The log of the vibrations tells of the spins and the U.

Pressure shortens bonds and usually raises their frequencies, and a mode that falls instead may point to a coming distortion. The elastic constants and the atoms' shifts under strain, from strained cells, gave the cell and the atoms for a small pressure of each sign. Each of those cells then had its force constants calculated as the relaxed one had, by displacements of 0.015 Å in r²SCAN+rVV10 with a Hubbard U of 3.38 eV on Cr, in our DFT code.

### The squeezed cell

Its vectors, as rows in Å, are:

```
8.0205  0.0012  0.0002
4.0092  6.9465  0.0007
4.0097  2.3153  7.3128
```

It returned this stress in GPa, positive in tension:

```
-0.8121   0.0000   0.0000
 0.0000  -0.8121   0.0000
 0.0000   0.0000  -0.8196
```

So its pressure is +0.8163 GPa from the relaxed cell's -0.0017, at a volume -1.20% from it. The largest force left on an atom is 7.3 meV/Å. Its displaced cells returned these forces in eV/Å, with the shifts in Å:

```
at rest
O1 0.00137 -0.00158 0.00307
O2 -0.00204 -0.00040 0.00308
O3 0.00068 0.00197 0.00308
O4 -0.00049 0.00544 -0.00200
O5 -0.00446 -0.00314 -0.00201
O6 0.00496 -0.00229 -0.00202
O7 -0.00532 0.00301 -0.00115
O8 0.00526 0.00310 -0.00115
O9 0.00005 -0.00610 -0.00115
O10 -0.00012 -0.00231 0.00167
O11 0.00206 0.00105 0.00166
O12 -0.00195 0.00126 0.00167
O13 0.00442 -0.00286 0.00154
O14 -0.00468 -0.00241 0.00155
O15 0.00026 0.00526 0.00154
O16 -0.00225 -0.00106 -0.00162
O17 0.00204 -0.00142 -0.00162
O18 0.00021 0.00248 -0.00163
O19 0.00239 0.00113 -0.00392
O20 -0.00021 -0.00263 -0.00391
O21 -0.00216 0.00150 -0.00391
O22 0.00134 -0.00685 0.00212
O23 0.00527 0.00459 0.00212
O24 -0.00662 0.00226 0.00212
S1 -0.00355 0.00152 -0.00002
S2 0.00310 0.00231 -0.00002
S3 0.00046 -0.00383 -0.00002
S4 -0.00172 -0.00211 0.00025
S5 -0.00098 0.00254 0.00025
S6 0.00269 -0.00041 0.00025
Cr1 -0.00001 0.00000 -0.00066
Cr2 0.00000 0.00001 0.00177
Ga1 0.00000 0.00000 0.00006
Ga2 0.00000 0.00000 -0.00098

O1 moved by 0.01500 0.00000 0.00000
O1 -0.36160 -0.00759 -0.34245
O2 0.02098 0.02107 -0.01315
O3 0.02355 -0.01958 -0.01427
O4 0.01637 -0.02535 0.04687
O5 -0.00550 -0.00891 -0.00563
O6 0.01272 -0.00141 -0.00717
O7 -0.00043 0.00113 0.00072
O8 -0.00103 -0.00752 0.00775
O9 -0.00247 0.01177 0.01332
O10 0.00209 -0.00501 0.00330
O11 0.00596 0.00539 0.00671
O12 -0.00589 0.00032 0.00573
O13 0.01475 -0.00589 -0.00193
O14 0.04775 0.03124 0.05415
O15 -0.00034 0.01345 -0.00028
O16 -0.00210 -0.00018 -0.00518
O17 -0.02208 -0.00661 -0.01645
O18 0.00093 0.00235 -0.00525
O19 0.00464 0.00682 -0.00734
O20 0.00327 -0.00415 -0.00773
O21 -0.00722 0.00414 -0.00885
O22 -0.00107 -0.00897 0.00256
O23 0.00585 0.00371 0.00163
O24 -0.00697 0.00444 0.00221
S1 0.01361 0.00915 -0.00144
S2 0.00009 -0.01508 -0.00146
S3 -0.00553 0.00160 0.00212
S4 -0.01109 -0.01641 0.02474
S5 -0.01051 0.01715 0.02597
S6 0.23680 0.01269 0.20942
Cr1 -0.00866 -0.02190 0.01355
Cr2 -0.01349 0.00977 -0.00534
Ga1 0.00349 0.00236 0.00064
Ga2 0.05311 -0.00399 0.02251

O1 moved by -0.01500 0.00000 0.00000
O1 0.36596 0.00328 0.33951
O2 -0.02569 -0.02242 0.01955
O3 -0.02277 0.02409 0.02065
O4 -0.01790 0.03597 -0.05042
O5 -0.00337 0.00269 0.00168
O6 -0.00289 -0.00317 0.00322
O7 -0.01023 0.00490 -0.00305
O8 0.01161 0.01396 -0.01026
O9 0.00271 -0.02425 -0.01592
O10 -0.00234 0.00038 0.00000
O11 -0.00190 -0.00336 -0.00347
O12 0.00203 0.00220 -0.00240
O13 -0.00595 0.00023 0.00508
O14 -0.05533 -0.03467 -0.04920
O15 0.00086 -0.00300 0.00341
O16 -0.00235 -0.00190 0.00204
O17 0.02630 0.00362 0.01209
O18 -0.00046 0.00257 0.00208
O19 0.00014 -0.00458 -0.00052
O20 -0.00371 -0.00115 -0.00014
O21 0.00287 -0.00117 0.00106
O22 0.00376 -0.00461 0.00161
O23 0.00467 0.00539 0.00254
O24 -0.00620 0.00006 0.00202
S1 -0.02089 -0.00631 0.00142
S2 0.00611 0.01989 0.00148
S3 0.00654 -0.00918 -0.00205
S4 0.00770 0.01229 -0.02463
S5 0.00850 -0.01218 -0.02583
S6 -0.22777 -0.01320 -0.19612
Cr1 0.00867 0.02191 -0.01477
Cr2 0.01360 -0.00988 0.00900
Ga1 -0.00387 -0.00252 -0.00035
Ga2 -0.05840 0.00411 -0.02931

O1 moved by 0.00750 0.01299 0.00000
O1 -0.18539 -0.09481 -0.18054
O2 0.01754 0.01470 -0.00802
O3 0.00395 -0.00434 -0.00205
O4 -0.02750 0.00771 -0.02528
O5 -0.00366 -0.00254 -0.00222
O6 0.00852 -0.00127 -0.00516
O7 -0.00269 0.00220 -0.00055
O8 0.00206 -0.00154 0.00033
O9 0.00112 0.00777 0.01625
O10 0.00000 -0.00073 -0.00041
O11 0.00400 0.00370 0.00405
O12 -0.00152 0.00028 -0.00064
O13 0.00992 -0.00239 0.00096
O14 0.04676 0.00819 0.04659
O15 -0.00055 0.01273 0.00081
O16 -0.00232 -0.00082 -0.00508
O17 -0.01218 -0.01694 0.01665
O18 0.00038 0.00229 -0.00241
O19 0.00462 0.00669 -0.00656
O20 0.00234 -0.00385 -0.00755
O21 -0.00199 0.01276 -0.01676
O22 -0.00082 -0.00786 0.00128
O23 0.00556 0.00531 0.00263
O24 -0.00835 0.00380 0.00269
S1 0.00577 0.00685 0.01006
S2 0.00265 -0.01238 -0.00204
S3 -0.00422 -0.00298 0.00404
S4 -0.00746 -0.01592 0.01784
S5 -0.00612 0.00487 0.00663
S6 0.12722 0.08608 0.11225
Cr1 -0.00990 -0.01875 0.00972
Cr2 0.00016 -0.00431 0.00376
Ga1 0.00739 0.00418 -0.00180
Ga2 0.02472 0.00133 0.01054

O1 moved by -0.00750 -0.01299 0.00000
O1 0.18766 0.09198 0.18564
O2 -0.02220 -0.01584 0.01434
O3 -0.00262 0.00839 0.00831
O4 0.02624 0.00354 0.02078
O5 -0.00523 -0.00370 -0.00177
O6 0.00130 -0.00333 0.00121
O7 -0.00799 0.00384 -0.00179
O8 0.00853 0.00788 -0.00274
O9 -0.00099 -0.02011 -0.01888
O10 -0.00026 -0.00385 0.00368
O11 0.00006 -0.00165 -0.00081
O12 -0.00234 0.00223 0.00392
O13 -0.00106 -0.00331 0.00215
O14 -0.05414 -0.01266 -0.04213
O15 0.00107 -0.00227 0.00230
O16 -0.00219 -0.00129 0.00192
O17 0.01603 0.01392 -0.02008
O18 0.00006 0.00267 -0.00082
O19 0.00014 -0.00448 -0.00134
O20 -0.00277 -0.00143 -0.00031
O21 -0.00226 -0.00937 0.00864
O22 0.00349 -0.00576 0.00290
O23 0.00497 0.00384 0.00157
O24 -0.00486 0.00071 0.00154
S1 -0.01294 -0.00383 -0.01002
S2 0.00359 0.01706 0.00211
S3 0.00518 -0.00468 -0.00399
S4 0.00413 0.01178 -0.01763
S5 0.00408 0.00017 -0.00622
S6 -0.12191 -0.08865 -0.11028
Cr1 0.00988 0.01877 -0.01099
Cr2 0.00008 0.00418 -0.00010
Ga1 -0.00757 -0.00429 0.00202
Ga2 -0.02517 -0.00048 -0.01316

O1 moved by 0.00695 0.00401 0.01267
O1 -0.47081 -0.04512 -0.72789
O2 0.02158 0.02199 -0.01948
O3 0.01835 -0.01722 -0.01805
O4 0.03382 -0.03670 0.04289
O5 -0.00628 -0.00788 -0.00590
O6 0.01305 -0.00131 -0.00823
O7 0.00167 0.00151 0.00260
O8 -0.00290 -0.01680 0.01507
O9 0.00246 0.03471 0.03698
O10 0.00234 -0.00538 0.00553
O11 0.00955 0.01125 0.01212
O12 -0.00806 -0.00032 0.00886
O13 0.01299 -0.00482 -0.00288
O14 0.05380 0.02530 0.03741
O15 -0.00021 0.01308 -0.00203
O16 -0.00561 -0.00321 -0.00714
O17 -0.01027 0.00225 0.06040
O18 -0.00198 0.00400 -0.00626
O19 0.00573 0.01102 -0.00892
O20 0.00168 -0.00374 -0.00615
O21 -0.00823 -0.00473 -0.00475
O22 0.00035 -0.01725 0.00803
O23 0.00473 0.00711 0.00667
O24 -0.01019 0.00690 0.00440
S1 0.01709 0.02096 -0.01103
S2 -0.00011 -0.03650 -0.00619
S3 -0.00544 -0.00140 -0.00504
S4 -0.00859 -0.01621 0.03169
S5 -0.00638 0.01330 0.02789
S6 0.31346 0.04943 0.53118
Cr1 -0.00699 -0.02318 0.02124
Cr2 -0.01577 0.01122 -0.01304
Ga1 0.02320 0.01026 -0.01554
Ga2 0.03196 -0.00254 0.01550

O1 moved by -0.00695 -0.00401 -0.01267
O1 0.44628 0.04059 0.67480
O2 -0.02585 -0.02296 0.02583
O3 -0.01687 0.02118 0.02425
O4 -0.03466 0.04697 -0.04669
O5 -0.00263 0.00157 0.00186
O6 -0.00313 -0.00327 0.00421
O7 -0.01225 0.00453 -0.00484
O8 0.01343 0.02335 -0.01770
O9 -0.00242 -0.04751 -0.04042
O10 -0.00257 0.00076 -0.00219
O11 -0.00548 -0.00920 -0.00885
O12 0.00419 0.00284 -0.00548
O13 -0.00407 -0.00088 0.00595
O14 -0.06084 -0.02924 -0.03324
O15 0.00072 -0.00256 0.00512
O16 0.00113 0.00110 0.00386
O17 0.01388 -0.00483 -0.06148
O18 0.00238 0.00097 0.00296
O19 -0.00094 -0.00874 0.00106
O20 -0.00213 -0.00153 -0.00167
O21 0.00392 0.00756 -0.00280
O22 0.00240 0.00351 -0.00373
O23 0.00578 0.00212 -0.00237
O24 -0.00299 -0.00240 -0.00015
S1 -0.02446 -0.01802 0.01076
S2 0.00631 0.04115 0.00609
S3 0.00638 -0.00630 0.00491
S4 0.00504 0.01186 -0.03117
S5 0.00426 -0.00811 -0.02714
S6 -0.27496 -0.04944 -0.46978
Cr1 0.00700 0.02307 -0.02234
Cr2 0.01578 -0.01124 0.01657
Ga1 -0.02302 -0.01016 0.01562
Ga2 -0.03962 0.00326 -0.02182

O4 moved by 0.01500 0.00000 0.00000
O1 0.01871 -0.04224 0.04678
O2 0.00259 0.00214 0.00089
O3 0.00338 -0.00188 -0.00005
O4 -0.22940 0.19835 -0.11037
O5 -0.00624 -0.01410 -0.00445
O6 0.02627 -0.00462 -0.00421
O7 -0.00303 0.00000 0.00048
O8 0.00350 0.00127 0.00201
O9 0.00072 -0.00063 0.00218
O10 0.00232 -0.01508 0.01287
O11 0.00878 0.00650 0.01203
O12 -0.00919 0.00398 0.00578
O13 0.00513 -0.00338 0.00143
O14 -0.01047 0.04142 -0.01386
O15 0.00241 0.00576 0.00140
O16 0.01274 0.00300 0.00080
O17 0.01301 -0.04806 -0.01171
O18 0.00205 -0.00029 -0.00062
O19 0.00387 0.00285 -0.00276
O20 -0.00076 -0.00417 -0.00332
O21 -0.00452 0.00036 -0.00306
O22 0.00008 -0.00381 -0.00014
O23 0.00386 -0.00010 -0.00027
O24 -0.00374 0.00312 0.00195
S1 0.00308 -0.00251 -0.00526
S2 -0.00369 -0.00534 -0.00642
S3 0.00469 0.00872 -0.00423
S4 -0.02181 -0.00441 -0.00001
S5 0.00090 0.01224 0.00304
S6 0.14823 -0.11447 0.03743
Cr1 -0.00098 -0.00252 0.00376
Cr2 0.05724 -0.01741 0.03827
Ga1 -0.01374 -0.00244 0.01110
Ga2 -0.01596 -0.00226 -0.01146

O4 moved by -0.01500 0.00000 0.00000
O1 -0.01557 0.03962 -0.04140
O2 -0.00660 -0.00292 0.00520
O3 -0.00201 0.00577 0.00616
O4 0.22451 -0.18708 0.10339
O5 -0.00276 0.00759 0.00036
O6 -0.01575 -0.00005 0.00009
O7 -0.00758 0.00599 -0.00274
O8 0.00699 0.00491 -0.00427
O9 -0.00061 -0.01152 -0.00443
O10 -0.00244 0.01023 -0.00931
O11 -0.00458 -0.00431 -0.00852
O12 0.00518 -0.00140 -0.00236
O13 0.00362 -0.00235 0.00163
O14 0.00093 -0.04650 0.01710
O15 -0.00181 0.00463 0.00163
O16 -0.01740 -0.00513 -0.00398
O17 -0.00881 0.04624 0.00888
O18 -0.00164 0.00522 -0.00263
O19 0.00090 -0.00063 -0.00500
O20 0.00029 -0.00108 -0.00441
O21 0.00022 0.00265 -0.00468
O22 0.00259 -0.00986 0.00439
O23 0.00665 0.00923 0.00452
O24 -0.00948 0.00142 0.00231
S1 -0.01010 0.00547 0.00506
S2 0.00981 0.00988 0.00624
S3 -0.00372 -0.01626 0.00400
S4 0.01819 0.00030 0.00068
S5 -0.00268 -0.00701 -0.00246
S6 -0.14155 0.11447 -0.03687
Cr1 0.00105 0.00276 -0.00531
Cr2 -0.05528 0.01509 -0.03172
Ga1 0.01363 0.00238 -0.01089
Ga2 0.01581 0.00224 0.00937

O4 moved by 0.00750 0.01299 0.00000
O1 -0.01671 -0.00482 -0.00873
O2 -0.00390 -0.00055 0.00514
O3 -0.00023 0.00507 0.00538
O4 0.05961 -0.50580 0.11474
O5 -0.00366 0.01167 -0.00049
O6 0.00244 -0.00286 0.00184
O7 -0.00603 0.00507 -0.00298
O8 0.00740 0.00454 -0.00443
O9 -0.00020 -0.00818 -0.00344
O10 -0.00684 0.00699 -0.01062
O11 0.00272 -0.00343 0.00157
O12 0.00298 0.00482 -0.01555
O13 0.01032 0.00245 0.00359
O14 0.00999 0.08482 -0.03516
O15 -0.00135 0.01203 0.00335
O16 0.00355 -0.00154 -0.00121
O17 -0.02438 0.00804 0.00221
O18 -0.00063 0.00569 -0.00321
O19 0.00496 0.00487 -0.00848
O20 0.00248 -0.00421 -0.01026
O21 -0.00456 0.00089 -0.01124
O22 0.00299 -0.00959 0.00098
O23 0.00577 0.00709 0.00264
O24 -0.00607 0.00175 0.00126
S1 -0.01107 0.00685 0.01732
S2 0.00501 0.00462 0.00562
S3 -0.00351 -0.01295 0.01172
S4 0.00039 -0.01127 -0.00660
S5 -0.00871 -0.01035 -0.00184
S6 -0.04756 0.40868 -0.08164
Cr1 -0.01096 -0.01884 0.01796
Cr2 0.02128 0.00024 0.01260
Ga1 0.00715 0.00759 -0.00658
Ga2 0.00732 0.00063 0.00456

O4 moved by -0.00750 -0.01299 0.00000
O1 0.01924 0.00130 0.01485
O2 -0.00020 -0.00023 0.00102
O3 0.00160 -0.00112 0.00078
O4 -0.04780 0.48671 -0.10870
O5 -0.00513 -0.01801 -0.00347
O6 0.00740 -0.00170 -0.00587
O7 -0.00460 0.00094 0.00065
O8 0.00311 0.00167 0.00211
O9 0.00030 -0.00403 0.00111
O10 0.00668 -0.01155 0.01395
O11 0.00133 0.00552 0.00170
O12 -0.00683 -0.00239 0.01904
O13 -0.00137 -0.00823 -0.00048
O14 -0.01831 -0.08576 0.03696
O15 0.00183 -0.00139 -0.00023
O16 -0.00815 -0.00054 -0.00200
O17 0.02794 -0.01095 -0.00527
O18 0.00105 -0.00074 -0.00004
O19 -0.00013 -0.00251 0.00046
O20 -0.00287 -0.00111 0.00234
O21 0.00018 0.00212 0.00336
O22 -0.00030 -0.00409 0.00322
O23 0.00475 0.00207 0.00158
O24 -0.00717 0.00278 0.00296
S1 0.00401 -0.00387 -0.01723
S2 0.00122 0.00001 -0.00549
S3 0.00439 0.00533 -0.01164
S4 -0.00374 0.00689 0.00703
S5 0.00659 0.01538 0.00234
S6 0.04072 -0.38223 0.07342
Cr1 0.01079 0.01857 -0.01897
Cr2 -0.02204 -0.00062 -0.00965
Ga1 -0.00718 -0.00756 0.00671
Ga2 -0.00733 -0.00062 -0.00655

O4 moved by 0.00695 0.00401 0.01267
O1 0.04182 -0.06062 0.04935
O2 0.00173 0.00222 0.00036
O3 0.00391 -0.00178 -0.00080
O4 -0.14638 0.07603 -0.17054
O5 -0.00807 -0.00595 -0.00593
O6 0.01407 -0.00274 -0.00514
O7 -0.00309 0.00126 0.00129
O8 0.00275 -0.00058 0.00296
O9 0.00062 -0.00034 0.00284
O10 0.00214 -0.01211 0.00900
O11 0.01335 0.00666 0.01616
O12 -0.00675 -0.00230 0.01124
O13 0.00442 -0.00180 0.00076
O14 -0.00636 0.01681 -0.02314
O15 0.00136 0.00554 0.00097
O16 0.00285 -0.00062 -0.00291
O17 -0.01676 0.00717 -0.01832
O18 -0.00060 0.00274 -0.00310
O19 0.00399 0.00268 -0.00038
O20 -0.00092 -0.00299 -0.00181
O21 -0.00315 -0.00013 -0.00067
O22 0.00000 -0.00758 0.00393
O23 0.00429 0.00287 0.00274
O24 -0.00403 0.00331 0.00308
S1 0.00372 0.00350 -0.01050
S2 -0.00382 -0.00662 -0.01005
S3 0.00321 0.00314 -0.00809
S4 -0.01172 -0.00407 0.00397
S5 0.00212 0.00515 0.00710
S6 0.06729 -0.00467 0.10481
Cr1 -0.00116 -0.00223 0.00002
Cr2 0.05637 -0.02105 0.05389
Ga1 0.00113 0.00122 0.00128
Ga2 -0.01832 -0.00212 -0.01437

O4 moved by -0.00695 -0.00401 -0.01267
O1 -0.03988 0.05896 -0.04438
O2 -0.00576 -0.00303 0.00579
O3 -0.00257 0.00570 0.00695
O4 0.14145 -0.05877 0.16426
O5 -0.00094 -0.00046 0.00184
O6 -0.00395 -0.00186 0.00101
O7 -0.00752 0.00472 -0.00356
O8 0.00773 0.00678 -0.00523
O9 -0.00050 -0.01179 -0.00508
O10 -0.00224 0.00720 -0.00540
O11 -0.00883 -0.00435 -0.01230
O12 0.00268 0.00476 -0.00765
O13 0.00435 -0.00395 0.00232
O14 -0.00304 -0.02206 0.02628
O15 -0.00080 0.00489 0.00209
O16 -0.00728 -0.00146 -0.00029
O17 0.02095 -0.01044 0.01493
O18 0.00104 0.00217 -0.00013
O19 0.00078 -0.00047 -0.00731
O20 0.00046 -0.00226 -0.00593
O21 -0.00115 0.00315 -0.00704
O22 0.00264 -0.00605 0.00031
O23 0.00622 0.00623 0.00146
O24 -0.00911 0.00124 0.00117
S1 -0.01069 -0.00060 0.01023
S2 0.00987 0.01111 0.00983
S3 -0.00221 -0.01059 0.00787
S4 0.00809 -0.00007 -0.00347
S5 -0.00396 0.00006 -0.00661
S6 -0.06032 -0.00031 -0.10294
Cr1 0.00124 0.00244 -0.00161
Cr2 -0.05362 0.01832 -0.04879
Ga1 -0.00138 -0.00135 -0.00091
Ga2 0.01824 0.00213 0.01229

O7 moved by 0.01500 0.00000 0.00000
O1 0.00623 -0.00134 0.00854
O2 -0.00749 -0.01682 0.03333
O3 -0.00501 0.01306 0.02178
O4 0.00178 0.00329 0.00005
O5 -0.00214 0.00102 0.00318
O6 -0.00110 -0.00386 0.00253
O7 -0.70045 0.21666 -0.12505
O8 0.03792 0.03170 -0.00653
O9 0.03019 -0.03615 -0.00687
O10 0.02019 -0.04091 0.02479
O11 0.00204 -0.00654 -0.00167
O12 0.00760 -0.00015 -0.00314
O13 0.00230 -0.00239 0.00261
O14 -0.00236 -0.00171 0.00025
O15 0.00030 -0.00306 0.00231
O16 -0.00157 -0.00048 0.00352
O17 -0.00011 0.00036 0.00210
O18 0.00249 0.00147 0.00680
O19 0.00194 -0.00670 -0.00042
O20 0.03325 -0.04602 -0.03302
O21 0.00667 0.00176 0.00050
O22 0.00238 0.00208 -0.00093
O23 0.07948 0.00930 0.02551
O24 0.00254 -0.00203 -0.00083
S1 -0.02876 -0.00640 0.00281
S2 -0.00263 0.03531 0.00231
S3 0.49632 -0.16145 0.05753
S4 0.00821 0.00603 -0.01709
S5 0.00220 -0.00046 -0.01658
S6 -0.00168 -0.00065 -0.00461
Cr1 -0.00682 0.01872 0.01267
Cr2 -0.01061 0.01013 -0.00859
Ga1 -0.00234 -0.02700 -0.01411
Ga2 0.02903 0.01322 0.02632

O7 moved by -0.01500 0.00000 0.00000
O1 -0.00357 -0.00181 -0.00241
O2 0.00321 0.01602 -0.02725
O3 0.00638 -0.00913 -0.01576
O4 -0.00277 0.00756 -0.00405
O5 -0.00677 -0.00731 -0.00722
O6 0.01101 -0.00072 -0.00657
O7 0.73946 -0.24054 0.12418
O8 -0.02706 -0.02498 0.00412
O9 -0.02937 0.02364 0.00443
O10 -0.01996 0.03641 -0.02136
O11 0.00205 0.00862 0.00496
O12 -0.01144 0.00266 0.00646
O13 0.00657 -0.00332 0.00047
O14 -0.00702 -0.00314 0.00288
O15 0.00021 0.01362 0.00079
O16 -0.00294 -0.00164 -0.00680
O17 0.00423 -0.00317 -0.00531
O18 -0.00210 0.00352 -0.01018
O19 0.00282 0.00896 -0.00743
O20 -0.03438 0.04192 0.02599
O21 -0.01097 0.00126 -0.00829
O22 0.00034 -0.01568 0.00515
O23 -0.07256 -0.00060 -0.02231
O24 -0.01582 0.00651 0.00508
S1 0.02171 0.00941 -0.00283
S2 0.00893 -0.03073 -0.00234
S3 -0.54724 0.18119 -0.06390
S4 -0.01172 -0.01036 0.01779
S5 -0.00428 0.00554 0.01729
S6 0.00714 -0.00017 0.00504
Cr1 0.00686 -0.01882 -0.01410
Cr2 0.01058 -0.01007 0.01208
Ga1 0.00223 0.02731 0.01444
Ga2 -0.02380 -0.01196 -0.02304

O7 moved by 0.00750 0.01299 0.00000
O1 0.00220 -0.00134 0.00513
O2 -0.00570 -0.00131 -0.00033
O3 -0.00180 0.00773 0.01581
O4 -0.00193 0.00791 -0.00245
O5 -0.00428 -0.00219 0.00012
O6 0.00586 -0.00206 -0.00251
O7 -0.16983 -0.08599 -0.05283
O8 0.03022 0.02360 -0.00413
O9 0.00533 -0.01277 -0.00233
O10 -0.03458 0.00694 -0.01997
O11 0.00227 0.00153 0.00216
O12 0.00078 0.00192 -0.00002
O13 0.00368 -0.00287 0.00271
O14 -0.00561 -0.00256 0.00264
O15 0.00055 0.00504 0.00155
O16 -0.00184 -0.00018 -0.00202
O17 -0.00013 0.00086 0.00341
O18 0.00160 0.00042 0.00496
O19 0.00264 0.00059 -0.00414
O20 -0.01567 -0.01734 -0.00445
O21 0.00105 0.00357 -0.00226
O22 0.00143 0.00372 0.00008
O23 0.06949 -0.00432 0.02120
O24 -0.00262 0.00275 0.00105
S1 -0.01298 -0.01093 0.00327
S2 0.00056 0.00669 0.00113
S3 0.09424 0.07835 0.02211
S4 -0.00301 -0.00361 0.00064
S5 0.00219 0.00375 -0.01141
S6 0.00548 -0.00348 -0.00433
Cr1 -0.00117 0.00005 0.00030
Cr2 0.00220 -0.00462 0.00452
Ga1 -0.00384 -0.01634 -0.01057
Ga2 0.03323 0.01649 0.03091

O7 moved by -0.00750 -0.01299 0.00000
O1 0.00056 -0.00181 0.00104
O2 0.00159 0.00046 0.00658
O3 0.00312 -0.00361 -0.00939
O4 0.00098 0.00293 -0.00154
O5 -0.00462 -0.00402 -0.00409
O6 0.00403 -0.00254 -0.00149
O7 0.15400 0.09409 0.04893
O8 -0.01894 -0.01680 0.00176
O9 -0.00507 0.00037 -0.00006
O10 0.03444 -0.01189 0.02325
O11 0.00184 0.00050 0.00114
O12 -0.00454 0.00058 0.00330
O13 0.00512 -0.00282 0.00037
O14 -0.00370 -0.00223 0.00044
O15 -0.00002 0.00541 0.00152
O16 -0.00267 -0.00195 -0.00122
O17 0.00421 -0.00371 -0.00668
O18 -0.00119 0.00454 -0.00818
O19 0.00212 0.00160 -0.00367
O20 0.01558 0.01168 -0.00351
O21 -0.00523 -0.00055 -0.00547
O22 0.00125 -0.01744 0.00412
O23 -0.06082 0.01359 -0.01746
O24 -0.01060 0.00173 0.00319
S1 0.00570 0.01395 -0.00333
S2 0.00567 -0.00185 -0.00115
S3 -0.08901 -0.08759 -0.02171
S4 -0.00038 -0.00056 -0.00020
S5 -0.00411 0.00126 0.01182
S6 -0.00018 0.00267 0.00480
Cr1 0.00109 0.00014 -0.00147
Cr2 -0.00237 0.00469 -0.00115
Ga1 0.00384 0.01631 0.01070
Ga2 -0.03168 -0.01712 -0.03119

O7 moved by 0.00695 0.00401 0.01267
O1 0.00473 -0.00174 0.00834
O2 -0.00231 -0.02174 0.04051
O3 -0.00316 0.01539 0.02616
O4 0.00113 0.00299 0.00098
O5 -0.00092 0.00313 0.00443
O6 -0.00137 -0.00322 0.00289
O7 -0.38344 0.05392 -0.21488
O8 0.02684 0.02156 -0.00720
O9 0.01348 -0.02123 -0.00671
O10 0.03416 -0.05364 0.01856
O11 0.00128 -0.00344 -0.00108
O12 0.00487 0.00042 -0.00254
O13 0.00410 -0.00218 0.00393
O14 -0.00611 -0.00384 0.00358
O15 -0.00122 0.00077 0.00516
O16 -0.00073 0.00043 0.00507
O17 0.00020 0.00202 0.00555
O18 0.00210 0.00084 0.00673
O19 0.00305 -0.00075 -0.00547
O20 -0.03229 0.00775 -0.00748
O21 -0.00034 0.00268 -0.00439
O22 0.00164 0.00168 -0.00068
O23 0.07746 0.00496 0.00732
O24 -0.00089 0.00048 0.00003
S1 -0.01743 -0.00605 0.00678
S2 0.00023 0.01879 0.00708
S3 0.22477 -0.03030 0.11920
S4 0.00829 0.00331 -0.01957
S5 0.00058 -0.00193 -0.02033
S6 0.00535 -0.00001 -0.00937
Cr1 -0.00136 0.00120 -0.00165
Cr2 -0.00948 0.00630 -0.01185
Ga1 -0.00500 -0.02133 -0.01341
Ga2 0.05180 0.02279 0.05429

O7 moved by -0.00695 -0.00401 -0.01267
O1 -0.00199 -0.00140 -0.00220
O2 -0.00173 0.02036 -0.03358
O3 0.00447 -0.01104 -0.01949
O4 -0.00210 0.00788 -0.00498
O5 -0.00798 -0.00933 -0.00836
O6 0.01124 -0.00139 -0.00688
O7 0.37133 -0.05357 0.20454
O8 -0.01603 -0.01504 0.00474
O9 -0.01310 0.00883 0.00432
O10 -0.03439 0.04975 -0.01499
O11 0.00283 0.00551 0.00438
O12 -0.00868 0.00208 0.00586
O13 0.00465 -0.00351 -0.00085
O14 -0.00319 -0.00094 -0.00051
O15 0.00174 0.00958 -0.00207
O16 -0.00376 -0.00254 -0.00824
O17 0.00387 -0.00489 -0.00885
O18 -0.00169 0.00411 -0.00991
O19 0.00171 0.00292 -0.00233
O20 0.03229 -0.01360 -0.00080
O21 -0.00389 0.00032 -0.00338
O22 0.00106 -0.01533 0.00491
O23 -0.06890 0.00407 -0.00269
O24 -0.01231 0.00401 0.00420
S1 0.01018 0.00903 -0.00685
S2 0.00595 -0.01397 -0.00712
S3 -0.22883 0.02667 -0.11744
S4 -0.01161 -0.00743 0.01990
S5 -0.00243 0.00694 0.02066
S6 -0.00009 -0.00085 0.00986
Cr1 0.00126 -0.00090 0.00057
Cr2 0.00940 -0.00617 0.01530
Ga1 0.00496 0.02125 0.01348
Ga2 -0.04426 -0.02139 -0.05118

O10 moved by 0.01500 0.00000 0.00000
O1 0.00357 -0.00269 0.00510
O2 -0.00252 -0.00221 0.00791
O3 0.00002 0.00480 0.00704
O4 0.00180 -0.00360 0.00211
O5 0.00105 0.00145 0.00588
O6 -0.00053 -0.00064 -0.00191
O7 0.01491 -0.04898 0.04495
O8 0.01214 0.00667 -0.00297
O9 0.00196 -0.00906 -0.00230
O10 -0.19771 0.01928 -0.03405
O11 0.00026 -0.00506 -0.00103
O12 0.01528 -0.00369 -0.00219
O13 0.00596 -0.00259 0.00227
O14 -0.00519 -0.00417 0.00191
O15 0.00087 0.00509 -0.00040
O16 -0.00178 0.00040 -0.00095
O17 0.00216 -0.00280 -0.00206
O18 0.00082 0.00354 -0.00066
O19 0.00192 0.00046 -0.00430
O20 -0.02061 0.00492 -0.01562
O21 -0.00085 0.00133 -0.00533
O22 0.00253 -0.00698 0.00077
O23 0.00029 0.04153 -0.01011
O24 -0.00502 0.00610 0.00204
S1 -0.01567 0.00280 0.01027
S2 0.00735 0.00612 0.00307
S3 0.12104 0.02586 -0.02938
S4 0.00196 -0.00447 -0.00128
S5 -0.00461 -0.00262 -0.00438
S6 0.00096 0.00736 0.00046
Cr1 -0.00155 0.00279 0.00072
Cr2 0.07503 -0.02960 0.04111
Ga1 -0.00175 -0.00724 -0.00534
Ga2 -0.01414 -0.00409 -0.01137

O10 moved by -0.01500 0.00000 0.00000
O1 -0.00086 -0.00043 0.00101
O2 -0.00154 0.00144 -0.00184
O3 0.00130 -0.00091 -0.00094
O4 -0.00295 0.01475 -0.00628
O5 -0.01009 -0.00790 -0.01008
O6 0.01060 -0.00397 -0.00218
O7 -0.02525 0.05391 -0.04672
O8 -0.00166 -0.00052 0.00074
O9 -0.00186 -0.00309 0.00003
O10 0.19843 -0.02886 0.04375
O11 0.00395 0.00730 0.00448
O12 -0.01987 0.00636 0.00568
O13 0.00283 -0.00314 0.00078
O14 -0.00409 -0.00057 0.00113
O15 -0.00030 0.00536 0.00341
O16 -0.00270 -0.00250 -0.00231
O17 0.00188 0.00002 -0.00115
O18 -0.00041 0.00139 -0.00255
O19 0.00286 0.00176 -0.00349
O20 0.02048 -0.01002 0.00755
O21 -0.00343 0.00168 -0.00240
O22 0.00010 -0.00663 0.00349
O23 0.01036 -0.03291 0.01443
O24 -0.00813 -0.00151 0.00222
S1 0.00870 0.00007 -0.01061
S2 -0.00133 -0.00160 -0.00329
S3 -0.11910 -0.03014 0.02602
S4 -0.00552 0.00029 0.00185
S5 0.00279 0.00786 0.00494
S6 0.00440 -0.00846 0.00009
Cr1 0.00142 -0.00258 -0.00190
Cr2 -0.07709 0.03232 -0.04070
Ga1 0.00174 0.00705 0.00535
Ga2 0.01432 0.00415 0.00950

O10 moved by 0.00750 0.01299 0.00000
O1 0.00015 0.00076 0.00131
O2 -0.00009 0.00300 -0.00365
O3 -0.00037 0.00004 0.00112
O4 -0.01028 0.01641 -0.00873
O5 -0.00377 -0.00956 0.00122
O6 0.01091 0.00201 -0.01251
O7 -0.02847 0.00609 -0.02181
O8 0.00505 0.00322 -0.00016
O9 -0.00071 0.00036 0.00124
O10 -0.07878 -0.36663 0.26334
O11 0.00089 0.01569 0.00572
O12 -0.00265 -0.00045 0.00650
O13 0.00412 -0.00417 0.00110
O14 -0.00373 -0.00018 0.00020
O15 0.00316 0.00293 -0.00201
O16 -0.00005 0.00073 -0.00272
O17 -0.00148 0.00219 0.00291
O18 0.00150 0.00138 0.00187
O19 0.00266 0.00182 -0.00102
O20 -0.00549 -0.01478 -0.01811
O21 -0.00199 0.00189 -0.00352
O22 -0.00073 -0.00138 0.00159
O23 0.02561 0.06906 -0.02542
O24 0.00231 0.01388 0.00355
S1 -0.00158 -0.00524 -0.00136
S2 -0.00473 -0.01266 -0.01089
S3 0.07223 0.28613 -0.19517
S4 -0.01287 -0.00219 0.01048
S5 0.00217 0.00818 0.00007
S6 0.00597 -0.01522 0.00144
Cr1 -0.00336 0.00900 0.00331
Cr2 0.02072 0.00872 0.01128
Ga1 -0.00631 -0.02292 -0.01617
Ga2 0.01001 0.00187 0.00500

O10 moved by -0.00750 -0.01299 0.00000
O1 0.00260 -0.00392 0.00485
O2 -0.00401 -0.00382 0.00983
O3 0.00172 0.00394 0.00505
O4 0.00926 -0.00561 0.00473
O5 -0.00510 0.00335 -0.00526
O6 -0.00106 -0.00651 0.00834
O7 0.01843 0.00003 0.01982
O8 0.00551 0.00298 -0.00215
O9 0.00079 -0.01257 -0.00355
O10 0.07744 0.38082 -0.28209
O11 0.00304 -0.01341 -0.00248
O12 -0.00111 0.00291 -0.00316
O13 0.00474 -0.00152 0.00198
O14 -0.00558 -0.00463 0.00288
O15 -0.00264 0.00755 0.00509
O16 -0.00445 -0.00285 -0.00056
O17 0.00561 -0.00504 -0.00621
O18 -0.00110 0.00364 -0.00521
O19 0.00208 0.00043 -0.00676
O20 0.00526 0.01006 0.01008
O21 -0.00230 0.00110 -0.00428
O22 0.00349 -0.01245 0.00266
O23 -0.01657 -0.06316 0.03102
O24 -0.01556 -0.00918 0.00074
S1 -0.00562 0.00840 0.00138
S2 0.01105 0.01729 0.01084
S3 -0.07047 -0.31073 0.21542
S4 0.00949 -0.00200 -0.00999
S5 -0.00421 -0.00326 0.00047
S6 -0.00065 0.01442 -0.00093
Cr1 0.00333 -0.00893 -0.00461
Cr2 -0.01971 -0.00862 -0.00753
Ga1 0.00632 0.02320 0.01663
Ga2 -0.01003 -0.00191 -0.00702

O10 moved by 0.00695 0.00401 0.01267
O1 0.00305 -0.00399 0.00712
O2 -0.00381 -0.00355 0.01061
O3 0.00208 0.00728 0.01027
O4 0.00651 -0.01128 0.00472
O5 0.01183 0.00857 0.01469
O6 -0.00356 -0.00541 0.00579
O7 0.01319 -0.04482 0.02275
O8 0.01054 0.00561 -0.00328
O9 0.00181 -0.00888 -0.00297
O10 -0.11556 0.17619 -0.30600
O11 -0.00286 -0.00255 -0.00672
O12 0.00900 -0.00147 -0.00684
O13 0.01116 -0.00156 0.00471
O14 -0.01031 -0.00706 0.00620
O15 -0.00327 0.00800 0.00559
O16 -0.00303 -0.00083 -0.00064
O17 0.00126 -0.00260 -0.00120
O18 0.00152 0.00475 -0.00147
O19 0.00216 0.00387 -0.00624
O20 -0.02560 -0.02762 0.05079
O21 -0.00359 0.00181 -0.00680
O22 0.00240 -0.00783 0.00034
O23 0.00722 0.02570 -0.02462
O24 -0.00545 0.00544 0.00048
S1 -0.01120 0.00446 0.01157
S2 0.00740 0.00404 0.00930
S3 0.05158 -0.09196 0.20553
S4 0.00843 -0.00295 -0.00809
S5 -0.01503 -0.01164 -0.00934
S6 0.00788 0.01520 -0.00536
Cr1 0.00765 -0.01401 -0.01460
Cr2 0.05235 -0.01528 0.04432
Ga1 -0.00093 -0.00232 0.00160
Ga2 -0.01484 -0.00332 -0.01220

O10 moved by -0.00695 -0.00401 -0.01267
O1 -0.00035 0.00086 -0.00102
O2 -0.00023 0.00280 -0.00457
O3 -0.00073 -0.00344 -0.00422
O4 -0.00767 0.02238 -0.00886
O5 -0.02126 -0.01515 -0.01932
O6 0.01366 0.00090 -0.00999
O7 -0.02374 0.04977 -0.02535
O8 -0.00006 0.00058 0.00098
O9 -0.00170 -0.00327 0.00068
O10 0.12077 -0.17758 0.30808
O11 0.00710 0.00466 0.01017
O12 -0.01295 0.00399 0.01033
O13 -0.00240 -0.00418 -0.00164
O14 0.00096 0.00228 -0.00309
O15 0.00384 0.00250 -0.00255
O16 -0.00143 -0.00127 -0.00258
O17 0.00275 -0.00021 -0.00198
O18 -0.00110 0.00014 -0.00170
O19 0.00264 -0.00159 -0.00160
O20 0.02418 0.02168 -0.05712
O21 -0.00075 0.00121 -0.00103
O22 0.00023 -0.00579 0.00389
O23 0.00354 -0.01602 0.02881
O24 -0.00765 -0.00083 0.00375
S1 0.00419 -0.00151 -0.01163
S2 -0.00140 0.00055 -0.00935
S3 -0.05220 0.07932 -0.20285
S4 -0.01209 -0.00127 0.00868
S5 0.01325 0.01702 0.00984
S6 -0.00243 -0.01621 0.00588
Cr1 -0.00766 0.01400 0.01335
Cr2 -0.05518 0.01827 -0.04260
Ga1 0.00090 0.00206 -0.00175
Ga2 0.01498 0.00336 0.01037

O13 moved by 0.01500 0.00000 0.00000
O1 0.01171 -0.00122 0.00738
O2 -0.00255 -0.00866 0.00613
O3 0.03518 -0.04144 -0.02675
O4 0.00024 0.01169 -0.00438
O5 0.07830 0.00316 0.02204
O6 0.01214 -0.00574 -0.00453
O7 -0.00746 0.00340 -0.00044
O8 0.01218 0.00744 -0.00206
O9 -0.00057 -0.00852 0.00162
O10 0.00145 -0.00359 0.00927
O11 0.00447 0.00457 0.01003
O12 -0.00500 0.00345 0.00794
O13 -0.73418 0.24086 -0.12401
O14 0.01683 0.01790 -0.00394
O15 0.02028 -0.01585 -0.00135
O16 -0.00184 -0.00956 -0.00468
O17 0.01184 -0.00355 -0.00595
O18 0.02109 -0.03720 0.02163
O19 -0.00341 -0.01098 0.01690
O20 -0.00684 0.00660 0.01013
O21 0.01812 0.00253 0.02142
O22 0.00394 -0.00903 0.00586
O23 0.00807 0.00817 0.00742
O24 -0.01291 0.00069 0.00788
S1 -0.01153 -0.00262 -0.02011
S2 0.01052 0.00838 -0.02027
S3 0.00275 -0.00833 -0.01828
S4 -0.00795 0.02543 0.00273
S5 0.53048 -0.18345 0.05977
S6 -0.02138 -0.01101 0.00498
Cr1 0.03951 0.01307 0.02691
Cr2 -0.00183 -0.02613 -0.01438
Ga1 -0.01252 0.01240 -0.01284
Ga2 -0.00915 0.01711 0.01393

O13 moved by -0.01500 0.00000 0.00000
O1 -0.00899 -0.00195 -0.00123
O2 -0.00151 0.00787 0.00002
O3 -0.03333 0.04438 0.03224
O4 -0.00127 -0.00094 0.00038
O5 -0.08356 -0.00893 -0.02502
O6 -0.00219 0.00123 0.00051
O7 -0.00318 0.00260 -0.00188
O8 -0.00171 -0.00127 -0.00030
O9 0.00067 -0.00368 -0.00393
O10 -0.00168 -0.00106 -0.00586
O11 -0.00030 -0.00242 -0.00662
O12 0.00109 -0.00102 -0.00473
O13 0.69280 -0.21639 0.12599
O14 -0.02644 -0.02306 0.00712
O15 -0.02027 0.02668 0.00449
O16 -0.00261 0.00750 0.00149
O17 -0.00785 0.00071 0.00274
O18 -0.02124 0.04215 -0.02502
O19 0.00842 0.01320 -0.02463
O20 0.00649 -0.01188 -0.01790
O21 -0.02277 0.00047 -0.02959
O22 -0.00129 -0.00464 -0.00170
O23 0.00241 0.00098 -0.00319
O24 -0.00028 0.00384 -0.00365
S1 0.00446 0.00573 0.02036
S2 -0.00435 -0.00376 0.02016
S3 -0.00176 0.00071 0.01817
S4 0.00434 -0.02986 -0.00233
S5 -0.48029 0.16045 -0.05357
S6 0.02683 0.01028 -0.00455
Cr1 -0.04436 -0.01421 -0.03292
Cr2 0.00195 0.02585 0.01774
Ga1 0.01262 -0.01249 0.01307
Ga2 0.00912 -0.01708 -0.01585

O13 moved by 0.00750 0.01299 0.00000
O1 0.00381 0.00059 0.00399
O2 -0.00182 -0.00117 0.00309
O3 -0.01569 -0.01035 0.00422
O4 -0.00056 0.01421 -0.00360
O5 0.06322 -0.01189 0.01671
O6 0.00866 -0.00196 -0.00310
O7 -0.00596 0.00294 -0.00025
O8 0.00497 0.00325 0.00073
O9 0.00039 -0.00528 -0.00062
O10 0.00091 -0.00440 0.00711
O11 0.00353 0.00338 0.00318
O12 -0.00426 0.00326 0.00714
O13 -0.15179 -0.09520 -0.05222
O14 0.01133 0.01134 -0.00005
O15 0.00419 -0.00034 -0.00027
O16 -0.00216 -0.00047 -0.00115
O17 0.00249 -0.00071 -0.00215
O18 -0.03445 0.01148 -0.02358
O19 -0.00162 0.00055 -0.00813
O20 -0.00151 0.00006 0.00297
O21 0.00390 0.00068 0.00527
O22 0.00152 -0.00696 0.00361
O23 0.00450 0.00388 0.00277
O24 -0.00543 0.00277 0.00164
S1 -0.00188 -0.00107 -0.01045
S2 -0.00003 0.00113 -0.00176
S3 0.00297 -0.00242 -0.00997
S4 -0.00465 0.00178 0.00089
S5 0.08106 0.08720 0.02054
S6 -0.00347 -0.01260 0.00454
Cr1 0.04000 0.02547 0.03572
Cr2 -0.00414 -0.01510 -0.00883
Ga1 0.00263 -0.00309 0.00275
Ga2 -0.00068 -0.00097 -0.00074

O13 moved by -0.00750 -0.01299 0.00000
O1 -0.00124 -0.00375 0.00207
O2 -0.00224 0.00046 0.00303
O3 0.01669 0.01473 0.00210
O4 -0.00043 -0.00330 -0.00038
O5 -0.07031 0.00552 -0.02024
O6 0.00127 -0.00257 -0.00093
O7 -0.00463 0.00306 -0.00206
O8 0.00545 0.00288 -0.00302
O9 -0.00028 -0.00692 -0.00171
O10 -0.00113 -0.00023 -0.00381
O11 0.00061 -0.00128 0.00014
O12 0.00037 -0.00076 -0.00382
O13 0.16555 0.08710 0.05707
O14 -0.02130 -0.01663 0.00320
O15 -0.00372 0.01107 0.00341
O16 -0.00232 -0.00152 -0.00204
O17 0.00142 -0.00212 -0.00102
O18 0.03472 -0.00609 0.02033
O19 0.00644 0.00172 0.00024
O20 0.00114 -0.00544 -0.01101
O21 -0.00848 0.00235 -0.01334
O22 0.00112 -0.00672 0.00058
O23 0.00599 0.00523 0.00141
O24 -0.00773 0.00178 0.00255
S1 -0.00508 0.00415 0.01062
S2 0.00614 0.00344 0.00184
S3 -0.00211 -0.00515 0.01008
S4 0.00115 -0.00630 -0.00043
S5 -0.08717 -0.08056 -0.02057
S6 0.00909 0.01184 -0.00406
Cr1 -0.04152 -0.02485 -0.03883
Cr2 0.00415 0.01515 0.01238
Ga1 -0.00240 0.00296 -0.00240
Ga2 0.00078 0.00076 -0.00141

O13 moved by 0.00695 0.00401 0.01267
O1 0.00232 0.00034 0.00152
O2 -0.00119 -0.00187 0.00121
O3 -0.03145 0.01392 0.00019
O4 -0.00038 0.01210 -0.00461
O5 0.07250 -0.00140 0.00194
O6 0.00991 -0.00405 -0.00420
O7 -0.00525 0.00373 0.00105
O8 0.00663 0.00407 0.00254
O9 -0.00096 -0.00838 0.00196
O10 0.00131 -0.00414 0.00874
O11 0.00437 0.00387 0.00960
O12 -0.00499 0.00523 0.01108
O13 -0.36944 0.05001 -0.20809
O14 0.00786 0.01045 -0.00486
O15 0.00902 -0.00748 -0.00412
O16 -0.00298 -0.00782 -0.00510
O17 0.00952 -0.00283 -0.00575
O18 0.03507 -0.04991 0.01375
O19 0.00217 -0.01394 0.02126
O20 -0.00289 0.00521 0.00955
O21 0.01416 0.00155 0.01603
O22 0.00259 -0.00869 0.00587
O23 0.00852 0.00873 0.00752
O24 -0.01198 0.00088 0.00753
S1 -0.00328 -0.00160 -0.02293
S2 0.01012 0.00849 -0.01899
S3 0.00042 -0.00817 -0.01785
S4 -0.00452 0.01301 0.00814
S5 0.21283 -0.02652 0.11727
S6 -0.00993 -0.00915 0.00997
Cr1 0.05677 0.02661 0.06684
Cr2 -0.00462 -0.02001 -0.01223
Ga1 -0.01122 0.00902 -0.01353
Ga2 -0.00101 -0.00128 -0.00132

O13 moved by -0.00695 -0.00401 -0.01267
O1 0.00028 -0.00348 0.00457
O2 -0.00286 0.00122 0.00486
O3 0.03233 -0.00934 0.00645
O4 -0.00064 -0.00129 0.00060
O5 -0.07967 -0.00474 -0.00642
O6 -0.00003 -0.00045 0.00018
O7 -0.00532 0.00228 -0.00335
O8 0.00374 0.00202 -0.00482
O9 0.00108 -0.00375 -0.00431
O10 -0.00155 -0.00049 -0.00547
O11 -0.00026 -0.00179 -0.00636
O12 0.00110 -0.00272 -0.00775
O13 0.38000 -0.04985 0.21936
O14 -0.01741 -0.01549 0.00809
O15 -0.00869 0.01839 0.00736
O16 -0.00147 0.00580 0.00191
O17 -0.00556 0.00001 0.00254
O18 -0.03471 0.05421 -0.01732
O19 0.00263 0.01660 -0.02967
O20 0.00252 -0.01068 -0.01769
O21 -0.01895 0.00149 -0.02423
O22 0.00004 -0.00498 -0.00171
O23 0.00196 0.00036 -0.00337
O24 -0.00116 0.00368 -0.00336
S1 -0.00356 0.00476 0.02323
S2 -0.00406 -0.00398 0.01919
S3 0.00039 0.00062 0.01802
S4 0.00106 -0.01772 -0.00765
S5 -0.20967 0.02733 -0.11853
S6 0.01560 0.00846 -0.00947
Cr1 -0.06437 -0.02837 -0.07367
Cr2 0.00466 0.02014 0.01584
Ga1 0.01139 -0.00921 0.01384
Ga2 0.00116 0.00094 -0.00093

O16 moved by 0.01500 0.00000 0.00000
O1 0.00149 -0.00171 -0.00096
O2 -0.01576 -0.00115 0.01348
O3 0.00058 0.00162 0.00288
O4 0.01470 0.00354 -0.00369
O5 -0.00213 -0.00014 -0.00149
O6 0.07077 0.01197 0.02662
O7 -0.00461 0.00308 0.00025
O8 0.00569 -0.00019 0.00140
O9 -0.00102 -0.00704 -0.00091
O10 0.00036 -0.00006 -0.00023
O11 0.00176 -0.00055 -0.00111
O12 0.00423 -0.00083 -0.00039
O13 0.00483 -0.00301 0.00050
O14 0.00244 0.00132 -0.00202
O15 -0.00923 0.02691 0.02188
O16 -0.36128 -0.11700 -0.26892
O17 0.02196 0.01195 -0.01067
O18 -0.00233 0.00209 -0.00397
O19 0.00095 0.00099 -0.00287
O20 -0.00023 -0.00108 -0.00236
O21 0.00265 0.00032 0.00272
O22 0.01412 -0.01396 0.01937
O23 0.00692 0.00815 0.00370
O24 -0.01004 -0.00037 -0.00110
S1 -0.01280 0.01716 -0.00904
S2 0.00625 0.00312 0.00088
S3 -0.00272 -0.00890 -0.00147
S4 0.28818 0.08179 0.20344
S5 -0.00453 -0.00096 0.00090
S6 -0.01728 0.00097 0.01579
Cr1 0.00508 -0.00721 -0.00487
Cr2 -0.02213 -0.00391 0.01630
Ga1 0.00612 -0.01404 -0.01070
Ga2 0.00700 0.00714 -0.00337

O16 moved by -0.01500 0.00000 0.00000
O1 0.00124 -0.00141 0.00705
O2 0.01219 0.00042 -0.00708
O3 0.00076 0.00230 0.00329
O4 -0.01545 0.00742 -0.00037
O5 -0.00686 -0.00626 -0.00254
O6 -0.06447 -0.01689 -0.03206
O7 -0.00599 0.00291 -0.00253
O8 0.00478 0.00637 -0.00370
O9 0.00115 -0.00518 -0.00140
O10 -0.00056 -0.00461 0.00361
O11 0.00242 0.00270 0.00450
O12 -0.00817 0.00334 0.00382
O13 0.00406 -0.00275 0.00262
O14 -0.01178 -0.00610 0.00512
O15 0.01016 -0.01682 -0.01908
O16 0.37198 0.12474 0.28764
O17 -0.01773 -0.01444 0.00741
O18 0.00281 0.00260 0.00084
O19 0.00386 0.00129 -0.00500
O20 -0.00018 -0.00420 -0.00549
O21 -0.00697 0.00269 -0.01051
O22 -0.01128 0.00027 -0.01487
O23 0.00360 0.00101 0.00052
O24 -0.00300 0.00488 0.00531
S1 0.00578 -0.01414 0.00897
S2 -0.00027 0.00151 -0.00095
S3 0.00359 0.00129 0.00142
S4 -0.30540 -0.09507 -0.22331
S5 0.00266 0.00627 -0.00054
S6 0.02272 -0.00191 -0.01531
Cr1 -0.00516 0.00717 0.00359
Cr2 0.02237 0.00406 -0.01311
Ga1 -0.00593 0.01362 0.01075
Ga2 -0.00693 -0.00708 0.00136

O16 moved by 0.00750 0.01299 0.00000
O1 0.00216 -0.00186 -0.00154
O2 -0.01188 -0.02250 0.00387
O3 0.00044 0.00232 -0.00005
O4 0.01062 0.00189 -0.00354
O5 -0.00124 0.00255 -0.00283
O6 0.04178 -0.01081 0.01453
O7 -0.00442 0.00362 0.00063
O8 0.00523 0.00058 -0.00058
O9 -0.00244 -0.00518 0.00000
O10 0.00138 -0.00011 -0.00010
O11 0.00044 -0.00061 -0.00029
O12 0.00175 -0.00073 0.00129
O13 -0.00279 0.00189 -0.00345
O14 0.00466 0.00358 -0.00360
O15 0.02472 0.07018 0.06701
O16 -0.28347 -0.29543 -0.30610
O17 0.03140 0.01440 -0.01406
O18 -0.00909 0.03087 -0.01430
O19 -0.00210 -0.00169 0.00176
O20 -0.00145 0.00115 -0.00004
O21 0.00383 0.00058 0.00627
O22 0.01477 -0.01772 0.01872
O23 0.00811 0.00985 0.00493
O24 -0.02246 0.00349 0.01107
S1 -0.01192 0.02043 -0.01060
S2 0.01625 0.00177 -0.00356
S3 -0.00409 -0.01122 -0.00313
S4 0.20596 0.17266 0.17769
S5 -0.00207 -0.01573 0.01700
S6 -0.02320 0.00521 0.02090
Cr1 0.01630 -0.01653 -0.01389
Cr2 -0.01613 -0.00209 0.00993
Ga1 0.00293 0.05024 0.02746
Ga2 0.00605 0.00496 -0.00143

O16 moved by -0.00750 -0.01299 0.00000
O1 0.00055 -0.00131 0.00758
O2 0.00829 0.02172 0.00331
O3 0.00093 0.00158 0.00614
O4 -0.01149 0.00890 -0.00050
O5 -0.00765 -0.00879 -0.00120
O6 -0.03233 0.00680 -0.01896
O7 -0.00612 0.00235 -0.00287
O8 0.00524 0.00558 -0.00176
O9 0.00252 -0.00701 -0.00228
O10 -0.00159 -0.00452 0.00343
O11 0.00369 0.00271 0.00361
O12 -0.00563 0.00321 0.00202
O13 0.01161 -0.00755 0.00650
O14 -0.01396 -0.00841 0.00667
O15 -0.02507 -0.06243 -0.06640
O16 0.29227 0.29269 0.31585
O17 -0.02658 -0.01663 0.01068
O18 0.00921 -0.02551 0.01091
O19 0.00686 0.00399 -0.00960
O20 0.00107 -0.00647 -0.00786
O21 -0.00815 0.00240 -0.01409
O22 -0.01182 0.00389 -0.01413
O23 0.00245 -0.00068 -0.00070
O24 0.00915 0.00095 -0.00682
S1 0.00487 -0.01718 0.01055
S2 -0.01007 0.00280 0.00351
S3 0.00485 0.00357 0.00311
S4 -0.22234 -0.17990 -0.19282
S5 0.00007 0.02073 -0.01634
S6 0.02845 -0.00584 -0.02020
Cr1 -0.01654 0.01660 0.01270
Cr2 0.01605 0.00210 -0.00636
Ga1 -0.00292 -0.04563 -0.02303
Ga2 -0.00586 -0.00470 -0.00065

O16 moved by 0.00695 0.00401 0.01267
O1 -0.00139 -0.00338 -0.00285
O2 0.01775 -0.00922 0.06469
O3 0.00123 -0.00118 -0.00112
O4 0.00956 0.00295 -0.00518
O5 -0.00143 0.00127 -0.00339
O6 0.04866 0.00263 -0.00228
O7 -0.00052 0.00035 0.00496
O8 0.00652 -0.00298 0.00433
O9 -0.00659 -0.00104 0.00293
O10 0.00106 -0.00230 0.00161
O11 -0.00153 -0.00077 -0.00108
O12 0.00534 -0.00201 0.00003
O13 -0.00026 0.00050 -0.00297
O14 0.00359 0.00295 -0.00375
O15 0.02308 0.06486 0.04312
O16 -0.41748 -0.28963 -0.54661
O17 0.02785 0.01136 -0.01849
O18 -0.00622 0.02133 -0.01638
O19 -0.00612 -0.00204 0.00609
O20 -0.00033 0.00021 0.00078
O21 0.00696 -0.00053 0.01021
O22 0.02580 -0.02077 0.03076
O23 0.00935 0.01044 0.00555
O24 -0.03962 0.01127 0.02399
S1 -0.01987 0.02888 -0.01732
S2 0.03132 -0.00344 -0.00838
S3 -0.01000 -0.00696 -0.00756
S4 0.30524 0.15775 0.38983
S5 -0.00475 -0.00935 0.01586
S6 -0.01925 0.00416 0.02510
Cr1 0.01394 -0.01581 -0.01523
Cr2 -0.01914 -0.00268 0.01671
Ga1 0.00103 0.03185 0.02267
Ga2 0.01621 0.02133 -0.01666

O16 moved by -0.00695 -0.00401 -0.01267
O1 0.00413 0.00020 0.00905
O2 -0.02255 0.00892 -0.06122
O3 0.00009 0.00518 0.00738
O4 -0.01061 0.00788 0.00113
O5 -0.00755 -0.00763 -0.00060
O6 -0.03968 -0.00725 -0.00153
O7 -0.01019 0.00572 -0.00735
O8 0.00398 0.00913 -0.00660
O9 0.00672 -0.01118 -0.00527
O10 -0.00129 -0.00229 0.00169
O11 0.00566 0.00287 0.00440
O12 -0.00924 0.00450 0.00331
O13 0.00916 -0.00622 0.00614
O14 -0.01295 -0.00784 0.00688
O15 -0.02340 -0.05656 -0.04095
O16 0.45797 0.30246 0.58713
O17 -0.02361 -0.01399 0.01505
O18 0.00664 -0.01682 0.01320
O19 0.01091 0.00429 -0.01394
O20 -0.00009 -0.00549 -0.00866
O21 -0.01129 0.00353 -0.01803
O22 -0.02262 0.00710 -0.02590
O23 0.00113 -0.00134 -0.00138
O24 0.02620 -0.00676 -0.01963
S1 0.01283 -0.02585 0.01735
S2 -0.02531 0.00812 0.00843
S3 0.01101 -0.00075 0.00761
S4 -0.35182 -0.18132 -0.43408
S5 0.00290 0.01465 -0.01571
S6 0.02481 -0.00482 -0.02464
Cr1 -0.01420 0.01595 0.01402
Cr2 0.01924 0.00274 -0.01322
Ga1 -0.00059 -0.02553 -0.01882
Ga2 -0.01641 -0.02159 0.01476

O19 moved by 0.01500 0.00000 0.00000
O1 0.00360 -0.00031 0.00536
O2 0.00260 -0.00856 -0.00480
O3 0.00092 0.00158 0.00333
O4 0.00100 0.00749 -0.00155
O5 -0.00444 -0.00127 -0.00180
O6 0.00538 -0.00276 -0.00340
O7 -0.00573 0.00356 -0.00031
O8 0.00963 0.00535 0.00043
O9 -0.02051 0.00642 -0.00803
O10 -0.00059 -0.00168 0.00143
O11 -0.01129 -0.00232 0.03545
O12 -0.00087 0.00155 0.00298
O13 -0.00146 -0.00409 0.00490
O14 0.00076 0.00507 -0.00334
O15 0.00194 0.00091 -0.00262
O16 -0.00370 -0.00539 -0.00953
O17 0.00469 -0.00143 -0.00300
O18 -0.00015 0.00665 -0.00647
O19 -0.16250 -0.11412 0.15147
O20 -0.00275 0.00000 -0.00014
O21 0.01229 0.00871 0.00220
O22 0.00641 -0.01089 0.00454
O23 0.00832 0.00866 0.00362
O24 0.04181 0.02385 -0.07009
S1 -0.01578 0.00283 -0.01272
S2 0.12244 0.05790 -0.08600
S3 -0.00135 -0.00705 -0.00464
S4 0.00083 0.00297 0.01233
S5 0.00048 -0.00229 0.00042
S6 -0.00773 -0.00518 -0.00079
Cr1 0.03141 0.03430 -0.01572
Cr2 0.00011 -0.00522 0.00110
Ga1 -0.01888 -0.00515 0.01147
Ga2 0.00313 -0.00011 -0.00614

O19 moved by -0.01500 0.00000 0.00000
O1 -0.00090 -0.00288 0.00074
O2 -0.00678 0.00799 0.01109
O3 0.00046 0.00235 0.00283
O4 -0.00197 0.00332 -0.00241
O5 -0.00444 -0.00496 -0.00219
O6 0.00446 -0.00179 -0.00059
O7 -0.00485 0.00244 -0.00202
O8 0.00081 0.00075 -0.00279
O9 0.02025 -0.01896 0.00603
O10 0.00035 -0.00290 0.00187
O11 0.01559 0.00443 -0.03189
O12 -0.00299 0.00094 0.00030
O13 0.01037 -0.00161 -0.00183
O14 -0.01025 -0.01011 0.00658
O15 -0.00150 0.00972 0.00580
O16 -0.00079 0.00328 0.00629
O17 -0.00064 -0.00142 -0.00023
O18 0.00055 -0.00168 0.00323
O19 0.16783 0.11817 -0.16006
O20 0.00238 -0.00525 -0.00780
O21 -0.01709 -0.00597 -0.01019
O22 -0.00374 -0.00281 -0.00034
O23 0.00222 0.00053 0.00062
O24 -0.05373 -0.01902 0.07231
S1 0.00884 0.00027 0.01303
S2 -0.11765 -0.05381 0.08692
S3 0.00222 -0.00061 0.00471
S4 -0.00417 -0.00735 -0.01190
S5 -0.00254 0.00741 0.00004
S6 0.01323 0.00448 0.00127
Cr1 -0.03103 -0.03532 0.01535
Cr2 -0.00013 0.00500 0.00227
Ga1 0.01892 0.00511 -0.01140
Ga2 -0.00327 0.00027 0.00437

O19 moved by 0.00750 0.01299 0.00000
O1 0.00740 0.00177 0.01076
O2 -0.00720 -0.00324 0.00842
O3 -0.00162 0.00413 0.00337
O4 0.00176 0.00923 -0.00186
O5 -0.00708 -0.00341 -0.00339
O6 0.00492 -0.00499 -0.00254
O7 -0.01229 0.00668 0.00001
O8 0.01091 0.00999 0.00109
O9 -0.00488 0.05570 -0.05396
O10 -0.00092 -0.00095 0.00428
O11 -0.00587 -0.02292 0.01596
O12 -0.00078 0.00209 0.00383
O13 -0.00883 0.00197 -0.00834
O14 0.00947 0.01277 -0.00816
O15 0.00326 -0.00593 -0.00290
O16 -0.00310 -0.00596 -0.00784
O17 0.00594 -0.00074 -0.00266
O18 -0.00096 0.00866 -0.00842
O19 -0.17953 -0.33279 0.35367
O20 -0.00411 0.01634 0.00598
O21 0.01624 0.00811 0.00639
O22 0.00650 -0.01008 0.00490
O23 0.00846 0.01071 0.00538
O24 0.02845 0.00120 -0.04882
S1 -0.02006 -0.00078 -0.01756
S2 0.11180 0.21963 -0.21133
S3 0.00581 -0.01802 -0.01710
S4 0.00149 0.01424 0.00274
S5 0.01108 -0.00776 0.00518
S6 -0.01742 -0.01038 -0.00513
Cr1 0.04317 0.06476 -0.02848
Cr2 0.00092 0.00293 0.00337
Ga1 -0.01693 -0.00641 0.01082
Ga2 0.01400 -0.01658 -0.01766

O19 moved by -0.00750 -0.01299 0.00000
O1 -0.00472 -0.00498 -0.00465
O2 0.00316 0.00243 -0.00238
O3 0.00303 -0.00021 0.00278
O4 -0.00273 0.00151 -0.00208
O5 -0.00173 -0.00280 -0.00058
O6 0.00492 0.00049 -0.00144
O7 0.00171 -0.00070 -0.00237
O8 -0.00045 -0.00382 -0.00346
O9 0.00465 -0.06583 0.04986
O10 0.00068 -0.00360 -0.00107
O11 0.01026 0.02507 -0.01142
O12 -0.00305 0.00043 -0.00058
O13 0.01803 -0.00771 0.01156
O14 -0.01903 -0.01799 0.01156
O15 -0.00283 0.01674 0.00607
O16 -0.00139 0.00391 0.00465
O17 -0.00192 -0.00213 -0.00054
O18 0.00140 -0.00382 0.00528
O19 0.18671 0.33571 -0.35197
O20 0.00381 -0.02215 -0.01406
O21 -0.02105 -0.00521 -0.01444
O22 -0.00388 -0.00353 -0.00074
O23 0.00200 -0.00165 -0.00123
O24 -0.04185 0.00269 0.05272
S1 0.01310 0.00372 0.01795
S2 -0.10430 -0.21131 0.19763
S3 -0.00500 0.01047 0.01750
S4 -0.00490 -0.01888 -0.00222
S5 -0.01338 0.01302 -0.00474
S6 0.02305 0.00984 0.00555
Cr1 -0.04644 -0.06961 0.03207
Cr2 -0.00100 -0.00335 -0.00003
Ga1 0.01718 0.00649 -0.01088
Ga2 -0.01403 0.01674 0.01569

O19 moved by 0.00695 0.00401 0.01267
O1 0.00104 -0.00100 0.00302
O2 -0.00874 0.00478 0.00672
O3 0.00308 0.00058 0.00330
O4 0.00159 0.00237 0.00265
O5 0.00001 0.00091 0.00144
O6 -0.00171 -0.00013 0.00255
O7 -0.00464 0.00238 -0.00309
O8 0.00601 0.00300 -0.00231
O9 -0.00728 -0.01202 -0.01321
O10 -0.00084 0.00126 -0.00063
O11 0.00700 -0.01152 0.07641
O12 0.00027 0.00213 0.00025
O13 0.01599 -0.01607 0.02003
O14 -0.01228 -0.01232 0.00633
O15 -0.00418 0.01066 0.00600
O16 -0.00206 0.00111 0.00195
O17 0.00075 -0.00159 0.00066
O18 0.00274 -0.00252 0.00371
O19 0.02334 0.12448 -0.38252
O20 0.00135 -0.00394 -0.01159
O21 -0.00035 0.00468 -0.01072
O22 0.00099 -0.00539 0.00098
O23 0.00440 0.00304 0.00075
O24 -0.02716 -0.00700 0.00277
S1 -0.00608 -0.00012 0.00555
S2 -0.00071 -0.08498 0.30558
S3 -0.00041 -0.00457 0.00924
S4 0.00651 -0.00999 -0.00968
S5 -0.01777 0.01008 -0.00619
S6 0.00662 0.00336 -0.00571
Cr1 0.01358 0.01563 -0.00033
Cr2 -0.00412 -0.01952 -0.01365
Ga1 0.00543 0.00199 -0.00796
Ga2 -0.00234 0.00022 0.00770

O19 moved by -0.00695 -0.00401 -0.01267
O1 0.00167 -0.00212 0.00310
O2 0.00465 -0.00558 -0.00067
O3 -0.00174 0.00335 0.00285
O4 -0.00261 0.00851 -0.00668
O5 -0.00898 -0.00726 -0.00549
O6 0.01171 -0.00446 -0.00662
O7 -0.00597 0.00363 0.00080
O8 0.00449 0.00317 0.00001
O9 0.00745 -0.00030 0.01136
O10 0.00063 -0.00593 0.00401
O11 -0.00356 0.01426 -0.07669
O12 -0.00421 0.00037 0.00315
O13 -0.00715 0.01013 -0.01658
O14 0.00287 0.00745 -0.00326
O15 0.00468 -0.00015 -0.00290
O16 -0.00244 -0.00320 -0.00517
O17 0.00328 -0.00125 -0.00389
O18 -0.00234 0.00744 -0.00693
O19 -0.02483 -0.13377 0.39049
O20 -0.00175 -0.00125 0.00376
O21 -0.00402 -0.00167 0.00293
O22 0.00168 -0.00831 0.00327
O23 0.00612 0.00613 0.00351
O24 0.01395 0.01149 0.00197
S1 -0.00098 0.00316 -0.00568
S2 0.01309 0.09975 -0.31920
S3 0.00135 -0.00310 -0.00940
S4 -0.01004 0.00570 0.01023
S5 0.01590 -0.00497 0.00671
S6 -0.00118 -0.00427 0.00626
Cr1 -0.01292 -0.01469 -0.00102
Cr2 0.00416 0.01985 0.01728
Ga1 -0.00530 -0.00197 0.00803
Ga2 0.00232 -0.00015 -0.00958

O22 moved by 0.01500 0.00000 0.00000
O1 -0.00106 -0.00267 0.00349
O2 -0.00053 -0.00009 0.00612
O3 0.00116 0.00027 0.00120
O4 -0.00175 0.00805 -0.00372
O5 -0.00464 -0.00575 -0.00384
O6 0.01021 -0.00148 -0.00265
O7 -0.00426 0.00255 -0.00121
O8 -0.00128 0.04596 -0.01700
O9 0.00245 -0.00564 -0.00148
O10 0.00110 -0.00544 0.00328
O11 0.01658 0.00469 0.00454
O12 0.00997 -0.04630 -0.00803
O13 0.00703 -0.00414 0.00201
O14 -0.00657 -0.00326 0.00335
O15 0.00126 0.01103 0.00487
O16 0.01039 0.00689 0.01736
O17 -0.00472 -0.00068 0.00458
O18 0.00110 -0.00063 -0.00001
O19 0.00743 0.00418 -0.00805
O20 0.00152 -0.00592 -0.00707
O21 0.01463 -0.03803 0.03988
O22 -0.22129 0.18810 -0.10347
O23 0.00319 -0.01057 -0.00029
O24 0.02531 -0.00225 -0.00228
S1 0.14094 -0.11830 0.03918
S2 -0.01849 0.00233 0.00130
S3 0.00405 0.00632 0.00355
S4 -0.01273 -0.00852 -0.00756
S5 -0.00173 0.00956 0.00216
S6 0.00916 -0.00490 -0.00457
Cr1 -0.01344 -0.00366 -0.00827
Cr2 -0.01383 -0.00289 0.01073
Ga1 0.03973 -0.01634 0.02786
Ga2 -0.00088 -0.00247 0.00402

O22 moved by -0.01500 0.00000 0.00000
O1 0.00377 -0.00048 0.00258
O2 -0.00356 -0.00070 -0.00001
O3 0.00022 0.00366 0.00488
O4 0.00077 0.00281 -0.00031
O5 -0.00429 -0.00054 -0.00018
O6 -0.00031 -0.00312 -0.00138
O7 -0.00629 0.00350 -0.00108
O8 0.01196 -0.03954 0.01457
O9 -0.00242 -0.00641 -0.00078
O10 -0.00133 0.00083 0.00005
O11 -0.01233 -0.00259 -0.00128
O12 -0.01391 0.04774 0.01094
O13 0.00180 -0.00158 0.00105
O14 -0.00275 -0.00154 -0.00027
O15 -0.00074 -0.00057 -0.00182
O16 -0.01501 -0.00915 -0.02092
O17 0.00889 -0.00214 -0.00795
O18 -0.00067 0.00561 -0.00326
O19 -0.00272 -0.00195 0.00027
O20 -0.00195 0.00069 -0.00073
O21 -0.01922 0.04044 -0.04680
O22 0.22795 -0.20233 0.11043
O23 0.00733 0.02001 0.00459
O24 -0.03936 0.00689 0.00661
S1 -0.14938 0.12062 -0.03918
S2 0.02481 0.00218 -0.00146
S3 -0.00327 -0.01407 -0.00365
S4 0.00936 0.00433 0.00811
S5 -0.00024 -0.00450 -0.00159
S6 -0.00381 0.00410 0.00516
Cr1 0.01348 0.00369 0.00703
Cr2 0.01389 0.00297 -0.00722
Ga1 -0.04148 0.01891 -0.03060
Ga2 0.00080 0.00222 -0.00578

O22 moved by 0.00750 0.01299 0.00000
O1 -0.00169 -0.00209 -0.00628
O2 -0.00175 0.00010 0.00406
O3 0.00286 0.00086 -0.00219
O4 0.00150 0.00247 -0.00371
O5 -0.00518 -0.00275 -0.00207
O6 0.00309 -0.00280 -0.00120
O7 0.00282 0.00894 0.00136
O8 0.01564 0.08272 -0.03548
O9 -0.00147 0.00249 0.00041
O10 0.00034 0.00176 -0.00028
O11 0.00763 0.00131 0.00202
O12 -0.02779 0.01054 0.00526
O13 0.00382 -0.00251 0.00062
O14 -0.00109 -0.00120 -0.00156
O15 0.00012 0.00312 0.00039
O16 -0.00200 -0.00425 -0.00059
O17 0.01105 0.00443 -0.02737
O18 -0.00096 0.00506 -0.00483
O19 0.00143 0.00139 -0.00219
O20 -0.00041 0.00101 -0.00058
O21 -0.02029 -0.00266 -0.01522
O22 0.05224 -0.47983 0.11451
O23 0.00693 0.02896 0.00601
O24 -0.01033 0.00204 0.00491
S1 -0.03830 0.37732 -0.07722
S2 0.00324 -0.00601 -0.00559
S3 -0.01118 -0.01872 -0.00349
S4 -0.00009 -0.00090 0.00042
S5 -0.00035 -0.00013 0.00543
S6 -0.00744 0.00843 0.01913
Cr1 0.00534 -0.00009 0.00381
Cr2 0.00692 0.00747 -0.00386
Ga1 0.01491 -0.00674 0.01037
Ga2 -0.00958 -0.01975 0.01498

O22 moved by -0.00750 -0.01299 0.00000
O1 0.00449 -0.00108 0.01250
O2 -0.00233 -0.00092 0.00217
O3 -0.00156 0.00314 0.00846
O4 -0.00249 0.00837 -0.00027
O5 -0.00374 -0.00352 -0.00193
O6 0.00690 -0.00178 -0.00283
O7 -0.01357 -0.00286 -0.00369
O8 -0.00606 -0.08034 0.03454
O9 0.00164 -0.01487 -0.00276
O10 -0.00057 -0.00635 0.00359
O11 -0.00340 0.00075 0.00127
O12 0.02445 -0.00798 -0.00211
O13 0.00501 -0.00319 0.00247
O14 -0.00824 -0.00361 0.00467
O15 0.00041 0.00743 0.00271
O16 -0.00238 0.00223 -0.00251
O17 -0.00695 -0.00716 0.02387
O18 0.00138 -0.00013 0.00162
O19 0.00335 0.00084 -0.00566
O20 -0.00004 -0.00624 -0.00721
O21 0.01615 0.00609 0.00738
O22 -0.06181 0.49478 -0.12017
O23 0.00348 -0.01952 -0.00173
O24 -0.00273 0.00244 -0.00070
S1 0.04302 -0.40038 0.08595
S2 0.00285 0.01075 0.00559
S3 0.01220 0.01107 0.00346
S4 -0.00346 -0.00336 -0.00007
S5 -0.00161 0.00518 -0.00501
S6 0.01281 -0.00920 -0.01873
Cr1 -0.00532 0.00007 -0.00511
Cr2 -0.00691 -0.00751 0.00742
Ga1 -0.01464 0.00682 -0.00996
Ga2 0.00969 0.02003 -0.01722

O22 moved by 0.00695 0.00401 0.01267
O1 0.00006 -0.00310 0.00626
O2 -0.00066 -0.00017 0.00875
O3 0.00103 0.00091 0.00291
O4 -0.00216 0.00532 -0.00021
O5 -0.00401 -0.00357 -0.00131
O6 0.00840 -0.00129 -0.00073
O7 -0.00500 0.00422 -0.00162
O8 0.00271 0.02059 -0.02520
O9 0.00121 -0.00561 -0.00161
O10 -0.00075 -0.00187 0.00037
O11 0.00702 0.00147 0.00062
O12 -0.01986 0.00953 -0.01428
O13 0.00826 -0.00351 0.00357
O14 -0.00805 -0.00522 0.00473
O15 0.00089 0.01219 0.00599
O16 0.01591 0.00795 0.02216
O17 -0.00477 -0.00682 0.01230
O18 0.00116 0.00019 -0.00002
O19 0.00571 0.00372 -0.00744
O20 0.00180 -0.00486 -0.00673
O21 0.04079 -0.05742 0.04473
O22 -0.13903 0.06656 -0.16386
O23 0.00280 0.00177 -0.00092
O24 0.00738 0.00011 -0.00186
S1 0.06028 -0.00910 0.10188
S2 -0.00656 0.00134 0.00389
S3 0.00299 -0.00222 0.00639
S4 -0.01227 -0.01085 -0.01214
S5 -0.00297 0.00653 -0.00229
S6 0.01154 -0.00083 -0.01174
Cr1 -0.01593 -0.00406 -0.01313
Cr2 0.00092 0.00026 0.00222
Ga1 0.04232 -0.02112 0.03846
Ga2 -0.00116 -0.00104 -0.00014

O22 moved by -0.00695 -0.00401 -0.01267
O1 0.00265 -0.00006 -0.00020
O2 -0.00344 -0.00060 -0.00272
O3 0.00034 0.00304 0.00319
O4 0.00122 0.00550 -0.00382
O5 -0.00490 -0.00268 -0.00268
O6 0.00138 -0.00330 -0.00328
O7 -0.00556 0.00184 -0.00068
O8 0.00782 -0.01400 0.02287
O9 -0.00114 -0.00649 -0.00069
O10 0.00051 -0.00271 0.00294
O11 -0.00295 0.00060 0.00266
O12 0.01584 -0.00664 0.01773
O13 0.00062 -0.00220 -0.00047
O14 -0.00127 0.00040 -0.00165
O15 -0.00040 -0.00176 -0.00297
O16 -0.02098 -0.01035 -0.02621
O17 0.00899 0.00413 -0.01582
O18 -0.00074 0.00481 -0.00325
O19 -0.00096 -0.00146 -0.00041
O20 -0.00220 -0.00038 -0.00110
O21 -0.04421 0.05890 -0.05121
O22 0.14541 -0.08632 0.17049
O23 0.00776 0.00766 0.00525
O24 -0.02089 0.00445 0.00620
S1 -0.06884 0.01610 -0.10346
S2 0.01286 0.00318 -0.00390
S3 -0.00221 -0.00553 -0.00644
S4 0.00901 0.00668 0.01273
S5 0.00096 -0.00151 0.00283
S6 -0.00623 0.00009 0.01239
Cr1 0.01588 0.00403 0.01185
Cr2 -0.00071 -0.00013 0.00112
Ga1 -0.04467 0.02387 -0.03971
Ga2 0.00107 0.00081 -0.00160

S1 moved by 0.01500 0.00000 0.00000
O1 0.01864 -0.00077 0.01793
O2 -0.00662 -0.00661 0.00515
O3 -0.01231 0.01373 0.03387
O4 0.00610 -0.00708 0.00687
O5 -0.00152 0.01001 0.00852
O6 -0.00961 -0.00388 0.00238
O7 -0.03065 0.00680 -0.00490
O8 0.42163 0.20900 -0.02225
O9 0.00252 -0.03445 -0.00603
O10 -0.01229 0.00707 -0.00368
O11 -0.01490 -0.01512 -0.00687
O12 0.26127 -0.11189 -0.19348
O13 -0.00358 0.00361 0.00404
O14 0.00031 0.00056 -0.00107
O15 -0.00226 -0.00653 -0.00665
O16 -0.01150 -0.00540 -0.01443
O17 0.00818 -0.00054 -0.00939
O18 -0.00113 0.00650 0.00397
O19 -0.00992 -0.01093 0.00357
O20 -0.01338 0.00717 0.00202
O21 0.24014 0.01568 0.22934
O22 0.14738 -0.13683 0.04038
O23 -0.00193 0.01293 0.00227
O24 -0.02058 0.00222 0.00229
S1 -1.17953 0.00108 -0.02417
S2 0.04217 0.03015 0.00060
S3 0.03964 -0.03168 -0.00336
S4 0.01866 0.01476 0.00992
S5 0.00299 -0.02479 -0.03081
S6 -0.01694 0.00697 -0.00006
Cr1 0.03847 0.00448 0.03602
Cr2 0.05674 0.00396 -0.04356
Ga1 0.01634 -0.03093 0.01773
Ga2 0.02745 0.07074 -0.05614

S1 moved by -0.01500 0.00000 0.00000
O1 -0.01587 -0.00245 -0.01179
O2 0.00258 0.00584 0.00100
O3 0.01366 -0.00972 -0.02788
O4 -0.00708 0.01794 -0.01088
O5 -0.00740 -0.01640 -0.01263
O6 0.01968 -0.00067 -0.00645
O7 0.01983 -0.00076 0.00250
O8 -0.44820 -0.23383 0.02506
O9 -0.00233 0.02213 0.00360
O10 0.01208 -0.01167 0.00710
O11 0.01893 0.01714 0.01027
O12 -0.25556 0.10391 0.18042
O13 0.01242 -0.00931 -0.00098
O14 -0.00960 -0.00537 0.00420
O15 0.00282 0.01713 0.00982
O16 0.00706 0.00327 0.01134
O17 -0.00409 -0.00224 0.00608
O18 0.00155 -0.00159 -0.00721
O19 0.01470 0.01316 -0.01151
O20 0.01291 -0.01238 -0.00990
O21 -0.24110 -0.01192 -0.22328
O22 -0.14294 0.12400 -0.03583
O23 0.01239 -0.00365 0.00199
O24 0.00753 0.00216 0.00194
S1 1.19500 0.04236 0.02126
S2 -0.03603 -0.02530 -0.00046
S3 -0.03862 0.02372 0.00333
S4 -0.02227 -0.01911 -0.00959
S5 -0.00496 0.03009 0.03155
S6 0.02233 -0.00777 0.00061
Cr1 -0.03871 -0.00456 -0.03677
Cr2 -0.05700 -0.00397 0.04638
Ga1 -0.01610 0.03122 -0.01791
Ga2 -0.02764 -0.07139 0.05460

S1 moved by 0.00750 0.01299 0.00000
O1 0.01666 0.00030 0.02627
O2 -0.00335 -0.00658 0.00607
O3 -0.01182 0.01049 0.03135
O4 -0.00068 0.00657 0.00408
O5 -0.00341 0.00115 0.00222
O6 0.01319 -0.00212 -0.00517
O7 -0.02472 -0.00368 -0.00433
O8 0.40961 0.34128 -0.04263
O9 0.00502 -0.03941 -0.00635
O10 -0.00497 -0.00516 0.00378
O11 -0.00710 -0.00549 -0.00037
O12 0.04514 0.11282 0.01191
O13 -0.00313 -0.00014 0.00172
O14 -0.00498 0.00033 0.00331
O15 0.00079 0.00383 0.00010
O16 0.00668 0.00772 0.00907
O17 -0.00496 -0.00439 0.01814
O18 0.00153 -0.00195 0.00804
O19 -0.00268 -0.00772 -0.00160
O20 -0.00734 -0.00058 -0.00158
O21 0.13006 0.09056 0.13184
O22 -0.03587 0.39020 -0.08144
O23 -0.00206 -0.01218 -0.00136
O24 0.00859 -0.00237 -0.00387
S1 -0.58056 -1.02183 0.01945
S2 0.01426 0.04101 0.00839
S3 0.02842 0.00741 -0.00399
S4 -0.00653 0.00390 0.00219
S5 0.00298 -0.00834 -0.02343
S6 0.00099 -0.00945 -0.03112
Cr1 0.02608 0.00585 0.02015
Cr2 0.00141 -0.01583 -0.00214
Ga1 -0.04967 0.04130 -0.04087
Ga2 0.04240 0.08249 -0.05784

S1 moved by -0.00750 -0.01299 0.00000
O1 -0.01398 -0.00350 -0.02026
O2 -0.00069 0.00582 -0.00007
O3 0.01320 -0.00654 -0.02532
O4 -0.00036 0.00437 -0.00812
O5 -0.00551 -0.00749 -0.00626
O6 -0.00313 -0.00241 0.00106
O7 0.01421 0.00952 0.00195
O8 -0.45069 -0.36711 0.04647
O9 -0.00494 0.02755 0.00396
O10 0.00485 0.00048 -0.00040
O11 0.01095 0.00765 0.00375
O12 -0.05212 -0.10832 -0.00524
O13 0.01210 -0.00555 0.00144
O14 -0.00440 -0.00520 -0.00016
O15 -0.00029 0.00676 0.00297
O16 -0.01114 -0.00991 -0.01234
O17 0.00910 0.00158 -0.02141
O18 -0.00111 0.00686 -0.01124
O19 0.00741 0.01010 -0.00639
O20 0.00704 -0.00475 -0.00631
O21 -0.13498 -0.08943 -0.13757
O22 0.02650 -0.37658 0.07688
O23 0.01264 0.02146 0.00567
O24 -0.02210 0.00690 0.00817
S1 0.64197 1.03035 -0.02287
S2 -0.00770 -0.03667 -0.00822
S3 -0.02786 -0.01481 0.00398
S4 0.00297 -0.00823 -0.00157
S5 -0.00500 0.01363 0.02406
S6 0.00461 0.00866 0.03171
Cr1 -0.02631 -0.00627 -0.02146
Cr2 -0.00147 0.01549 0.00547
Ga1 0.04942 -0.04111 0.04086
Ga2 -0.04317 -0.08328 0.05681

S1 moved by 0.00695 0.00401 0.01267
O1 0.01024 0.00980 0.00125
O2 -0.00222 -0.00722 -0.00218
O3 -0.00547 0.00783 0.01637
O4 -0.00292 0.02127 -0.01149
O5 -0.00790 -0.00663 -0.00714
O6 0.01644 -0.00640 -0.01199
O7 -0.01675 0.00396 0.00163
O8 0.23540 0.13734 0.07300
O9 0.00139 -0.02346 0.00178
O10 0.00347 -0.00673 0.00946
O11 0.00322 0.00244 0.01012
O12 -0.05314 0.11383 0.22054
O13 -0.01736 -0.00039 -0.01109
O14 0.00365 0.01308 -0.00789
O15 0.00111 -0.01762 -0.01370
O16 -0.00987 -0.00563 -0.01350
O17 0.00473 0.00054 -0.00552
O18 -0.00121 0.00457 -0.00307
O19 -0.01388 -0.01637 0.01420
O20 -0.01717 0.01174 0.01475
O21 0.30442 0.04984 0.54360
O22 0.07082 -0.02957 0.10647
O23 0.00550 0.00606 0.00628
O24 -0.01220 0.00077 0.00669
S1 -0.59764 -0.28373 -1.00827
S2 0.01804 0.02643 -0.03086
S3 0.01418 -0.01249 -0.03582
S4 0.00265 0.03610 0.02686
S5 0.01091 -0.00696 0.00480
S6 -0.00509 -0.03217 0.02241
Cr1 0.07929 0.00363 0.07522
Cr2 -0.03406 -0.01122 0.03600
Ga1 0.00431 -0.01502 0.00900
Ga2 0.00712 0.03239 -0.03790

S1 moved by -0.00695 -0.00401 -0.01267
O1 -0.00746 -0.01288 0.00482
O2 -0.00182 0.00640 0.00836
O3 0.00678 -0.00384 -0.01013
O4 0.00184 -0.01043 0.00747
O5 -0.00099 0.00032 0.00311
O6 -0.00624 0.00188 0.00784
O7 0.00609 0.00201 -0.00400
O8 -0.23286 -0.13721 -0.07058
O9 -0.00126 0.01128 -0.00412
O10 -0.00360 0.00208 -0.00610
O11 0.00089 -0.00033 -0.00671
O12 0.05705 -0.11491 -0.22163
O13 0.02647 -0.00524 0.01444
O14 -0.01310 -0.01803 0.01107
O15 -0.00070 0.02828 0.01685
O16 0.00557 0.00346 0.01043
O17 -0.00069 -0.00337 0.00224
O18 0.00163 0.00034 -0.00014
O19 0.01858 0.01866 -0.02210
O20 0.01672 -0.01701 -0.02261
O21 -0.27273 -0.04488 -0.48599
O22 -0.06600 0.01159 -0.09972
O23 0.00502 0.00318 -0.00203
O24 -0.00105 0.00374 -0.00246
S1 0.55250 0.29885 0.93939
S2 -0.01181 -0.02184 0.03072
S3 -0.01336 0.00482 0.03573
S4 -0.00649 -0.04041 -0.02652
S5 -0.01293 0.01209 -0.00434
S6 0.01070 0.03140 -0.02175
Cr1 -0.07930 -0.00399 -0.07654
Cr2 0.03409 0.01111 -0.03230
Ga1 -0.00434 0.01534 -0.00870
Ga2 -0.00719 -0.03246 0.03600

S4 moved by 0.01500 0.00000 0.00000
O1 -0.00802 -0.00288 0.00057
O2 0.11513 0.05223 -0.08575
O3 0.00015 -0.00743 -0.00198
O4 -0.02058 0.01935 -0.00722
O5 -0.01938 -0.02243 -0.00855
O6 0.51075 -0.10486 -0.10383
O7 0.00460 -0.00426 0.00740
O8 -0.00085 0.00428 -0.00156
O9 0.00272 -0.00342 0.00313
O10 0.00365 -0.01736 0.01649
O11 0.00864 0.01224 0.02482
O12 -0.02427 0.00512 0.01726
O13 -0.00174 -0.00261 0.00157
O14 -0.01496 0.00017 0.00179
O15 0.11415 -0.04587 -0.01559
O16 0.30179 0.07955 0.21050
O17 -0.01425 -0.00517 0.00512
O18 0.00661 -0.01425 0.00541
O19 0.00490 0.00337 0.00381
O20 0.00011 -0.00407 -0.00323
O21 -0.00506 0.00379 -0.00398
O22 -0.00964 0.00145 -0.00701
O23 0.00326 -0.00318 0.00052
O24 0.01319 -0.00095 -0.00560
S1 0.01698 -0.01577 -0.00034
S2 -0.02009 -0.00304 -0.03134
S3 -0.00701 0.01697 -0.00803
S4 -1.14031 -0.01895 0.01096
S5 0.02235 0.02139 0.00765
S6 0.04119 -0.01039 -0.00209
Cr1 0.00434 -0.02290 -0.00320
Cr2 0.09770 0.01491 -0.05123
Ga1 0.00646 0.05835 0.04439
Ga2 0.00752 0.01661 -0.02088

S4 moved by -0.01500 0.00000 0.00000
O1 0.01076 -0.00033 0.00560
O2 -0.12151 -0.05359 0.09336
O3 0.00117 0.01152 0.00824
O4 0.01943 -0.00851 0.00310
O5 0.01054 0.01618 0.00447
O6 -0.56286 0.11800 0.11768
O7 -0.01533 0.01030 -0.00983
O8 0.01130 0.00188 -0.00073
O9 -0.00259 -0.00875 -0.00542
O10 -0.00384 0.01279 -0.01323
O11 -0.00446 -0.01007 -0.02142
O12 0.02013 -0.00270 -0.01379
O13 0.01055 -0.00301 0.00157
O14 0.00560 -0.00514 0.00136
O15 -0.11529 0.06131 0.01950
O16 -0.29181 -0.07253 -0.19250
O17 0.01840 0.00230 -0.00846
O18 -0.00630 0.01918 -0.00870
O19 -0.00010 -0.00112 -0.01160
O20 -0.00051 -0.00128 -0.00465
O21 0.00071 -0.00083 -0.00385
O22 0.01245 -0.01520 0.01134
O23 0.00723 0.01231 0.00370
O24 -0.02649 0.00546 0.00993
S1 -0.02396 0.01883 0.00032
S2 0.02618 0.00766 0.03126
S3 0.00804 -0.02464 0.00798
S4 1.18929 -0.01710 -0.05236
S5 -0.02424 -0.01637 -0.00731
S6 -0.03572 0.00985 0.00260
Cr1 -0.00464 0.02296 0.00163
Cr2 -0.09793 -0.01467 0.05524
Ga1 -0.00645 -0.05813 -0.04382
Ga2 -0.00776 -0.01655 0.01878

S4 moved by 0.00750 0.01299 0.00000
O1 -0.01582 -0.00890 -0.00364
O2 0.10624 0.20715 -0.22082
O3 0.00530 -0.01557 -0.00297
O4 -0.01260 0.00452 -0.00303
O5 -0.01169 -0.01597 -0.00278
O6 0.19384 0.05695 -0.04080
O7 0.00675 -0.00624 0.00648
O8 -0.00200 0.00216 -0.00493
O9 -0.00042 -0.00148 0.00253
O10 -0.00029 -0.00873 0.00893
O11 0.00540 0.00609 0.00822
O12 -0.00699 0.00215 -0.00384
O13 0.02540 -0.01255 0.00733
O14 -0.02261 -0.02003 0.00561
O15 0.03459 0.46214 0.01644
O16 0.22939 0.17034 0.19697
O17 -0.01329 -0.00866 0.00236
O18 0.00606 -0.02408 0.00768
O19 0.00814 0.01625 -0.01502
O20 0.00962 -0.02047 -0.01992
O21 -0.01732 -0.00148 -0.02888
O22 -0.00970 0.00175 -0.00976
O23 0.00263 -0.00441 -0.00181
O24 0.00998 0.00017 -0.00971
S1 0.02133 -0.00950 0.03167
S2 -0.01476 -0.01010 0.00156
S3 -0.01105 0.01922 0.00334
S4 -0.59578 -1.00543 0.01543
S5 -0.00881 0.05152 -0.00336
S6 0.04903 0.02071 0.00408
Cr1 -0.04377 0.06343 0.05375
Cr2 0.03401 -0.00339 -0.00950
Ga1 0.02092 0.05372 0.04869
Ga2 0.01825 0.03869 -0.04031

S4 moved by -0.00750 -0.01299 0.00000
O1 0.01842 0.00573 0.00979
O2 -0.10912 -0.20501 0.21355
O3 -0.00388 0.01944 0.00917
O4 0.01148 0.00640 -0.00101
O5 0.00294 0.00966 -0.00126
O6 -0.18362 -0.05976 0.03635
O7 -0.01741 0.01228 -0.00892
O8 0.01248 0.00399 0.00267
O9 0.00057 -0.01066 -0.00490
O10 0.00009 0.00415 -0.00577
O11 -0.00131 -0.00400 -0.00491
O12 0.00306 0.00032 0.00721
O13 -0.01634 0.00681 -0.00411
O14 0.01304 0.01507 -0.00238
O15 -0.02593 -0.50019 -0.01835
O16 -0.22039 -0.16983 -0.18393
O17 0.01720 0.00587 -0.00557
O18 -0.00561 0.02884 -0.01096
O19 -0.00331 -0.01394 0.00712
O20 -0.00990 0.01498 0.01177
O21 0.01290 0.00453 0.02116
O22 0.01248 -0.01546 0.01409
O23 0.00786 0.01352 0.00595
O24 -0.02323 0.00437 0.01399
S1 -0.02848 0.01260 -0.03185
S2 0.02088 0.01467 -0.00146
S3 0.01198 -0.02695 -0.00305
S4 0.56900 1.04243 -0.01275
S5 0.00648 -0.04610 0.00364
S6 -0.04313 -0.02167 -0.00365
Cr1 0.04392 -0.06359 -0.05508
Cr2 -0.03403 0.00383 0.01344
Ga1 -0.02084 -0.05363 -0.04773
Ga2 -0.01826 -0.03874 0.03774

S4 moved by 0.00695 0.00401 0.01267
O1 0.01412 0.00106 0.01858
O2 -0.00646 -0.06889 0.30411
O3 -0.00352 0.01584 0.01720
O4 -0.01070 0.00293 0.00203
O5 -0.00957 -0.00937 0.00240
O6 0.13347 0.00095 0.06856
O7 -0.01327 0.00677 -0.01061
O8 0.00134 0.00778 -0.00918
O9 0.01058 -0.01476 -0.01042
O10 -0.00031 0.00178 -0.00251
O11 0.00531 0.00162 0.00277
O12 -0.00959 0.00208 -0.00120
O13 0.01112 -0.00638 0.01023
O14 -0.01376 -0.01148 0.00979
O15 0.02844 0.18119 0.09652
O16 0.36233 0.16191 0.43154
O17 -0.02176 -0.01220 0.01211
O18 0.00821 -0.02855 0.01719
O19 0.01516 0.00302 -0.01944
O20 -0.00073 -0.00549 -0.01266
O21 -0.01194 -0.00089 -0.01966
O22 -0.01208 0.00245 -0.01441
O23 -0.00058 -0.00133 -0.00433
O24 0.02483 -0.00631 -0.02038
S1 0.01874 -0.01024 0.03269
S2 -0.03596 0.01238 0.02269
S3 0.01462 -0.00905 0.02003
S4 -0.54367 -0.33429 -0.98879
S5 0.00909 0.02276 -0.03675
S6 0.03179 0.01206 -0.03746
Cr1 -0.01468 0.03216 0.01439
Cr2 0.01981 0.00267 -0.00233
Ga1 0.02534 0.08666 0.07344
Ga2 -0.02574 -0.03884 0.03384

S4 moved by -0.00695 -0.00401 -0.01267
O1 -0.01121 -0.00417 -0.01237
O2 0.00852 0.07768 -0.31147
O3 0.00482 -0.01176 -0.01096
O4 0.00967 0.00787 -0.00602
O5 0.00067 0.00307 -0.00642
O6 -0.12043 -0.00575 -0.07204
O7 0.00259 -0.00085 0.00826
O8 0.00913 -0.00156 0.00684
O9 -0.01039 0.00247 0.00799
O10 0.00014 -0.00644 0.00589
O11 -0.00114 0.00051 0.00061
O12 0.00552 0.00044 0.00471
O13 -0.00225 0.00067 -0.00712
O14 0.00439 0.00658 -0.00665
O15 -0.02648 -0.17281 -0.09152
O16 -0.32154 -0.14400 -0.38830
O17 0.02591 0.00946 -0.01537
O18 -0.00784 0.03334 -0.02037
O19 -0.01039 -0.00072 0.01157
O20 0.00034 0.00012 0.00472
O21 0.00757 0.00400 0.01192
O22 0.01483 -0.01613 0.01880
O23 0.01108 0.01044 0.00856
O24 -0.03789 0.01068 0.02455
S1 -0.02577 0.01313 -0.03290
S2 0.04187 -0.00763 -0.02270
S3 -0.01375 0.00150 -0.02007
S4 0.48303 0.30175 0.95291
S5 -0.01107 -0.01758 0.03703
S6 -0.02636 -0.01279 0.03784
Cr1 0.01491 -0.03213 -0.01530
Cr2 -0.01960 -0.00260 0.00573
Ga1 -0.02478 -0.08573 -0.07262
Ga2 0.02588 0.03894 -0.03576

Cr1 moved by 0.00695 0.00401 0.01267
O1 0.00341 -0.00378 0.01319
O2 -0.00385 -0.01101 0.01464
O3 -0.01819 0.01855 0.02403
O4 0.00212 0.01019 -0.00559
O5 -0.03005 -0.01188 -0.01103
O6 0.01694 -0.01335 -0.00832
O7 0.00788 -0.00434 -0.00754
O8 -0.01300 -0.00891 -0.00883
O9 -0.00073 -0.00500 -0.00372
O10 0.00100 0.00189 -0.01451
O11 0.00349 0.00149 -0.00280
O12 0.00287 -0.00443 -0.02447
O13 0.05699 0.03603 0.07827
O14 0.00503 -0.01911 0.03655
O15 -0.01832 0.01606 0.04155
O16 -0.00533 -0.00854 -0.00945
O17 0.00432 0.00026 -0.00538
O18 -0.01527 0.02050 -0.01767
O19 0.01276 0.00978 -0.00012
O20 -0.00975 0.02356 0.01054
O21 0.05570 0.00060 0.01873
O22 -0.01231 0.00821 -0.01762
O23 0.00142 -0.00283 -0.00761
O24 -0.00406 0.00223 -0.00302
S1 0.04578 0.00898 0.09055
S2 -0.00383 -0.00985 0.02605
S3 -0.01375 0.02038 0.05776
S4 -0.00792 0.05062 0.00385
S5 0.09302 -0.03964 0.00694
S6 -0.00895 0.00470 -0.01327
Cr1 -0.16156 -0.09351 -0.29192
Cr2 -0.00461 0.00230 0.02851
Ga1 0.01265 -0.00317 0.02375
Ga2 0.00610 0.00302 -0.02203

Cr1 moved by -0.00695 -0.00401 -0.01267
O1 -0.00077 0.00061 -0.00718
O2 -0.00024 0.01028 -0.00850
O3 0.01938 -0.01446 -0.01780
O4 -0.00319 0.00043 0.00159
O5 0.02115 0.00557 0.00694
O6 -0.00713 0.00886 0.00427
O7 -0.01844 0.01036 0.00522
O8 0.02347 0.01506 0.00647
O9 0.00081 -0.00702 0.00131
O10 -0.00127 -0.00649 0.01781
O11 0.00059 0.00057 0.00610
O12 -0.00671 0.00690 0.02792
O13 -0.03978 -0.04011 -0.06894
O14 -0.01471 0.01413 -0.03385
O15 0.01773 -0.00456 -0.03776
O16 0.00092 0.00646 0.00624
O17 -0.00042 -0.00310 0.00222
O18 0.01554 -0.01546 0.01430
O19 -0.00856 -0.00835 -0.00749
O20 0.01034 -0.03027 -0.01927
O21 -0.06736 0.00298 -0.03096
O22 0.01506 -0.02195 0.02189
O23 0.00904 0.01196 0.01175
O24 -0.00903 0.00231 0.00712
S1 -0.05390 -0.00584 -0.09127
S2 0.01021 0.01456 -0.02569
S3 0.01494 -0.02848 -0.05799
S4 0.00430 -0.05493 -0.00325
S5 -0.09408 0.04466 -0.00593
S6 0.01502 -0.00508 0.01399
Cr1 0.16110 0.09261 0.28943
Cr2 0.00471 -0.00218 -0.02510
Ga1 -0.01263 0.00316 -0.02361
Ga2 -0.00608 -0.00319 0.02000

Cr2 moved by 0.00695 0.00401 0.01267
O1 -0.00837 0.00467 -0.01351
O2 -0.00431 -0.00231 -0.00082
O3 -0.00326 -0.01337 -0.01616
O4 0.04917 -0.00013 0.04623
O5 -0.01382 0.03317 0.04295
O6 0.00509 -0.00166 0.01382
O7 -0.01625 0.01181 -0.01471
O8 0.00636 0.00369 -0.00714
O9 -0.00478 -0.02522 -0.01526
O10 0.06302 -0.01673 0.04095
O11 -0.00096 0.06106 0.03773
O12 0.00833 0.00617 0.01318
O13 -0.01691 -0.00768 -0.00807
O14 0.00389 0.01532 -0.00504
O15 0.00117 0.00610 0.00039
O16 -0.00118 -0.00296 0.00203
O17 -0.00595 0.01075 0.00683
O18 -0.00768 -0.01794 0.01006
O19 0.00060 0.00525 -0.02822
O20 0.00350 -0.00254 -0.02328
O21 -0.00188 0.00425 -0.00759
O22 0.00168 -0.00650 0.00289
O23 0.01403 0.02022 0.00240
O24 -0.02583 -0.00198 -0.00038
S1 -0.01411 -0.00033 0.01803
S2 0.05831 0.04406 0.07564
S3 -0.00451 -0.05323 0.05406
S4 0.00243 0.00138 0.00437
S5 0.05883 0.06719 0.02724
S6 0.01038 -0.05703 0.01659
Cr1 -0.00047 -0.00517 0.02614
Cr2 -0.16841 -0.09730 -0.29877
Ga1 0.00789 0.00434 -0.02499
Ga2 0.00402 0.01264 0.02239

Cr2 moved by -0.00695 -0.00401 -0.01267
O1 0.01105 -0.00772 0.01956
O2 0.00041 0.00152 0.00680
O3 0.00454 0.01727 0.02226
O4 -0.05341 0.01398 -0.05251
O5 0.00456 -0.04461 -0.04999
O6 0.00441 -0.00326 -0.01711
O7 0.00563 -0.00593 0.01246
O8 0.00393 0.00250 0.00496
O9 0.00500 0.01308 0.01303
O10 -0.06002 0.00900 -0.03501
O11 0.00569 -0.05323 -0.03066
O12 -0.01143 -0.00317 -0.01008
O13 0.02588 0.00210 0.01124
O14 -0.01322 -0.02017 0.00818
O15 -0.00057 0.00431 0.00264
O16 -0.00328 0.00087 -0.00520
O17 0.01006 -0.01361 -0.01004
O18 0.00810 0.02299 -0.01329
O19 0.00420 -0.00312 0.02040
O20 -0.00399 -0.00265 0.01551
O21 -0.00237 -0.00121 -0.00013
O22 0.00092 -0.00708 0.00137
O23 -0.00351 -0.01105 0.00181
O24 0.01256 0.00640 0.00460
S1 0.00706 0.00301 -0.01850
S2 -0.05211 -0.03836 -0.07518
S3 0.00581 0.04539 -0.05393
S4 -0.00616 -0.00544 -0.00398
S5 -0.06102 -0.06305 -0.02723
S6 -0.00515 0.05615 -0.01635
Cr1 0.00031 0.00515 -0.02747
Cr2 0.16791 0.09697 0.30111
Ga1 -0.00778 -0.00440 0.02514
Ga2 -0.00401 -0.01265 -0.02441

Ga1 moved by 0.00695 0.00401 0.01267
O1 0.00411 0.00024 0.00123
O2 -0.00537 0.00229 -0.02027
O3 0.00457 0.00316 -0.01725
O4 0.00185 0.00372 -0.00057
O5 0.00520 0.01464 -0.00205
O6 -0.01690 -0.00691 -0.00414
O7 -0.02573 -0.00275 -0.01111
O8 0.01195 0.02035 -0.00771
O9 0.00024 -0.00304 -0.00190
O10 -0.00734 -0.02468 0.01318
O11 0.00352 0.00111 0.00549
O12 -0.01344 0.01437 0.01144
O13 -0.00903 0.00787 -0.01149
O14 -0.00261 -0.00148 -0.00251
O15 -0.00357 -0.01727 -0.01289
O16 -0.01245 0.04316 0.01775
O17 0.00602 -0.00101 0.00340
O18 0.04720 -0.00609 0.02039
O19 0.00186 0.00085 -0.00795
O20 -0.00189 -0.02132 -0.02603
O21 -0.01476 0.00852 -0.02226
O22 0.04147 -0.01495 0.03971
O23 -0.00676 0.03954 0.03992
O24 -0.00755 0.00179 0.00953
S1 0.01079 -0.06037 0.01822
S2 0.00356 0.00302 0.00210
S3 0.05701 0.06578 0.02769
S4 0.05411 0.03997 0.07002
S5 -0.00555 -0.05235 0.05197
S6 -0.00940 -0.00019 0.01229
Cr1 0.00357 0.01252 0.02303
Cr2 0.00764 0.00463 -0.02328
Ga1 -0.12180 -0.07041 -0.22093
Ga2 -0.00052 -0.00471 0.02499

Ga1 moved by -0.00695 -0.00401 -0.01267
O1 -0.00144 -0.00344 0.00478
O2 0.00126 -0.00301 0.02643
O3 -0.00318 0.00072 0.02336
O4 -0.00276 0.00701 -0.00347
O5 -0.01414 -0.02096 -0.00196
O6 0.02689 0.00242 0.00013
O7 0.01504 0.00866 0.00876
O8 -0.00143 -0.01410 0.00537
O9 -0.00025 -0.00903 -0.00035
O10 0.00712 0.01997 -0.00985
O11 0.00049 0.00096 -0.00224
O12 0.00952 -0.01185 -0.00813
O13 0.01786 -0.01350 0.01453
O14 -0.00660 -0.00332 0.00553
O15 0.00401 0.02777 0.01593
O16 0.00751 -0.05034 -0.02413
O17 -0.00266 -0.00219 -0.00617
O18 -0.04940 0.01380 -0.02574
O19 0.00279 0.00138 0.00023
O20 0.00152 0.01609 0.01828
O21 0.01048 -0.00556 0.01453
O22 -0.03611 -0.00158 -0.03361
O23 0.01770 -0.02519 -0.03288
O24 -0.00510 0.00303 -0.00592
S1 -0.01775 0.06340 -0.01815
S2 0.00312 0.00149 -0.00221
S3 -0.05613 -0.07274 -0.02746
S4 -0.05755 -0.04513 -0.06996
S5 0.00332 0.05765 -0.05151
S6 0.01462 -0.00040 -0.01136
Cr1 -0.00358 -0.01253 -0.02433
Cr2 -0.00775 -0.00457 0.02684
Ga1 0.12190 0.07039 0.22173
Ga2 0.00069 0.00472 -0.02700

Ga2 moved by 0.00695 0.00401 0.01267
O1 0.05128 -0.00352 0.01739
O2 0.00190 0.00359 0.00333
O3 -0.00941 0.02485 0.01163
O4 -0.01732 0.02469 -0.02296
O5 -0.00879 -0.01441 -0.01278
O6 0.00841 -0.00198 -0.00572
O7 0.02737 0.03425 0.05219
O8 0.00908 -0.01290 0.02239
O9 -0.01665 -0.00024 0.02588
O10 -0.01655 0.01896 -0.01649
O11 -0.00204 -0.00896 -0.00661
O12 0.00238 0.00264 -0.00164
O13 0.01731 -0.01063 -0.00420
O14 -0.02569 -0.01498 -0.00634
O15 -0.00049 0.00871 0.00056
O16 0.00092 0.00145 -0.00404
O17 0.00493 -0.00641 -0.02779
O18 0.00175 0.00542 -0.01759
O19 -0.00063 -0.01109 0.00902
O20 -0.01919 0.01519 0.01734
O21 0.00305 -0.00053 0.00816
O22 0.00449 -0.00415 -0.00061
O23 -0.01899 -0.00318 -0.00737
O24 0.00227 -0.00739 -0.00292
S1 -0.01880 0.00255 -0.01498
S2 -0.00237 0.05242 0.00107
S3 0.09282 -0.04815 0.00722
S4 -0.01051 -0.01333 0.01673
S5 -0.01630 0.02974 0.05403
S6 0.05686 0.00093 0.08895
Cr1 0.00574 0.00381 -0.02166
Cr2 0.01296 -0.00283 0.02516
Ga1 -0.00445 0.00176 0.02611
Ga2 -0.11536 -0.06629 -0.21346

Ga2 moved by -0.00695 -0.00401 -0.01267
O1 -0.04200 -0.00012 -0.00727
O2 -0.00560 -0.00377 0.00242
O3 0.00967 -0.01959 -0.00475
O4 0.01621 -0.01374 0.01887
O5 -0.00008 0.00817 0.00883
O6 0.00140 -0.00264 0.00181
O7 -0.04560 -0.02943 -0.05977
O8 0.00159 0.01900 -0.02415
O9 0.01782 -0.01284 -0.02861
O10 0.01648 -0.02371 0.01995
O11 0.00608 0.01101 0.00987
O12 -0.00615 -0.00011 0.00494
O13 -0.00853 0.00495 0.00733
O14 0.01631 0.01017 0.00949
O15 0.00100 0.00164 0.00260
O16 -0.00534 -0.00352 0.00092
O17 -0.00090 0.00362 0.02444
O18 -0.00131 -0.00050 0.01440
O19 0.00539 0.01328 -0.01684
O20 0.01895 -0.02062 -0.02530
O21 -0.00730 0.00352 -0.01584
O22 -0.00175 -0.00937 0.00481
O23 0.02950 0.01237 0.01167
O24 -0.01542 0.01184 0.00715
S1 0.01122 0.00009 0.01485
S2 0.00874 -0.04763 -0.00107
S3 -0.09275 0.04054 -0.00766
S4 0.00705 0.00923 -0.01672
S5 0.01415 -0.02445 -0.05361
S6 -0.05051 -0.00187 -0.08790
Cr1 -0.00573 -0.00363 0.02037
Cr2 -0.01296 0.00286 -0.02163
Ga1 0.00432 -0.00189 -0.02587
Ga2 0.11605 0.06714 0.21227
```

### The stretched cell

Its vectors, as rows in Å, are:

```
8.0932  0.0012  0.0002
4.0456  7.0096  0.0007
4.0461  2.3363  7.3563
```

It returned this stress in GPa, positive in tension:

```
0.8259  0.0000  0.0000
0.0000  0.8260  0.0000
0.0000  0.0000  0.8184
```

So its pressure is -0.8218 GPa from the relaxed cell's -0.0017, at a volume +1.20% from it. The largest force left on an atom is 7.0 meV/Å. Its displaced cells returned these forces in eV/Å, with the shifts in Å:

```
at rest
O1 0.00152 -0.00147 0.00336
O2 -0.00204 -0.00059 0.00336
O3 0.00051 0.00206 0.00337
O4 -0.00054 0.00519 -0.00202
O5 -0.00422 -0.00307 -0.00202
O6 0.00477 -0.00212 -0.00202
O7 -0.00602 0.00327 -0.00127
O8 0.00584 0.00358 -0.00126
O9 0.00019 -0.00685 -0.00127
O10 -0.00021 -0.00242 0.00155
O11 0.00219 0.00102 0.00154
O12 -0.00201 0.00139 0.00157
O13 0.00519 -0.00347 0.00146
O14 -0.00560 -0.00276 0.00145
O15 0.00041 0.00623 0.00146
O16 -0.00193 -0.00114 -0.00204
O17 0.00196 -0.00111 -0.00205
O18 -0.00001 0.00225 -0.00205
O19 0.00246 0.00100 -0.00357
O20 -0.00036 -0.00262 -0.00357
O21 -0.00208 0.00162 -0.00356
O22 0.00166 -0.00639 0.00188
O23 0.00471 0.00463 0.00188
O24 -0.00636 0.00176 0.00188
S1 -0.00403 0.00067 0.00054
S2 0.00260 0.00315 0.00056
S3 0.00143 -0.00382 0.00055
S4 -0.00205 -0.00202 0.00047
S5 -0.00073 0.00278 0.00047
S6 0.00277 -0.00076 0.00048
Cr1 -0.00002 0.00000 -0.00159
Cr2 0.00001 0.00001 0.00162
Ga1 0.00000 0.00000 -0.00016
Ga2 0.00000 0.00000 -0.00096

O1 moved by 0.01500 0.00000 0.00000
O1 -0.36042 -0.01014 -0.33753
O2 0.02067 0.02075 -0.01281
O3 0.02300 -0.01942 -0.01392
O4 0.01817 -0.02637 0.04762
O5 -0.00526 -0.00899 -0.00565
O6 0.01264 -0.00111 -0.00721
O7 -0.00101 0.00140 0.00069
O8 -0.00069 -0.00745 0.00794
O9 -0.00223 0.01092 0.01277
O10 0.00198 -0.00520 0.00329
O11 0.00606 0.00550 0.00671
O12 -0.00605 0.00043 0.00569
O13 0.01571 -0.00641 -0.00190
O14 0.04652 0.03213 0.05301
O15 -0.00027 0.01457 -0.00025
O16 -0.00178 -0.00022 -0.00561
O17 -0.02203 -0.00611 -0.01645
O18 0.00064 0.00209 -0.00568
O19 0.00464 0.00665 -0.00696
O20 0.00306 -0.00415 -0.00735
O21 -0.00696 0.00364 -0.00817
O22 -0.00069 -0.00869 0.00241
O23 0.00529 0.00374 0.00143
O24 -0.00673 0.00390 0.00196
S1 0.01323 0.00857 -0.00097
S2 0.00007 -0.01427 -0.00102
S3 -0.00462 0.00159 0.00248
S4 -0.01116 -0.01685 0.02479
S5 -0.01041 0.01739 0.02589
S6 0.23780 0.01519 0.20739
Cr1 -0.00899 -0.02156 0.01254
Cr2 -0.01364 0.01040 -0.00576
Ga1 0.00359 0.00240 0.00041
Ga2 0.04988 -0.00433 0.02024

O1 moved by -0.01500 0.00000 0.00000
O1 0.36452 0.00579 0.33470
O2 -0.02536 -0.02246 0.01977
O3 -0.02253 0.02408 0.02088
O4 -0.01974 0.03645 -0.05113
O5 -0.00312 0.00291 0.00167
O6 -0.00320 -0.00313 0.00324
O7 -0.01106 0.00514 -0.00325
O8 0.01245 0.01486 -0.01067
O9 0.00273 -0.02490 -0.01561
O10 -0.00240 0.00036 -0.00021
O11 -0.00175 -0.00352 -0.00371
O12 0.00206 0.00235 -0.00258
O13 -0.00537 -0.00048 0.00488
O14 -0.05599 -0.03622 -0.04831
O15 0.00108 -0.00218 0.00322
O16 -0.00204 -0.00201 0.00163
O17 0.02609 0.00373 0.01124
O18 -0.00060 0.00237 0.00167
O19 0.00028 -0.00467 -0.00019
O20 -0.00379 -0.00112 0.00018
O21 0.00278 -0.00042 0.00108
O22 0.00401 -0.00396 0.00128
O23 0.00411 0.00544 0.00225
O24 -0.00594 -0.00042 0.00178
S1 -0.02146 -0.00742 0.00207
S2 0.00512 0.02076 0.00219
S3 0.00759 -0.00914 -0.00127
S4 0.00710 0.01293 -0.02422
S5 0.00893 -0.01193 -0.02530
S6 -0.22825 -0.01621 -0.19331
Cr1 0.00899 0.02157 -0.01564
Cr2 0.01375 -0.01050 0.00913
Ga1 -0.00397 -0.00256 -0.00058
Ga2 -0.05500 0.00451 -0.02684

O1 moved by 0.00750 0.01299 0.00000
O1 -0.18697 -0.09398 -0.18390
O2 0.01715 0.01429 -0.00765
O3 0.00378 -0.00431 -0.00184
O4 -0.02626 0.00592 -0.02317
O5 -0.00339 -0.00256 -0.00225
O6 0.00837 -0.00096 -0.00520
O7 -0.00332 0.00241 -0.00065
O8 0.00252 -0.00116 0.00026
O9 0.00120 0.00688 0.01528
O10 -0.00001 -0.00094 -0.00040
O11 0.00407 0.00377 0.00398
O12 -0.00165 0.00046 -0.00054
O13 0.01087 -0.00300 0.00090
O14 0.04682 0.00924 0.04665
O15 -0.00046 0.01384 0.00082
O16 -0.00199 -0.00088 -0.00551
O17 -0.01197 -0.01655 0.01567
O18 0.00014 0.00202 -0.00283
O19 0.00463 0.00653 -0.00629
O20 0.00219 -0.00385 -0.00720
O21 -0.00238 0.01056 -0.01463
O22 -0.00032 -0.00757 0.00125
O23 0.00502 0.00534 0.00238
O24 -0.00808 0.00327 0.00244
S1 0.00481 0.00572 0.00994
S2 0.00248 -0.01147 -0.00150
S3 -0.00328 -0.00290 0.00450
S4 -0.00764 -0.01612 0.01786
S5 -0.00602 0.00524 0.00676
S6 0.13030 0.08793 0.11548
Cr1 -0.01008 -0.01873 0.00902
Cr2 -0.00037 -0.00412 0.00342
Ga1 0.00738 0.00413 -0.00203
Ga2 0.02246 0.00153 0.00899

O1 moved by -0.00750 -0.01299 0.00000
O1 0.18917 0.09142 0.18890
O2 -0.02180 -0.01578 0.01453
O3 -0.00278 0.00853 0.00867
O4 0.02484 0.00486 0.01860
O5 -0.00501 -0.00353 -0.00176
O6 0.00105 -0.00329 0.00122
O7 -0.00876 0.00413 -0.00193
O8 0.00923 0.00846 -0.00289
O9 -0.00080 -0.02073 -0.01814
O10 -0.00043 -0.00386 0.00345
O11 0.00026 -0.00177 -0.00097
O12 -0.00233 0.00231 0.00360
O13 -0.00046 -0.00392 0.00204
O14 -0.05599 -0.01434 -0.04236
O15 0.00126 -0.00144 0.00213
O16 -0.00188 -0.00138 0.00151
O17 0.01567 0.01414 -0.01996
O18 -0.00013 0.00247 -0.00124
O19 0.00028 -0.00456 -0.00090
O20 -0.00290 -0.00140 0.00003
O21 -0.00174 -0.00702 0.00727
O22 0.00363 -0.00513 0.00246
O23 0.00439 0.00390 0.00134
O24 -0.00461 0.00023 0.00129
S1 -0.01294 -0.00440 -0.00878
S2 0.00275 0.01785 0.00272
S3 0.00619 -0.00474 -0.00330
S4 0.00366 0.01217 -0.01720
S5 0.00449 0.00028 -0.00590
S6 -0.12452 -0.09121 -0.11248
Cr1 0.01003 0.01873 -0.01216
Cr2 0.00062 0.00399 -0.00004
Ga1 -0.00757 -0.00424 0.00179
Ga2 -0.02286 -0.00073 -0.01152

O1 moved by 0.00696 0.00402 0.01266
O1 -0.46702 -0.05170 -0.71155
O2 0.02127 0.02172 -0.01913
O3 0.01800 -0.01712 -0.01774
O4 0.03479 -0.03720 0.04295
O5 -0.00595 -0.00797 -0.00591
O6 0.01294 -0.00098 -0.00828
O7 0.00112 0.00174 0.00246
O8 -0.00271 -0.01719 0.01555
O9 0.00227 0.03292 0.03482
O10 0.00220 -0.00549 0.00542
O11 0.00949 0.01120 0.01208
O12 -0.00822 -0.00025 0.00876
O13 0.01405 -0.00532 -0.00284
O14 0.05296 0.02617 0.03640
O15 -0.00013 0.01421 -0.00197
O16 -0.00530 -0.00326 -0.00764
O17 -0.00991 0.00296 0.05947
O18 -0.00222 0.00380 -0.00677
O19 0.00566 0.01078 -0.00852
O20 0.00155 -0.00370 -0.00578
O21 -0.00797 -0.00390 -0.00471
O22 0.00066 -0.01694 0.00770
O23 0.00431 0.00730 0.00642
O24 -0.00996 0.00626 0.00416
S1 0.01709 0.02077 -0.01001
S2 0.00029 -0.03512 -0.00590
S3 -0.00484 -0.00158 -0.00446
S4 -0.00869 -0.01664 0.03175
S5 -0.00651 0.01351 0.02789
S6 0.31237 0.05466 0.52076
Cr1 -0.00752 -0.02299 0.02002
Cr2 -0.01574 0.01192 -0.01325
Ga1 0.02330 0.01007 -0.01562
Ga2 0.02838 -0.00263 0.01348

O1 moved by -0.00696 -0.00402 -0.01266
O1 0.44225 0.04646 0.65975
O2 -0.02552 -0.02305 0.02605
O3 -0.01685 0.02125 0.02452
O4 -0.03566 0.04695 -0.04673
O5 -0.00248 0.00181 0.00184
O6 -0.00341 -0.00325 0.00424
O7 -0.01310 0.00481 -0.00494
O8 0.01441 0.02470 -0.01839
O9 -0.00196 -0.04718 -0.03842
O10 -0.00260 0.00066 -0.00229
O11 -0.00515 -0.00919 -0.00905
O12 0.00422 0.00303 -0.00559
O13 -0.00359 -0.00161 0.00574
O14 -0.06187 -0.03077 -0.03248
O15 0.00094 -0.00175 0.00489
O16 0.00147 0.00099 0.00352
O17 0.01339 -0.00491 -0.06143
O18 0.00219 0.00071 0.00263
O19 -0.00073 -0.00875 0.00137
O20 -0.00229 -0.00155 -0.00135
O21 0.00380 0.00699 -0.00219
O22 0.00272 0.00414 -0.00389
O23 0.00508 0.00201 -0.00260
O24 -0.00271 -0.00278 -0.00040
S1 -0.02540 -0.01951 0.01087
S2 0.00489 0.04146 0.00696
S3 0.00773 -0.00610 0.00549
S4 0.00448 0.01249 -0.03077
S5 0.00490 -0.00784 -0.02669
S6 -0.27345 -0.05458 -0.45971
Cr1 0.00751 0.02287 -0.02300
Cr2 0.01575 -0.01193 0.01649
Ga1 -0.02312 -0.00997 0.01525
Ga2 -0.03581 0.00339 -0.01964

O4 moved by 0.01500 0.00000 0.00000
O1 0.02065 -0.04162 0.04710
O2 0.00264 0.00208 0.00103
O3 0.00336 -0.00191 0.00015
O4 -0.22857 0.20611 -0.10889
O5 -0.00621 -0.01393 -0.00451
O6 0.02574 -0.00448 -0.00439
O7 -0.00369 0.00039 0.00041
O8 0.00397 0.00148 0.00209
O9 0.00078 -0.00127 0.00212
O10 0.00205 -0.01492 0.01244
O11 0.00905 0.00651 0.01225
O12 -0.00919 0.00401 0.00582
O13 0.00585 -0.00427 0.00133
O14 -0.01258 0.03879 -0.01339
O15 0.00264 0.00652 0.00119
O16 0.01148 0.00286 0.00057
O17 0.01442 -0.04827 -0.01236
O18 0.00193 -0.00061 -0.00099
O19 0.00387 0.00262 -0.00218
O20 -0.00089 -0.00413 -0.00299
O21 -0.00439 0.00065 -0.00285
O22 0.00026 -0.00334 -0.00028
O23 0.00330 -0.00017 -0.00060
O24 -0.00343 0.00265 0.00174
S1 0.00302 -0.00301 -0.00467
S2 -0.00415 -0.00473 -0.00612
S3 0.00551 0.00858 -0.00371
S4 -0.02186 -0.00445 0.00077
S5 0.00105 0.01272 0.00331
S6 0.15390 -0.12315 0.04014
Cr1 -0.00112 -0.00202 0.00231
Cr2 0.05095 -0.01461 0.03384
Ga1 -0.01400 -0.00272 0.01098
Ga2 -0.01632 -0.00234 -0.01163

O4 moved by -0.01500 0.00000 0.00000
O1 -0.01727 0.03927 -0.04120
O2 -0.00664 -0.00323 0.00563
O3 -0.00232 0.00597 0.00653
O4 0.22414 -0.19649 0.10245
O5 -0.00231 0.00757 0.00039
O6 -0.01563 0.00015 0.00025
O7 -0.00831 0.00611 -0.00291
O8 0.00769 0.00566 -0.00458
O9 -0.00040 -0.01238 -0.00462
O10 -0.00234 0.00986 -0.00911
O11 -0.00458 -0.00436 -0.00897
O12 0.00505 -0.00117 -0.00262
O13 0.00443 -0.00268 0.00157
O14 0.00116 -0.04472 0.01647
O15 -0.00176 0.00580 0.00168
O16 -0.01544 -0.00513 -0.00460
O17 -0.01041 0.04713 0.00869
O18 -0.00195 0.00507 -0.00310
O19 0.00104 -0.00065 -0.00486
O20 0.00013 -0.00108 -0.00405
O21 0.00024 0.00259 -0.00420
O22 0.00304 -0.00940 0.00405
O23 0.00609 0.00938 0.00436
O24 -0.00928 0.00087 0.00203
S1 -0.01100 0.00429 0.00560
S2 0.00926 0.01096 0.00709
S3 -0.00260 -0.01609 0.00461
S4 0.01757 0.00053 0.00033
S5 -0.00232 -0.00701 -0.00229
S6 -0.14727 0.12348 -0.03937
Cr1 0.00119 0.00227 -0.00575
Cr2 -0.04928 0.01243 -0.02784
Ga1 0.01389 0.00267 -0.01123
Ga2 0.01617 0.00232 0.00959

O4 moved by 0.00750 0.01299 0.00000
O1 -0.01627 -0.00567 -0.00791
O2 -0.00392 -0.00072 0.00532
O3 -0.00030 0.00514 0.00561
O4 0.06727 -0.48590 0.11123
O5 -0.00308 0.01178 -0.00032
O6 0.00170 -0.00261 0.00168
O7 -0.00680 0.00531 -0.00321
O8 0.00803 0.00505 -0.00458
O9 -0.00007 -0.00891 -0.00352
O10 -0.00661 0.00706 -0.01072
O11 0.00259 -0.00343 0.00125
O12 0.00311 0.00470 -0.01534
O13 0.01107 0.00095 0.00343
O14 0.00817 0.08417 -0.03550
O15 -0.00118 0.01302 0.00324
O16 0.00267 -0.00168 -0.00159
O17 -0.02483 0.00734 0.00218
O18 -0.00082 0.00555 -0.00363
O19 0.00499 0.00473 -0.00815
O20 0.00235 -0.00422 -0.00992
O21 -0.00453 0.00101 -0.01095
O22 0.00329 -0.00912 0.00081
O23 0.00528 0.00718 0.00239
O24 -0.00586 0.00130 0.00101
S1 -0.01154 0.00599 0.01785
S2 0.00461 0.00525 0.00640
S3 -0.00265 -0.01287 0.01246
S4 0.00057 -0.01092 -0.00598
S5 -0.00897 -0.01014 -0.00170
S6 -0.05106 0.39136 -0.07832
Cr1 -0.01173 -0.01857 0.01701
Cr2 0.02020 0.00002 0.01181
Ga1 0.00712 0.00731 -0.00688
Ga2 0.00720 0.00054 0.00458

O4 moved by -0.00750 -0.01299 0.00000
O1 0.01916 0.00232 0.01466
O2 -0.00016 -0.00042 0.00140
O3 0.00135 -0.00103 0.00111
O4 -0.05558 0.46835 -0.10575
O5 -0.00523 -0.01798 -0.00367
O6 0.00776 -0.00160 -0.00573
O7 -0.00522 0.00121 0.00065
O8 0.00364 0.00211 0.00204
O9 0.00044 -0.00479 0.00095
O10 0.00627 -0.01186 0.01384
O11 0.00172 0.00548 0.00177
O12 -0.00709 -0.00200 0.01861
O13 -0.00058 -0.00794 -0.00048
O14 -0.01842 -0.08586 0.03709
O15 0.00195 -0.00045 -0.00029
O16 -0.00662 -0.00056 -0.00247
O17 0.02828 -0.00970 -0.00610
O18 0.00081 -0.00107 -0.00046
O19 -0.00003 -0.00261 0.00085
O20 -0.00303 -0.00107 0.00270
O21 0.00030 0.00223 0.00376
O22 0.00003 -0.00364 0.00292
O23 0.00412 0.00206 0.00135
O24 -0.00686 0.00221 0.00272
S1 0.00353 -0.00471 -0.01665
S2 0.00062 0.00106 -0.00512
S3 0.00549 0.00529 -0.01124
S4 -0.00459 0.00673 0.00687
S5 0.00736 0.01567 0.00264
S6 0.04435 -0.36756 0.07103
Cr1 0.01154 0.01831 -0.01990
Cr2 -0.02088 -0.00037 -0.00911
Ga1 -0.00717 -0.00729 0.00656
Ga2 -0.00723 -0.00053 -0.00652

O4 moved by 0.00696 0.00402 0.01266
O1 0.04317 -0.05891 0.04896
O2 0.00172 0.00209 0.00058
O3 0.00384 -0.00175 -0.00057
O4 -0.14273 0.08006 -0.16775
O5 -0.00765 -0.00592 -0.00578
O6 0.01381 -0.00263 -0.00512
O7 -0.00379 0.00163 0.00113
O8 0.00323 -0.00030 0.00299
O9 0.00068 -0.00104 0.00271
O10 0.00180 -0.01181 0.00858
O11 0.01339 0.00659 0.01615
O12 -0.00680 -0.00208 0.01091
O13 0.00520 -0.00283 0.00065
O14 -0.00773 0.01526 -0.02284
O15 0.00154 0.00641 0.00085
O16 0.00257 -0.00071 -0.00315
O17 -0.01711 0.00709 -0.01846
O18 -0.00078 0.00252 -0.00352
O19 0.00399 0.00247 0.00002
O20 -0.00105 -0.00298 -0.00152
O21 -0.00304 0.00022 -0.00059
O22 0.00033 -0.00709 0.00351
O23 0.00378 0.00295 0.00247
O24 -0.00371 0.00284 0.00284
S1 0.00350 0.00277 -0.00966
S2 -0.00420 -0.00594 -0.00951
S3 0.00398 0.00287 -0.00733
S4 -0.01183 -0.00401 0.00442
S5 0.00195 0.00544 0.00732
S6 0.07005 -0.01155 0.10659
Cr1 -0.00128 -0.00195 -0.00117
Cr2 0.05059 -0.01874 0.04964
Ga1 0.00096 0.00111 0.00101
Ga2 -0.01837 -0.00210 -0.01434

O4 moved by -0.00696 -0.00402 -0.01266
O1 -0.04098 0.05746 -0.04344
O2 -0.00575 -0.00326 0.00613
O3 -0.00283 0.00584 0.00730
O4 0.13798 -0.06372 0.16161
O5 -0.00086 -0.00035 0.00166
O6 -0.00407 -0.00164 0.00098
O7 -0.00822 0.00485 -0.00364
O8 0.00841 0.00746 -0.00548
O9 -0.00029 -0.01258 -0.00520
O10 -0.00208 0.00670 -0.00521
O11 -0.00862 -0.00433 -0.01253
O12 0.00261 0.00480 -0.00755
O13 0.00510 -0.00414 0.00226
O14 -0.00353 -0.02126 0.02581
O15 -0.00068 0.00596 0.00205
O16 -0.00636 -0.00152 -0.00089
O17 0.02119 -0.00976 0.01422
O18 0.00079 0.00193 -0.00055
O19 0.00092 -0.00051 -0.00701
O20 0.00030 -0.00225 -0.00553
O21 -0.00111 0.00303 -0.00643
O22 0.00294 -0.00561 0.00025
O23 0.00560 0.00624 0.00125
O24 -0.00891 0.00069 0.00093
S1 -0.01143 -0.00156 0.01051
S2 0.00924 0.01212 0.01043
S3 -0.00104 -0.01029 0.00826
S4 0.00753 0.00005 -0.00348
S5 -0.00329 0.00025 -0.00639
S6 -0.06287 0.00619 -0.10424
Cr1 0.00137 0.00216 -0.00229
Cr2 -0.04813 0.01617 -0.04500
Ga1 -0.00122 -0.00124 -0.00109
Ga2 0.01829 0.00211 0.01231

O7 moved by 0.01500 0.00000 0.00000
O1 0.00651 -0.00123 0.00894
O2 -0.00743 -0.01687 0.03281
O3 -0.00533 0.01362 0.02296
O4 0.00177 0.00294 0.00005
O5 -0.00184 0.00146 0.00335
O6 -0.00141 -0.00377 0.00256
O7 -0.70144 0.20599 -0.12883
O8 0.03862 0.03203 -0.00685
O9 0.02921 -0.03745 -0.00703
O10 0.02152 -0.04159 0.02635
O11 0.00200 -0.00648 -0.00188
O12 0.00766 0.00022 -0.00350
O13 0.00284 -0.00298 0.00249
O14 -0.00319 -0.00204 0.00012
O15 0.00052 -0.00218 0.00217
O16 -0.00125 -0.00061 0.00303
O17 -0.00012 0.00063 0.00161
O18 0.00222 0.00114 0.00659
O19 0.00201 -0.00697 -0.00005
O20 0.03488 -0.04592 -0.03282
O21 0.00693 0.00201 0.00098
O22 0.00252 0.00243 -0.00115
O23 0.07824 0.01186 0.02581
O24 0.00312 -0.00235 -0.00117
S1 -0.02880 -0.00816 0.00354
S2 -0.00330 0.03620 0.00326
S3 0.49907 -0.15084 0.06273
S4 0.00776 0.00643 -0.01685
S5 0.00306 -0.00062 -0.01697
S6 -0.00188 -0.00105 -0.00449
Cr1 -0.00664 0.01921 0.01201
Cr2 -0.01085 0.01048 -0.00913
Ga1 -0.00273 -0.02700 -0.01445
Ga2 0.02576 0.01148 0.02382

O7 moved by -0.01500 0.00000 0.00000
O1 -0.00354 -0.00171 -0.00223
O2 0.00317 0.01570 -0.02616
O3 0.00637 -0.00952 -0.01636
O4 -0.00285 0.00742 -0.00408
O5 -0.00658 -0.00760 -0.00742
O6 0.01093 -0.00047 -0.00661
O7 0.74062 -0.22801 0.12867
O8 -0.02658 -0.02436 0.00423
O9 -0.02815 0.02346 0.00435
O10 -0.02151 0.03691 -0.02319
O11 0.00235 0.00852 0.00493
O12 -0.01163 0.00256 0.00660
O13 0.00757 -0.00395 0.00042
O14 -0.00803 -0.00351 0.00280
O15 0.00027 0.01468 0.00077
O16 -0.00261 -0.00167 -0.00715
O17 0.00408 -0.00282 -0.00567
O18 -0.00226 0.00338 -0.01081
O19 0.00288 0.00898 -0.00710
O20 -0.03640 0.04188 0.02652
O21 -0.01107 0.00125 -0.00809
O22 0.00083 -0.01511 0.00489
O23 -0.07231 -0.00318 -0.02312
O24 -0.01588 0.00581 0.00493
S1 0.02080 0.00948 -0.00243
S2 0.00860 -0.02993 -0.00213
S3 -0.54955 0.16954 -0.06876
S4 -0.01192 -0.01058 0.01799
S5 -0.00464 0.00619 0.01813
S6 0.00748 -0.00047 0.00539
Cr1 0.00667 -0.01932 -0.01532
Cr2 0.01085 -0.01042 0.01234
Ga1 0.00263 0.02730 0.01432
Ga2 -0.02058 -0.01043 -0.02061

O7 moved by 0.00750 0.01299 0.00000
O1 0.00243 -0.00128 0.00546
O2 -0.00553 -0.00146 0.00035
O3 -0.00199 0.00807 0.01666
O4 -0.00184 0.00753 -0.00237
O5 -0.00403 -0.00192 0.00019
O6 0.00559 -0.00194 -0.00246
O7 -0.18079 -0.07625 -0.05302
O8 0.03012 0.02317 -0.00420
O9 0.00503 -0.01356 -0.00248
O10 -0.03301 0.00471 -0.01897
O11 0.00254 0.00133 0.00200
O12 0.00075 0.00215 -0.00023
O13 0.00434 -0.00346 0.00263
O14 -0.00643 -0.00291 0.00248
O15 0.00069 0.00589 0.00143
O16 -0.00154 -0.00029 -0.00239
O17 -0.00021 0.00102 0.00273
O18 0.00138 0.00010 0.00472
O19 0.00271 0.00041 -0.00376
O20 -0.01483 -0.01844 -0.00473
O21 0.00121 0.00373 -0.00180
O22 0.00142 0.00329 -0.00018
O23 0.06916 -0.00246 0.02172
O24 -0.00217 0.00232 0.00077
S1 -0.01313 -0.01186 0.00370
S2 -0.00014 0.00764 0.00175
S3 0.10711 0.07373 0.02437
S4 -0.00319 -0.00336 0.00072
S5 0.00278 0.00380 -0.01149
S6 0.00529 -0.00363 -0.00409
Cr1 -0.00116 0.00047 -0.00035
Cr2 0.00166 -0.00460 0.00398
Ga1 -0.00382 -0.01653 -0.01086
Ga2 0.02963 0.01458 0.02772

O7 moved by -0.00750 -0.01299 0.00000
O1 0.00064 -0.00166 0.00129
O2 0.00143 0.00023 0.00647
O3 0.00299 -0.00378 -0.00966
O4 0.00079 0.00281 -0.00165
O5 -0.00438 -0.00415 -0.00418
O6 0.00391 -0.00232 -0.00156
O7 0.16413 0.08451 0.04908
O8 -0.01770 -0.01545 0.00162
O9 -0.00450 -0.00034 -0.00014
O10 0.03276 -0.00992 0.02210
O11 0.00182 0.00066 0.00105
O12 -0.00464 0.00061 0.00329
O13 0.00599 -0.00345 0.00029
O14 -0.00472 -0.00260 0.00040
O15 0.00012 0.00650 0.00148
O16 -0.00234 -0.00199 -0.00170
O17 0.00415 -0.00325 -0.00684
O18 -0.00141 0.00439 -0.00879
O19 0.00218 0.00153 -0.00335
O20 0.01449 0.01283 -0.00253
O21 -0.00525 -0.00047 -0.00524
O22 0.00191 -0.01607 0.00391
O23 -0.06169 0.01176 -0.01851
O24 -0.01053 0.00115 0.00297
S1 0.00489 0.01317 -0.00262
S2 0.00538 -0.00110 -0.00063
S3 -0.10032 -0.08244 -0.02285
S4 -0.00085 -0.00063 0.00017
S5 -0.00419 0.00168 0.01233
S6 0.00017 0.00211 0.00503
Cr1 0.00109 -0.00027 -0.00269
Cr2 -0.00183 0.00469 -0.00090
Ga1 0.00381 0.01650 0.01054
Ga2 -0.02829 -0.01524 -0.02815

O7 moved by 0.00696 0.00402 0.01266
O1 0.00502 -0.00167 0.00863
O2 -0.00260 -0.02122 0.03895
O3 -0.00342 0.01598 0.02739
O4 0.00117 0.00253 0.00097
O5 -0.00062 0.00359 0.00459
O6 -0.00164 -0.00314 0.00288
O7 -0.39093 0.05546 -0.21447
O8 0.02729 0.02179 -0.00728
O9 0.01313 -0.02241 -0.00677
O10 0.03569 -0.05395 0.02038
O11 0.00142 -0.00360 -0.00131
O12 0.00496 0.00067 -0.00287
O13 0.00469 -0.00275 0.00382
O14 -0.00690 -0.00416 0.00341
O15 -0.00093 0.00163 0.00490
O16 -0.00049 0.00025 0.00448
O17 0.00010 0.00200 0.00462
O18 0.00185 0.00053 0.00656
O19 0.00310 -0.00099 -0.00502
O20 -0.03142 0.00601 -0.00832
O21 -0.00011 0.00284 -0.00390
O22 0.00177 0.00174 -0.00092
O23 0.07698 0.00707 0.00795
O24 -0.00033 0.00011 -0.00027
S1 -0.01765 -0.00721 0.00742
S2 -0.00043 0.01983 0.00774
S3 0.23497 -0.02937 0.12267
S4 0.00783 0.00375 -0.01911
S5 0.00149 -0.00212 -0.02061
S6 0.00486 -0.00013 -0.00898
Cr1 -0.00142 0.00159 -0.00217
Cr2 -0.00981 0.00680 -0.01235
Ga1 -0.00508 -0.02139 -0.01378
Ga2 0.04746 0.01997 0.05077

O7 moved by -0.00696 -0.00402 -0.01266
O1 -0.00197 -0.00126 -0.00191
O2 -0.00143 0.01951 -0.03152
O3 0.00441 -0.01145 -0.02014
O4 -0.00225 0.00785 -0.00502
O5 -0.00779 -0.00964 -0.00855
O6 0.01113 -0.00113 -0.00689
O7 0.37899 -0.05472 0.20434
O8 -0.01532 -0.01431 0.00461
O9 -0.01249 0.00851 0.00414
O10 -0.03617 0.04990 -0.01707
O11 0.00295 0.00562 0.00438
O12 -0.00890 0.00210 0.00598
O13 0.00559 -0.00416 -0.00091
O14 -0.00423 -0.00133 -0.00054
O15 0.00175 0.01065 -0.00198
O16 -0.00336 -0.00252 -0.00849
O17 0.00383 -0.00424 -0.00876
O18 -0.00188 0.00396 -0.01058
O19 0.00180 0.00291 -0.00207
O20 0.03122 -0.01186 0.00070
O21 -0.00397 0.00039 -0.00317
O22 0.00157 -0.01445 0.00467
O23 -0.06958 0.00199 -0.00383
O24 -0.01236 0.00336 0.00402
S1 0.00944 0.00850 -0.00637
S2 0.00562 -0.01332 -0.00663
S3 -0.23837 0.02617 -0.11989
S4 -0.01183 -0.00768 0.01989
S5 -0.00283 0.00760 0.02138
S6 0.00056 -0.00144 0.00993
Cr1 0.00132 -0.00129 -0.00077
Cr2 0.00975 -0.00667 0.01551
Ga1 0.00503 0.02132 0.01340
Ga2 -0.04022 -0.01886 -0.04786

O10 moved by 0.01500 0.00000 0.00000
O1 0.00370 -0.00247 0.00530
O2 -0.00253 -0.00253 0.00820
O3 -0.00013 0.00497 0.00742
O4 0.00157 -0.00337 0.00176
O5 0.00117 0.00151 0.00571
O6 -0.00053 -0.00053 -0.00196
O7 0.01568 -0.04768 0.04575
O8 0.01233 0.00719 -0.00319
O9 0.00220 -0.01005 -0.00249
O10 -0.19212 0.02387 -0.03703
O11 0.00032 -0.00503 -0.00114
O12 0.01513 -0.00360 -0.00237
O13 0.00666 -0.00319 0.00216
O14 -0.00605 -0.00446 0.00176
O15 0.00090 0.00593 -0.00016
O16 -0.00148 0.00023 -0.00135
O17 0.00210 -0.00239 -0.00241
O18 0.00055 0.00333 -0.00113
O19 0.00196 0.00031 -0.00391
O20 -0.02046 0.00480 -0.01603
O21 -0.00089 0.00145 -0.00506
O22 0.00295 -0.00660 0.00055
O23 -0.00136 0.04051 -0.01004
O24 -0.00500 0.00482 0.00167
S1 -0.01579 0.00184 0.01088
S2 0.00678 0.00722 0.00378
S3 0.12085 0.02029 -0.02352
S4 0.00150 -0.00397 -0.00103
S5 -0.00414 -0.00259 -0.00421
S6 0.00087 0.00659 0.00067
Cr1 -0.00147 0.00283 -0.00016
Cr2 0.07117 -0.02833 0.03829
Ga1 -0.00196 -0.00685 -0.00540
Ga2 -0.01446 -0.00405 -0.01130

O10 moved by -0.01500 0.00000 0.00000
O1 -0.00068 -0.00043 0.00138
O2 -0.00152 0.00139 -0.00156
O3 0.00113 -0.00091 -0.00075
O4 -0.00281 0.01403 -0.00596
O5 -0.00973 -0.00782 -0.00995
O6 0.01022 -0.00374 -0.00215
O7 -0.02736 0.05311 -0.04770
O8 -0.00071 -0.00008 0.00074
O9 -0.00183 -0.00359 -0.00002
O10 0.19256 -0.03360 0.04631
O11 0.00415 0.00723 0.00435
O12 -0.01985 0.00654 0.00566
O13 0.00366 -0.00376 0.00073
O14 -0.00507 -0.00099 0.00108
O15 -0.00004 0.00646 0.00302
O16 -0.00236 -0.00249 -0.00275
O17 0.00179 0.00023 -0.00164
O18 -0.00057 0.00112 -0.00293
O19 0.00297 0.00167 -0.00317
O20 0.02004 -0.00989 0.00865
O21 -0.00324 0.00180 -0.00198
O22 0.00032 -0.00608 0.00323
O23 0.01093 -0.03171 0.01385
O24 -0.00763 -0.00125 0.00210
S1 0.00788 -0.00066 -0.01011
S2 -0.00177 -0.00100 -0.00285
S3 -0.11713 -0.02456 0.02128
S4 -0.00572 -0.00003 0.00204
S5 0.00283 0.00832 0.00521
S6 0.00465 -0.00839 0.00034
Cr1 0.00133 -0.00262 -0.00288
Cr2 -0.07302 0.03095 -0.03799
Ga1 0.00195 0.00664 0.00494
Ga2 0.01463 0.00410 0.00948

O10 moved by 0.00750 0.01299 0.00000
O1 0.00021 0.00087 0.00161
O2 -0.00004 0.00276 -0.00317
O3 -0.00046 0.00013 0.00145
O4 -0.01020 0.01646 -0.00865
O5 -0.00384 -0.00953 0.00096
O6 0.01111 0.00211 -0.01246
O7 -0.02898 0.00509 -0.02089
O8 0.00532 0.00369 -0.00029
O9 -0.00050 -0.00051 0.00117
O10 -0.07212 -0.35654 0.25790
O11 0.00131 0.01583 0.00586
O12 -0.00307 -0.00020 0.00649
O13 0.00487 -0.00479 0.00101
O14 -0.00464 -0.00055 0.00014
O15 0.00319 0.00385 -0.00185
O16 0.00031 0.00063 -0.00300
O17 -0.00164 0.00249 0.00254
O18 0.00126 0.00106 0.00148
O19 0.00275 0.00170 -0.00061
O20 -0.00568 -0.01493 -0.01805
O21 -0.00201 0.00195 -0.00313
O22 -0.00045 -0.00085 0.00132
O23 0.02429 0.06998 -0.02604
O24 0.00223 0.01173 0.00298
S1 -0.00167 -0.00605 -0.00108
S2 -0.00594 -0.01140 -0.01043
S3 0.06926 0.27778 -0.18877
S4 -0.01343 -0.00201 0.01042
S5 0.00245 0.00845 0.00016
S6 0.00624 -0.01552 0.00148
Cr1 -0.00332 0.00909 0.00233
Cr2 0.01990 0.00859 0.01077
Ga1 -0.00661 -0.02282 -0.01659
Ga2 0.00991 0.00145 0.00494

O10 moved by -0.00750 -0.01299 0.00000
O1 0.00285 -0.00381 0.00512
O2 -0.00404 -0.00395 0.00991
O3 0.00148 0.00402 0.00529
O4 0.00907 -0.00614 0.00461
O5 -0.00454 0.00346 -0.00503
O6 -0.00164 -0.00627 0.00828
O7 0.01750 0.00160 0.01862
O8 0.00640 0.00347 -0.00224
O9 0.00086 -0.01320 -0.00372
O10 0.07027 0.36963 -0.27606
O11 0.00288 -0.01359 -0.00285
O12 -0.00081 0.00292 -0.00337
O13 0.00553 -0.00213 0.00190
O14 -0.00652 -0.00497 0.00274
O15 -0.00238 0.00857 0.00476
O16 -0.00418 -0.00291 -0.00111
O17 0.00562 -0.00472 -0.00669
O18 -0.00130 0.00349 -0.00565
O19 0.00213 0.00030 -0.00648
O20 0.00515 0.01022 0.01071
O21 -0.00213 0.00127 -0.00398
O22 0.00384 -0.01206 0.00245
O23 -0.01631 -0.06402 0.03115
O24 -0.01498 -0.00809 0.00081
S1 -0.00649 0.00752 0.00223
S2 0.01126 0.01772 0.01153
S3 -0.06518 -0.30144 0.20941
S4 0.00938 -0.00200 -0.00948
S5 -0.00398 -0.00304 0.00082
S6 -0.00077 0.01401 -0.00050
Cr1 0.00328 -0.00902 -0.00550
Cr2 -0.01893 -0.00848 -0.00735
Ga1 0.00662 0.02309 0.01659
Ga2 -0.00993 -0.00148 -0.00692

O10 moved by 0.00696 0.00402 0.01266
O1 0.00325 -0.00377 0.00731
O2 -0.00386 -0.00387 0.01097
O3 0.00176 0.00735 0.01052
O4 0.00617 -0.01111 0.00441
O5 0.01167 0.00861 0.01422
O6 -0.00401 -0.00534 0.00584
O7 0.01445 -0.04445 0.02437
O8 0.01095 0.00616 -0.00350
O9 0.00209 -0.00993 -0.00321
O10 -0.11439 0.17637 -0.30611
O11 -0.00275 -0.00263 -0.00689
O12 0.00901 -0.00144 -0.00708
O13 0.01198 -0.00213 0.00468
O14 -0.01111 -0.00737 0.00600
O15 -0.00295 0.00898 0.00525
O16 -0.00277 -0.00091 -0.00104
O17 0.00129 -0.00228 -0.00163
O18 0.00127 0.00457 -0.00192
O19 0.00222 0.00378 -0.00592
O20 -0.02530 -0.02702 0.05035
O21 -0.00360 0.00195 -0.00658
O22 0.00277 -0.00738 0.00011
O23 0.00576 0.02538 -0.02472
O24 -0.00546 0.00410 0.00020
S1 -0.01153 0.00354 0.01239
S2 0.00688 0.00513 0.01014
S3 0.05463 -0.09307 0.20873
S4 0.00846 -0.00277 -0.00788
S5 -0.01462 -0.01160 -0.00911
S6 0.00749 0.01448 -0.00507
Cr1 0.00753 -0.01400 -0.01542
Cr2 0.04895 -0.01385 0.04163
Ga1 -0.00094 -0.00210 0.00139
Ga2 -0.01527 -0.00337 -0.01239

O10 moved by -0.00696 -0.00402 -0.01266
O1 -0.00025 0.00086 -0.00064
O2 -0.00017 0.00275 -0.00437
O3 -0.00074 -0.00334 -0.00389
O4 -0.00742 0.02172 -0.00858
O5 -0.02058 -0.01504 -0.01885
O6 0.01372 0.00117 -0.01006
O7 -0.02633 0.04985 -0.02714
O8 0.00069 0.00098 0.00099
O9 -0.00170 -0.00372 0.00067
O10 0.11910 -0.17746 0.30732
O11 0.00725 0.00469 0.01011
O12 -0.01310 0.00423 0.01035
O13 -0.00169 -0.00483 -0.00179
O14 -0.00008 0.00189 -0.00309
O15 0.00380 0.00345 -0.00237
O16 -0.00106 -0.00134 -0.00302
O17 0.00257 0.00009 -0.00239
O18 -0.00128 -0.00014 -0.00209
O19 0.00272 -0.00174 -0.00122
O20 0.02361 0.02111 -0.05602
O21 -0.00059 0.00130 -0.00056
O22 0.00050 -0.00532 0.00363
O23 0.00391 -0.01557 0.02841
O24 -0.00713 -0.00052 0.00355
S1 0.00356 -0.00228 -0.01133
S2 -0.00188 0.00116 -0.00905
S3 -0.05327 0.08004 -0.20440
S4 -0.01278 -0.00126 0.00892
S5 0.01334 0.01746 0.01006
S6 -0.00188 -0.01619 0.00606
Cr1 -0.00756 0.01398 0.01230
Cr2 -0.05157 0.01676 -0.04008
Ga1 0.00090 0.00183 -0.00201
Ga2 0.01541 0.00341 0.01060

O13 moved by 0.01500 0.00000 0.00000
O1 0.01205 -0.00102 0.00786
O2 -0.00257 -0.00903 0.00649
O3 0.03672 -0.04147 -0.02678
O4 0.00015 0.01145 -0.00435
O5 0.07782 0.00577 0.02245
O6 0.01219 -0.00545 -0.00459
O7 -0.00838 0.00366 -0.00064
O8 0.01277 0.00806 -0.00227
O9 -0.00038 -0.00931 0.00143
O10 0.00130 -0.00368 0.00926
O11 0.00460 0.00445 0.00983
O12 -0.00500 0.00360 0.00777
O13 -0.73547 0.22970 -0.12766
O14 0.01636 0.01770 -0.00421
O15 0.01993 -0.01558 -0.00170
O16 -0.00171 -0.00970 -0.00528
O17 0.01191 -0.00307 -0.00659
O18 0.02229 -0.03799 0.02282
O19 -0.00332 -0.01112 0.01688
O20 -0.00690 0.00683 0.01098
O21 0.01815 0.00274 0.02153
O22 0.00438 -0.00859 0.00567
O23 0.00755 0.00849 0.00729
O24 -0.01288 0.00008 0.00771
S1 -0.01237 -0.00399 -0.01959
S2 0.01000 0.00956 -0.01971
S3 0.00429 -0.00871 -0.01806
S4 -0.00835 0.02594 0.00327
S5 0.53467 -0.17304 0.06505
S6 -0.02124 -0.01213 0.00519
Cr1 0.03539 0.01157 0.02366
Cr2 -0.00205 -0.02618 -0.01450
Ga1 -0.01276 0.01282 -0.01343
Ga2 -0.00909 0.01763 0.01423

O13 moved by -0.01500 0.00000 0.00000
O1 -0.00903 -0.00194 -0.00114
O2 -0.00148 0.00787 0.00022
O3 -0.03510 0.04456 0.03281
O4 -0.00127 -0.00119 0.00032
O5 -0.08271 -0.01130 -0.02546
O6 -0.00263 0.00128 0.00055
O7 -0.00366 0.00285 -0.00192
O8 -0.00114 -0.00092 -0.00031
O9 0.00075 -0.00439 -0.00399
O10 -0.00170 -0.00118 -0.00608
O11 -0.00018 -0.00235 -0.00667
O12 0.00096 -0.00090 -0.00477
O13 0.69403 -0.20765 0.12860
O14 -0.02782 -0.02357 0.00719
O15 -0.01961 0.02837 0.00469
O16 -0.00209 0.00748 0.00125
O17 -0.00806 0.00085 0.00253
O18 -0.02283 0.04243 -0.02703
O19 0.00846 0.01309 -0.02390
O20 0.00627 -0.01208 -0.01805
O21 -0.02265 0.00049 -0.02902
O22 -0.00110 -0.00415 -0.00198
O23 0.00182 0.00075 -0.00355
O24 0.00020 0.00344 -0.00396
S1 0.00436 0.00541 0.02097
S2 -0.00483 -0.00325 0.02075
S3 -0.00135 0.00112 0.01910
S4 0.00408 -0.03019 -0.00241
S5 -0.48247 0.15147 -0.05769
S6 0.02685 0.01069 -0.00429
Cr1 -0.04015 -0.01252 -0.03143
Cr2 0.00218 0.02591 0.01758
Ga1 0.01285 -0.01290 0.01320
Ga2 0.00907 -0.01758 -0.01611

O13 moved by 0.00750 0.01299 0.00000
O1 0.00414 0.00070 0.00446
O2 -0.00184 -0.00143 0.00341
O3 -0.01517 -0.01125 0.00403
O4 -0.00088 0.01319 -0.00366
O5 0.06369 -0.01015 0.01734
O6 0.00853 -0.00173 -0.00310
O7 -0.00675 0.00321 -0.00038
O8 0.00563 0.00378 0.00049
O9 0.00048 -0.00601 -0.00073
O10 0.00079 -0.00451 0.00709
O11 0.00364 0.00332 0.00309
O12 -0.00433 0.00325 0.00674
O13 -0.16051 -0.08598 -0.05208
O14 0.01027 0.01050 -0.00022
O15 0.00398 0.00054 -0.00034
O16 -0.00174 -0.00084 -0.00170
O17 0.00258 -0.00034 -0.00269
O18 -0.03307 0.00915 -0.02293
O19 -0.00132 0.00045 -0.00736
O20 -0.00157 0.00025 0.00377
O21 0.00391 0.00088 0.00533
O22 0.00190 -0.00648 0.00335
O23 0.00398 0.00407 0.00261
O24 -0.00529 0.00221 0.00150
S1 -0.00269 -0.00196 -0.00971
S2 -0.00031 0.00203 -0.00132
S3 0.00415 -0.00256 -0.00960
S4 -0.00503 0.00200 0.00119
S5 0.09299 0.08234 0.02232
S6 -0.00342 -0.01289 0.00450
Cr1 0.03589 0.02314 0.03183
Cr2 -0.00400 -0.01525 -0.00890
Ga1 0.00213 -0.00299 0.00218
Ga2 -0.00075 -0.00063 -0.00049

O13 moved by -0.00750 -0.01299 0.00000
O1 -0.00126 -0.00364 0.00217
O2 -0.00221 0.00034 0.00327
O3 0.01581 0.01579 0.00288
O4 -0.00021 -0.00281 -0.00035
O5 -0.07022 0.00398 -0.02086
O6 0.00100 -0.00246 -0.00094
O7 -0.00523 0.00330 -0.00216
O8 0.00595 0.00331 -0.00299
O9 -0.00010 -0.00768 -0.00184
O10 -0.00120 -0.00032 -0.00401
O11 0.00076 -0.00126 -0.00001
O12 0.00031 -0.00049 -0.00364
O13 0.17527 0.07697 0.05656
O14 -0.02207 -0.01648 0.00318
O15 -0.00321 0.01214 0.00332
O16 -0.00210 -0.00131 -0.00232
O17 0.00118 -0.00187 -0.00133
O18 0.03283 -0.00417 0.01875
O19 0.00628 0.00157 0.00017
O20 0.00092 -0.00561 -0.01113
O21 -0.00835 0.00237 -0.01271
O22 0.00138 -0.00627 0.00036
O23 0.00538 0.00512 0.00108
O24 -0.00735 0.00133 0.00219
S1 -0.00522 0.00336 0.01100
S2 0.00543 0.00423 0.00255
S3 -0.00135 -0.00497 0.01086
S4 0.00086 -0.00633 -0.00029
S5 -0.09825 -0.07567 -0.02188
S6 0.00921 0.01144 -0.00355
Cr1 -0.03719 -0.02246 -0.03658
Cr2 0.00402 0.01529 0.01216
Ga1 -0.00190 0.00285 -0.00228
Ga2 0.00085 0.00042 -0.00161

O13 moved by 0.00696 0.00402 0.01266
O1 0.00269 0.00045 0.00201
O2 -0.00122 -0.00223 0.00163
O3 -0.03100 0.01256 -0.00044
O4 -0.00054 0.01155 -0.00462
O5 0.07288 0.00061 0.00261
O6 0.00990 -0.00375 -0.00422
O7 -0.00607 0.00400 0.00089
O8 0.00726 0.00466 0.00222
O9 -0.00077 -0.00913 0.00178
O10 0.00117 -0.00424 0.00876
O11 0.00447 0.00375 0.00938
O12 -0.00509 0.00505 0.01043
O13 -0.37578 0.05129 -0.20759
O14 0.00729 0.01013 -0.00496
O15 0.00898 -0.00690 -0.00420
O16 -0.00270 -0.00809 -0.00570
O17 0.00965 -0.00247 -0.00638
O18 0.03646 -0.05031 0.01516
O19 0.00192 -0.01376 0.02059
O20 -0.00292 0.00555 0.01055
O21 0.01404 0.00172 0.01596
O22 0.00305 -0.00829 0.00565
O23 0.00802 0.00908 0.00741
O24 -0.01192 0.00029 0.00734
S1 -0.00437 -0.00263 -0.02201
S2 0.00959 0.00955 -0.01831
S3 0.00187 -0.00854 -0.01760
S4 -0.00501 0.01338 0.00842
S5 0.22334 -0.02631 0.12042
S6 -0.00989 -0.00970 0.01012
Cr1 0.05194 0.02417 0.06219
Cr2 -0.00454 -0.02008 -0.01241
Ga1 -0.01151 0.00950 -0.01410
Ga2 -0.00117 -0.00089 -0.00097

O13 moved by -0.00696 -0.00402 -0.01266
O1 0.00021 -0.00337 0.00465
O2 -0.00282 0.00122 0.00501
O3 0.03148 -0.00777 0.00769
O4 -0.00057 -0.00124 0.00059
O5 -0.07953 -0.00657 -0.00710
O6 -0.00041 -0.00041 0.00019
O7 -0.00589 0.00251 -0.00342
O8 0.00427 0.00239 -0.00471
O9 0.00116 -0.00449 -0.00437
O10 -0.00158 -0.00060 -0.00572
O11 -0.00010 -0.00171 -0.00638
O12 0.00108 -0.00228 -0.00733
O13 0.38641 -0.05226 0.21826
O14 -0.01870 -0.01589 0.00798
O15 -0.00836 0.01976 0.00727
O16 -0.00111 0.00590 0.00167
O17 -0.00585 0.00028 0.00233
O18 -0.03648 0.05411 -0.01955
O19 0.00303 0.01616 -0.02826
O20 0.00226 -0.01101 -0.01801
O21 -0.01867 0.00155 -0.02345
O22 0.00022 -0.00446 -0.00196
O23 0.00134 0.00010 -0.00375
O24 -0.00070 0.00325 -0.00365
S1 -0.00343 0.00410 0.02343
S2 -0.00453 -0.00335 0.01967
S3 0.00088 0.00103 0.01894
S4 0.00089 -0.01790 -0.00748
S5 -0.21854 0.02723 -0.12116
S6 0.01572 0.00831 -0.00915
Cr1 -0.05923 -0.02564 -0.07063
Cr2 0.00461 0.02021 0.01573
Ga1 0.01166 -0.00969 0.01394
Ga2 0.00132 0.00054 -0.00124

O16 moved by 0.01500 0.00000 0.00000
O1 0.00165 -0.00159 -0.00071
O2 -0.01593 -0.00136 0.01391
O3 0.00038 0.00175 0.00312
O4 0.01301 0.00282 -0.00339
O5 -0.00179 0.00002 -0.00151
O6 0.07116 0.01319 0.02713
O7 -0.00532 0.00332 0.00005
O8 0.00622 0.00041 0.00103
O9 -0.00096 -0.00770 -0.00099
O10 0.00025 -0.00010 -0.00042
O11 0.00181 -0.00062 -0.00129
O12 0.00412 -0.00076 -0.00060
O13 0.00540 -0.00339 0.00040
O14 0.00141 0.00094 -0.00222
O15 -0.01009 0.02705 0.02075
O16 -0.34834 -0.11748 -0.26359
O17 0.02204 0.01180 -0.01126
O18 -0.00266 0.00247 -0.00466
O19 0.00104 0.00082 -0.00258
O20 -0.00034 -0.00110 -0.00212
O21 0.00277 0.00045 0.00294
O22 0.01444 -0.01387 0.01888
O23 0.00638 0.00827 0.00347
O24 -0.01017 -0.00065 -0.00093
S1 -0.01339 0.01630 -0.00818
S2 0.00592 0.00391 0.00164
S3 -0.00173 -0.00894 -0.00072
S4 0.27837 0.08107 0.19754
S5 -0.00420 -0.00105 0.00145
S6 -0.01712 0.00126 0.01614
Cr1 0.00467 -0.00732 -0.00575
Cr2 -0.02222 -0.00364 0.01638
Ga1 0.00616 -0.01334 -0.01062
Ga2 0.00708 0.00708 -0.00329

O16 moved by -0.01500 0.00000 0.00000
O1 0.00138 -0.00131 0.00737
O2 0.01236 0.00026 -0.00695
O3 0.00063 0.00234 0.00363
O4 -0.01391 0.00764 -0.00070
O5 -0.00671 -0.00627 -0.00255
O6 -0.06524 -0.01784 -0.03258
O7 -0.00668 0.00318 -0.00256
O8 0.00542 0.00674 -0.00355
O9 0.00136 -0.00602 -0.00156
O10 -0.00063 -0.00477 0.00357
O11 0.00264 0.00271 0.00445
O12 -0.00819 0.00354 0.00381
O13 0.00502 -0.00359 0.00255
O14 -0.01259 -0.00642 0.00511
O15 0.01133 -0.01495 -0.01806
O16 0.35875 0.12490 0.28063
O17 -0.01795 -0.01368 0.00714
O18 0.00271 0.00175 0.00068
O19 0.00391 0.00122 -0.00458
O20 -0.00036 -0.00415 -0.00504
O21 -0.00693 0.00280 -0.01003
O22 -0.01096 0.00110 -0.01486
O23 0.00302 0.00097 0.00027
O24 -0.00237 0.00416 0.00465
S1 0.00541 -0.01497 0.00923
S2 -0.00095 0.00241 -0.00056
S3 0.00455 0.00135 0.00182
S4 -0.29528 -0.09402 -0.21617
S5 0.00283 0.00683 -0.00065
S6 0.02271 -0.00290 -0.01518
Cr1 -0.00475 0.00727 0.00260
Cr2 0.02247 0.00378 -0.01347
Ga1 -0.00600 0.01297 0.01024
Ga2 -0.00700 -0.00701 0.00133

O16 moved by 0.00750 0.01299 0.00000
O1 0.00235 -0.00175 -0.00125
O2 -0.01203 -0.02245 0.00378
O3 0.00026 0.00238 0.00019
O4 0.00969 0.00139 -0.00338
O5 -0.00093 0.00280 -0.00285
O6 0.04345 -0.00999 0.01526
O7 -0.00517 0.00386 0.00039
O8 0.00590 0.00109 -0.00063
O9 -0.00238 -0.00590 -0.00010
O10 0.00120 -0.00016 -0.00022
O11 0.00050 -0.00073 -0.00049
O12 0.00178 -0.00063 0.00103
O13 -0.00217 0.00114 -0.00362
O14 0.00371 0.00340 -0.00383
O15 0.02227 0.07099 0.06668
O16 -0.27703 -0.29363 -0.30352
O17 0.03134 0.01403 -0.01463
O18 -0.00918 0.03075 -0.01497
O19 -0.00201 -0.00191 0.00208
O20 -0.00161 0.00115 0.00028
O21 0.00404 0.00075 0.00647
O22 0.01507 -0.01759 0.01819
O23 0.00755 0.00996 0.00471
O24 -0.02228 0.00297 0.01075
S1 -0.01280 0.01939 -0.00968
S2 0.01597 0.00303 -0.00288
S3 -0.00299 -0.01127 -0.00249
S4 0.20109 0.17357 0.17673
S5 -0.00152 -0.01535 0.01752
S6 -0.02318 0.00521 0.02136
Cr1 0.01610 -0.01694 -0.01474
Cr2 -0.01638 -0.00217 0.01017
Ga1 0.00331 0.04765 0.02505
Ga2 0.00608 0.00497 -0.00134

O16 moved by -0.00750 -0.01299 0.00000
O1 0.00066 -0.00121 0.00786
O2 0.00844 0.02130 0.00398
O3 0.00078 0.00169 0.00648
O4 -0.01068 0.00891 -0.00069
O5 -0.00747 -0.00890 -0.00120
O6 -0.03447 0.00633 -0.01974
O7 -0.00677 0.00262 -0.00287
O8 0.00573 0.00603 -0.00192
O9 0.00273 -0.00778 -0.00242
O10 -0.00159 -0.00468 0.00333
O11 0.00389 0.00279 0.00358
O12 -0.00579 0.00338 0.00206
O13 0.01253 -0.00802 0.00650
O14 -0.01485 -0.00894 0.00669
O15 -0.02220 -0.06122 -0.06619
O16 0.28620 0.29104 0.31260
O17 -0.02669 -0.01568 0.01040
O18 0.00887 -0.02585 0.01073
O19 0.00691 0.00396 -0.00922
O20 0.00095 -0.00645 -0.00748
O21 -0.00821 0.00246 -0.01360
O22 -0.01149 0.00469 -0.01409
O23 0.00188 -0.00070 -0.00096
O24 0.00947 0.00047 -0.00697
S1 0.00478 -0.01783 0.01076
S2 -0.01079 0.00322 0.00397
S3 0.00570 0.00364 0.00362
S4 -0.21797 -0.18091 -0.19153
S5 0.00002 0.02083 -0.01642
S6 0.02860 -0.00656 -0.02018
Cr1 -0.01633 0.01701 0.01167
Cr2 0.01632 0.00219 -0.00690
Ga1 -0.00322 -0.04313 -0.02115
Ga2 -0.00589 -0.00470 -0.00069

O16 moved by 0.00696 0.00402 0.01266
O1 -0.00123 -0.00327 -0.00264
O2 0.01681 -0.00930 0.06446
O3 0.00105 -0.00109 -0.00095
O4 0.00893 0.00244 -0.00493
O5 -0.00113 0.00148 -0.00343
O6 0.04979 0.00324 -0.00163
O7 -0.00130 0.00068 0.00461
O8 0.00695 -0.00229 0.00373
O9 -0.00665 -0.00164 0.00294
O10 0.00096 -0.00224 0.00143
O11 -0.00147 -0.00090 -0.00127
O12 0.00529 -0.00197 -0.00021
O13 0.00025 -0.00013 -0.00316
O14 0.00271 0.00281 -0.00403
O15 0.02119 0.06655 0.04365
O16 -0.40674 -0.28926 -0.54126
O17 0.02807 0.01120 -0.01917
O18 -0.00643 0.02148 -0.01711
O19 -0.00580 -0.00237 0.00622
O20 -0.00053 0.00028 0.00109
O21 0.00722 -0.00035 0.01049
O22 0.02620 -0.02100 0.03025
O23 0.00882 0.01062 0.00535
O24 -0.03902 0.01040 0.02314
S1 -0.02074 0.02823 -0.01647
S2 0.03099 -0.00205 -0.00763
S3 -0.00885 -0.00726 -0.00691
S4 0.29628 0.15916 0.38662
S5 -0.00421 -0.00918 0.01656
S6 -0.01929 0.00431 0.02571
Cr1 0.01391 -0.01625 -0.01628
Cr2 -0.01944 -0.00253 0.01680
Ga1 0.00111 0.02909 0.02053
Ga2 0.01632 0.02115 -0.01647

O16 moved by -0.00696 -0.00402 -0.01266
O1 0.00428 0.00030 0.00942
O2 -0.02156 0.00862 -0.06038
O3 -0.00005 0.00526 0.00779
O4 -0.01007 0.00791 0.00086
O5 -0.00735 -0.00769 -0.00059
O6 -0.04127 -0.00753 -0.00221
O7 -0.01081 0.00589 -0.00724
O8 0.00472 0.00942 -0.00624
O9 0.00706 -0.01207 -0.00552
O10 -0.00136 -0.00256 0.00164
O11 0.00586 0.00295 0.00435
O12 -0.00932 0.00472 0.00333
O13 0.01019 -0.00682 0.00617
O14 -0.01392 -0.00840 0.00696
O15 -0.02113 -0.05630 -0.04166
O16 0.44679 0.30256 0.58124
O17 -0.02397 -0.01321 0.01488
O18 0.00642 -0.01743 0.01310
O19 0.01073 0.00438 -0.01336
O20 -0.00018 -0.00554 -0.00828
O21 -0.01141 0.00358 -0.01762
O22 -0.02240 0.00825 -0.02588
O23 0.00054 -0.00143 -0.00166
O24 0.02612 -0.00690 -0.01927
S1 0.01274 -0.02689 0.01763
S2 -0.02599 0.00842 0.00884
S3 0.01180 -0.00042 0.00811
S4 -0.34258 -0.18306 -0.43066
S5 0.00285 0.01495 -0.01597
S6 0.02501 -0.00567 -0.02478
Cr1 -0.01417 0.01639 0.01319
Cr2 0.01955 0.00259 -0.01361
Ga1 -0.00059 -0.02287 -0.01716
Ga2 -0.01652 -0.02141 0.01462

O19 moved by 0.01500 0.00000 0.00000
O1 0.00368 -0.00023 0.00552
O2 0.00150 -0.00739 -0.00308
O3 0.00074 0.00171 0.00356
O4 0.00088 0.00724 -0.00162
O5 -0.00421 -0.00123 -0.00182
O6 0.00508 -0.00268 -0.00324
O7 -0.00643 0.00381 -0.00045
O8 0.01017 0.00582 0.00028
O9 -0.02084 0.00425 -0.00679
O10 -0.00071 -0.00175 0.00131
O11 -0.01131 -0.00248 0.03445
O12 -0.00099 0.00165 0.00293
O13 -0.00066 -0.00446 0.00435
O14 -0.00015 0.00460 -0.00333
O15 0.00227 0.00174 -0.00295
O16 -0.00336 -0.00545 -0.00967
O17 0.00460 -0.00112 -0.00346
O18 -0.00038 0.00643 -0.00692
O19 -0.15869 -0.11297 0.14294
O20 -0.00296 0.00022 0.00020
O21 0.01236 0.00865 0.00254
O22 0.00670 -0.01050 0.00430
O23 0.00777 0.00875 0.00342
O24 0.04167 0.02440 -0.06898
S1 -0.01608 0.00201 -0.01207
S2 0.12038 0.05693 -0.07976
S3 -0.00009 -0.00711 -0.00406
S4 0.00035 0.00374 0.01188
S5 0.00088 -0.00200 0.00071
S6 -0.00737 -0.00561 -0.00041
Cr1 0.03143 0.03295 -0.01612
Cr2 0.00010 -0.00510 0.00087
Ga1 -0.01900 -0.00468 0.01120
Ga2 0.00269 -0.00015 -0.00572

O19 moved by -0.01500 0.00000 0.00000
O1 -0.00068 -0.00274 0.00115
O2 -0.00566 0.00642 0.00990
O3 0.00032 0.00239 0.00318
O4 -0.00195 0.00307 -0.00238
O5 -0.00417 -0.00485 -0.00219
O6 0.00437 -0.00153 -0.00077
O7 -0.00555 0.00270 -0.00211
O8 0.00142 0.00124 -0.00286
O9 0.02089 -0.01832 0.00457
O10 0.00030 -0.00305 0.00176
O11 0.01588 0.00454 -0.03113
O12 -0.00300 0.00110 0.00013
O13 0.01112 -0.00247 -0.00145
O14 -0.01119 -0.01035 0.00637
O15 -0.00156 0.01084 0.00598
O16 -0.00049 0.00319 0.00559
O17 -0.00070 -0.00112 -0.00062
O18 0.00034 -0.00193 0.00284
O19 0.16408 0.11693 -0.15105
O20 0.00230 -0.00545 -0.00744
O21 -0.01701 -0.00568 -0.00985
O22 -0.00339 -0.00227 -0.00058
O23 0.00164 0.00053 0.00034
O24 -0.05310 -0.02052 0.07076
S1 0.00819 -0.00059 0.01351
S2 -0.11652 -0.05125 0.08198
S3 0.00290 -0.00052 0.00528
S4 -0.00435 -0.00795 -0.01100
S5 -0.00244 0.00759 0.00019
S6 0.01302 0.00422 0.00136
Cr1 -0.03110 -0.03400 0.01391
Cr2 -0.00012 0.00488 0.00221
Ga1 0.01904 0.00465 -0.01159
Ga2 -0.00284 0.00031 0.00401

O19 moved by 0.00750 0.01299 0.00000
O1 0.00749 0.00184 0.01090
O2 -0.00657 -0.00358 0.00838
O3 -0.00180 0.00419 0.00364
O4 0.00159 0.00902 -0.00195
O5 -0.00687 -0.00337 -0.00341
O6 0.00482 -0.00481 -0.00259
O7 -0.01311 0.00695 -0.00017
O8 0.01158 0.01063 0.00091
O9 -0.00623 0.05510 -0.05263
O10 -0.00105 -0.00102 0.00420
O11 -0.00586 -0.02272 0.01539
O12 -0.00087 0.00211 0.00376
O13 -0.00806 0.00151 -0.00834
O14 0.00857 0.01236 -0.00805
O15 0.00352 -0.00506 -0.00316
O16 -0.00282 -0.00610 -0.00830
O17 0.00587 -0.00038 -0.00319
O18 -0.00127 0.00853 -0.00900
O19 -0.17655 -0.33342 0.34945
O20 -0.00433 0.01640 0.00642
O21 0.01639 0.00803 0.00682
O22 0.00695 -0.00976 0.00468
O23 0.00790 0.01094 0.00522
O24 0.03055 0.00218 -0.05012
S1 -0.02064 -0.00158 -0.01685
S2 0.10899 0.22330 -0.20887
S3 0.00734 -0.01805 -0.01645
S4 0.00099 0.01437 0.00307
S5 0.01156 -0.00733 0.00554
S6 -0.01700 -0.01105 -0.00464
Cr1 0.04193 0.06073 -0.02709
Cr2 0.00102 0.00311 0.00320
Ga1 -0.01756 -0.00631 0.01084
Ga2 0.01355 -0.01677 -0.01758

O19 moved by -0.00750 -0.01299 0.00000
O1 -0.00450 -0.00484 -0.00421
O2 0.00253 0.00241 -0.00176
O3 0.00287 -0.00010 0.00309
O4 -0.00265 0.00123 -0.00202
O5 -0.00145 -0.00269 -0.00058
O6 0.00463 0.00065 -0.00140
O7 0.00114 -0.00046 -0.00243
O8 0.00004 -0.00350 -0.00350
O9 0.00620 -0.06674 0.04835
O10 0.00063 -0.00375 -0.00122
O11 0.01052 0.02481 -0.01108
O12 -0.00309 0.00068 -0.00072
O13 0.01879 -0.00848 0.01140
O14 -0.01998 -0.01829 0.01124
O15 -0.00280 0.01781 0.00617
O16 -0.00103 0.00390 0.00426
O17 -0.00200 -0.00187 -0.00086
O18 0.00128 -0.00415 0.00502
O19 0.18384 0.33539 -0.34653
O20 0.00374 -0.02217 -0.01381
O21 -0.02105 -0.00489 -0.01419
O22 -0.00369 -0.00292 -0.00099
O23 0.00144 -0.00179 -0.00155
O24 -0.04336 0.00073 0.05344
S1 0.01271 0.00284 0.01835
S2 -0.10251 -0.21279 0.19596
S3 -0.00460 0.01052 0.01801
S4 -0.00505 -0.01881 -0.00210
S5 -0.01336 0.01305 -0.00466
S6 0.02277 0.00981 0.00553
Cr1 -0.04516 -0.06537 0.02866
Cr2 -0.00109 -0.00353 -0.00015
Ga1 0.01781 0.00638 -0.01136
Ga2 -0.01359 0.01693 0.01566

O19 moved by 0.00696 0.00402 0.01266
O1 0.00118 -0.00101 0.00330
O2 -0.00768 0.00394 0.00644
O3 0.00290 0.00070 0.00357
O4 0.00166 0.00201 0.00259
O5 0.00024 0.00095 0.00138
O6 -0.00184 0.00011 0.00238
O7 -0.00537 0.00266 -0.00316
O8 0.00660 0.00342 -0.00239
O9 -0.00724 -0.01294 -0.01342
O10 -0.00093 0.00122 -0.00080
O11 0.00726 -0.01212 0.07550
O12 0.00028 0.00224 0.00005
O13 0.01642 -0.01594 0.01874
O14 -0.01322 -0.01245 0.00603
O15 -0.00432 0.01179 0.00612
O16 -0.00180 0.00101 0.00140
O17 0.00071 -0.00134 0.00019
O18 0.00247 -0.00256 0.00323
O19 0.01789 0.12378 -0.37054
O20 0.00123 -0.00387 -0.01121
O21 -0.00031 0.00463 -0.01033
O22 0.00131 -0.00504 0.00078
O23 0.00390 0.00316 0.00051
O24 -0.02614 -0.00718 0.00185
S1 -0.00651 -0.00066 0.00607
S2 0.00255 -0.08366 0.29768
S3 0.00049 -0.00463 0.00979
S4 0.00633 -0.01037 -0.00890
S5 -0.01729 0.00991 -0.00604
S6 0.00654 0.00335 -0.00526
Cr1 0.01402 0.01607 -0.00134
Cr2 -0.00436 -0.01946 -0.01368
Ga1 0.00538 0.00178 -0.00799
Ga2 -0.00232 0.00048 0.00748

O19 moved by -0.00696 -0.00402 -0.01266
O1 0.00184 -0.00190 0.00339
O2 0.00360 -0.00510 0.00019
O3 -0.00188 0.00340 0.00315
O4 -0.00279 0.00838 -0.00665
O5 -0.00873 -0.00715 -0.00545
O6 0.01144 -0.00436 -0.00647
O7 -0.00664 0.00386 0.00063
O8 0.00507 0.00372 -0.00012
O9 0.00767 -0.00089 0.01132
O10 0.00053 -0.00611 0.00395
O11 -0.00355 0.01482 -0.07596
O12 -0.00435 0.00053 0.00314
O13 -0.00605 0.00879 -0.01549
O14 0.00197 0.00687 -0.00315
O15 0.00511 0.00066 -0.00318
O16 -0.00205 -0.00326 -0.00546
O17 0.00318 -0.00087 -0.00427
O18 -0.00250 0.00702 -0.00730
O19 -0.01891 -0.13315 0.37855
O20 -0.00192 -0.00130 0.00407
O21 -0.00392 -0.00139 0.00324
O22 0.00200 -0.00774 0.00299
O23 0.00550 0.00610 0.00326
O24 0.01344 0.01065 0.00239
S1 -0.00151 0.00201 -0.00508
S2 0.00849 0.09998 -0.30952
S3 0.00240 -0.00301 -0.00879
S4 -0.01052 0.00626 0.00989
S5 0.01592 -0.00433 0.00700
S6 -0.00094 -0.00496 0.00628
Cr1 -0.01336 -0.01517 -0.00185
Cr2 0.00442 0.01979 0.01702
Ga1 -0.00526 -0.00176 0.00759
Ga2 0.00230 -0.00041 -0.00931

O22 moved by 0.01500 0.00000 0.00000
O1 -0.00084 -0.00239 0.00369
O2 -0.00055 -0.00025 0.00648
O3 0.00098 0.00038 0.00162
O4 -0.00193 0.00786 -0.00366
O5 -0.00437 -0.00573 -0.00390
O6 0.01012 -0.00125 -0.00262
O7 -0.00512 0.00250 -0.00137
O8 -0.00182 0.04417 -0.01648
O9 0.00275 -0.00667 -0.00175
O10 0.00111 -0.00564 0.00320
O11 0.01511 0.00467 0.00458
O12 0.01150 -0.04663 -0.00834
O13 0.00792 -0.00475 0.00203
O14 -0.00761 -0.00381 0.00341
O15 0.00130 0.01217 0.00488
O16 0.01071 0.00680 0.01706
O17 -0.00484 -0.00040 0.00431
O18 0.00087 -0.00093 -0.00035
O19 0.00747 0.00422 -0.00775
O20 0.00151 -0.00602 -0.00676
O21 0.01691 -0.03748 0.04060
O22 -0.22149 0.19831 -0.10359
O23 0.00231 -0.01022 -0.00062
O24 0.02468 -0.00272 -0.00258
S1 0.14655 -0.12901 0.04281
S2 -0.01868 0.00260 0.00237
S3 0.00489 0.00650 0.00412
S4 -0.01299 -0.00883 -0.00757
S5 -0.00157 0.00988 0.00221
S6 0.00961 -0.00507 -0.00436
Cr1 -0.01389 -0.00377 -0.00946
Cr2 -0.01404 -0.00315 0.01073
Ga1 0.03443 -0.01341 0.02357
Ga2 -0.00099 -0.00193 0.00351

O22 moved by -0.01500 0.00000 0.00000
O1 0.00385 -0.00055 0.00296
O2 -0.00354 -0.00090 0.00018
O3 0.00007 0.00372 0.00504
O4 0.00085 0.00250 -0.00039
O5 -0.00408 -0.00041 -0.00015
O6 -0.00061 -0.00300 -0.00143
O7 -0.00682 0.00405 -0.00116
O8 0.01370 -0.03665 0.01379
O9 -0.00245 -0.00686 -0.00075
O10 -0.00151 0.00082 -0.00010
O11 -0.01066 -0.00262 -0.00155
O12 -0.01553 0.04828 0.01103
O13 0.00245 -0.00218 0.00087
O14 -0.00356 -0.00171 -0.00052
O15 -0.00049 0.00023 -0.00200
O16 -0.01468 -0.00922 -0.02146
O17 0.00886 -0.00180 -0.00854
O18 -0.00088 0.00544 -0.00377
O19 -0.00261 -0.00224 0.00067
O20 -0.00223 0.00082 -0.00035
O21 -0.02129 0.04008 -0.04678
O22 0.22814 -0.21033 0.10944
O23 0.00710 0.01975 0.00444
O24 -0.03817 0.00636 0.00642
S1 -0.15571 0.12850 -0.04137
S2 0.02401 0.00361 -0.00138
S3 -0.00218 -0.01423 -0.00307
S4 0.00897 0.00482 0.00857
S5 0.00011 -0.00434 -0.00119
S6 -0.00410 0.00358 0.00542
Cr1 0.01391 0.00379 0.00636
Cr2 0.01411 0.00323 -0.00751
Ga1 -0.03592 0.01580 -0.02649
Ga2 0.00090 0.00168 -0.00521

O22 moved by 0.00750 0.01299 0.00000
O1 -0.00167 -0.00198 -0.00610
O2 -0.00176 -0.00008 0.00419
O3 0.00267 0.00096 -0.00180
O4 0.00139 0.00226 -0.00367
O5 -0.00486 -0.00264 -0.00206
O6 0.00282 -0.00259 -0.00124
O7 0.00194 0.00820 0.00111
O8 0.01525 0.08295 -0.03580
O9 -0.00137 0.00172 0.00031
O10 0.00022 0.00172 -0.00039
O11 0.00651 0.00121 0.00195
O12 -0.02818 0.00961 0.00556
O13 0.00463 -0.00310 0.00053
O14 -0.00202 -0.00151 -0.00171
O15 0.00027 0.00407 0.00028
O16 -0.00201 -0.00448 -0.00144
O17 0.01101 0.00431 -0.02709
O18 -0.00116 0.00484 -0.00528
O19 0.00142 0.00125 -0.00189
O20 -0.00054 0.00103 -0.00029
O21 -0.01987 -0.00356 -0.01429
O22 0.06036 -0.45960 0.11081
O23 0.00686 0.02873 0.00582
O24 -0.01089 0.00163 0.00473
S1 -0.04258 0.36023 -0.07376
S2 0.00341 -0.00491 -0.00468
S3 -0.01043 -0.01872 -0.00300
S4 -0.00026 -0.00085 0.00094
S5 -0.00026 0.00013 0.00573
S6 -0.00722 0.00796 0.01931
Cr1 0.00521 -0.00020 0.00285
Cr2 0.00694 0.00723 -0.00408
Ga1 0.01430 -0.00629 0.00946
Ga2 -0.01012 -0.01950 0.01500

O22 moved by -0.00750 -0.01299 0.00000
O1 0.00477 -0.00098 0.01289
O2 -0.00231 -0.00112 0.00261
O3 -0.00170 0.00321 0.00864
O4 -0.00247 0.00809 -0.00034
O5 -0.00357 -0.00348 -0.00196
O6 0.00677 -0.00165 -0.00280
O7 -0.01409 -0.00162 -0.00368
O8 -0.00441 -0.07956 0.03464
O9 0.00180 -0.01558 -0.00291
O10 -0.00064 -0.00652 0.00346
O11 -0.00204 0.00081 0.00111
O12 0.02468 -0.00673 -0.00262
O13 0.00573 -0.00382 0.00240
O14 -0.00915 -0.00401 0.00461
O15 0.00054 0.00842 0.00265
O16 -0.00174 0.00229 -0.00251
O17 -0.00704 -0.00643 0.02273
O18 0.00115 -0.00037 0.00121
O19 0.00350 0.00074 -0.00525
O20 -0.00021 -0.00623 -0.00681
O21 0.01583 0.00725 0.00708
O22 -0.06924 0.47329 -0.11635
O23 0.00244 -0.01919 -0.00202
O24 -0.00168 0.00184 -0.00100
S1 0.04634 -0.38289 0.08310
S2 0.00168 0.01134 0.00582
S3 0.01340 0.01108 0.00411
S4 -0.00393 -0.00321 -0.00013
S5 -0.00119 0.00539 -0.00486
S6 0.01273 -0.00943 -0.01842
Cr1 -0.00519 0.00018 -0.00601
Cr2 -0.00690 -0.00724 0.00735
Ga1 -0.01410 0.00637 -0.00955
Ga2 0.01024 0.01977 -0.01718

O22 moved by 0.00696 0.00402 0.01266
O1 0.00026 -0.00278 0.00630
O2 -0.00071 -0.00036 0.00900
O3 0.00086 0.00100 0.00327
O4 -0.00218 0.00512 -0.00042
O5 -0.00374 -0.00347 -0.00134
O6 0.00828 -0.00105 -0.00074
O7 -0.00578 0.00404 -0.00179
O8 0.00283 0.01973 -0.02478
O9 0.00141 -0.00652 -0.00179
O10 -0.00081 -0.00202 0.00028
O11 0.00656 0.00147 0.00066
O12 -0.02014 0.00918 -0.01413
O13 0.00912 -0.00416 0.00351
O14 -0.00904 -0.00572 0.00473
O15 0.00092 0.01322 0.00592
O16 0.01592 0.00767 0.02154
O17 -0.00477 -0.00620 0.01142
O18 0.00095 -0.00007 -0.00040
O19 0.00574 0.00366 -0.00709
O20 0.00174 -0.00494 -0.00645
O21 0.04250 -0.05568 0.04472
O22 -0.13619 0.07232 -0.16207
O23 0.00225 0.00176 -0.00111
O24 0.00724 -0.00034 -0.00204
S1 0.06268 -0.01704 0.10400
S2 -0.00688 0.00195 0.00469
S3 0.00370 -0.00213 0.00694
S4 -0.01235 -0.01107 -0.01191
S5 -0.00283 0.00675 -0.00208
S6 0.01178 -0.00107 -0.01122
Cr1 -0.01611 -0.00402 -0.01413
Cr2 0.00073 0.00019 0.00205
Ga1 0.03729 -0.01868 0.03494
Ga2 -0.00121 -0.00073 -0.00043

O22 moved by -0.00696 -0.00402 -0.01266
O1 0.00275 -0.00017 0.00033
O2 -0.00338 -0.00078 -0.00240
O3 0.00019 0.00311 0.00341
O4 0.00114 0.00521 -0.00364
O5 -0.00469 -0.00263 -0.00268
O6 0.00110 -0.00321 -0.00329
O7 -0.00617 0.00252 -0.00075
O8 0.00888 -0.01213 0.02220
O9 -0.00107 -0.00706 -0.00075
O10 0.00039 -0.00278 0.00279
O11 -0.00223 0.00056 0.00238
O12 0.01595 -0.00601 0.01737
O13 0.00130 -0.00277 -0.00058
O14 -0.00213 0.00019 -0.00185
O15 -0.00014 -0.00085 -0.00306
O16 -0.02033 -0.01021 -0.02642
O17 0.00885 0.00412 -0.01579
O18 -0.00097 0.00461 -0.00371
O19 -0.00086 -0.00164 -0.00005
O20 -0.00243 -0.00028 -0.00068
O21 -0.04570 0.05741 -0.05049
O22 0.14290 -0.09065 0.16804
O23 0.00720 0.00776 0.00496
O24 -0.02024 0.00388 0.00590
S1 -0.07225 0.02195 -0.10445
S2 0.01219 0.00427 -0.00355
S3 -0.00098 -0.00560 -0.00583
S4 0.00843 0.00709 0.01296
S5 0.00132 -0.00126 0.00306
S6 -0.00632 -0.00036 0.01234
Cr1 0.01605 0.00399 0.01098
Cr2 -0.00049 -0.00005 0.00101
Ga1 -0.03936 0.02125 -0.03648
Ga2 0.00111 0.00049 -0.00125

S1 moved by 0.01500 0.00000 0.00000
O1 0.01889 -0.00127 0.01891
O2 -0.00655 -0.00685 0.00541
O3 -0.01226 0.01369 0.03323
O4 0.00648 -0.00756 0.00701
O5 -0.00141 0.01022 0.00849
O6 -0.00963 -0.00374 0.00219
O7 -0.03090 0.00719 -0.00496
O8 0.40478 0.21079 -0.02633
O9 0.00264 -0.03516 -0.00626
O10 -0.01204 0.00721 -0.00388
O11 -0.01476 -0.01536 -0.00717
O12 0.26002 -0.10590 -0.19251
O13 -0.00318 0.00282 0.00350
O14 -0.00023 0.00071 -0.00154
O15 -0.00196 -0.00579 -0.00678
O16 -0.01129 -0.00586 -0.01513
O17 0.00858 0.00000 -0.01029
O18 -0.00141 0.00636 0.00320
O19 -0.00967 -0.01126 0.00398
O20 -0.01363 0.00748 0.00255
O21 0.24151 0.01923 0.22700
O22 0.15355 -0.14369 0.04259
O23 -0.00194 0.01369 0.00223
O24 -0.02043 0.00153 0.00216
S1 -1.16947 -0.00098 -0.02256
S2 0.04004 0.03166 0.00160
S3 0.03907 -0.03227 -0.00290
S4 0.01777 0.01543 0.01027
S5 0.00369 -0.02450 -0.02958
S6 -0.01848 0.00625 -0.00010
Cr1 0.03918 0.00452 0.03523
Cr2 0.05617 0.00365 -0.04312
Ga1 0.01793 -0.03087 0.01796
Ga2 0.02898 0.06863 -0.05440

S1 moved by -0.01500 0.00000 0.00000
O1 -0.01580 -0.00174 -0.01220
O2 0.00252 0.00570 0.00130
O3 0.01328 -0.00951 -0.02666
O4 -0.00755 0.01794 -0.01105
O5 -0.00703 -0.01647 -0.01262
O6 0.01933 -0.00047 -0.00626
O7 0.01871 -0.00063 0.00233
O8 -0.42765 -0.23418 0.02923
O9 -0.00218 0.02133 0.00358
O10 0.01164 -0.01202 0.00708
O11 0.01906 0.01734 0.01033
O12 -0.25427 0.09851 0.17912
O13 0.01356 -0.00975 -0.00060
O14 -0.01090 -0.00622 0.00447
O15 0.00280 0.01833 0.00978
O16 0.00750 0.00358 0.01120
O17 -0.00464 -0.00216 0.00613
O18 0.00139 -0.00191 -0.00728
O19 0.01459 0.01324 -0.01122
O20 0.01287 -0.01267 -0.00973
O21 -0.24188 -0.01498 -0.21991
O22 -0.14871 0.13285 -0.03881
O23 0.01127 -0.00433 0.00155
O24 0.00789 0.00184 0.00157
S1 1.18106 0.04057 0.02055
S2 -0.03490 -0.02513 -0.00033
S3 -0.03612 0.02435 0.00401
S4 -0.02204 -0.01959 -0.00950
S5 -0.00514 0.03028 0.03074
S6 0.02403 -0.00775 0.00112
Cr1 -0.03942 -0.00461 -0.03785
Cr2 -0.05641 -0.00364 0.04566
Ga1 -0.01770 0.03118 -0.01861
Ga2 -0.02915 -0.06926 0.05290

S1 moved by 0.00750 0.01299 0.00000
O1 0.01709 -0.00031 0.02758
O2 -0.00339 -0.00682 0.00675
O3 -0.01210 0.01082 0.03150
O4 -0.00023 0.00603 0.00417
O5 -0.00340 0.00135 0.00229
O6 0.01297 -0.00210 -0.00504
O7 -0.02600 -0.00297 -0.00441
O8 0.40072 0.34925 -0.04821
O9 0.00535 -0.04020 -0.00662
O10 -0.00499 -0.00505 0.00359
O11 -0.00624 -0.00539 -0.00041
O12 0.04808 0.10988 0.00766
O13 -0.00300 -0.00063 0.00141
O14 -0.00554 0.00042 0.00293
O15 0.00088 0.00442 -0.00013
O16 0.00692 0.00726 0.00876
O17 -0.00478 -0.00378 0.01732
O18 0.00119 -0.00210 0.00747
O19 -0.00251 -0.00792 -0.00092
O20 -0.00776 -0.00008 -0.00083
O21 0.13370 0.09347 0.13547
O22 -0.04059 0.37296 -0.07901
O23 -0.00274 -0.01146 -0.00154
O24 0.00895 -0.00308 -0.00394
S1 -0.57547 -1.01115 0.02102
S2 0.01180 0.04122 0.00855
S3 0.02982 0.00605 -0.00335
S4 -0.00690 0.00423 0.00173
S5 0.00400 -0.00856 -0.02311
S6 -0.00030 -0.01017 -0.03102
Cr1 0.02730 0.00582 0.01984
Cr2 0.00126 -0.01458 -0.00239
Ga1 -0.04710 0.04156 -0.03992
Ga2 0.04303 0.08160 -0.05717

S1 moved by -0.00750 -0.01299 0.00000
O1 -0.01410 -0.00268 -0.02100
O2 -0.00065 0.00569 -0.00019
O3 0.01316 -0.00670 -0.02489
O4 -0.00091 0.00442 -0.00823
O5 -0.00503 -0.00754 -0.00636
O6 -0.00330 -0.00209 0.00092
O7 0.01408 0.00933 0.00180
O8 -0.44042 -0.37607 0.05268
O9 -0.00500 0.02684 0.00400
O10 0.00469 0.00016 -0.00043
O11 0.01038 0.00750 0.00354
O12 -0.05528 -0.10526 -0.00112
O13 0.01351 -0.00629 0.00159
O14 -0.00567 -0.00600 0.00002
O15 -0.00009 0.00810 0.00304
O16 -0.01076 -0.00960 -0.01288
O17 0.00877 0.00158 -0.02144
O18 -0.00121 0.00654 -0.01151
O19 0.00736 0.01005 -0.00636
O20 0.00717 -0.00523 -0.00637
O21 -0.13809 -0.09209 -0.13984
O22 0.03187 -0.36067 0.07455
O23 0.01220 0.02081 0.00535
O24 -0.02194 0.00660 0.00775
S1 0.63541 1.02230 -0.02547
S2 -0.00626 -0.03518 -0.00725
S3 -0.02729 -0.01343 0.00448
S4 0.00270 -0.00837 -0.00066
S5 -0.00553 0.01433 0.02418
S6 0.00606 0.00867 0.03209
Cr1 -0.02753 -0.00624 -0.02300
Cr2 -0.00129 0.01426 0.00543
Ga1 0.04683 -0.04138 0.03946
Ga2 -0.04380 -0.08236 0.05614

S1 moved by 0.00696 0.00402 0.01266
O1 0.01046 0.00887 0.00279
O2 -0.00213 -0.00729 -0.00168
O3 -0.00559 0.00785 0.01613
O4 -0.00265 0.02079 -0.01113
O5 -0.00794 -0.00682 -0.00713
O6 0.01646 -0.00634 -0.01187
O7 -0.01739 0.00418 0.00160
O8 0.22545 0.13804 0.07054
O9 0.00154 -0.02392 0.00152
O10 0.00353 -0.00699 0.00962
O11 0.00365 0.00256 0.01023
O12 -0.05161 0.10918 0.21833
O13 -0.01694 -0.00082 -0.01104
O14 0.00307 0.01328 -0.00834
O15 0.00140 -0.01678 -0.01369
O16 -0.00935 -0.00573 -0.01388
O17 0.00478 0.00114 -0.00612
O18 -0.00157 0.00427 -0.00364
O19 -0.01366 -0.01648 0.01458
O20 -0.01738 0.01196 0.01524
O21 0.30445 0.05690 0.53285
O22 0.07395 -0.03457 0.10744
O23 0.00477 0.00684 0.00609
O24 -0.01200 0.00018 0.00652
S1 -0.59344 -0.28195 -0.99477
S2 0.01662 0.02735 -0.03032
S3 0.01520 -0.01248 -0.03533
S4 0.00138 0.03574 0.02657
S5 0.01209 -0.00622 0.00499
S6 -0.00617 -0.03276 0.02151
Cr1 0.07956 0.00323 0.07394
Cr2 -0.03417 -0.01068 0.03572
Ga1 0.00510 -0.01455 0.00902
Ga2 0.00858 0.03201 -0.03627

S1 moved by -0.00696 -0.00402 -0.01266
O1 -0.00737 -0.01175 0.00386
O2 -0.00190 0.00610 0.00842
O3 0.00658 -0.00368 -0.00931
O4 0.00148 -0.01045 0.00709
O5 -0.00046 0.00066 0.00307
O6 -0.00664 0.00216 0.00770
O7 0.00533 0.00232 -0.00420
O8 -0.22096 -0.13671 -0.06843
O9 -0.00114 0.01023 -0.00411
O10 -0.00385 0.00212 -0.00648
O11 0.00073 -0.00049 -0.00707
O12 0.05529 -0.10981 -0.21967
O13 0.02759 -0.00604 0.01422
O14 -0.01437 -0.01894 0.01131
O15 -0.00070 0.02938 0.01667
O16 0.00569 0.00341 0.00996
O17 -0.00090 -0.00335 0.00200
O18 0.00156 0.00017 -0.00041
O19 0.01850 0.01852 -0.02178
O20 0.01665 -0.01721 -0.02242
O21 -0.27219 -0.05064 -0.47537
O22 -0.06844 0.01787 -0.10119
O23 0.00463 0.00248 -0.00232
O24 -0.00073 0.00332 -0.00278
S1 0.54615 0.29353 0.92798
S2 -0.01139 -0.02106 0.03135
S3 -0.01243 0.00484 0.03639
S4 -0.00585 -0.03987 -0.02577
S5 -0.01361 0.01182 -0.00409
S6 0.01194 0.03128 -0.02040
Cr1 -0.07956 -0.00357 -0.07713
Cr2 0.03422 0.01058 -0.03233
Ga1 -0.00514 0.01487 -0.00919
Ga2 -0.00866 -0.03209 0.03444

S4 moved by 0.01500 0.00000 0.00000
O1 -0.00762 -0.00275 0.00099
O2 0.11364 0.05055 -0.08026
O3 0.00002 -0.00723 -0.00146
O4 -0.02033 0.01954 -0.00726
O5 -0.01943 -0.02271 -0.00842
O6 0.50862 -0.09244 -0.10418
O7 0.00378 -0.00376 0.00714
O8 -0.00005 0.00453 -0.00124
O9 0.00286 -0.00411 0.00305
O10 0.00343 -0.01765 0.01696
O11 0.00881 0.01234 0.02481
O12 -0.02412 0.00545 0.01719
O13 -0.00104 -0.00324 0.00135
O14 -0.01512 0.00018 0.00174
O15 0.11570 -0.05573 -0.01719
O16 0.29161 0.07979 0.20399
O17 -0.01406 -0.00442 0.00459
O18 0.00622 -0.01497 0.00525
O19 0.00481 0.00314 0.00447
O20 -0.00027 -0.00368 -0.00219
O21 -0.00470 0.00394 -0.00321
O22 -0.00926 0.00205 -0.00703
O23 0.00264 -0.00320 0.00034
O24 0.01330 -0.00134 -0.00577
S1 0.01595 -0.01636 -0.00071
S2 -0.02072 -0.00269 -0.03066
S3 -0.00605 0.01668 -0.00846
S4 -1.12818 -0.01708 0.01306
S5 0.02190 0.02222 0.00718
S6 0.03979 -0.01179 -0.00157
Cr1 0.00580 -0.02278 -0.00493
Cr2 0.09728 0.01405 -0.05051
Ga1 0.00743 0.05716 0.04344
Ga2 0.00737 0.01633 -0.02048

S4 moved by -0.01500 0.00000 0.00000
O1 0.01065 -0.00024 0.00574
O2 -0.11997 -0.05237 0.08857
O3 0.00098 0.01148 0.00828
O4 0.01910 -0.00918 0.00311
O5 0.01108 0.01660 0.00431
O6 -0.56197 0.10434 0.11819
O7 -0.01590 0.01030 -0.00979
O8 0.01165 0.00259 -0.00126
O9 -0.00246 -0.00955 -0.00557
O10 -0.00380 0.01286 -0.01392
O11 -0.00436 -0.01020 -0.02165
O12 0.01983 -0.00275 -0.01392
O13 0.01139 -0.00361 0.00161
O14 0.00391 -0.00585 0.00121
O15 -0.11678 0.07267 0.02096
O16 -0.28205 -0.07311 -0.18768
O17 0.01804 0.00217 -0.00878
O18 -0.00634 0.01944 -0.00938
O19 0.00012 -0.00113 -0.01155
O20 -0.00041 -0.00165 -0.00500
O21 0.00050 -0.00073 -0.00392
O22 0.01270 -0.01486 0.01088
O23 0.00673 0.01242 0.00339
O24 -0.02609 0.00483 0.00962
S1 -0.02388 0.01771 0.00180
S2 0.02580 0.00900 0.03173
S3 0.00903 -0.02431 0.00956
S4 1.17855 -0.01648 -0.05347
S5 -0.02328 -0.01672 -0.00639
S6 -0.03415 0.01053 0.00255
Cr1 -0.00610 0.02282 0.00150
Cr2 -0.09745 -0.01382 0.05420
Ga1 -0.00744 -0.05693 -0.04332
Ga2 -0.00760 -0.01624 0.01842

S4 moved by 0.00750 0.01299 0.00000
O1 -0.01600 -0.00880 -0.00355
O2 0.10416 0.20925 -0.21772
O3 0.00532 -0.01547 -0.00277
O4 -0.01262 0.00481 -0.00312
O5 -0.01122 -0.01607 -0.00292
O6 0.20246 0.05850 -0.04299
O7 0.00626 -0.00586 0.00648
O8 -0.00142 0.00233 -0.00457
O9 -0.00062 -0.00166 0.00287
O10 -0.00009 -0.00904 0.00904
O11 0.00554 0.00641 0.00830
O12 -0.00742 0.00230 -0.00338
O13 0.02650 -0.01326 0.00727
O14 -0.02343 -0.02036 0.00555
O15 0.02516 0.45053 0.02032
O16 0.22387 0.17202 0.19525
O17 -0.01340 -0.00800 0.00204
O18 0.00598 -0.02430 0.00738
O19 0.00872 0.01577 -0.01525
O20 0.00941 -0.02010 -0.01920
O21 -0.01719 -0.00129 -0.02802
O22 -0.00969 0.00243 -0.01008
O23 0.00217 -0.00445 -0.00202
O24 0.01047 -0.00004 -0.00997
S1 0.02107 -0.01026 0.03108
S2 -0.01551 -0.01097 0.00239
S3 -0.01087 0.01899 0.00357
S4 -0.58967 -0.99774 0.01426
S5 -0.00985 0.05079 -0.00333
S6 0.04892 0.01926 0.00439
Cr1 -0.04111 0.06378 0.05106
Cr2 0.03440 -0.00205 -0.00983
Ga1 0.02104 0.05326 0.04798
Ga2 0.01866 0.03931 -0.04050

S4 moved by -0.00750 -0.01299 0.00000
O1 0.01891 0.00585 0.01027
O2 -0.10701 -0.20706 0.21073
O3 -0.00423 0.01950 0.00954
O4 0.01140 0.00562 -0.00096
O5 0.00296 0.00991 -0.00115
O6 -0.19355 -0.06066 0.03879
O7 -0.01831 0.01241 -0.00916
O8 0.01306 0.00478 0.00209
O9 0.00104 -0.01197 -0.00549
O10 -0.00029 0.00425 -0.00611
O11 -0.00119 -0.00437 -0.00523
O12 0.00336 0.00044 0.00654
O13 -0.01590 0.00629 -0.00422
O14 0.01202 0.01471 -0.00251
O15 -0.01538 -0.48444 -0.02271
O16 -0.21444 -0.17136 -0.18294
O17 0.01716 0.00582 -0.00611
O18 -0.00597 0.02860 -0.01150
O19 -0.00375 -0.01370 0.00805
O20 -0.00998 0.01463 0.01173
O21 0.01292 0.00458 0.02098
O22 0.01311 -0.01521 0.01393
O23 0.00719 0.01365 0.00567
O24 -0.02320 0.00356 0.01377
S1 -0.02917 0.01168 -0.03012
S2 0.02063 0.01724 -0.00114
S3 0.01373 -0.02668 -0.00212
S4 0.56253 1.03165 -0.01090
S5 0.00802 -0.04490 0.00407
S6 -0.04288 -0.02091 -0.00348
Cr1 0.04127 -0.06390 -0.05425
Cr2 -0.03441 0.00250 0.01348
Ga1 -0.02096 -0.05316 -0.04747
Ga2 -0.01867 -0.03934 0.03797

S4 moved by 0.00696 0.00402 0.01266
O1 0.01405 0.00104 0.01877
O2 -0.00317 -0.06879 0.29645
O3 -0.00352 0.01568 0.01741
O4 -0.01020 0.00311 0.00192
O5 -0.00929 -0.00940 0.00239
O6 0.13634 0.00289 0.06755
O7 -0.01389 0.00697 -0.01044
O8 0.00208 0.00815 -0.00882
O9 0.01085 -0.01576 -0.01058
O10 -0.00032 0.00123 -0.00230
O11 0.00558 0.00177 0.00284
O12 -0.00987 0.00239 -0.00100
O13 0.01224 -0.00710 0.01006
O14 -0.01464 -0.01157 0.00972
O15 0.02478 0.17878 0.09813
O16 0.35198 0.16492 0.42812
O17 -0.02202 -0.01147 0.01196
O18 0.00808 -0.02911 0.01714
O19 0.01476 0.00319 -0.01845
O20 -0.00085 -0.00546 -0.01190
O21 -0.01188 -0.00075 -0.01918
O22 -0.01204 0.00342 -0.01465
O23 -0.00119 -0.00154 -0.00452
O24 0.02508 -0.00664 -0.02032
S1 0.01829 -0.01172 0.03229
S2 -0.03646 0.01270 0.02238
S3 0.01522 -0.00822 0.01984
S4 -0.53759 -0.33444 -0.97775
S5 0.00855 0.02276 -0.03676
S6 0.03157 0.01046 -0.03706
Cr1 -0.01330 0.03146 0.01341
Cr2 0.02063 0.00302 -0.00265
Ga1 0.02582 0.08604 0.07271
Ga2 -0.02567 -0.03801 0.03333

S4 moved by -0.00696 -0.00402 -0.01266
O1 -0.01084 -0.00394 -0.01199
O2 0.00492 0.07705 -0.30263
O3 0.00451 -0.01142 -0.01059
O4 0.00908 0.00721 -0.00595
O5 0.00088 0.00325 -0.00644
O6 -0.12392 -0.00721 -0.07092
O7 0.00182 -0.00053 0.00786
O8 0.00955 -0.00096 0.00627
O9 -0.01039 0.00197 0.00792
O10 -0.00003 -0.00610 0.00546
O11 -0.00115 0.00031 0.00030
O12 0.00567 0.00040 0.00430
O13 -0.00183 0.00016 -0.00711
O14 0.00344 0.00597 -0.00678
O15 -0.02252 -0.16833 -0.09335
O16 -0.31156 -0.14661 -0.38545
O17 0.02603 0.00934 -0.01608
O18 -0.00814 0.03343 -0.02116
O19 -0.00986 -0.00115 0.01128
O20 0.00018 0.00011 0.00465
O21 0.00766 0.00408 0.01213
O22 0.01543 -0.01619 0.01855
O23 0.01057 0.01074 0.00827
O24 -0.03764 0.01000 0.02401
S1 -0.02627 0.01292 -0.03136
S2 0.04138 -0.00627 -0.02123
S3 -0.01241 0.00070 -0.01874
S4 0.47786 0.30143 0.94139
S5 -0.01003 -0.01710 0.03747
S6 -0.02598 -0.01189 0.03792
Cr1 0.01353 -0.03143 -0.01620
Cr2 -0.02042 -0.00295 0.00579
Ga1 -0.02528 -0.08512 -0.07235
Ga2 0.02580 0.03813 -0.03520

Cr1 moved by 0.00696 0.00402 0.01266
O1 0.00342 -0.00347 0.01296
O2 -0.00374 -0.01145 0.01480
O3 -0.01855 0.01825 0.02392
O4 0.00171 0.00978 -0.00559
O5 -0.02967 -0.01253 -0.01120
O6 0.01738 -0.01327 -0.00851
O7 0.00763 -0.00394 -0.00747
O8 -0.01236 -0.00880 -0.00863
O9 -0.00061 -0.00582 -0.00367
O10 0.00101 0.00174 -0.01461
O11 0.00372 0.00154 -0.00276
O12 0.00275 -0.00429 -0.02443
O13 0.05325 0.03181 0.07413
O14 0.00334 -0.01837 0.03509
O15 -0.01679 0.01649 0.04012
O16 -0.00518 -0.00865 -0.01002
O17 0.00392 0.00052 -0.00577
O18 -0.01564 0.02012 -0.01842
O19 0.01299 0.01008 0.00030
O20 -0.00845 0.02265 0.01016
O21 0.05172 -0.00038 0.01687
O22 -0.01246 0.00881 -0.01783
O23 0.00083 -0.00298 -0.00789
O24 -0.00378 0.00175 -0.00319
S1 0.04579 0.00912 0.09026
S2 -0.00416 -0.00881 0.02598
S3 -0.01330 0.02018 0.05798
S4 -0.00820 0.05047 0.00461
S5 0.09200 -0.03714 0.00754
S6 -0.00711 0.00454 -0.01181
Cr1 -0.15539 -0.08991 -0.28231
Cr2 -0.00492 0.00227 0.02821
Ga1 0.01279 -0.00335 0.02342
Ga2 0.00609 0.00304 -0.02220

Cr1 moved by -0.00696 -0.00402 -0.01266
O1 -0.00046 0.00051 -0.00637
O2 -0.00034 0.01035 -0.00809
O3 0.01941 -0.01399 -0.01711
O4 -0.00287 0.00035 0.00157
O5 0.02126 0.00637 0.00709
O6 -0.00796 0.00912 0.00445
O7 -0.01960 0.01048 0.00492
O8 0.02400 0.01592 0.00605
O9 0.00096 -0.00769 0.00101
O10 -0.00146 -0.00654 0.01768
O11 0.00062 0.00047 0.00581
O12 -0.00672 0.00702 0.02766
O13 -0.03486 -0.03741 -0.06525
O14 -0.01486 0.01270 -0.03262
O15 0.01649 -0.00299 -0.03646
O16 0.00141 0.00641 0.00597
O17 -0.00017 -0.00274 0.00175
O18 0.01548 -0.01555 0.01420
O19 -0.00866 -0.00887 -0.00725
O20 0.00874 -0.02935 -0.01822
O21 -0.06296 0.00423 -0.02830
O22 0.01584 -0.02162 0.02162
O23 0.00851 0.01219 0.01155
O24 -0.00879 0.00178 0.00680
S1 -0.05485 -0.00767 -0.08983
S2 0.00954 0.01520 -0.02446
S3 0.01641 -0.02825 -0.05706
S4 0.00395 -0.05456 -0.00353
S5 -0.09258 0.04263 -0.00610
S6 0.01330 -0.00564 0.01301
Cr1 0.15504 0.08915 0.27812
Cr2 0.00503 -0.00215 -0.02508
Ga1 -0.01277 0.00334 -0.02374
Ga2 -0.00607 -0.00321 0.02022

Cr2 moved by 0.00696 0.00402 0.01266
O1 -0.00835 0.00443 -0.01288
O2 -0.00421 -0.00258 -0.00042
O3 -0.00315 -0.01379 -0.01607
O4 0.04367 0.00147 0.04237
O5 -0.01318 0.02787 0.03953
O6 0.00479 -0.00138 0.01354
O7 -0.01731 0.01159 -0.01487
O8 0.00695 0.00428 -0.00715
O9 -0.00430 -0.02638 -0.01574
O10 0.05903 -0.01538 0.03833
O11 -0.00056 0.05760 0.03523
O12 0.00853 0.00643 0.01286
O13 -0.01625 -0.00812 -0.00815
O14 0.00283 0.01492 -0.00523
O15 0.00114 0.00707 0.00027
O16 -0.00069 -0.00295 0.00157
O17 -0.00640 0.01088 0.00638
O18 -0.00776 -0.01861 0.00980
O19 0.00062 0.00523 -0.02791
O20 0.00337 -0.00250 -0.02266
O21 -0.00168 0.00429 -0.00704
O22 0.00193 -0.00612 0.00255
O23 0.01340 0.02053 0.00205
O24 -0.02586 -0.00250 -0.00059
S1 -0.01437 -0.00111 0.01839
S2 0.05748 0.04434 0.07610
S3 -0.00280 -0.05199 0.05425
S4 0.00257 0.00169 0.00466
S5 0.05839 0.06706 0.02678
S6 0.01132 -0.05547 0.01634
Cr1 -0.00065 -0.00542 0.02505
Cr2 -0.16007 -0.09248 -0.28465
Ga1 0.00773 0.00425 -0.02499
Ga2 0.00384 0.01287 0.02233

Cr2 moved by -0.00696 -0.00402 -0.01266
O1 0.01134 -0.00727 0.01950
O2 0.00032 0.00144 0.00697
O3 0.00412 0.01786 0.02277
O4 -0.04769 0.01171 -0.04849
O5 0.00431 -0.03893 -0.04650
O6 0.00435 -0.00316 -0.01687
O7 0.00529 -0.00521 0.01238
O8 0.00450 0.00287 0.00477
O9 0.00479 0.01274 0.01326
O10 -0.05642 0.00754 -0.03273
O11 0.00563 -0.04994 -0.02843
O12 -0.01178 -0.00318 -0.00995
O13 0.02676 0.00132 0.01116
O14 -0.01400 -0.02048 0.00817
O15 -0.00026 0.00528 0.00261
O16 -0.00314 0.00070 -0.00557
O17 0.01035 -0.01313 -0.01044
O18 0.00776 0.02320 -0.01388
O19 0.00432 -0.00334 0.02079
O20 -0.00415 -0.00267 0.01558
O21 -0.00242 -0.00102 0.00001
O22 0.00131 -0.00653 0.00123
O23 -0.00400 -0.01126 0.00168
O24 0.01310 0.00591 0.00432
S1 0.00635 0.00211 -0.01773
S2 -0.05227 -0.03697 -0.07449
S3 0.00605 0.04419 -0.05297
S4 -0.00694 -0.00557 -0.00384
S5 -0.06010 -0.06242 -0.02634
S6 -0.00593 0.05388 -0.01563
Cr1 0.00049 0.00540 -0.02824
Cr2 0.15945 0.09209 0.28656
Ga1 -0.00762 -0.00432 0.02468
Ga2 -0.00384 -0.01287 -0.02430

Ga1 moved by 0.00696 0.00402 0.01266
O1 0.00433 0.00031 0.00167
O2 -0.00534 0.00213 -0.01996
O3 0.00439 0.00321 -0.01671
O4 0.00168 0.00340 -0.00067
O5 0.00536 0.01494 -0.00217
O6 -0.01736 -0.00675 -0.00416
O7 -0.02672 -0.00245 -0.01128
O8 0.01233 0.02085 -0.00791
O9 0.00030 -0.00388 -0.00209
O10 -0.00728 -0.02520 0.01323
O11 0.00383 0.00112 0.00535
O12 -0.01385 0.01430 0.01133
O13 -0.00856 0.00685 -0.01161
O14 -0.00351 -0.00178 -0.00257
O15 -0.00308 -0.01672 -0.01329
O16 -0.01171 0.04018 0.01528
O17 0.00648 -0.00049 0.00295
O18 0.04402 -0.00508 0.01805
O19 0.00193 0.00063 -0.00744
O20 -0.00165 -0.02170 -0.02583
O21 -0.01484 0.00822 -0.02156
O22 0.03640 -0.01217 0.03615
O23 -0.00646 0.03398 0.03685
O24 -0.00724 0.00154 0.00966
S1 0.01144 -0.05925 0.01842
S2 0.00341 0.00410 0.00278
S3 0.05717 0.06576 0.02784
S4 0.05330 0.03981 0.07014
S5 -0.00451 -0.05096 0.05189
S6 -0.00906 -0.00048 0.01235
Cr1 0.00348 0.01273 0.02199
Cr2 0.00750 0.00454 -0.02320
Ga1 -0.11548 -0.06678 -0.21032
Ga2 -0.00069 -0.00492 0.02488

Ga1 moved by -0.00696 -0.00402 -0.01266
O1 -0.00135 -0.00329 0.00491
O2 0.00124 -0.00322 0.02669
O3 -0.00333 0.00085 0.02339
O4 -0.00268 0.00684 -0.00340
O5 -0.01381 -0.02112 -0.00187
O6 0.02697 0.00260 0.00014
O7 0.01462 0.00887 0.00869
O8 -0.00064 -0.01364 0.00536
O9 -0.00005 -0.00967 -0.00040
O10 0.00688 0.02027 -0.01013
O11 0.00044 0.00090 -0.00234
O12 0.00979 -0.01151 -0.00823
O13 0.01892 -0.01371 0.01449
O14 -0.00754 -0.00373 0.00539
O15 0.00381 0.02916 0.01617
O16 0.00733 -0.04742 -0.02248
O17 -0.00325 -0.00207 -0.00660
O18 -0.04650 0.01221 -0.02416
O19 0.00286 0.00134 0.00043
O20 0.00098 0.01650 0.01876
O21 0.01071 -0.00502 0.01452
O22 -0.03068 -0.00324 -0.03069
O23 0.01639 -0.01974 -0.03035
O24 -0.00496 0.00223 -0.00650
S1 -0.01936 0.06059 -0.01720
S2 0.00227 0.00210 -0.00173
S3 -0.05431 -0.07271 -0.02644
S4 -0.05741 -0.04477 -0.06963
S5 0.00279 0.05672 -0.05099
S6 0.01444 -0.00081 -0.01095
Cr1 -0.00350 -0.01274 -0.02517
Cr2 -0.00759 -0.00447 0.02647
Ga1 0.11567 0.06679 0.21071
Ga2 0.00086 0.00493 -0.02685

Ga2 moved by 0.00696 0.00402 0.01266
O1 0.04772 -0.00404 0.01560
O2 0.00228 0.00391 0.00380
O3 -0.00807 0.02370 0.01107
O4 -0.01773 0.02456 -0.02286
O5 -0.00859 -0.01449 -0.01277
O6 0.00823 -0.00181 -0.00567
O7 0.02281 0.03147 0.04885
O8 0.00913 -0.01092 0.02118
O9 -0.01486 -0.00149 0.02500
O10 -0.01674 0.01867 -0.01697
O11 -0.00207 -0.00904 -0.00697
O12 0.00194 0.00274 -0.00175
O13 0.01847 -0.01118 -0.00417
O14 -0.02665 -0.01572 -0.00617
O15 -0.00035 0.00959 0.00058
O16 0.00132 0.00142 -0.00430
O17 0.00481 -0.00604 -0.02801
O18 0.00157 0.00517 -0.01797
O19 -0.00043 -0.01151 0.00926
O20 -0.01966 0.01479 0.01730
O21 0.00294 -0.00010 0.00791
O22 0.00445 -0.00374 -0.00089
O23 -0.01941 -0.00392 -0.00785
O24 0.00309 -0.00791 -0.00339
S1 -0.01757 0.00160 -0.01298
S2 -0.00303 0.05308 0.00230
S3 0.09280 -0.04577 0.00846
S4 -0.01064 -0.01306 0.01650
S5 -0.01654 0.02988 0.05394
S6 0.05745 0.00143 0.08832
Cr1 0.00574 0.00379 -0.02279
Cr2 0.01308 -0.00309 0.02494
Ga1 -0.00472 0.00172 0.02576
Ga2 -0.11076 -0.06367 -0.20525

Ga2 moved by -0.00696 -0.00402 -0.01266
O1 -0.03836 0.00059 -0.00503
O2 -0.00598 -0.00448 0.00255
O3 0.00804 -0.01826 -0.00360
O4 0.01653 -0.01410 0.01874
O5 0.00020 0.00839 0.00879
O6 0.00119 -0.00246 0.00174
O7 -0.04213 -0.02588 -0.05642
O8 0.00268 0.01797 -0.02317
O9 0.01630 -0.01314 -0.02802
O10 0.01650 -0.02363 0.02021
O11 0.00637 0.01105 0.00999
O12 -0.00584 0.00006 0.00482
O13 -0.00816 0.00427 0.00713
O14 0.01542 0.01020 0.00911
O15 0.00116 0.00270 0.00242
O16 -0.00509 -0.00364 0.00034
O17 -0.00093 0.00387 0.02380
O18 -0.00156 -0.00072 0.01394
O19 0.00534 0.01345 -0.01638
O20 0.01913 -0.02019 -0.02456
O21 -0.00704 0.00334 -0.01490
O22 -0.00107 -0.00885 0.00461
O23 0.02881 0.01320 0.01165
O24 -0.01573 0.01135 0.00713
S1 0.00905 -0.00064 0.01397
S2 0.00839 -0.04661 -0.00118
S3 -0.09078 0.03819 -0.00776
S4 0.00652 0.00915 -0.01604
S5 0.01491 -0.02412 -0.05307
S6 -0.05096 -0.00308 -0.08680
Cr1 -0.00574 -0.00362 0.01963
Cr2 -0.01306 0.00312 -0.02169
Ga1 0.00458 -0.00185 -0.02598
Ga2 0.11135 0.06439 0.20404
```

### The modes' shifts

Each relaxed mode's eigenvector was applied to the two cells' dynamical matrices, which gives its frequency in each to first order and keeps the modes paired. The bulk modulus from the two cells is 1.6380/0.02400 = 68.3 GPa. For the highest mode the slope is (1277.69 − 1271.57)/1.6380 = 3.73 cm⁻¹ per GPa, and its Grüneisen parameter, the modulus times the slope over the frequency, is 68.3 × 3.73/1275.0 = 0.20. An error bar is half the difference between the slopes from squeezing and from stretching, so it holds both the noise and the curvature.

| cm⁻¹ | Symmetry | Squeezed | Stretched | Slope (cm⁻¹ per GPa) | Grüneisen parameter | Kinetic energy and motion |
| --- | --- | --- | --- | --- | --- | --- |
| 83.83 | E | 84.17 | 83.47 | 0.43 ± 0.02 | 0.35 | O 87%; turns SO₄ groups |
| 106.98 | E | 106.63 | 107.32 | -0.42 ± 0.02 | -0.27 | O 83%; turns SO₄ groups |
| 120.95 | A | 120.23 | 122.12 | -1.15 ± 0.27 | -0.65 | O 84%; turns SO₄ groups |
| 123.26 | E | 122.78 | 123.52 | -0.45 ± 0.15 | -0.25 | O 69%, S 20%; shifts SO₄ groups |
| 127.01 | A | 127.51 | 126.92 | 0.36 ± 0.26 | 0.19 | O 68%, Ga 22%; turns SO₄ groups |
| 156.02 | E | 157.11 | 155.27 | 1.12 ± 0.21 | 0.49 | O 57%, Ga 31% |
| 156.81 | A | 158.01 | 155.65 | 1.44 ± 0.03 | 0.63 | O 48%, Ga 31%, S 21%; shifts SO₄ groups |
| 164.41 | A | 164.95 | 163.89 | 0.65 ± 0.02 | 0.27 | O 57%, S 22%; shifts SO₄ groups |
| 167.43 | E | 168.38 | 166.79 | 0.97 ± 0.19 | 0.40 | O 73% |
| 178.80 | E | 180.15 | 177.62 | 1.54 ± 0.12 | 0.59 | O 43%, Ga 33%, S 15% |
| 180.63 | A | 182.92 | 178.54 | 2.68 ± 0.13 | 1.01 | O 60%, S 25%; shifts SO₄ groups |
| 190.32 | E | 190.58 | 190.22 | 0.22 ± 0.10 | 0.08 | O 78%; turns SO₄ groups |
| 203.36 | E | 207.07 | 199.85 | 4.41 ± 0.15 | 1.48 | O 72%, S 16% |
| 203.52 | A | 206.35 | 200.77 | 3.41 ± 0.07 | 1.14 | O 70%, Ga 21% |
| 215.67 | A | 218.11 | 213.61 | 2.75 ± 0.24 | 0.87 | O 83%; turns SO₄ groups |
| 226.62 | E | 229.54 | 224.06 | 3.34 ± 0.24 | 1.01 | O 74% |
| 234.37 | A | 239.62 | 229.45 | 6.21 ± 0.23 | 1.81 | O 79% |
| 239.41 | A | 245.89 | 233.42 | 7.61 ± 0.32 | 2.17 | O 84%; turns SO₄ groups |
| 261.94 | E | 266.15 | 257.91 | 5.03 ± 0.13 | 1.31 | O 73% |
| 264.81 | A | 269.39 | 260.52 | 5.42 ± 0.20 | 1.40 | O 69%, Cr 16% |
| 276.46 | E | 280.07 | 273.06 | 4.28 ± 0.15 | 1.06 | O 82% |
| 291.33 | A | 295.82 | 287.01 | 5.38 ± 0.13 | 1.26 | O 69%, S 17% |
| 291.94 | E | 295.92 | 288.09 | 4.78 ± 0.09 | 1.12 | O 60%, Ga 18% |
| 301.41 | A | 304.77 | 298.03 | 4.12 ± 0.01 | 0.93 | O 57%, Ga 26%, S 16% |
| 308.35 | E | 313.54 | 303.34 | 6.23 ± 0.14 | 1.38 | O 54%, Ga 37% |
| 325.14 | A | 327.81 | 322.48 | 3.26 ± 0.02 | 0.68 | O 72%, S 19%; shifts SO₄ groups |
| 346.10 | A | 349.82 | 342.42 | 4.52 ± 0.04 | 0.89 | O 50%, Cr 41% |
| 350.82 | E | 354.64 | 347.00 | 4.67 ± 0.03 | 0.91 | O 54%, Cr 35% |
| 358.78 | A | 362.04 | 355.46 | 4.02 ± 0.02 | 0.76 | O 55%, Cr 37% |
| 372.75 | E | 377.20 | 368.34 | 5.41 ± 0.04 | 0.99 | Cr 51%, O 43% |
| 438.54 | E | 440.59 | 436.54 | 2.47 ± 0.05 | 0.38 | O 96%; bends SO₄ groups |
| 457.13 | E | 459.50 | 454.91 | 2.80 ± 0.10 | 0.42 | O 94%; bends SO₄ groups |
| 462.37 | A | 464.85 | 459.97 | 2.98 ± 0.06 | 0.44 | O 95%; bends SO₄ groups |
| 468.77 | E | 472.20 | 465.32 | 4.20 ± 0.01 | 0.61 | O 96%; bends SO₄ groups |
| 473.01 | A | 475.26 | 470.81 | 2.71 ± 0.05 | 0.39 | O 88%; bends SO₄ groups |
| 475.93 | A | 479.86 | 471.99 | 4.80 ± 0.02 | 0.69 | O 97%; bends SO₄ groups |
| 487.76 | E | 491.99 | 483.53 | 5.17 ± 0.02 | 0.72 | O 91%; bends SO₄ groups |
| 493.95 | A | 498.34 | 489.56 | 5.36 ± 0.03 | 0.74 | O 89%; bends SO₄ groups |
| 589.00 | E | 590.67 | 587.36 | 2.02 ± 0.03 | 0.23 | O 69%, S 30%; bends SO₄ groups |
| 595.20 | E | 597.11 | 593.34 | 2.30 ± 0.05 | 0.26 | O 69%, S 29%; bends SO₄ groups |
| 603.06 | A | 604.96 | 601.14 | 2.33 ± 0.01 | 0.26 | O 68%, S 28%; bends SO₄ groups |
| 606.81 | A | 608.84 | 604.79 | 2.47 ± 0.02 | 0.28 | O 71%, S 28%; bends SO₄ groups |
| 624.41 | E | 628.02 | 620.89 | 4.35 ± 0.07 | 0.48 | O 70%, S 27%; bends SO₄ groups |
| 624.80 | A | 628.16 | 621.51 | 4.06 ± 0.06 | 0.44 | O 72%, S 28%; bends SO₄ groups |
| 629.84 | E | 633.46 | 626.26 | 4.39 ± 0.04 | 0.48 | O 73%, S 23%; bends SO₄ groups |
| 633.31 | A | 637.13 | 629.50 | 4.65 ± 0.03 | 0.50 | O 70%, S 24%; bends SO₄ groups |
| 660.47 | A | 663.18 | 657.71 | 3.34 ± 0.03 | 0.34 | O 70%, S 30%; bends SO₄ groups |
| 664.54 | E | 667.36 | 661.66 | 3.48 ± 0.03 | 0.36 | O 71%, S 27%; bends SO₄ groups |
| 679.37 | E | 682.47 | 676.19 | 3.84 ± 0.04 | 0.39 | O 71%, S 24%; bends SO₄ groups |
| 686.60 | A | 689.72 | 683.38 | 3.87 ± 0.05 | 0.38 | O 71%, S 22%; bends SO₄ groups |
| 1055.73 | E | 1058.09 | 1052.76 | 3.26 ± 0.36 | 0.21 | O 92%; stretches S–O |
| 1061.79 | E | 1064.24 | 1058.81 | 3.31 ± 0.33 | 0.21 | O 94%; stretches S–O |
| 1062.57 | A | 1064.66 | 1059.86 | 2.93 ± 0.38 | 0.19 | O 93%; stretches S–O |
| 1077.39 | A | 1079.67 | 1074.56 | 3.12 ± 0.32 | 0.20 | O 95%; stretches S–O |
| 1089.81 | E | 1093.60 | 1085.35 | 5.04 ± 0.40 | 0.32 | O 63%, S 37%; stretches S–O out of phase |
| 1100.21 | E | 1103.49 | 1096.10 | 4.51 ± 0.50 | 0.28 | O 62%, S 38%; stretches S–O out of phase |
| 1113.31 | A | 1116.38 | 1109.46 | 4.23 ± 0.47 | 0.26 | O 66%, S 34%; stretches S–O out of phase |
| 1117.65 | E | 1120.81 | 1113.71 | 4.33 ± 0.47 | 0.26 | O 60%, S 40%; stretches S–O out of phase |
| 1126.63 | A | 1129.75 | 1122.77 | 4.26 ± 0.45 | 0.26 | O 59%, S 41%; stretches S–O out of phase |
| 1135.01 | E | 1138.90 | 1130.41 | 5.18 ± 0.42 | 0.31 | O 61%, S 39%; stretches S–O out of phase |
| 1140.56 | E | 1144.84 | 1135.52 | 5.69 ± 0.45 | 0.34 | O 60%, S 40%; stretches S–O out of phase |
| 1161.34 | E | 1165.91 | 1156.04 | 6.02 ± 0.43 | 0.35 | O 59%, S 41%; stretches S–O out of phase |
| 1162.33 | A | 1166.36 | 1157.52 | 5.40 ± 0.47 | 0.32 | O 59%, S 41%; stretches S–O out of phase |
| 1238.55 | A | 1241.03 | 1235.33 | 3.48 ± 0.45 | 0.19 | O 63%, S 37%; stretches S–O out of phase |
| 1272.28 | A | 1275.17 | 1268.69 | 3.95 ± 0.42 | 0.21 | O 62%, S 38%; stretches S–O out of phase |
| 1274.96 | A | 1277.69 | 1271.57 | 3.73 ± 0.39 | 0.20 | O 60%, S 40%; stretches S–O out of phase |

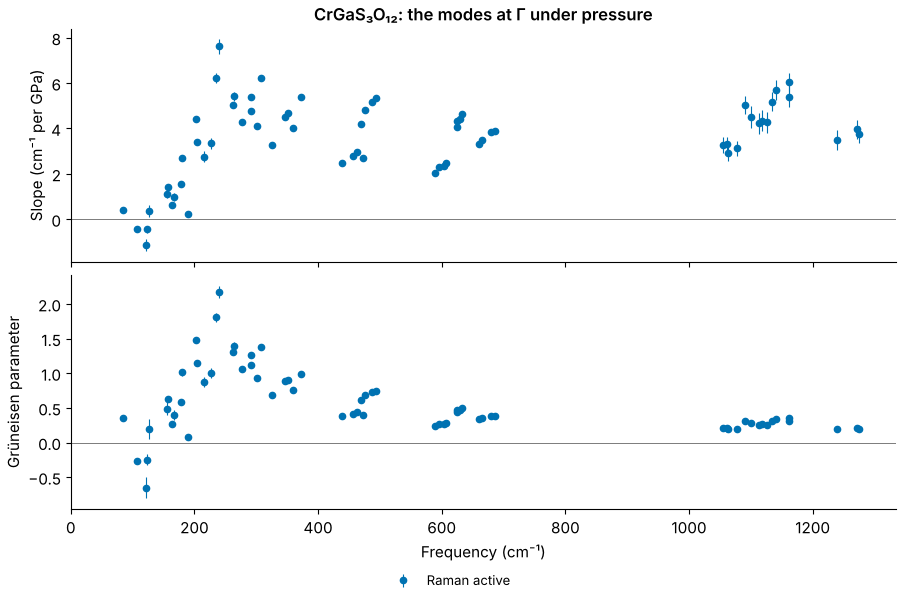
The slope with pressure (top) and the Grüneisen parameter (bottom) of each mode at Γ of ordering F1-3 (R3). An error bar is half the difference between the slopes from squeezing and from stretching.

The error bars are numerical, and rounded up. They leave out the functional's own error, which is usually the larger, and all effects of temperature.

```
Our DFT code, r²SCAN+rVV10+U with spin, the forces in the squeezed cell: 34 atoms (R-3 at rest), 4×4×3 k-points, 500 eV, 7 s (median of 35 runs) on one NVIDIA GB200 GPU
Our DFT code, r²SCAN+rVV10+U with spin, the forces in the stretched cell: 34 atoms (R-3 at rest), 4×4×3 k-points, 500 eV, 7 s (median of 35 runs) on one NVIDIA GB200 GPU
```

## Thermal expansion and heat capacity of polymorph F1

The phonons here are calculated in the learned interatomic potential that was used for the structure search.

A harmonic crystal doesn't expand. A real one does because its frequencies change with strain, so that straining it can lower the phonons' free energy at the cost of some elastic energy. Two routes are taken. The first expands to first order about the static structure, which gives every direction. The second finds the least of the free energy over several volumes, which also gives the bulk modulus against temperature, but it keeps the static shape of the cell at each volume. Neither includes the change of frequency that the phonons' own amplitudes bring.

Polymorph F1 is an ensemble of orderings. The values are for ordering F1-1 (R-3, 34 atoms) and ordering F1-3 (P1, 34 atoms), which stand for 51% and 45% of its weight at 300 K, each for itself and for any uncalculated orderings that are assigned to it. Its values are their averages with those weights, scaled to add up to one, at every temperature, and a spread is their weighted standard deviation. Each is a periodic ordering, so disorder within a crystal isn't included.

### Ordering F1-1

The ordering (R-3, 34 atoms) was taken from DFT and relaxed again in the learned potential, since phonons need a structure at rest in the forces that are used. Its volume went from 12.080 to 12.089 Å³ per atom, a change of 0.1%, and the furthest that an atom moved within the cell was 0.032 Å. The conventional cell is then a = 8.064, b = 8.064 and c = 21.896 Å, with α = 90.0°, β = 90.0° and γ = 120.0°.

The force constants come from moving each of the 34 atoms of the primitive cell by ±0.02 Å along three axes, in a supercell of 3162 atoms. On a mesh of 8×8×8 wave vectors, which avoids Γ, the frequencies reach 39.94 THz and average 16.39 THz. The lowest is 0.38 THz, so none is imaginary.

The mesh's modes are spread as follows, per atom of the crystal. Each mode is divided among the elements by their shares of its kinetic energy.

| Frequency (THz) | All | O | S | Cr | Ga |
| --- | --- | --- | --- | --- | --- |
| 0.00 to 1.33 | 0.0060 | 0.0029 | 0.0013 | 0.0007 | 0.0010 |
| 1.33 to 2.66 | 0.1099 | 0.0747 | 0.0161 | 0.0080 | 0.0111 |
| 2.66 to 3.99 | 0.1860 | 0.1218 | 0.0282 | 0.0132 | 0.0229 |
| 3.99 to 5.33 | 0.2091 | 0.1359 | 0.0307 | 0.0097 | 0.0329 |
| 5.33 to 6.66 | 0.2537 | 0.1792 | 0.0288 | 0.0129 | 0.0328 |
| 6.66 to 7.99 | 0.1916 | 0.1477 | 0.0171 | 0.0142 | 0.0126 |
| 7.99 to 9.32 | 0.1643 | 0.1137 | 0.0199 | 0.0087 | 0.0220 |
| 9.32 to 10.65 | 0.1623 | 0.0895 | 0.0149 | 0.0292 | 0.0286 |
| 10.65 to 11.98 | 0.1275 | 0.0614 | 0.0086 | 0.0525 | 0.0050 |
| 11.98 to 13.31 | 0.0013 | 0.0006 | 0.0001 | 0.0005 | 0.0001 |
| 13.31 to 14.64 | 0.2255 | 0.2169 | 0.0046 | 0.0023 | 0.0017 |
| 14.64 to 15.98 | 0.1274 | 0.1127 | 0.0020 | 0.0123 | 0.0003 |
| 17.31 to 18.64 | 0.1181 | 0.0809 | 0.0350 | 0.0011 | 0.0011 |
| 18.64 to 19.97 | 0.2348 | 0.1672 | 0.0610 | 0.0047 | 0.0019 |
| 19.97 to 21.30 | 0.1765 | 0.1231 | 0.0461 | 0.0055 | 0.0018 |
| 31.95 to 33.28 | 0.1765 | 0.1568 | 0.0188 | 0.0004 | 0.0004 |
| 33.28 to 34.61 | 0.2439 | 0.1597 | 0.0837 | 0.0004 | 0.0001 |
| 34.61 to 35.95 | 0.1459 | 0.0884 | 0.0573 | 0.0001 | 0.0001 |
| 35.95 to 37.28 | 0.0234 | 0.0139 | 0.0095 | 0.0000 | 0.0000 |
| 37.28 to 38.61 | 0.0573 | 0.0343 | 0.0230 | 0.0000 | 0.0000 |
| 38.61 to 39.94 | 0.0588 | 0.0363 | 0.0225 | 0.0000 | 0.0000 |

#### Heat capacity and entropy

With x = hν/kT, a mode adds k·x²eˣ/(eˣ − 1)² to the heat capacity, k[x/(eˣ − 1) − ln(1 − e⁻ˣ)] to the entropy, and hν/2 + kT ln(1 − e⁻ˣ) to the free energy. These are averaged over the mesh, and given per atom. The mean square frequency is 401.01 THz², which corresponds to a Debye temperature of (h/k)·√(5⟨ν²⟩/3) = 1241 K.

| T (K) | Free energy (meV) | Energy (meV) | Entropy (k) | Cv (k) | Cv (J/(g K)) |
| --- | --- | --- | --- | --- | --- |
| 0 | 101.68 | 101.68 | 0.0000 | 0.0000 | 0.0000 |
| 30 | 101.66 | 101.74 | 0.0303 | 0.0882 | 0.0304 |
| 40 | 101.62 | 101.85 | 0.0663 | 0.1686 | 0.0581 |
| 50 | 101.54 | 102.03 | 0.1137 | 0.2603 | 0.0898 |
| 75 | 101.14 | 102.85 | 0.2647 | 0.5003 | 0.1725 |
| 100 | 100.39 | 104.18 | 0.4398 | 0.7241 | 0.2497 |
| 125 | 99.24 | 105.95 | 0.6233 | 0.9236 | 0.3185 |
| 150 | 97.70 | 108.14 | 0.8076 | 1.1009 | 0.3796 |
| 200 | 93.44 | 113.55 | 1.1669 | 1.3998 | 0.4827 |
| 250 | 87.67 | 120.12 | 1.5061 | 1.6413 | 0.5660 |
| 300 | 80.49 | 127.63 | 1.8235 | 1.8409 | 0.6348 |
| 350 | 71.99 | 135.94 | 2.1202 | 2.0074 | 0.6922 |
| 400 | 62.25 | 144.89 | 2.3976 | 2.1467 | 0.7403 |
| 450 | 51.35 | 154.40 | 2.6574 | 2.2631 | 0.7804 |
| 500 | 39.37 | 164.37 | 2.9010 | 2.3603 | 0.8139 |
| 600 | 12.42 | 185.39 | 3.3454 | 2.5097 | 0.8655 |
| 700 | −18.14 | 207.50 | 3.7406 | 2.6158 | 0.9020 |
| 800 | −51.93 | 230.39 | 4.0952 | 2.6925 | 0.9285 |
| 900 | −88.62 | 253.85 | 4.4158 | 2.7492 | 0.9480 |
| 1000 | −127.95 | 277.73 | 4.7078 | 2.7921 | 0.9628 |

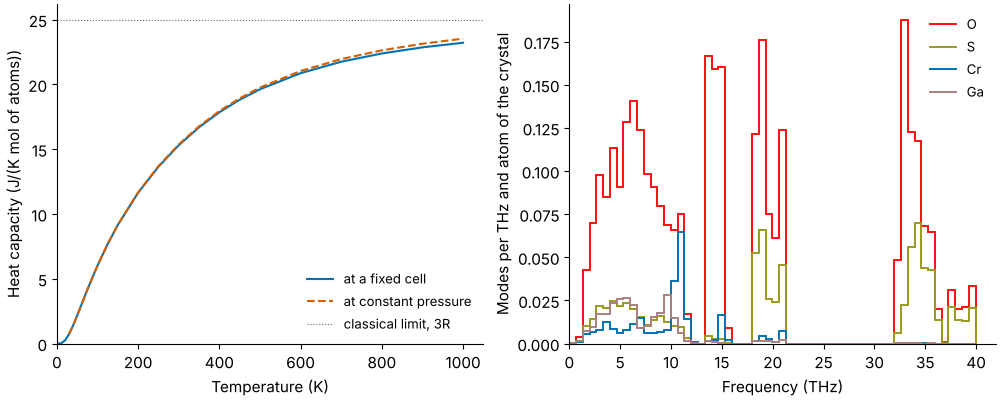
The lattice's heat capacity in ordering F1-1 (left), and the density of the phonons from which it comes, divided among the elements by their shares of each mode's kinetic energy (right).

#### Stiffness

The cell was strained by ±0.6% in each of the six Voigt directions, with shears as engineering strains, and its atoms were relaxed each time. x, y and z are the Cartesian axes in which the conventional cell's unit vectors are a = (−0.500, −0.866, 0.000), b = (−0.500, 0.866, 0.000), c = (0.000, 0.000, −1.000). Stresses are in GPa, and positive in tension.

| Strain | xx | yy | zz | yz | xz | xy | Energy (meV/atom) | Largest shift (Å) |
| --- | --- | --- | --- | --- | --- | --- | --- | --- |
| +xx | 0.745 | 0.121 | 0.301 | −0.047 | 0.039 | 0.000 | 0.170 | 0.019 |
| −xx | −0.756 | −0.128 | −0.310 | 0.045 | −0.040 | 0.000 | 0.172 | 0.019 |
| +yy | 0.122 | 0.744 | 0.301 | 0.044 | −0.039 | 0.000 | 0.170 | 0.019 |
| −yy | −0.127 | −0.757 | −0.310 | −0.048 | 0.041 | 0.000 | 0.172 | 0.019 |
| +zz | 0.298 | 0.298 | 0.696 | 0.000 | 0.000 | 0.000 | 0.160 | 0.015 |
| −zz | −0.314 | −0.314 | −0.717 | 0.000 | 0.000 | 0.000 | 0.163 | 0.014 |
| +yz | −0.043 | 0.046 | 0.004 | 0.297 | 0.000 | −0.040 | 0.069 | 0.024 |
| −yz | 0.049 | −0.046 | 0.003 | −0.304 | 0.000 | 0.040 | 0.070 | 0.024 |
| +xz | 0.039 | −0.037 | 0.004 | 0.003 | 0.301 | −0.046 | 0.069 | 0.025 |
| −xz | −0.040 | 0.043 | 0.004 | 0.003 | −0.300 | 0.046 | 0.069 | 0.026 |
| +xy | −0.001 | 0.001 | 0.000 | −0.038 | −0.046 | 0.313 | 0.072 | 0.009 |
| −xy | −0.001 | 0.001 | 0.000 | 0.041 | 0.046 | −0.313 | 0.072 | 0.009 |

Each column of the stiffness is the difference between two such stresses over 0.012. So C₁₁ = (0.745 − (−0.756))/0.012 = 125.1 GPa. Making the matrix symmetric and giving it the relaxed structure's symmetry changes no entry by more than 0.1 GPa.

| C (GPa) | xx | yy | zz | yz | xz | xy |
| --- | --- | --- | --- | --- | --- | --- |
| xx | 125.1 | 20.7 | 51.0 | −7.7 | 6.6 | 0.0 |
| yy | 20.7 | 125.1 | 51.0 | 7.7 | −6.6 | 0.0 |
| zz | 51.0 | 51.0 | 117.8 | 0.0 | 0.0 | 0.0 |
| yz | −7.7 | 7.7 | 0.0 | 50.1 | 0.0 | −6.6 |
| xz | 6.6 | −6.6 | 0.0 | 0.0 | 50.1 | −7.7 |
| xy | 0.0 | 0.0 | 0.0 | −6.6 | −7.7 | 52.2 |

Its least eigenvalue is 40.9 GPa, so it resists every strain. Its inverse is the compliance S, and one over the sum of S's upper left nine entries is the static bulk modulus under even pressure, 67.5 GPa.

#### Grüneisen parameters

The force constants were calculated again in each of the twelve strained cells. A mode with eigenvector e and angular frequency ω then has γᵢ = −⟨e|∂D/∂εᵢ|e⟩/(2ω²) = −∂ln ω/∂εᵢ, where D is the dynamical matrix, and its volume parameter is the mean of γ along x, y and z. The optical modes at Γ are these. Each tensor is given the relaxed structure's symmetry, since a supercell can have less. Modes within 0.005 THz share their mean. No separate long-range electric term is added to the phonons, so the splitting of longitudinal from transverse optical modes is missing at Γ and rough near it.

| Mode | THz | Mostly | γ xx | γ yy | γ zz | γ volume |
| --- | --- | --- | --- | --- | --- | --- |
| 4 | 2.43 | O 87% | 1.91 | 1.91 | −3.76 | 0.02 |
| 5 | 2.43 | O 87% | 1.91 | 1.91 | −3.76 | 0.02 |
| 6 | 3.27 | O 82% | 0.18 | 0.18 | −1.69 | −0.44 |
| 7 | 3.28 | O 82% | 0.08 | 0.08 | −1.84 | −0.56 |
| 8 | 3.81 | O 84% | −1.29 | −1.29 | 0.81 | −0.59 |
| 9 | 3.85 | O 66% | −0.26 | −0.26 | −0.27 | −0.27 |
| 10 | 3.85 | O 66% | −0.26 | −0.26 | −0.27 | −0.27 |
| 11 | 3.89 | O 75% | 0.43 | 0.43 | −0.45 | 0.14 |
| 12 | 4.59 | Ga 54% | 0.46 | 0.46 | −0.69 | 0.08 |
| 13 | 4.72 | O 62% | 1.11 | 1.11 | 0.16 | 0.79 |
| 14 | 4.89 | O 67% | 1.24 | 1.24 | −0.15 | 0.78 |
| 15 | 4.90 | O 66% | 1.24 | 1.24 | −0.15 | 0.78 |
| 16 | 4.94 | O 63% | 0.22 | 0.22 | 0.53 | 0.32 |
| 17 | 4.94 | O 62% | 0.22 | 0.22 | 0.53 | 0.32 |
| 18 | 5.51 | O 46% | 0.33 | 0.33 | 0.39 | 0.35 |
| 19 | 5.51 | O 46% | 0.33 | 0.33 | 0.39 | 0.35 |
| 20 | 5.53 | O 66% | 1.55 | 1.55 | −0.15 | 0.99 |
| 21 | 5.75 | O 81% | −0.11 | −0.11 | 0.70 | 0.16 |
| 22 | 5.76 | O 81% | −0.06 | −0.06 | 0.77 | 0.21 |
| 23 | 6.12 | O 72% | 1.52 | 1.52 | 2.93 | 1.99 |
| 24 | 6.12 | O 72% | 1.52 | 1.52 | 2.93 | 1.99 |
| 25 | 6.14 | O 75% | 1.22 | 1.22 | 0.60 | 1.01 |
| 26 | 6.15 | O 79% | 0.92 | 0.92 | 0.18 | 0.68 |
| 27 | 6.92 | O 76% | 0.91 | 0.91 | 0.81 | 0.88 |
| 28 | 6.93 | O 76% | 0.91 | 0.91 | 0.81 | 0.88 |
| 29 | 7.09 | O 87% | 2.33 | 2.33 | 4.23 | 2.97 |
| 30 | 7.39 | O 89% | 1.78 | 1.78 | 0.44 | 1.33 |
| 31 | 7.94 | O 60% | 1.82 | 1.82 | 0.85 | 1.50 |
| 32 | 8.03 | O 74% | 1.26 | 1.26 | 0.95 | 1.16 |
| 33 | 8.03 | O 74% | 1.26 | 1.26 | 0.95 | 1.16 |
| 34 | 8.38 | O 86% | 1.10 | 1.10 | 1.23 | 1.14 |
| 35 | 8.38 | O 86% | 1.10 | 1.10 | 1.23 | 1.14 |
| 36 | 8.53 | O 54% | 1.21 | 1.21 | 1.31 | 1.24 |
| 37 | 8.53 | O 54% | 1.21 | 1.21 | 1.31 | 1.24 |
| 38 | 8.95 | O 72% | 0.86 | 0.86 | 0.54 | 0.75 |
| 39 | 9.64 | O 49% | 1.09 | 1.09 | 1.38 | 1.19 |
| 40 | 9.65 | O 51% | 1.09 | 1.09 | 1.38 | 1.19 |
| 41 | 9.65 | O 51% | 1.09 | 1.09 | 1.38 | 1.19 |
| 42 | 10.00 | O 74% | 0.51 | 0.51 | 0.61 | 0.54 |
| 43 | 10.55 | O 51% | 0.61 | 0.61 | 0.81 | 0.67 |
| 44 | 10.66 | O 47% | 0.94 | 0.94 | 1.18 | 1.02 |
| 45 | 10.80 | O 53% | 0.76 | 0.76 | 1.17 | 0.89 |
| 46 | 10.80 | O 53% | 0.76 | 0.76 | 1.17 | 0.89 |
| 47 | 10.97 | O 47% | 0.87 | 0.87 | 1.12 | 0.95 |
| 48 | 10.98 | O 47% | 0.87 | 0.87 | 1.12 | 0.95 |
| 49 | 13.42 | O 97% | 0.45 | 0.45 | 0.10 | 0.33 |
| 50 | 13.42 | O 97% | 0.45 | 0.45 | 0.10 | 0.33 |
| 51 | 13.99 | O 95% | 0.37 | 0.37 | 0.41 | 0.38 |
| 52 | 14.00 | O 95% | 0.37 | 0.37 | 0.41 | 0.38 |
| 53 | 14.14 | O 94% | 0.45 | 0.45 | 0.07 | 0.33 |
| 54 | 14.29 | O 97% | 0.44 | 0.44 | 0.18 | 0.36 |
| 55 | 14.48 | O 94% | 0.67 | 0.67 | 0.65 | 0.66 |
| 56 | 14.48 | O 94% | 0.67 | 0.67 | 0.65 | 0.66 |
| 57 | 14.65 | O 97% | 0.65 | 0.65 | 0.65 | 0.65 |
| 58 | 15.02 | O 89% | 0.70 | 0.70 | 0.79 | 0.73 |
| 59 | 15.02 | O 89% | 0.70 | 0.70 | 0.79 | 0.73 |
| 60 | 15.28 | O 86% | 0.77 | 0.77 | 0.62 | 0.72 |
| 61 | 18.18 | O 69% | 0.23 | 0.23 | 0.12 | 0.20 |
| 62 | 18.19 | O 69% | 0.23 | 0.23 | 0.12 | 0.20 |
| 63 | 18.34 | O 69% | 0.24 | 0.24 | 0.27 | 0.25 |
| 64 | 18.34 | O 69% | 0.24 | 0.24 | 0.27 | 0.25 |
| 65 | 18.70 | O 65% | 0.39 | 0.39 | 0.13 | 0.30 |
| 66 | 18.74 | O 73% | 0.26 | 0.26 | 0.12 | 0.21 |
| 67 | 19.16 | O 69% | 0.46 | 0.46 | 0.44 | 0.45 |
| 68 | 19.16 | O 69% | 0.46 | 0.46 | 0.45 | 0.45 |
| 69 | 19.22 | O 71% | 0.41 | 0.41 | 0.42 | 0.42 |
| 70 | 19.39 | O 71% | 0.51 | 0.51 | 0.40 | 0.47 |
| 71 | 19.40 | O 73% | 0.51 | 0.51 | 0.39 | 0.47 |
| 72 | 19.40 | O 73% | 0.51 | 0.51 | 0.39 | 0.47 |
| 73 | 20.38 | O 69% | 0.29 | 0.29 | 0.38 | 0.32 |
| 74 | 20.46 | O 70% | 0.31 | 0.31 | 0.40 | 0.34 |
| 75 | 20.46 | O 70% | 0.31 | 0.31 | 0.40 | 0.34 |
| 76 | 20.97 | O 70% | 0.30 | 0.30 | 0.52 | 0.37 |
| 77 | 20.97 | O 70% | 0.30 | 0.30 | 0.52 | 0.37 |
| 78 | 21.12 | O 70% | 0.30 | 0.30 | 0.45 | 0.35 |
| 79 | 32.66 | O 88% | 0.13 | 0.13 | 0.34 | 0.20 |
| 80 | 32.66 | O 88% | 0.13 | 0.13 | 0.34 | 0.20 |
| 81 | 32.67 | O 88% | 0.13 | 0.13 | 0.40 | 0.22 |
| 82 | 32.67 | O 88% | 0.13 | 0.13 | 0.40 | 0.22 |
| 83 | 32.74 | O 91% | 0.12 | 0.12 | 0.23 | 0.16 |
| 84 | 33.13 | O 83% | 0.12 | 0.12 | 0.44 | 0.22 |
| 85 | 33.50 | O 69% | 0.23 | 0.23 | 0.32 | 0.26 |
| 86 | 33.50 | O 69% | 0.23 | 0.23 | 0.32 | 0.26 |
| 87 | 33.59 | O 68% | 0.23 | 0.23 | 0.29 | 0.25 |
| 88 | 33.59 | O 68% | 0.23 | 0.23 | 0.29 | 0.25 |
| 89 | 33.98 | O 75% | 0.21 | 0.21 | 0.15 | 0.19 |
| 90 | 34.23 | O 60% | 0.26 | 0.26 | 0.28 | 0.27 |
| 91 | 34.24 | O 60% | 0.26 | 0.26 | 0.28 | 0.26 |
| 92 | 34.36 | O 61% | 0.27 | 0.27 | 0.32 | 0.29 |
| 93 | 34.36 | O 61% | 0.28 | 0.28 | 0.32 | 0.29 |
| 94 | 34.63 | O 66% | 0.24 | 0.24 | 0.17 | 0.22 |
| 95 | 35.52 | O 61% | 0.24 | 0.24 | 0.42 | 0.30 |
| 96 | 35.52 | O 61% | 0.24 | 0.24 | 0.42 | 0.30 |
| 97 | 35.63 | O 59% | 0.31 | 0.31 | 0.41 | 0.34 |
| 98 | 35.64 | O 59% | 0.31 | 0.31 | 0.41 | 0.34 |
| 99 | 36.15 | O 59% | 0.27 | 0.27 | 0.36 | 0.30 |
| 100 | 37.60 | O 62% | 0.13 | 0.13 | 0.24 | 0.16 |
| 101 | 39.30 | O 61% | 0.17 | 0.17 | 0.10 | 0.15 |
| 102 | 39.37 | O 63% | 0.15 | 0.15 | 0.32 | 0.20 |

Over the whole mesh, with the branches numbered by frequency at each wave vector:

| Branch | Range (THz) | Mean γ | Its standard deviation | Heat capacity at 300 K (k) | Mostly |
| --- | --- | --- | --- | --- | --- |
| 1 | 0.38 to 2.01 | −2.67 | 1.29 | 0.994 | O 65% |
| 2 | 0.48 to 2.29 | −1.53 | 0.97 | 0.992 | O 65% |
| 3 | 0.75 to 2.61 | −1.13 | 0.90 | 0.990 | O 69% |
| 4 | 2.24 to 2.81 | −0.52 | 0.51 | 0.986 | O 68% |
| 5 | 2.45 to 3.05 | −0.12 | 0.39 | 0.983 | O 68% |
| 6 | 2.75 to 3.21 | 0.12 | 0.53 | 0.981 | O 69% |
| 7 | 3.08 to 3.40 | 0.03 | 0.39 | 0.978 | O 69% |
| 8 | 3.23 to 3.72 | 0.18 | 0.45 | 0.976 | O 67% |
| 9 | 3.33 to 3.93 | 0.37 | 0.38 | 0.973 | O 63% |
| 10 | 3.44 to 4.13 | 0.58 | 0.36 | 0.970 | O 61% |
| 11 | 3.80 to 4.29 | 0.43 | 0.23 | 0.966 | O 61% |
| 12 | 4.01 to 4.57 | 0.54 | 0.19 | 0.962 | O 64% |
| 13 | 4.11 to 4.72 | 0.64 | 0.23 | 0.960 | O 68% |
| 14 | 4.41 to 4.90 | 0.55 | 0.20 | 0.956 | O 70% |
| 15 | 4.54 to 4.99 | 0.45 | 0.15 | 0.954 | O 66% |
| 16 | 4.58 to 5.10 | 0.59 | 0.18 | 0.951 | O 61% |
| 17 | 4.98 to 5.37 | 0.89 | 0.34 | 0.945 | O 62% |
| 18 | 5.20 to 5.54 | 0.78 | 0.24 | 0.941 | O 67% |
| 19 | 5.34 to 5.68 | 0.94 | 0.28 | 0.938 | O 68% |
| 20 | 5.51 to 5.85 | 0.96 | 0.26 | 0.934 | O 70% |
| 21 | 5.61 to 6.01 | 0.87 | 0.26 | 0.931 | O 70% |
| 22 | 5.74 to 6.12 | 0.78 | 0.20 | 0.927 | O 69% |
| 23 | 5.88 to 6.30 | 0.80 | 0.19 | 0.924 | O 73% |
| 24 | 6.05 to 6.39 | 0.95 | 0.26 | 0.921 | O 73% |
| 25 | 6.16 to 6.57 | 1.11 | 0.27 | 0.917 | O 73% |
| 26 | 6.21 to 6.71 | 0.97 | 0.23 | 0.913 | O 72% |
| 27 | 6.61 to 6.89 | 0.97 | 0.25 | 0.908 | O 78% |
| 28 | 6.75 to 7.04 | 0.96 | 0.19 | 0.904 | O 75% |
| 29 | 6.88 to 7.43 | 1.14 | 0.29 | 0.899 | O 76% |
| 30 | 7.11 to 7.65 | 1.13 | 0.27 | 0.894 | O 76% |
| 31 | 7.26 to 7.84 | 1.32 | 0.22 | 0.888 | O 76% |
| 32 | 7.53 to 8.22 | 1.50 | 0.24 | 0.880 | O 79% |
| 33 | 7.72 to 8.32 | 1.40 | 0.24 | 0.874 | O 75% |
| 34 | 7.88 to 8.46 | 1.40 | 0.20 | 0.869 | O 76% |
| 35 | 7.97 to 8.61 | 1.14 | 0.21 | 0.862 | O 68% |
| 36 | 8.33 to 9.01 | 1.23 | 0.17 | 0.853 | O 69% |
| 37 | 8.66 to 9.37 | 1.09 | 0.15 | 0.844 | O 66% |
| 38 | 8.96 to 9.41 | 1.00 | 0.14 | 0.839 | O 66% |
| 39 | 9.19 to 9.64 | 1.07 | 0.09 | 0.830 | O 64% |
| 40 | 9.55 to 9.92 | 1.11 | 0.11 | 0.821 | O 56% |
| 41 | 9.67 to 10.15 | 1.06 | 0.11 | 0.814 | O 58% |
| 42 | 10.00 to 10.49 | 0.92 | 0.11 | 0.803 | O 54% |
| 43 | 10.44 to 10.63 | 0.90 | 0.06 | 0.794 | O 50% |
| 44 | 10.51 to 10.76 | 0.92 | 0.06 | 0.790 | O 48% |
| 45 | 10.64 to 10.95 | 0.91 | 0.08 | 0.786 | O 48% |
| 46 | 10.78 to 11.08 | 0.86 | 0.08 | 0.779 | O 49% |
| 47 | 10.92 to 11.27 | 0.85 | 0.08 | 0.774 | O 47% |
| 48 | 11.18 to 12.04 | 0.62 | 0.09 | 0.757 | O 48% |
| 49 | 13.42 to 13.57 | 0.35 | 0.01 | 0.687 | O 96% |
| 50 | 13.43 to 13.66 | 0.34 | 0.01 | 0.685 | O 96% |
| 51 | 13.67 to 13.98 | 0.36 | 0.02 | 0.677 | O 96% |
| 52 | 13.80 to 13.99 | 0.38 | 0.01 | 0.672 | O 96% |
| 53 | 14.01 to 14.16 | 0.33 | 0.01 | 0.666 | O 96% |
| 54 | 14.09 to 14.28 | 0.36 | 0.01 | 0.663 | O 97% |
| 55 | 14.43 to 14.55 | 0.61 | 0.02 | 0.651 | O 97% |
| 56 | 14.50 to 14.70 | 0.62 | 0.01 | 0.646 | O 95% |
| 57 | 14.67 to 14.83 | 0.68 | 0.02 | 0.640 | O 95% |
| 58 | 14.97 to 15.06 | 0.72 | 0.02 | 0.631 | O 88% |
| 59 | 14.97 to 15.18 | 0.75 | 0.02 | 0.629 | O 86% |
| 60 | 15.16 to 15.53 | 0.77 | 0.02 | 0.622 | O 82% |
| 61 | 18.16 to 18.30 | 0.20 | 0.01 | 0.515 | O 68% |
| 62 | 18.20 to 18.42 | 0.21 | 0.01 | 0.512 | O 68% |
| 63 | 18.33 to 18.51 | 0.25 | 0.02 | 0.507 | O 69% |
| 64 | 18.35 to 18.62 | 0.25 | 0.01 | 0.504 | O 68% |
| 65 | 18.63 to 18.75 | 0.29 | 0.02 | 0.499 | O 70% |
| 66 | 18.67 to 18.76 | 0.27 | 0.02 | 0.498 | O 70% |
| 67 | 19.01 to 19.17 | 0.44 | 0.01 | 0.485 | O 71% |
| 68 | 19.11 to 19.22 | 0.42 | 0.02 | 0.482 | O 73% |
| 69 | 19.14 to 19.28 | 0.43 | 0.01 | 0.480 | O 71% |
| 70 | 19.24 to 19.38 | 0.45 | 0.02 | 0.477 | O 71% |
| 71 | 19.30 to 19.40 | 0.48 | 0.01 | 0.475 | O 71% |
| 72 | 19.37 to 19.49 | 0.49 | 0.01 | 0.473 | O 72% |
| 73 | 20.38 to 20.61 | 0.32 | 0.01 | 0.437 | O 71% |
| 74 | 20.46 to 20.67 | 0.34 | 0.01 | 0.434 | O 70% |
| 75 | 20.48 to 20.77 | 0.35 | 0.01 | 0.431 | O 69% |
| 76 | 20.73 to 20.96 | 0.37 | 0.01 | 0.426 | O 69% |
| 77 | 20.85 to 21.04 | 0.38 | 0.01 | 0.422 | O 69% |
| 78 | 21.04 to 21.18 | 0.40 | 0.01 | 0.417 | O 70% |
| 79 | 32.54 to 32.64 | 0.20 | 0.01 | 0.150 | O 88% |
| 80 | 32.57 to 32.66 | 0.20 | 0.01 | 0.149 | O 89% |
| 81 | 32.66 to 32.76 | 0.20 | 0.01 | 0.148 | O 89% |
| 82 | 32.68 to 32.89 | 0.20 | 0.01 | 0.146 | O 89% |
| 83 | 32.74 to 32.93 | 0.20 | 0.01 | 0.146 | O 89% |
| 84 | 32.93 to 33.28 | 0.19 | 0.01 | 0.143 | O 90% |
| 85 | 33.47 to 33.61 | 0.25 | 0.01 | 0.136 | O 69% |
| 86 | 33.55 to 33.71 | 0.25 | 0.01 | 0.135 | O 70% |
| 87 | 33.60 to 33.85 | 0.25 | 0.01 | 0.133 | O 67% |
| 88 | 33.63 to 33.99 | 0.25 | 0.02 | 0.131 | O 67% |
| 89 | 33.89 to 34.09 | 0.25 | 0.02 | 0.130 | O 70% |
| 90 | 34.07 to 34.33 | 0.27 | 0.02 | 0.127 | O 61% |
| 91 | 34.19 to 34.36 | 0.27 | 0.02 | 0.126 | O 60% |
| 92 | 34.26 to 34.46 | 0.28 | 0.02 | 0.125 | O 60% |
| 93 | 34.37 to 34.80 | 0.28 | 0.03 | 0.121 | O 62% |
| 94 | 34.73 to 35.39 | 0.24 | 0.02 | 0.117 | O 60% |
| 95 | 35.04 to 35.50 | 0.26 | 0.02 | 0.115 | O 60% |
| 96 | 35.49 to 35.65 | 0.34 | 0.01 | 0.110 | O 61% |
| 97 | 35.59 to 35.83 | 0.35 | 0.01 | 0.109 | O 60% |
| 98 | 35.69 to 36.15 | 0.33 | 0.02 | 0.105 | O 60% |
| 99 | 36.14 to 37.96 | 0.17 | 0.02 | 0.087 | O 60% |
| 100 | 37.62 to 38.16 | 0.17 | 0.01 | 0.085 | O 60% |
| 101 | 38.96 to 39.34 | 0.19 | 0.01 | 0.074 | O 62% |
| 102 | 39.35 to 39.94 | 0.22 | 0.02 | 0.071 | O 62% |

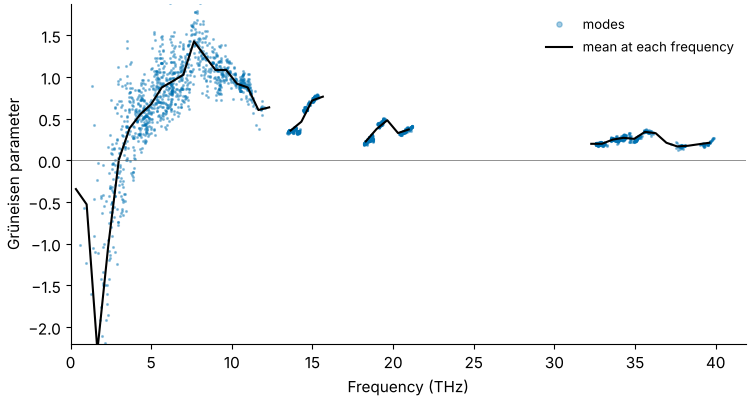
The volume Grüneisen parameters of 2,500 modes of ordering F1-1 picked at random from the mesh, of which 24 lie outside the plot. A positive one softens as the crystal swells. Modes with a negative one hold 9.2% of the heat capacity at 300 K.

#### Expansion to first order

Warming at a fixed cell builds up a thermal pressure, positive in compression, whose slope with temperature is Σ c·γᵢ/V over the modes, where c is a mode's heat capacity. Letting the cell yield turns that into α = S·Σ c·γ/V. At 300 K, Cv = 1.8409 k per atom and V = 12.089 Å³ per atom, so Cv/V = 2.1024 MPa/K.

| Direction | γ, weighted by heat capacity | Thermal pressure's slope (MPa/K) | α (10⁻⁶/K) |
| --- | --- | --- | --- |
| xx | 0.648 | 1.363 | 10.24 |
| yy | 0.648 | 1.363 | 10.24 |
| zz | 0.353 | 0.742 | −2.56 |
| yz | 0.000 | 0.000 | 0.00 |
| xz | 0.000 | 0.000 | 0.00 |
| xy | 0.000 | 0.000 | 0.00 |

The first three add up to a volume coefficient of 17.9×10⁻⁶/K, and the shears are engineering strains. The tensor's principal values are −2.6, 10.2, 10.2×10⁻⁶/K. Zero-point motion alone swells the static cell by 0.82% in volume. The heat capacity at constant pressure adds T·V·α·C·α, which is 0.0068 k per atom at 300 K.

| T (K) | γ = αBV/Cv | α along a (10⁻⁶/K) | along b | along c | α volume | Volume over the static one (%) | Cp (J/(K mol of atoms)) |
| --- | --- | --- | --- | --- | --- | --- | --- |
| 30 | −0.642 | 0.76 | 0.76 | −2.47 | −0.96 | 0.817 | 0.733 |
| 40 | −0.300 | 1.41 | 1.41 | −3.67 | −0.85 | 0.816 | 1.402 |
| 50 | −0.060 | 2.10 | 2.10 | −4.46 | −0.26 | 0.815 | 2.165 |
| 75 | 0.281 | 3.77 | 3.77 | −5.17 | 2.38 | 0.818 | 4.161 |
| 100 | 0.439 | 5.21 | 5.21 | −5.04 | 5.38 | 0.827 | 6.024 |
| 125 | 0.517 | 6.37 | 6.37 | −4.66 | 8.08 | 0.844 | 7.687 |
| 150 | 0.555 | 7.30 | 7.30 | −4.26 | 10.35 | 0.867 | 9.166 |
| 200 | 0.582 | 8.67 | 8.67 | −3.56 | 13.78 | 0.928 | 11.663 |
| 250 | 0.582 | 9.59 | 9.59 | −3.01 | 16.18 | 1.003 | 13.687 |
| 300 | 0.575 | 10.24 | 10.24 | −2.56 | 17.91 | 1.089 | 15.363 |
| 350 | 0.566 | 10.71 | 10.71 | −2.19 | 19.22 | 1.182 | 16.765 |
| 400 | 0.557 | 11.06 | 11.06 | −1.89 | 20.23 | 1.281 | 17.941 |
| 450 | 0.549 | 11.32 | 11.32 | −1.63 | 21.02 | 1.384 | 18.928 |
| 500 | 0.542 | 11.53 | 11.53 | −1.42 | 21.65 | 1.490 | 19.754 |
| 600 | 0.532 | 11.83 | 11.83 | −1.09 | 22.58 | 1.712 | 21.035 |
| 700 | 0.524 | 12.03 | 12.03 | −0.85 | 23.21 | 1.941 | 21.954 |
| 800 | 0.519 | 12.17 | 12.17 | −0.69 | 23.65 | 2.175 | 22.629 |
| 900 | 0.515 | 12.27 | 12.27 | −0.56 | 23.98 | 2.414 | 23.137 |
| 1000 | 0.513 | 12.34 | 12.34 | −0.47 | 24.22 | 2.655 | 23.530 |

Under 30 K the mesh is too coarse for the few modes that count.

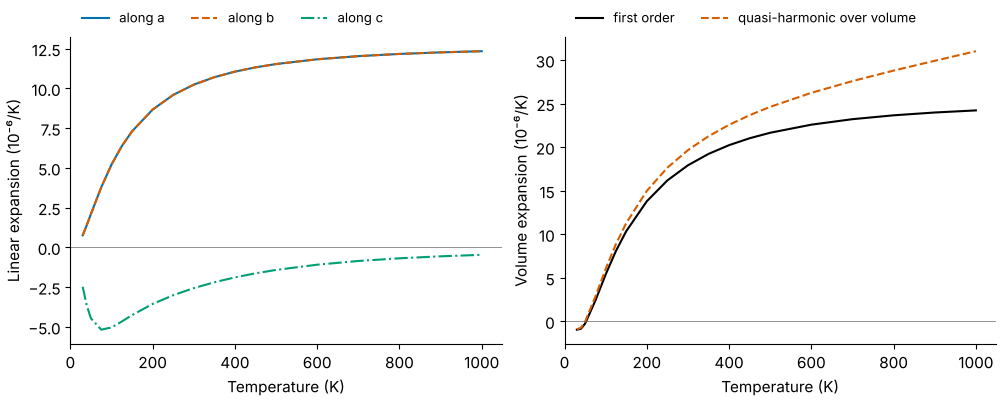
The coefficients of thermal expansion of ordering F1-1, along the conventional cell's axes to first order (left) and of its volume (right). The quasi-harmonic curve ends where its least free energy leaves the volumes in the fit, or at 1,000 K.

#### The quasi-harmonic approximation over volume

At each of these volumes the cell's shape and the atoms were relaxed in the static potential, and the phonons were calculated again. Energies are in meV per atom, the static one being measured from the static minimum.

| Change (%) | Volume (Å³/atom) | Static energy | Static pressure (GPa) | Lowest mode (THz) | Mean (THz) | Phonons' free energy at 0 K | 300 K | 600 K | 900 K | In the fit |
| --- | --- | --- | --- | --- | --- | --- | --- | --- | --- | --- |
| −3.5 | 11.666 | 3.31 | 2.585 | 0.37 | 16.631 | 103.17 | 82.40 | 15.38 | −84.47 | yes |
| −2.0 | 11.847 | 1.05 | 1.419 | 0.37 | 16.526 | 102.52 | 81.59 | 14.12 | −86.23 | yes |
| −1.0 | 11.968 | 0.26 | 0.692 | 0.37 | 16.458 | 102.10 | 81.04 | 13.28 | −87.41 | yes |
| 0.0 | 12.089 | 0.00 | 0.000 | 0.38 | 16.391 | 101.68 | 80.49 | 12.42 | −88.62 | yes |
| 1.0 | 12.210 | 0.25 | −0.658 | 0.38 | 16.323 | 101.26 | 79.93 | 11.53 | −89.88 | yes |
| 2.0 | 12.331 | 0.99 | −1.285 | 0.37 | 16.257 | 100.85 | 79.37 | 10.64 | −91.14 | yes |
| 3.5 | 12.512 | 2.95 | −2.169 | 0.38 | 16.159 | 100.24 | 78.52 | 9.28 | −93.08 | yes |
| 5.0 | 12.694 | 5.87 | −2.992 | 0.38 | 16.062 | 99.64 | 77.66 | 7.88 | −95.06 | yes |
| 7.0 | 12.935 | 11.16 | −4.006 | 0.39 | 15.935 | 98.85 | 76.50 | 5.98 | −97.77 | yes |
| 9.5 | 13.238 | 19.82 | −5.154 | 0.38 | 15.778 | 97.88 | 74.98 | 3.46 | −101.39 | yes |

The static energy is fitted by a third-order Birch–Murnaghan curve, which gives the calculated pressures within 0.02 GPa, and the phonons' free energy by a parabola, which misses it at 300 K by at most 0.014 meV per atom. Their sum F is least at the equilibrium volume. There B = V·∂²F/∂V², α = (∂s/∂V)/B with s the entropy, and Cp = Cv + T·V·B·α².

| T (K) | Volume (Å³/atom) | B (GPa) | α volume (10⁻⁶/K) | The same to first order | Cp (J/(K mol of atoms)) |
| --- | --- | --- | --- | --- | --- |
| 0 | 12.1902 | 65.8 | 0.0 | 0.0 | 0.000 |
| 50 | 12.1898 | 65.8 | 0.0 | −0.3 | 2.180 |
| 75 | 12.1902 | 65.7 | 2.8 | 2.4 | 4.198 |
| 100 | 12.1913 | 65.6 | 6.0 | 5.4 | 6.071 |
| 125 | 12.1937 | 65.4 | 8.9 | 8.1 | 7.738 |
| 150 | 12.1968 | 65.2 | 11.3 | 10.3 | 9.218 |
| 200 | 12.2051 | 64.8 | 15.0 | 13.8 | 11.714 |
| 250 | 12.2149 | 64.3 | 17.6 | 16.2 | 13.735 |
| 300 | 12.2263 | 63.9 | 19.7 | 17.9 | 15.410 |
| 350 | 12.2389 | 63.4 | 21.3 | 19.2 | 16.813 |
| 400 | 12.2522 | 62.9 | 22.6 | 20.2 | 17.990 |
| 450 | 12.2664 | 62.4 | 23.7 | 21.0 | 18.978 |
| 500 | 12.2813 | 61.9 | 24.6 | 21.7 | 19.807 |
| 600 | 12.3127 | 60.8 | 26.2 | 22.6 | 21.094 |
| 700 | 12.3457 | 59.7 | 27.6 | 23.2 | 22.023 |
| 800 | 12.3807 | 58.6 | 28.8 | 23.7 | 22.711 |
| 900 | 12.4169 | 57.5 | 29.9 | 24.0 | 23.237 |
| 1000 | 12.4550 | 56.4 | 31.0 | 24.2 | 23.652 |

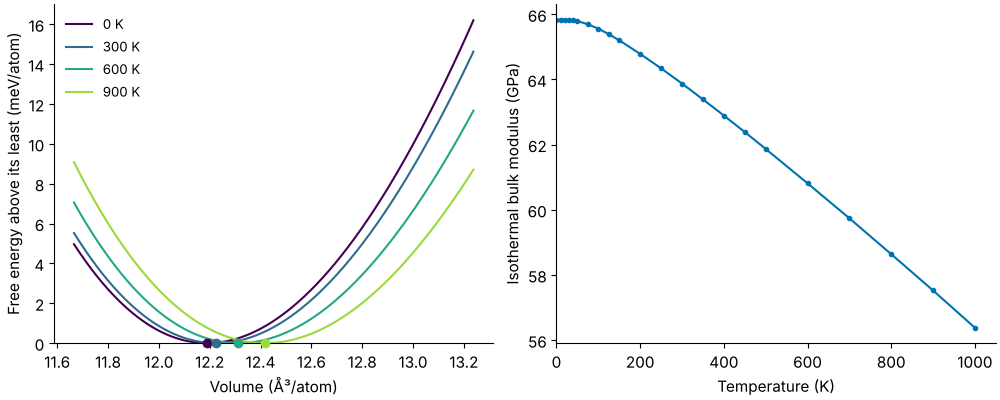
The fitted quasi-harmonic free energy of ordering F1-1 against volume, each curve measured from its own lowest value, with a dot on each minimum that lies inside the range (left). The bulk modulus is the curvature at the minimum (right).

#### Error bars

The first-order calculation was repeated with a supercell of 1564 atoms, a mesh of 6×6×6 and strains of ±1.0%. Its lowest mode is 0.42 THz. At 300 K the two runs give the following.

| Run | α along a (10⁻⁶/K) | along b | along c | α volume | γ = αBV/Cv | Static B (GPa) | Cp (J/(K mol of atoms)) | Entropy (J/(K mol of atoms)) |
| --- | --- | --- | --- | --- | --- | --- | --- | --- |
| Main | 10.24 | 10.24 | −2.56 | 17.91 | 0.58 | 67.49 | 15.36 | 15.16 |
| Repeated | 10.33 | 10.33 | −2.85 | 17.82 | 0.57 | 67.50 | 15.36 | 15.16 |

The fit over volume was repeated without an outer volume.

| Fit | B (GPa) | α volume (10⁻⁶/K) |
| --- | --- | --- |
| All volumes | 63.87 | 19.65 |
| Without the smallest | 63.73 | 19.67 |
| Without the largest | 63.99 | 19.61 |

The potential was tested against r²SCAN+rVV10 (with 1 of the cell's spins up and 1 down, and U = 2.30 eV on Cr, from the calculation of U) in a cell of 34 atoms of ordering F1-1, at rest and with every atom moved at random by about 0.06 Å along each axis, one way and then the opposite way. The part of the forces that changes sign is harmonic, and the part that keeps its sign is anharmonic.

| Part | DFT's rms force (eV/Å) | The potential's over DFT's, by least squares | Rms miss |
| --- | --- | --- | --- |
| Harmonic | 2.7642 | 1.01 | 2% |
| Anharmonic | 0.9730 | 1.02 | 2% |

Scaling each set of constants to match DFT gives a further row. The expansion goes as the cubic constants over the square of the harmonic ones, γ as their plain ratio, B as the harmonic ones, and the entropy as −1.5R times their logarithm.

| Value | Source | Arithmetic | Change |
| --- | --- | --- | --- |
| Volume expansion, first order (10⁻⁶/K) | supercell, mesh and strain | 17.82 − 17.91 | −0.09 |
| Volume expansion, first order (10⁻⁶/K) | the two theories | 19.65 − 17.91 | 1.74 |
| Volume expansion, first order (10⁻⁶/K) | the potential against DFT | 17.91 × (1.01²/1.02 − 1) | 0.00 |
| Volume expansion, quasi-harmonic over volume (10⁻⁶/K) | the two theories | 17.91 − 19.65 | −1.74 |
| Volume expansion, quasi-harmonic over volume (10⁻⁶/K) | the fit's range | 19.61 − 19.65 | −0.04 |
| Volume expansion, quasi-harmonic over volume (10⁻⁶/K) | the potential against DFT | 19.65 × (1.01²/1.02 − 1) | 0.00 |
| Grüneisen parameter, αBV/Cv | supercell, mesh and strain | 0.57 − 0.58 | −0.01 |
| Grüneisen parameter, αBV/Cv | the two theories | 1.74 × 0.0321, which is BV/Cv in 10⁶ K | 0.06 |
| Grüneisen parameter, αBV/Cv | the potential against DFT | 0.58 × (1.01/1.02 − 1) | −0.01 |
| Cp (J/(K mol of atoms)) | supercell, mesh and strain | 15.36 − 15.36 | 0.00 |
| Cp (J/(K mol of atoms)) | the expansion's bar | 2 × 1.74/23.04 × 0.06, which is Cp − Cv; 23.04 is the sum of the principal expansions without their signs | 0.01 |
| Vibrational entropy (J/(K mol of atoms)) | supercell, mesh and strain | 15.16 − 15.16 | 0.00 |
| Vibrational entropy (J/(K mol of atoms)) | the potential against DFT | 1.5R × ln 1.01 | 0.12 |
| Static bulk modulus (GPa) | supercell, mesh and strain | 67.50 − 67.49 | 0.01 |
| Static bulk modulus (GPa) | the potential against DFT | 67.49 × (1/1.01 − 1) | −0.67 |
| Bulk modulus, quasi-harmonic over volume (GPa) | the fit's range | 63.73 − 63.87 | −0.14 |
| Bulk modulus, quasi-harmonic over volume (GPa) | the potential against DFT | 63.87 × (1/1.01 − 1) | −0.63 |

A value's bar is the root of the sum of the squares of its changes, and at least one in the last place that is printed.

### Ordering F1-3

The ordering (P1, 34 atoms) was taken from DFT and relaxed again in the learned potential, since phonons need a structure at rest in the forces that are used. Its volume went from 12.073 to 12.080 Å³ per atom, a change of 0.1%, and the furthest that an atom moved within the cell was 0.037 Å. The conventional cell is then a = 8.060, b = 8.060 and c = 8.657 Å, with α = 62.3°, β = 62.3° and γ = 60.0°.

The force constants come from moving each of the 34 atoms of the primitive cell by ±0.02 Å along three axes, in a supercell of 3162 atoms whose shortest repeat is 36.4 Å. On a mesh of 8×8×8 wave vectors, which avoids Γ, the frequencies reach 39.87 THz and average 16.38 THz. The lowest is 0.37 THz, so none is imaginary.

The mesh's modes are spread as follows, per atom of the crystal. Each mode is divided among the elements by their shares of its kinetic energy.

| Frequency (THz) | All | O | S | Cr | Ga |
| --- | --- | --- | --- | --- | --- |
| 0.00 to 1.33 | 0.0064 | 0.0032 | 0.0014 | 0.0008 | 0.0011 |
| 1.33 to 2.66 | 0.1090 | 0.0739 | 0.0157 | 0.0072 | 0.0122 |
| 2.66 to 3.99 | 0.1909 | 0.1255 | 0.0289 | 0.0130 | 0.0235 |
| 3.99 to 5.32 | 0.1957 | 0.1281 | 0.0294 | 0.0113 | 0.0270 |
| 5.32 to 6.65 | 0.2714 | 0.1903 | 0.0311 | 0.0147 | 0.0352 |
| 6.65 to 7.97 | 0.1829 | 0.1401 | 0.0153 | 0.0129 | 0.0147 |
| 7.97 to 9.30 | 0.1691 | 0.1142 | 0.0188 | 0.0104 | 0.0256 |
| 9.30 to 10.63 | 0.1314 | 0.0789 | 0.0153 | 0.0140 | 0.0233 |
| 10.63 to 11.96 | 0.1419 | 0.0660 | 0.0089 | 0.0625 | 0.0044 |
| 11.96 to 13.29 | 0.0130 | 0.0057 | 0.0011 | 0.0054 | 0.0007 |
| 13.29 to 14.62 | 0.2370 | 0.2253 | 0.0049 | 0.0053 | 0.0015 |
| 14.62 to 15.95 | 0.1159 | 0.1054 | 0.0018 | 0.0068 | 0.0019 |
| 17.28 to 18.61 | 0.1171 | 0.0807 | 0.0342 | 0.0013 | 0.0009 |
| 18.61 to 19.94 | 0.2359 | 0.1678 | 0.0615 | 0.0045 | 0.0020 |
| 19.94 to 21.27 | 0.1765 | 0.1231 | 0.0462 | 0.0053 | 0.0018 |
| 31.90 to 33.23 | 0.1710 | 0.1555 | 0.0146 | 0.0005 | 0.0003 |
| 33.23 to 34.56 | 0.2352 | 0.1523 | 0.0825 | 0.0003 | 0.0001 |
| 34.56 to 35.89 | 0.1822 | 0.1102 | 0.0718 | 0.0001 | 0.0001 |
| 35.89 to 37.21 | 0.0015 | 0.0009 | 0.0006 | 0.0000 | 0.0000 |
| 37.21 to 38.54 | 0.0526 | 0.0317 | 0.0209 | 0.0000 | 0.0000 |
| 38.54 to 39.87 | 0.0634 | 0.0388 | 0.0246 | 0.0000 | 0.0000 |

#### Heat capacity and entropy

With x = hν/kT, a mode adds k·x²eˣ/(eˣ − 1)² to the heat capacity, k[x/(eˣ − 1) − ln(1 − e⁻ˣ)] to the entropy, and hν/2 + kT ln(1 − e⁻ˣ) to the free energy. These are averaged over the mesh, and given per atom. The mean square frequency is 400.58 THz², which corresponds to a Debye temperature of (h/k)·√(5⟨ν²⟩/3) = 1240 K.

| T (K) | Free energy (meV) | Energy (meV) | Entropy (k) | Cv (k) | Cv (J/(g K)) |
| --- | --- | --- | --- | --- | --- |
| 0 | 101.62 | 101.62 | 0.0000 | 0.0000 | 0.0000 |
| 30 | 101.60 | 101.68 | 0.0304 | 0.0885 | 0.0305 |
| 40 | 101.56 | 101.79 | 0.0665 | 0.1690 | 0.0583 |
| 50 | 101.48 | 101.97 | 0.1139 | 0.2608 | 0.0899 |
| 75 | 101.08 | 102.80 | 0.2652 | 0.5009 | 0.1727 |
| 100 | 100.32 | 104.12 | 0.4405 | 0.7248 | 0.2499 |
| 125 | 99.18 | 105.90 | 0.6241 | 0.9244 | 0.3188 |
| 150 | 97.63 | 108.09 | 0.8087 | 1.1017 | 0.3799 |
| 200 | 93.37 | 113.50 | 1.1681 | 1.4006 | 0.4830 |
| 250 | 87.60 | 120.07 | 1.5075 | 1.6421 | 0.5663 |
| 300 | 80.41 | 127.59 | 1.8251 | 1.8415 | 0.6350 |
| 350 | 71.90 | 135.90 | 2.1218 | 2.0080 | 0.6925 |
| 400 | 62.15 | 144.86 | 2.3993 | 2.1473 | 0.7405 |
| 450 | 51.25 | 154.37 | 2.6592 | 2.2636 | 0.7806 |
| 500 | 39.26 | 164.34 | 2.9028 | 2.3607 | 0.8141 |
| 600 | 12.29 | 185.36 | 3.3472 | 2.5101 | 0.8656 |
| 700 | −18.29 | 207.47 | 3.7426 | 2.6161 | 0.9021 |
| 800 | −52.09 | 230.36 | 4.0972 | 2.6928 | 0.9286 |
| 900 | −88.80 | 253.82 | 4.4178 | 2.7495 | 0.9481 |
| 1000 | −128.15 | 277.71 | 4.7098 | 2.7923 | 0.9629 |

#### Stiffness

The cell was strained by ±0.6% in each of the six Voigt directions, with shears as engineering strains, and its atoms were relaxed each time. x, y and z are the Cartesian axes in which the conventional cell's unit vectors are a = (−0.500, 0.866, 0.000), b = (−1.000, 0.000, 0.000), c = (−0.466, 0.269, 0.843). Stresses are in GPa, and positive in tension.

| Strain | xx | yy | zz | yz | xz | xy | Energy (meV/atom) | Largest shift (Å) |
| --- | --- | --- | --- | --- | --- | --- | --- | --- |
| +xx | 0.744 | 0.124 | 0.301 | −0.043 | −0.013 | 0.001 | 0.170 | 0.020 |
| −xx | −0.757 | −0.132 | −0.310 | 0.043 | 0.015 | 0.001 | 0.172 | 0.019 |
| +yy | 0.124 | 0.743 | 0.301 | 0.041 | 0.012 | 0.001 | 0.170 | 0.020 |
| −yy | −0.131 | −0.757 | −0.310 | −0.046 | −0.016 | 0.001 | 0.172 | 0.019 |
| +zz | 0.297 | 0.297 | 0.699 | 0.000 | 0.000 | 0.000 | 0.160 | 0.016 |
| −zz | −0.313 | −0.313 | −0.719 | 0.000 | 0.000 | 0.000 | 0.163 | 0.015 |
| +yz | −0.041 | 0.042 | 0.004 | 0.300 | 0.000 | 0.014 | 0.069 | 0.025 |
| −yz | 0.045 | −0.045 | 0.003 | −0.307 | 0.000 | −0.014 | 0.070 | 0.025 |
| +xz | −0.015 | 0.016 | 0.003 | 0.003 | 0.304 | −0.044 | 0.070 | 0.027 |
| −xz | 0.013 | −0.012 | 0.003 | 0.003 | −0.304 | 0.043 | 0.070 | 0.026 |
| +xy | 0.000 | 0.000 | 0.000 | 0.015 | −0.043 | 0.310 | 0.071 | 0.010 |
| −xy | 0.000 | 0.000 | 0.000 | −0.013 | 0.044 | −0.312 | 0.072 | 0.009 |

Each column of the stiffness is the difference between two such stresses over 0.012. So C₁₁ = (0.744 − (−0.757))/0.012 = 125.1 GPa. Making the matrix symmetric and giving it the relaxed structure's symmetry changes no entry by more than 0.1 GPa.

| C (GPa) | xx | yy | zz | yz | xz | xy |
| --- | --- | --- | --- | --- | --- | --- |
| xx | 125.0 | 21.3 | 50.9 | −7.2 | −2.3 | 0.0 |
| yy | 21.3 | 125.0 | 50.9 | 7.2 | 2.3 | 0.0 |
| zz | 50.9 | 50.9 | 118.2 | 0.0 | 0.0 | 0.0 |
| yz | −7.2 | 7.2 | 0.0 | 50.6 | 0.0 | 2.3 |
| xz | −2.3 | 2.3 | 0.0 | 0.0 | 50.6 | −7.2 |
| xy | 0.0 | 0.0 | 0.0 | 2.3 | −7.2 | 51.9 |

Its least eigenvalue is 43.6 GPa, so it resists every strain. Its inverse is the compliance S, and one over the sum of S's upper left nine entries is the static bulk modulus under even pressure, 67.6 GPa.

#### Grüneisen parameters

The force constants were calculated again in each of the twelve strained cells. A mode with eigenvector e and angular frequency ω then has γᵢ = −⟨e|∂D/∂εᵢ|e⟩/(2ω²) = −∂ln ω/∂εᵢ, where D is the dynamical matrix, and its volume parameter is the mean of γ along x, y and z. The optical modes at Γ are these. Each tensor is given the relaxed structure's symmetry, since a supercell can have less. Modes within 0.005 THz share their mean. No separate long-range electric term is added to the phonons, so the splitting of longitudinal from transverse optical modes is missing at Γ and rough near it.

| Mode | THz | Mostly | γ xx | γ yy | γ zz | γ volume |
| --- | --- | --- | --- | --- | --- | --- |
| 4 | 2.46 | O 88% | 2.01 | 2.01 | −3.77 | 0.08 |
| 5 | 2.46 | O 88% | 2.01 | 2.01 | −3.77 | 0.08 |
| 6 | 3.24 | O 83% | 0.10 | 0.10 | −1.98 | −0.59 |
| 7 | 3.25 | O 83% | 0.13 | 0.13 | −1.95 | −0.56 |
| 8 | 3.78 | O 69% | −0.07 | −0.07 | −0.21 | −0.12 |
| 9 | 3.78 | O 69% | −0.07 | −0.07 | −0.21 | −0.12 |
| 10 | 3.78 | O 77% | −0.07 | −0.07 | −0.21 | −0.12 |
| 11 | 3.86 | O 76% | −0.67 | −0.67 | 0.55 | −0.27 |
| 12 | 4.71 | O 58% | 0.76 | 0.76 | 0.05 | 0.52 |
| 13 | 4.71 | O 57% | 0.76 | 0.76 | 0.05 | 0.52 |
| 14 | 4.72 | O 52% | 0.89 | 0.89 | 0.03 | 0.60 |
| 15 | 5.00 | O 54% | 0.38 | 0.38 | −0.49 | 0.09 |
| 16 | 5.11 | O 73% | 0.39 | 0.39 | 0.38 | 0.39 |
| 17 | 5.12 | O 73% | 0.39 | 0.39 | 0.38 | 0.39 |
| 18 | 5.40 | O 59% | 1.35 | 1.35 | −0.29 | 0.81 |
| 19 | 5.42 | O 42% | 0.62 | 0.62 | 0.60 | 0.61 |
| 20 | 5.42 | O 42% | 0.62 | 0.62 | 0.60 | 0.61 |
| 21 | 5.89 | O 79% | −0.04 | −0.04 | 0.49 | 0.13 |
| 22 | 5.89 | O 79% | −0.04 | −0.04 | 0.49 | 0.13 |
| 23 | 6.06 | O 73% | 1.75 | 1.75 | 0.59 | 1.36 |
| 24 | 6.10 | O 74% | 1.26 | 1.26 | 2.55 | 1.69 |
| 25 | 6.11 | O 74% | 1.26 | 1.26 | 2.55 | 1.69 |
| 26 | 6.52 | O 86% | 1.27 | 1.27 | 0.47 | 1.00 |
| 27 | 6.89 | O 77% | 0.96 | 0.96 | 1.29 | 1.07 |
| 28 | 6.89 | O 77% | 0.96 | 0.96 | 1.29 | 1.07 |
| 29 | 7.00 | O 83% | 1.84 | 1.84 | 2.90 | 2.19 |
| 30 | 7.08 | O 84% | 2.32 | 2.32 | 1.93 | 2.19 |
| 31 | 7.92 | O 71% | 1.38 | 1.38 | 0.96 | 1.24 |
| 32 | 7.93 | O 72% | 1.38 | 1.38 | 0.96 | 1.24 |
| 33 | 7.98 | O 64% | 1.33 | 1.33 | 0.46 | 1.04 |
| 34 | 8.38 | O 82% | 1.01 | 1.01 | 1.04 | 1.02 |
| 35 | 8.38 | O 82% | 1.01 | 1.01 | 1.04 | 1.02 |
| 36 | 8.84 | O 60% | 1.00 | 1.00 | 1.35 | 1.12 |
| 37 | 8.84 | O 60% | 1.00 | 1.00 | 1.35 | 1.12 |
| 38 | 8.86 | O 64% | 1.38 | 1.38 | 0.72 | 1.16 |
| 39 | 9.17 | O 59% | 0.80 | 0.80 | 0.81 | 0.80 |
| 40 | 9.30 | O 53% | 1.24 | 1.24 | 1.71 | 1.40 |
| 41 | 9.30 | O 52% | 1.24 | 1.24 | 1.71 | 1.40 |
| 42 | 9.96 | O 73% | 0.55 | 0.55 | 0.78 | 0.63 |
| 43 | 10.56 | O 48% | 0.80 | 0.80 | 0.94 | 0.85 |
| 44 | 10.73 | O 53% | 0.74 | 0.74 | 1.18 | 0.89 |
| 45 | 10.74 | O 53% | 0.74 | 0.74 | 1.18 | 0.89 |
| 46 | 11.02 | O 54% | 0.74 | 0.74 | 0.78 | 0.76 |
| 47 | 11.36 | Cr 53% | 0.92 | 0.92 | 1.17 | 1.00 |
| 48 | 11.37 | Cr 53% | 0.92 | 0.92 | 1.17 | 1.00 |
| 49 | 13.44 | O 96% | 0.48 | 0.48 | 0.12 | 0.36 |
| 50 | 13.44 | O 97% | 0.48 | 0.48 | 0.12 | 0.36 |
| 51 | 14.01 | O 95% | 0.40 | 0.40 | 0.48 | 0.42 |
| 52 | 14.02 | O 95% | 0.40 | 0.40 | 0.48 | 0.42 |
| 53 | 14.21 | O 96% | 0.52 | 0.52 | 0.17 | 0.40 |
| 54 | 14.32 | O 96% | 0.58 | 0.58 | 0.56 | 0.57 |
| 55 | 14.32 | O 96% | 0.58 | 0.58 | 0.56 | 0.57 |
| 56 | 14.53 | O 90% | 0.56 | 0.56 | 0.29 | 0.47 |
| 57 | 14.58 | O 95% | 0.57 | 0.57 | 0.57 | 0.57 |
| 58 | 14.86 | O 92% | 0.68 | 0.68 | 0.75 | 0.70 |
| 59 | 14.86 | O 92% | 0.68 | 0.68 | 0.75 | 0.70 |
| 60 | 15.04 | O 90% | 0.74 | 0.74 | 0.60 | 0.69 |
| 61 | 18.19 | O 69% | 0.25 | 0.25 | 0.15 | 0.22 |
| 62 | 18.19 | O 69% | 0.25 | 0.25 | 0.15 | 0.22 |
| 63 | 18.37 | O 69% | 0.24 | 0.24 | 0.27 | 0.25 |
| 64 | 18.37 | O 69% | 0.24 | 0.24 | 0.27 | 0.25 |
| 65 | 18.61 | O 67% | 0.34 | 0.34 | 0.12 | 0.26 |
| 66 | 18.74 | O 72% | 0.29 | 0.29 | 0.16 | 0.24 |
| 67 | 19.18 | O 69% | 0.47 | 0.47 | 0.46 | 0.47 |
| 68 | 19.19 | O 69% | 0.47 | 0.47 | 0.46 | 0.47 |
| 69 | 19.22 | O 71% | 0.41 | 0.41 | 0.40 | 0.41 |
| 70 | 19.36 | O 73% | 0.50 | 0.50 | 0.36 | 0.46 |
| 71 | 19.37 | O 73% | 0.50 | 0.50 | 0.36 | 0.46 |
| 72 | 19.46 | O 70% | 0.52 | 0.52 | 0.38 | 0.47 |
| 73 | 20.32 | O 69% | 0.28 | 0.28 | 0.38 | 0.32 |
| 74 | 20.44 | O 70% | 0.29 | 0.29 | 0.39 | 0.32 |
| 75 | 20.44 | O 70% | 0.29 | 0.29 | 0.39 | 0.32 |
| 76 | 20.91 | O 70% | 0.28 | 0.28 | 0.49 | 0.35 |
| 77 | 20.91 | O 70% | 0.28 | 0.28 | 0.49 | 0.35 |
| 78 | 21.13 | O 70% | 0.30 | 0.30 | 0.44 | 0.35 |
| 79 | 32.60 | O 89% | 0.13 | 0.13 | 0.29 | 0.18 |
| 80 | 32.60 | O 89% | 0.13 | 0.13 | 0.29 | 0.18 |
| 81 | 32.81 | O 90% | 0.12 | 0.12 | 0.34 | 0.20 |
| 82 | 32.81 | O 90% | 0.12 | 0.12 | 0.34 | 0.20 |
| 83 | 32.81 | O 90% | 0.12 | 0.12 | 0.34 | 0.20 |
| 84 | 33.33 | O 94% | 0.09 | 0.09 | 0.34 | 0.18 |
| 85 | 33.44 | O 67% | 0.24 | 0.24 | 0.31 | 0.26 |
| 86 | 33.44 | O 68% | 0.24 | 0.24 | 0.31 | 0.26 |
| 87 | 33.75 | O 64% | 0.23 | 0.23 | 0.34 | 0.27 |
| 88 | 33.76 | O 64% | 0.23 | 0.23 | 0.34 | 0.27 |
| 89 | 34.11 | O 71% | 0.24 | 0.24 | 0.18 | 0.22 |
| 90 | 34.27 | O 61% | 0.24 | 0.24 | 0.22 | 0.23 |
| 91 | 34.27 | O 61% | 0.23 | 0.23 | 0.22 | 0.23 |
| 92 | 34.59 | O 59% | 0.24 | 0.24 | 0.20 | 0.23 |
| 93 | 34.74 | O 62% | 0.29 | 0.29 | 0.38 | 0.32 |
| 94 | 34.74 | O 62% | 0.29 | 0.29 | 0.38 | 0.32 |
| 95 | 34.88 | O 60% | 0.29 | 0.29 | 0.40 | 0.32 |
| 96 | 34.88 | O 60% | 0.29 | 0.29 | 0.40 | 0.32 |
| 97 | 35.65 | O 59% | 0.29 | 0.29 | 0.44 | 0.34 |
| 98 | 35.65 | O 59% | 0.29 | 0.29 | 0.44 | 0.34 |
| 99 | 35.73 | O 60% | 0.27 | 0.27 | 0.36 | 0.30 |
| 100 | 37.86 | O 63% | 0.13 | 0.13 | 0.26 | 0.17 |
| 101 | 39.02 | O 61% | 0.16 | 0.16 | 0.21 | 0.18 |
| 102 | 39.27 | O 62% | 0.16 | 0.16 | 0.23 | 0.18 |

Over the whole mesh, with the branches numbered by frequency at each wave vector:

| Branch | Range (THz) | Mean γ | Its standard deviation | Heat capacity at 300 K (k) | Mostly |
| --- | --- | --- | --- | --- | --- |
| 1 | 0.37 to 1.99 | −2.45 | 1.21 | 0.994 | O 64% |
| 2 | 0.40 to 2.23 | −1.41 | 0.94 | 0.992 | O 64% |
| 3 | 0.59 to 2.57 | −0.98 | 0.85 | 0.990 | O 68% |
| 4 | 2.28 to 2.77 | −0.48 | 0.47 | 0.986 | O 69% |
| 5 | 2.46 to 3.03 | −0.06 | 0.35 | 0.983 | O 69% |
| 6 | 2.80 to 3.21 | 0.12 | 0.49 | 0.981 | O 68% |
| 7 | 3.05 to 3.37 | 0.06 | 0.36 | 0.978 | O 70% |
| 8 | 3.17 to 3.72 | 0.19 | 0.36 | 0.976 | O 66% |
| 9 | 3.34 to 3.85 | 0.44 | 0.34 | 0.973 | O 63% |
| 10 | 3.50 to 3.96 | 0.53 | 0.29 | 0.971 | O 63% |
| 11 | 3.74 to 4.32 | 0.48 | 0.19 | 0.966 | O 65% |
| 12 | 3.97 to 4.56 | 0.61 | 0.17 | 0.963 | O 67% |
| 13 | 4.10 to 4.69 | 0.64 | 0.18 | 0.960 | O 69% |
| 14 | 4.38 to 5.10 | 0.50 | 0.16 | 0.957 | O 69% |
| 15 | 4.46 to 5.14 | 0.52 | 0.18 | 0.954 | O 64% |
| 16 | 4.61 to 5.20 | 0.64 | 0.18 | 0.950 | O 59% |
| 17 | 4.99 to 5.38 | 0.90 | 0.31 | 0.945 | O 63% |
| 18 | 5.25 to 5.53 | 0.89 | 0.26 | 0.940 | O 66% |
| 19 | 5.40 to 5.75 | 0.94 | 0.36 | 0.935 | O 67% |
| 20 | 5.51 to 5.85 | 1.01 | 0.31 | 0.933 | O 69% |
| 21 | 5.78 to 6.00 | 0.94 | 0.23 | 0.930 | O 68% |
| 22 | 5.86 to 6.15 | 0.90 | 0.17 | 0.926 | O 70% |
| 23 | 5.95 to 6.24 | 0.93 | 0.19 | 0.924 | O 72% |
| 24 | 6.10 to 6.35 | 0.93 | 0.19 | 0.920 | O 72% |
| 25 | 6.13 to 6.48 | 0.84 | 0.12 | 0.917 | O 72% |
| 26 | 6.42 to 6.64 | 1.02 | 0.16 | 0.914 | O 74% |
| 27 | 6.58 to 6.85 | 1.02 | 0.15 | 0.910 | O 74% |
| 28 | 6.65 to 6.93 | 1.04 | 0.16 | 0.906 | O 75% |
| 29 | 6.85 to 7.11 | 1.11 | 0.20 | 0.902 | O 73% |
| 30 | 7.09 to 7.43 | 1.18 | 0.22 | 0.896 | O 77% |
| 31 | 7.30 to 7.89 | 1.23 | 0.18 | 0.888 | O 77% |
| 32 | 7.54 to 8.23 | 1.49 | 0.18 | 0.880 | O 80% |
| 33 | 7.77 to 8.30 | 1.41 | 0.21 | 0.874 | O 76% |
| 34 | 7.89 to 8.50 | 1.38 | 0.19 | 0.869 | O 76% |
| 35 | 8.04 to 8.74 | 1.25 | 0.14 | 0.861 | O 69% |
| 36 | 8.41 to 8.87 | 1.20 | 0.19 | 0.853 | O 67% |
| 37 | 8.83 to 9.31 | 1.11 | 0.10 | 0.844 | O 63% |
| 38 | 8.94 to 9.38 | 1.02 | 0.07 | 0.839 | O 63% |
| 39 | 9.14 to 9.52 | 1.01 | 0.08 | 0.833 | O 61% |
| 40 | 9.27 to 9.63 | 0.97 | 0.07 | 0.828 | O 62% |
| 41 | 9.37 to 9.73 | 0.93 | 0.11 | 0.824 | O 61% |
| 42 | 9.71 to 10.12 | 0.95 | 0.07 | 0.816 | O 63% |
| 43 | 10.49 to 10.70 | 0.85 | 0.04 | 0.791 | O 50% |
| 44 | 10.58 to 10.82 | 0.89 | 0.03 | 0.786 | O 51% |
| 45 | 10.76 to 11.11 | 0.88 | 0.05 | 0.782 | O 49% |
| 46 | 11.02 to 11.33 | 0.87 | 0.06 | 0.771 | Cr 47% |
| 47 | 11.26 to 11.47 | 0.88 | 0.08 | 0.764 | Cr 47% |
| 48 | 11.48 to 12.27 | 0.76 | 0.10 | 0.746 | Cr 44% |
| 49 | 13.45 to 13.65 | 0.39 | 0.01 | 0.685 | O 95% |
| 50 | 13.45 to 13.68 | 0.39 | 0.01 | 0.683 | O 94% |
| 51 | 13.74 to 14.01 | 0.40 | 0.02 | 0.675 | O 95% |
| 52 | 13.83 to 14.02 | 0.41 | 0.02 | 0.670 | O 95% |
| 53 | 14.04 to 14.20 | 0.38 | 0.01 | 0.666 | O 96% |
| 54 | 14.15 to 14.39 | 0.45 | 0.04 | 0.660 | O 95% |
| 55 | 14.33 to 14.45 | 0.56 | 0.02 | 0.654 | O 96% |
| 56 | 14.46 to 14.58 | 0.55 | 0.05 | 0.650 | O 94% |
| 57 | 14.58 to 14.73 | 0.63 | 0.02 | 0.645 | O 96% |
| 58 | 14.74 to 14.89 | 0.66 | 0.02 | 0.639 | O 91% |
| 59 | 14.79 to 14.97 | 0.70 | 0.01 | 0.636 | O 90% |
| 60 | 14.96 to 15.16 | 0.71 | 0.01 | 0.632 | O 87% |
| 61 | 18.14 to 18.31 | 0.21 | 0.01 | 0.516 | O 69% |
| 62 | 18.20 to 18.41 | 0.22 | 0.01 | 0.512 | O 69% |
| 63 | 18.36 to 18.53 | 0.25 | 0.02 | 0.507 | O 69% |
| 64 | 18.38 to 18.61 | 0.27 | 0.02 | 0.504 | O 69% |
| 65 | 18.61 to 18.68 | 0.29 | 0.01 | 0.500 | O 70% |
| 66 | 18.68 to 18.77 | 0.27 | 0.01 | 0.497 | O 71% |
| 67 | 19.04 to 19.18 | 0.44 | 0.01 | 0.484 | O 71% |
| 68 | 19.11 to 19.22 | 0.42 | 0.01 | 0.482 | O 72% |
| 69 | 19.19 to 19.29 | 0.43 | 0.02 | 0.480 | O 72% |
| 70 | 19.24 to 19.40 | 0.46 | 0.02 | 0.477 | O 71% |
| 71 | 19.34 to 19.44 | 0.48 | 0.01 | 0.474 | O 71% |
| 72 | 19.39 to 19.52 | 0.49 | 0.02 | 0.471 | O 72% |
| 73 | 20.33 to 20.54 | 0.32 | 0.01 | 0.438 | O 71% |
| 74 | 20.42 to 20.64 | 0.33 | 0.01 | 0.435 | O 70% |
| 75 | 20.45 to 20.78 | 0.34 | 0.01 | 0.432 | O 69% |
| 76 | 20.73 to 20.90 | 0.35 | 0.01 | 0.427 | O 69% |
| 77 | 20.81 to 20.95 | 0.36 | 0.01 | 0.424 | O 69% |
| 78 | 20.97 to 21.13 | 0.37 | 0.01 | 0.418 | O 71% |
| 79 | 32.57 to 32.63 | 0.18 | 0.00 | 0.149 | O 90% |
| 80 | 32.61 to 32.71 | 0.19 | 0.00 | 0.148 | O 90% |
| 81 | 32.71 to 32.85 | 0.19 | 0.01 | 0.147 | O 90% |
| 82 | 32.80 to 32.93 | 0.20 | 0.01 | 0.146 | O 90% |
| 83 | 32.83 to 33.10 | 0.19 | 0.01 | 0.144 | O 92% |
| 84 | 33.07 to 33.31 | 0.18 | 0.01 | 0.141 | O 94% |
| 85 | 33.44 to 33.60 | 0.25 | 0.01 | 0.136 | O 68% |
| 86 | 33.46 to 33.67 | 0.26 | 0.00 | 0.135 | O 68% |
| 87 | 33.69 to 33.81 | 0.26 | 0.01 | 0.133 | O 64% |
| 88 | 33.77 to 34.03 | 0.26 | 0.02 | 0.131 | O 65% |
| 89 | 34.04 to 34.30 | 0.25 | 0.02 | 0.128 | O 65% |
| 90 | 34.23 to 34.34 | 0.26 | 0.01 | 0.126 | O 61% |
| 91 | 34.31 to 34.46 | 0.27 | 0.02 | 0.125 | O 61% |
| 92 | 34.42 to 34.69 | 0.28 | 0.02 | 0.123 | O 61% |
| 93 | 34.49 to 34.78 | 0.27 | 0.02 | 0.121 | O 60% |
| 94 | 34.67 to 34.98 | 0.29 | 0.01 | 0.119 | O 61% |
| 95 | 34.89 to 35.05 | 0.31 | 0.01 | 0.117 | O 61% |
| 96 | 34.94 to 35.48 | 0.34 | 0.01 | 0.112 | O 61% |
| 97 | 35.42 to 35.64 | 0.33 | 0.01 | 0.111 | O 60% |
| 98 | 35.60 to 35.81 | 0.34 | 0.01 | 0.108 | O 60% |
| 99 | 35.75 to 37.98 | 0.17 | 0.02 | 0.087 | O 59% |
| 100 | 37.87 to 38.67 | 0.19 | 0.01 | 0.081 | O 61% |
| 101 | 38.52 to 39.02 | 0.18 | 0.01 | 0.078 | O 61% |
| 102 | 39.27 to 39.87 | 0.22 | 0.02 | 0.073 | O 62% |

#### Expansion to first order

Warming at a fixed cell builds up a thermal pressure, positive in compression, whose slope with temperature is Σ c·γᵢ/V over the modes, where c is a mode's heat capacity. Letting the cell yield turns that into α = S·Σ c·γ/V. At 300 K, Cv = 1.8415 k per atom and V = 12.080 Å³ per atom, so Cv/V = 2.1048 MPa/K.

| Direction | γ, weighted by heat capacity | Thermal pressure's slope (MPa/K) | α (10⁻⁶/K) |
| --- | --- | --- | --- |
| xx | 0.669 | 1.408 | 10.57 |
| yy | 0.669 | 1.408 | 10.57 |
| zz | 0.358 | 0.754 | −2.72 |
| yz | 0.000 | 0.000 | 0.00 |
| xz | 0.000 | 0.000 | 0.01 |
| xy | 0.000 | 0.000 | 0.00 |

The first three add up to a volume coefficient of 18.4×10⁻⁶/K, and the shears are engineering strains. The tensor's principal values are −2.7, 10.6, 10.6×10⁻⁶/K. Zero-point motion alone swells the static cell by 0.82% in volume. The heat capacity at constant pressure adds T·V·α·C·α, which is 0.0073 k per atom at 300 K.

| T (K) | γ = αBV/Cv | α along a (10⁻⁶/K) | along b | along c | α volume | Volume over the static one (%) | Cp (J/(K mol of atoms)) |
| --- | --- | --- | --- | --- | --- | --- | --- |
| 30 | −0.538 | 0.85 | 0.85 | −1.53 | −0.81 | 0.818 | 0.736 |
| 40 | −0.219 | 1.56 | 1.56 | −2.21 | −0.63 | 0.818 | 1.406 |
| 50 | 0.007 | 2.30 | 2.30 | −2.59 | 0.03 | 0.817 | 2.169 |
| 75 | 0.329 | 4.06 | 4.06 | −2.63 | 2.78 | 0.821 | 4.167 |
| 100 | 0.477 | 5.53 | 5.53 | −2.11 | 5.84 | 0.831 | 6.031 |
| 125 | 0.549 | 6.71 | 6.71 | −1.51 | 8.57 | 0.849 | 7.694 |
| 150 | 0.583 | 7.64 | 7.64 | −0.95 | 10.85 | 0.874 | 9.174 |
| 200 | 0.604 | 9.01 | 9.01 | −0.05 | 14.29 | 0.937 | 11.672 |
| 250 | 0.601 | 9.93 | 9.93 | 0.62 | 16.69 | 1.015 | 13.696 |
| 300 | 0.592 | 10.57 | 10.57 | 1.12 | 18.42 | 1.103 | 15.372 |
| 350 | 0.581 | 11.04 | 11.04 | 1.52 | 19.72 | 1.198 | 16.775 |
| 400 | 0.571 | 11.38 | 11.38 | 1.84 | 20.73 | 1.300 | 17.951 |
| 450 | 0.562 | 11.65 | 11.65 | 2.09 | 21.52 | 1.405 | 18.938 |
| 500 | 0.555 | 11.86 | 11.86 | 2.31 | 22.15 | 1.515 | 19.765 |
| 600 | 0.544 | 12.16 | 12.16 | 2.63 | 23.07 | 1.741 | 21.046 |
| 700 | 0.536 | 12.36 | 12.36 | 2.85 | 23.70 | 1.975 | 21.966 |
| 800 | 0.531 | 12.50 | 12.50 | 3.01 | 24.14 | 2.214 | 22.643 |
| 900 | 0.527 | 12.59 | 12.59 | 3.13 | 24.47 | 2.458 | 23.153 |
| 1000 | 0.524 | 12.67 | 12.67 | 3.21 | 24.71 | 2.703 | 23.547 |

Under 30 K the mesh is too coarse for the few modes that count.

#### The quasi-harmonic approximation over volume

At each of these volumes the cell's shape and the atoms were relaxed in the static potential, and the phonons were calculated again. Energies are in meV per atom, the static one being measured from the static minimum.

| Change (%) | Volume (Å³/atom) | Static energy | Static pressure (GPa) | Lowest mode (THz) | Mean (THz) | Phonons' free energy at 0 K | 300 K | 600 K | 900 K | In the fit |
| --- | --- | --- | --- | --- | --- | --- | --- | --- | --- | --- |
| −3.5 | 11.657 | 3.32 | 2.597 | 0.36 | 16.623 | 103.12 | 82.36 | 15.33 | −84.53 | yes |
| −2.0 | 11.838 | 1.06 | 1.425 | 0.36 | 16.517 | 102.47 | 81.53 | 14.04 | −86.34 | yes |
| −1.0 | 11.959 | 0.26 | 0.694 | 0.36 | 16.449 | 102.04 | 80.97 | 13.17 | −87.57 | yes |
| 0.0 | 12.080 | 0.00 | 0.000 | 0.36 | 16.381 | 101.62 | 80.41 | 12.29 | −88.80 | yes |
| 1.0 | 12.201 | 0.25 | −0.659 | 0.37 | 16.314 | 101.20 | 79.84 | 11.39 | −90.08 | yes |
| 2.0 | 12.321 | 0.99 | −1.285 | 0.36 | 16.247 | 100.79 | 79.27 | 10.48 | −91.37 | yes |
| 3.5 | 12.503 | 2.94 | −2.167 | 0.37 | 16.149 | 100.18 | 78.41 | 9.10 | −93.33 | yes |
| 5.0 | 12.684 | 5.86 | −2.984 | 0.37 | 16.053 | 99.59 | 77.55 | 7.69 | −95.34 | yes |
| 7.0 | 12.925 | 11.13 | −3.985 | 0.36 | 15.927 | 98.80 | 76.38 | 5.77 | −98.09 | yes |
| 9.5 | 13.227 | 19.72 | −5.103 | 0.37 | 15.772 | 97.84 | 74.84 | 3.18 | −101.80 | yes |

The static energy is fitted by a third-order Birch–Murnaghan curve, which gives the calculated pressures within 0.01 GPa, and the phonons' free energy by a parabola, which misses it at 300 K by at most 0.020 meV per atom. Their sum F is least at the equilibrium volume. There B = V·∂²F/∂V², α = (∂s/∂V)/B with s the entropy, and Cp = Cv + T·V·B·α².

| T (K) | Volume (Å³/atom) | B (GPa) | α volume (10⁻⁶/K) | The same to first order | Cp (J/(K mol of atoms)) |
| --- | --- | --- | --- | --- | --- |
| 0 | 12.1804 | 66.0 | 0.0 | 0.0 | 0.000 |
| 50 | 12.1804 | 65.9 | 0.3 | 0.0 | 2.185 |
| 75 | 12.1808 | 65.8 | 3.3 | 2.8 | 4.204 |
| 100 | 12.1824 | 65.7 | 6.6 | 5.8 | 6.078 |
| 125 | 12.1847 | 65.5 | 9.5 | 8.6 | 7.745 |
| 150 | 12.1883 | 65.3 | 11.9 | 10.9 | 9.226 |
| 200 | 12.1965 | 64.9 | 15.6 | 14.3 | 11.722 |
| 250 | 12.2071 | 64.4 | 18.3 | 16.7 | 13.745 |
| 300 | 12.2189 | 63.9 | 20.3 | 18.4 | 15.420 |
| 350 | 12.2318 | 63.4 | 21.9 | 19.7 | 16.823 |
| 400 | 12.2456 | 62.8 | 23.2 | 20.7 | 18.001 |
| 450 | 12.2601 | 62.3 | 24.4 | 21.5 | 18.989 |
| 500 | 12.2754 | 61.8 | 25.3 | 22.1 | 19.819 |
| 600 | 12.3076 | 60.7 | 27.0 | 23.1 | 21.108 |
| 700 | 12.3418 | 59.5 | 28.4 | 23.7 | 22.039 |
| 800 | 12.3775 | 58.4 | 29.6 | 24.1 | 22.730 |
| 900 | 12.4148 | 57.2 | 30.8 | 24.5 | 23.259 |
| 1000 | 12.4540 | 56.0 | 32.0 | 24.7 | 23.677 |

#### Error bars

The first-order calculation was repeated with a supercell of 1360 atoms, a mesh of 6×6×6 and strains of ±1.0%. Its lowest mode is 0.42 THz. At 300 K the two runs give the following.

| Run | α along a (10⁻⁶/K) | along b | along c | α volume | γ = αBV/Cv | Static B (GPa) | Cp (J/(K mol of atoms)) | Entropy (J/(K mol of atoms)) |
| --- | --- | --- | --- | --- | --- | --- | --- | --- |
| Main | 10.57 | 10.57 | 1.12 | 18.42 | 0.59 | 67.64 | 15.37 | 15.17 |
| Repeated | 10.62 | 10.62 | 1.03 | 18.37 | 0.59 | 67.65 | 15.37 | 15.18 |

The fit over volume was repeated without an outer volume.

| Fit | B (GPa) | α volume (10⁻⁶/K) |
| --- | --- | --- |
| All volumes | 63.88 | 20.30 |
| Without the smallest | 63.77 | 20.24 |
| Without the largest | 64.07 | 20.22 |

The potential was tested against r²SCAN+rVV10 (with parallel spins, and U = 2.30 eV on Cr, from the calculation of U) in a cell of 34 atoms of ordering F1-3, at rest and with every atom moved at random by about 0.06 Å along each axis, one way and then the opposite way. The part of the forces that changes sign is harmonic, and the part that keeps its sign is anharmonic.

| Part | DFT's rms force (eV/Å) | The potential's over DFT's, by least squares | Rms miss |
| --- | --- | --- | --- |
| Harmonic | 2.9561 | 1.02 | 2% |
| Anharmonic | 0.9855 | 1.01 | 2% |

Scaling each set of constants to match DFT gives a further row. The expansion goes as the cubic constants over the square of the harmonic ones, γ as their plain ratio, B as the harmonic ones, and the entropy as −1.5R times their logarithm.

| Value | Source | Arithmetic | Change |
| --- | --- | --- | --- |
| Volume expansion, first order (10⁻⁶/K) | supercell, mesh and strain | 18.37 − 18.42 | −0.05 |
| Volume expansion, first order (10⁻⁶/K) | the two theories | 20.30 − 18.42 | 1.88 |
| Volume expansion, first order (10⁻⁶/K) | the potential against DFT | 18.42 × (1.02²/1.01 − 1) | 0.55 |
| Volume expansion, quasi-harmonic over volume (10⁻⁶/K) | the two theories | 18.42 − 20.30 | −1.88 |
| Volume expansion, quasi-harmonic over volume (10⁻⁶/K) | the fit's range | 20.22 − 20.30 | −0.08 |
| Volume expansion, quasi-harmonic over volume (10⁻⁶/K) | the potential against DFT | 20.30 × (1.02²/1.01 − 1) | 0.61 |
| Grüneisen parameter, αBV/Cv | supercell, mesh and strain | 0.59 − 0.59 | 0.00 |
| Grüneisen parameter, αBV/Cv | the two theories | 1.88 × 0.0321, which is BV/Cv in 10⁶ K | 0.06 |
| Grüneisen parameter, αBV/Cv | the potential against DFT | 0.59 × (1.02/1.01 − 1) | 0.01 |
| Cp (J/(K mol of atoms)) | supercell, mesh and strain | 15.37 − 15.37 | 0.00 |
| Cp (J/(K mol of atoms)) | the expansion's bar | 2 × 1.96/23.86 × 0.06, which is Cp − Cv; 23.86 is the sum of the principal expansions without their signs | 0.01 |
| Vibrational entropy (J/(K mol of atoms)) | supercell, mesh and strain | 15.18 − 15.17 | 0.01 |
| Vibrational entropy (J/(K mol of atoms)) | the potential against DFT | 1.5R × ln 1.02 | 0.25 |
| Static bulk modulus (GPa) | supercell, mesh and strain | 67.65 − 67.64 | 0.01 |
| Static bulk modulus (GPa) | the potential against DFT | 67.64 × (1/1.02 − 1) | −1.33 |
| Bulk modulus, quasi-harmonic over volume (GPa) | the fit's range | 64.07 − 63.88 | 0.19 |
| Bulk modulus, quasi-harmonic over volume (GPa) | the potential against DFT | 63.88 × (1/1.02 − 1) | −1.25 |

A value's bar is the root of the sum of the squares of its changes, and at least one in the last place that is printed.

### The polymorph's values

| At 300 K | Value | Error bar | The bar covers | Spread among orderings |
| --- | --- | --- | --- | --- |
| Volume expansion, first order (10⁻⁶/K) | 18.2 | ±1.8 | supercell, mesh and strain; the two theories; the potential against DFT | 0.3 |
| Volume expansion, quasi-harmonic over volume (10⁻⁶/K) | 20.0 | ±1.9 | the two theories; the fit's range; the potential against DFT | 0.3 |
| Grüneisen parameter, αBV/Cv | 0.58 | ±0.06 | supercell, mesh and strain; the two theories; the potential against DFT | 0.01 |
| Cp (J/(K mol of atoms)) | 15.37 | ±0.01 | supercell, mesh and strain; the expansion's bar | 0.00 |
| Vibrational entropy (J/(K mol of atoms)) | 15.17 | ±0.18 | supercell, mesh and strain; the potential against DFT | 0.01 |
| Static bulk modulus (GPa) | 67.6 | ±1.0 | supercell, mesh and strain; the potential against DFT | 0.1 |
| Bulk modulus, quasi-harmonic over volume (GPa) | 63.9 | ±0.9 | the fit's range; the potential against DFT | 0.0 |
| Cp (J/(g K)) | 0.637 | ±0.001 | supercell, mesh and strain; the expansion's bar | 0.000 |
| Debye temperature of the hot limit, from the mean square frequency (K) | 1240 | not calculated | nothing | 0 |

The linear expansion of ordering F1-1 at 300 K, to first order and in 10⁻⁶/K, is:

| Run | Along a | Along b | Along c | Least principal value | Middle | Greatest |
| --- | --- | --- | --- | --- | --- | --- |
| Main | 10.2 | 10.2 | −2.6 | −2.6 | 10.2 | 10.2 |
| Repeated with other settings | 10.3 | 10.3 | −2.8 | −2.8 | 10.3 | 10.3 |

Each error bar is the weighted mean of the orderings' own. No bar covers anharmonicity beyond the quasi-harmonic level or the functional's error. The test against DFT enters only as overall ratios of the forces in a fixed cell, and strains nothing, so the potential's error can be far over these bars, most of all in the bulk modulus. The potential has no spins, so magnetic order, its heat capacity and its coupling to the lattice are left out. No separate long-range electric term is added to the phonons, so the splitting of longitudinal from transverse optical modes is missing at Γ and rough near it. Values above room temperature assume that the phase survives.

## Optical properties of CrGaS3O12 in polymorph F1

Values are weighted means over 2 orderings of this polymorph, ordering F1-1 (R-3) (51%) and ordering F1-3 (P1) (45%), which together stand for 97% of its weight at 300 K. Each one's share includes the orderings that it stands for, which have no DFT of their own. Their spin orders differ, so the means and the spread mix the effect of that with the effect of the atoms' order.

### Ordering F1-1 (R-3)

#### Set-up

The cell has 34 atoms, and these vectors in Å, which fix the axes x, y and z and all fractional coordinates: a₁ = (-8.0516, 0.0000, 0.0000); a₂ = (4.0258, -6.9729, 0.0000); a₃ = (4.0258, 2.3243, 7.3156). The ground state is that of r²SCAN+rVV10 in VASP, at 600 eV on a 3×3×3 mesh, with 234 valence electrons. A Hubbard U − J of 2.3 eV on the d shell of Cr is added, as calculated in VASP for this composition, chosen within the range tried to match HSE06's moment, and the structure is kept as it was relaxed, without a U and with the relaxation's own spins. The spins are in the lowest collinear order that was found for a cell of 34 atoms, with opposed sublattices.

```
       N       E                     dE             d eps       ncg     rms          rms(c)
DAV:   1     0.502036010366E+04    0.50204E+04   -0.11538E+05  3752   0.206E+03
DAV:   2     0.628624700402E+03   -0.43917E+04   -0.42093E+04  4664   0.105E+03
DAV:   3    -0.305401634775E+03   -0.93403E+03   -0.88183E+03  6276   0.469E+02
DAV:   4    -0.402477379308E+03   -0.97076E+02   -0.95559E+02  6952   0.190E+02
DAV:   5    -0.407639616310E+03   -0.51622E+01   -0.50239E+01  6024   0.365E+01
DAV:   6    -0.408634512157E+03   -0.99490E+00   -0.96891E+00  6816   0.146E+01    0.484E+01
DAV:   7    -0.299694095836E+03    0.10894E+03   -0.15484E+02  6528   0.680E+01    0.277E+01
DAV:   8    -0.295797340908E+03    0.38968E+01   -0.23661E+01  6816   0.319E+01    0.184E+01
DAV:   9    -0.295460719156E+03    0.33662E+00   -0.92007E+00  6832   0.196E+01    0.111E+01
DAV:  10    -0.296063815640E+03   -0.60310E+00   -0.13811E+00  6648   0.128E+01    0.418E+00
DAV:  11    -0.296176010723E+03   -0.11220E+00   -0.22202E-01  6504   0.352E+00    0.143E+00
DAV:  12    -0.296172920431E+03    0.30903E-02   -0.11739E-01  6624   0.514E+00    0.751E-01
DAV:  13    -0.296174570687E+03   -0.16503E-02   -0.17994E-02  6448   0.100E+00    0.483E-01
DAV:  14    -0.296175289375E+03   -0.71869E-03   -0.42627E-03  6904   0.929E-01    0.422E-01
DAV:  15    -0.296175351063E+03   -0.61688E-04   -0.10831E-03  6544   0.207E-01    0.250E-01
DAV:  16    -0.296175258359E+03    0.92704E-04   -0.48397E-04  6872   0.123E-01    0.153E-01
DAV:  17    -0.296175103785E+03    0.15457E-03   -0.13754E-04  5352   0.669E-02    0.864E-02
DAV:  18    -0.296174964436E+03    0.13935E-03   -0.76397E-05  4656   0.635E-02    0.352E-02
DAV:  19    -0.296174936102E+03    0.28334E-04   -0.51221E-05  4064   0.647E-02    0.245E-02
DAV:  20    -0.296174862734E+03    0.73368E-04   -0.12167E-05  3072   0.439E-02    0.214E-02
DAV:  21    -0.296174918752E+03   -0.56018E-04   -0.61514E-06  2896   0.376E-02    0.149E-02
DAV:  22    -0.296174913702E+03    0.50499E-05   -0.45541E-06  2928   0.289E-02
   1 F= -.29617491E+03 E0= -.29617491E+03  d E =-.174299E-63  mag=     0.0000
```

Its density was then held while many empty bands were found on other meshes. ε₂ is the sum of the squared dipoles of all the vertical transitions at each energy, broadened by Gaussians of 0.1 eV, since tetrahedra need too much memory in so large a cell. This treats electrons and holes as independent, so it has no excitons, no local fields and no transitions that need a phonon. These are the optical run's main settings.

```
ENCUT = 600
NBANDS = 244
ISMEAR = 0
SIGMA = 0.1
ISPIN = 2
LDAU = True
LDAUL = -1 -1 2 -1
LDAUU = 0.0 0.0 2.3 0.0
METAGGA = R2SCAN
LUSE_VDW = True
BPARAM = 11.95
CPARAM = 0.0093
ICHARG = 11
LOPTICS = True
OMEGAMAX = 120
NEDOS = 12001
CSHIFT = 1e-06
```

#### Convergence

On the 3×3×3 mesh VASP's real part begins with the static tensor:

```
  frequency dependent      REAL DIELECTRIC FUNCTION (independent particle, no local field effects) density-density
     E(ev)        X           Y           Z
    0.000000    2.856215    2.856215    2.834325
```

On the 4×4×4 mesh VASP's real part begins with the static tensor:

```
  frequency dependent      REAL DIELECTRIC FUNCTION (independent particle, no local field effects) density-density
     E(ev)        X           Y           Z
    0.000000    2.867791    2.867791    2.846429
```

| Mesh | Distinct points | Bands | Complete to (eV) | Least direct gap (eV) | ε₁(0) along x | Along y | Along z | Mean |
| --- | --- | --- | --- | --- | --- | --- | --- | --- |
| 3×3×3 | 6 | 248 | 26.58 | 4.371 | 2.856 | 2.856 | 2.834 | 2.849 |
| 4×4×4 | 14 | 256 | 27.27 | 4.342 | 2.868 | 2.868 | 2.846 | 2.861 |

A run is complete up to its top band's lowest level, measured from the valence top. VASP rounds the number of bands up to suit its processors, so two meshes can have unlike numbers. The finer mesh is the one used from here on. As a check, the static limit was also summed directly from the dipoles at the mesh's points, as ε = 1 + (8π e²/V) Σ w r²/ΔE, where r² is the squared dipole as a mean over x, y and z, with e² = 14.400 eV Å, V = 410.72 Å³ and w each point's weight with its spins. That gives 2.861, against 2.861 from VASP. Up to 24 eV, where both runs are complete, this sum is 2.752 on the coarser mesh and 2.752 on the finer. The table shows how this sum and the oscillator strengths build up with the transitions' energy.

| Up to (eV) | ε₁(0) so far | Electrons' worth of strength |
| --- | --- | --- |
| 5 | 1.048 | 0.32 |
| 6 | 1.165 | 1.37 |
| 7 | 1.297 | 3.04 |
| 8 | 1.399 | 4.73 |
| 9 | 1.485 | 6.57 |
| 10 | 1.575 | 9.05 |
| 11 | 1.758 | 15.08 |
| 12 | 1.930 | 21.84 |
| 14 | 2.172 | 33.96 |
| 16 | 2.315 | 43.57 |
| 18 | 2.491 | 58.76 |
| 20 | 2.620 | 72.53 |
| 22 | 2.697 | 82.59 |
| 24 | 2.752 | 91.29 |
| 26 | 2.791 | 98.53 |
| 28 | 2.819 | 104.53 |
| 30 | 2.835 | 108.40 |
| all | 2.861 | 120.29 |

A complete set of bands would give about the cell's 234 electrons, so 114 are missing, all in transitions above 27.27 eV. One electron's strength at the energy ΔE adds (4π e² ħ²/mV)/ΔE² = 3.36 eV²/ΔE² to the static permittivity. So the permittivity here is too low, by at most 114 × 3.36/27.27² = 0.51, and by less as far as those transitions lie higher.

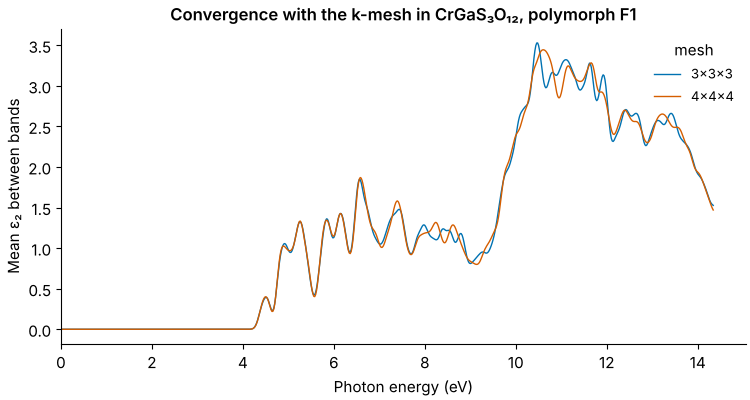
Ordering F1-1 (R-3). The mean ε₂ of transitions between bands on each k-mesh, as calculated, with no shift and no further smoothing.

#### The gap

The band edges were sought on the finer mesh and in a further run at the held density, at Γ and at the points where the band edges lay without a U. These are VASP's levels in eV round the gap, where the edges and the least direct gap lie. The two spins have the same levels, so either stands for both.

```
 spin component 1
 k-point     2 :       0.2500    0.2500    0.3333
  band No.  band energies     occupation
    116       1.7042      1.00000
    117       1.8398      1.00000
    118       6.2042      0.00000
    119       6.2615      0.00000
 spin component 2
 k-point     1 :       0.5000    0.0000    0.0000
  band No.  band energies     occupation
    116       1.7199      1.00000
    117       1.8380      1.00000
    118       6.1800      0.00000
    119       6.2768      0.00000
 spin component 1
 k-point     1 :       0.5000    0.0000    0.0000
  band No.  band energies     occupation
    116       1.7200      1.00000
    117       1.8383      1.00000
    118       6.1803      0.00000
    119       6.2771      0.00000
```

So r²SCAN+rVV10+U has the valence top at (0.25, 0.25, 0.333) and the conduction bottom at (0.5, 0, 0), and its gap is 6.1800 − 1.8398 = 4.340 eV. The least direct gap is 4.342 eV, at (0.5, 0, 0).

A semilocal functional tends to make gaps too narrow, so the levels were calculated again in the hybrid HSE06, with no U. A gap needs fewer k-points than a spectrum does. It was run at 500 eV on a 3×2×2 mesh, with the points where the band edges lay without a U added at no weight where the mesh lacks them. r²SCAN+U was run first with the same settings and no rVV10, to give the starting orbitals and a gap to compare with.

```
 spin component 1
 k-point     9 :       0.2500    0.2500    0.3333
  band No.  band energies     occupation
    116       1.7098      1.00000
    117       1.8446      1.00000
    118       6.2094      0.00000
    119       6.2664      0.00000
 spin component 2
 k-point     7 :       0.0000    0.5000    0.5000
  band No.  band energies     occupation
    116       1.7247      1.00000
    117       1.8427      1.00000
    118       6.1853      0.00000
    119       6.2812      0.00000
 spin component 1
 k-point     7 :       0.0000    0.5000    0.5000
  band No.  band energies     occupation
    116       1.7249      1.00000
    117       1.8430      1.00000
    118       6.1856      0.00000
    119       6.2815      0.00000
```

Its gap is 6.1853 − 1.8446 = 4.341 eV, and its least direct gap among these few points 4.343 eV. The hybrid then took these settings and cycles.

```
ENCUT = 500
NBANDS = 136
ISPIN = 2
GGA = PE
LHFCALC = True
HFSCREEN = 0.20787
PRECFOCK = Fast
```

```
       N       E                     dE             d eps       ncg     rms          rms(c)
DAV:   1    -0.290743660380E+03   -0.29074E+03   -0.27221E+00  8680   0.174E+01    0.200E+00
DAV:   2    -0.290783524627E+03   -0.39864E-01   -0.30060E-01  7808   0.374E+00    0.181E+00
DAV:   3    -0.290784936249E+03   -0.14116E-02   -0.44963E-02  9040   0.166E+00    0.154E+00
DAV:   4    -0.290785251997E+03   -0.31575E-03   -0.37315E-03  5904   0.596E-01    0.119E+00
DAV:   5    -0.290785322875E+03   -0.70878E-04   -0.18478E-03  4472   0.365E-01    0.904E-01
DAV:   6    -0.290785330892E+03   -0.80168E-05   -0.51651E-04  3536   0.253E-01    0.682E-01
DAV:   7    -0.290785331605E+03   -0.71368E-06   -0.29304E-04  3296   0.236E-01
   1 F= -.29078533E+03 E0= -.29078533E+03  d E =-.168999E-40  mag=     0.0000
```

These are its levels at every point that was run, in spin 1, and in spin 2 where its last digits set a gap.

```
 spin component 1
 k-point     1 :       0.0000    0.0000    0.0000
  band No.  band energies     occupation
    116       0.9839      1.00000
    117       1.0471      1.00000
    118       6.5559      0.00000
    119       6.5559      0.00000
 k-point     2 :       0.3333    0.0000    0.0000
  band No.  band energies     occupation
    116       0.9847      1.00000
    117       1.0987      1.00000
    118       6.4783      0.00000
    119       6.5516      0.00000
 k-point     3 :       0.0000    0.5000    0.0000
  band No.  band energies     occupation
    116       1.0048      1.00000
    117       1.1030      1.00000
    118       6.5104      0.00000
    119       6.5420      0.00000
 k-point     4 :       0.3333    0.5000    0.0000
  band No.  band energies     occupation
    116       0.9908      1.00000
    117       1.1045      1.00000
    118       6.5087      0.00000
    119       6.5361      0.00000
 k-point     5 :       0.0000    0.0000    0.5000
  band No.  band energies     occupation
    116       0.9728      1.00000
    117       1.0520      1.00000
    118       6.5180      0.00000
    119       6.5180      0.00000
 k-point     6 :       0.3333    0.0000    0.5000
  band No.  band energies     occupation
    116       0.9904      1.00000
    117       1.0964      1.00000
    118       6.5093      0.00000
    119       6.5328      0.00000
 k-point     7 :       0.0000    0.5000    0.5000
  band No.  band energies     occupation
    116       0.9802      1.00000
    117       1.1103      1.00000
    118       6.4480      0.00000
    119       6.5488      0.00000
 k-point     8 :       0.3333    0.5000    0.5000
  band No.  band energies     occupation
    116       0.9645      1.00000
    117       1.1104      1.00000
    118       6.4648      0.00000
    119       6.5361      0.00000
 k-point     9 :       0.2500    0.2500    0.3333
  band No.  band energies     occupation
    116       0.9568      1.00000
    117       1.1110      1.00000
    118       6.4727      0.00000
    119       6.5327      0.00000
 spin component 2
 k-point     7 :       0.0000    0.5000    0.5000
  band No.  band energies     occupation
    116       0.9801      1.00000
    117       1.1102      1.00000
    118       6.4479      0.00000
    119       6.5487      0.00000
```

The valence top lies at (0.25, 0.25, 0.333) and the conduction bottom at (0, 0.5, 0.5), so the gap is 6.4479 − 1.1110 = 5.337 eV. Among these points the least direct gap is 5.338 eV, at (0, 0.5, 0.5). At the same settings the hybrid thus changes the gap by +0.996 eV. Those settings, with no rVV10, a lower cutoff and fewer points, take the gap from r²SCAN+rVV10+U's 4.340 to 4.341 eV, which no error bar here covers. Against the gap of the spectrum's own bands, HSE06's lies 5.3369 − 4.3402 = 0.9967 eV higher. Moving all their empty levels up by that puts their least direct gap at 4.342 + 0.997 = 5.34 eV.

For an error bar both were run again on a 2×2×2 mesh. First r²SCAN+U, then HSE06:

```
 spin component 1
 k-point     5 :       0.2500    0.2500    0.3333
  band No.  band energies     occupation
    116       1.7093      1.00000
    117       1.8440      1.00000
    118       6.2086      0.00000
    119       6.2656      0.00000
 spin component 2
 k-point     2 :       0.5000    0.0000    0.0000
  band No.  band energies     occupation
    116       1.7242      1.00000
    117       1.8421      1.00000
    118       6.1845      0.00000
    119       6.2804      0.00000
```

```
 spin component 2
 k-point     5 :       0.2500    0.2500    0.3333
  band No.  band energies     occupation
    116       0.9569      1.00000
    117       1.1110      1.00000
    118       6.4727      0.00000
    119       6.5328      0.00000
 spin component 1
 k-point     2 :       0.5000    0.0000    0.0000
  band No.  band energies     occupation
    116       0.9801      1.00000
    117       1.1102      1.00000
    118       6.4480      0.00000
    119       6.5488      0.00000
```

Here the gaps are 6.1845 − 1.8440 = 4.340 eV and 6.4480 − 1.1110 = 5.337 eV, so the hybrid's change is +0.997 eV. HSE06's gaps on the two meshes differ by |5.3369 − 5.3370| = 0.0001 eV.

Spin–orbit coupling was left out, since without a U no p, d or f shell of arsenic or a heavier element makes up 5% of either band edge.

#### Which transitions are allowed

A transition's oscillator strength along an axis is f = ΔE |r|² / (ħ²/2m), with r the dipole between its two states, read from VASP's file WAVEDER. It is added up over degenerate levels, for one spin. ħ²/2m is 3.810 eV Å². Here and below, physical constants are CODATA's. V1 is the highest filled band and C1 the lowest empty one. Here a transition counts as allowed if f reaches 0.05 along some axis, as forbidden if it stays under 0.001, and as weak in between. These are the lowest at the points of the further run, among those from at most the 11 highest filled bands to at most the 7 lowest empty ones, with r²SCAN+rVV10+U's own energies.

At (0.5, 0, 0):

| ΔE (eV) | From | To | r² along x, y, z (Å²) | f along x | f along y | f along z | Kind |
| --- | --- | --- | --- | --- | --- | --- | --- |
| 4.342 | V1 (O p 57% and Cr d 42%) | C1 (Cr d 76% and O p 11%) | 0.0085, 0.0173, 0.0001 | 0.0097 | 0.0197 | 0.0002 | weak |
| 4.439 | V1 (O p 57% and Cr d 42%) | C2 (Cr d 80% and O p 13%) | 0.0073, 0.0101, 0.0006 | 0.0086 | 0.0118 | 0.0007 | weak |
| 4.460 | V2 (O p 61% and Cr d 38%) | C1 (Cr d 76% and O p 11%) | 0.0005, 0.0092, 0.0107 | 0.0006 | 0.0108 | 0.0125 | weak |
| 4.543 | V3 (O p 69% and Cr d 29%) | C1 (Cr d 76% and O p 11%) | 0.0138, 0.0057, 0.0019 | 0.0164 | 0.0068 | 0.0023 | weak |
| 4.557 | V2 (O p 61% and Cr d 38%) | C2 (Cr d 80% and O p 13%) | 0.0031, 0.0007, 0.0015 | 0.0038 | 0.0009 | 0.0018 | weak |
| 4.640 | V3 (O p 69% and Cr d 29%) | C2 (Cr d 80% and O p 13%) | 0.0038, 0.0054, 0.0149 | 0.0046 | 0.0066 | 0.0182 | weak |
| 4.762 | V4 (O p 94%) | C1 (Cr d 76% and O p 11%) | 0.0048, 0.0049, 0.0000 | 0.0060 | 0.0061 | 0.0000 | weak |
| 4.782 | V5 (O p 90%) | C1 (Cr d 76% and O p 11%) | 0.0299, 0.0239, 0.0345 | 0.0375 | 0.0300 | 0.0433 | weak |
| 4.827 | V6 (O p 95%) | C1 (Cr d 76% and O p 11%) | 0.0122, 0.0059, 0.0000 | 0.0154 | 0.0075 | 0.0000 | weak |
| 4.843 | V7 (O p 88% and Cr d 10%) | C1 (Cr d 76% and O p 11%) | 0.0300, 0.0015, 0.0014 | 0.0382 | 0.0019 | 0.0018 | weak |

At (0.25, 0.25, 0.333):

| ΔE (eV) | From | To | r² along x, y, z (Å²) | f along x | f along y | f along z | Kind |
| --- | --- | --- | --- | --- | --- | --- | --- |
| 4.364 | V1 (O p 57% and Cr d 42%) | C1 (Cr d 77% and O p 12%) | 0.0005, 0.0225, 0.0005 | 0.0006 | 0.0257 | 0.0005 | weak |
| 4.422 | V1 (O p 57% and Cr d 42%) | C2 (Cr d 79% and O p 13%) | 0.0195, 0.0003, 0.0006 | 0.0226 | 0.0003 | 0.0008 | weak |
| 4.500 | V2 (O p 65% and Cr d 34%) | C1 (Cr d 77% and O p 12%) | 0.0102, 0.0016, 0.0041 | 0.0120 | 0.0019 | 0.0048 | weak |
| 4.534 | V3 (O p 66% and Cr d 33%) | C1 (Cr d 77% and O p 12%) | 0.0012, 0.0125, 0.0134 | 0.0014 | 0.0149 | 0.0159 | weak |
| 4.557 | V2 (O p 65% and Cr d 34%) | C2 (Cr d 79% and O p 13%) | 0.0049, 0.0082, 0.0135 | 0.0059 | 0.0098 | 0.0162 | weak |
| 4.591 | V3 (O p 66% and Cr d 33%) | C2 (Cr d 79% and O p 13%) | 0.0107, 0.0015, 0.0062 | 0.0129 | 0.0018 | 0.0075 | weak |
| 4.771 | V4 (O p 93%) | C1 (Cr d 77% and O p 12%) | 0.0003, 0.0173, 0.0010 | 0.0003 | 0.0216 | 0.0012 | weak |
| 4.817 | V5 (O p 93%) | C1 (Cr d 77% and O p 12%) | 0.0062, 0.0008, 0.0153 | 0.0079 | 0.0010 | 0.0193 | weak |
| 4.829 | V4 (O p 93%) | C2 (Cr d 79% and O p 13%) | 0.0080, 0.0013, 0.0030 | 0.0102 | 0.0017 | 0.0038 | weak |
| 4.853 | V6 (O p 94%) | C1 (Cr d 77% and O p 12%) | 0.0138, 0.0182, 0.0020 | 0.0176 | 0.0232 | 0.0026 | weak |

At Γ:

| ΔE (eV) | From | To | r² along x, y, z (Å²) | f along x | f along y | f along z | Kind |
| --- | --- | --- | --- | --- | --- | --- | --- |
| 4.513 | V1 (O p 54% and Cr d 45%) | C1+2 (Cr d 79% and O p 13%) | 0.0169, 0.0169, 0.0000 | 0.0200 | 0.0201 | 0.0000 | weak |
| 4.555 | V2+3 (O p 63% and Cr d 35%) | C1+2 (Cr d 79% and O p 13%) | 0.0056, 0.0056, 0.0122 | 0.0067 | 0.0067 | 0.0146 | weak |
| 4.791 | V4+5 (O p 95%) | C1+2 (Cr d 79% and O p 13%) | 0.0274, 0.0274, 0.0665 | 0.0345 | 0.0345 | 0.0836 | allowed |
| 4.911 | V6+7 (O p 95%) | C1+2 (Cr d 79% and O p 13%) | 0.0055, 0.0055, 0.0149 | 0.0072 | 0.0071 | 0.0192 | weak |
| 5.005 | V8 (O p 99%) | C1+2 (Cr d 79% and O p 13%) | 0.0234, 0.0233, 0.0000 | 0.0307 | 0.0307 | 0.0000 | weak |
| 5.105 | V9 (O p 91%) | C1+2 (Cr d 79% and O p 13%) | 0.0086, 0.0085, 0.0000 | 0.0115 | 0.0114 | 0.0000 | weak |
| 5.125 | V10+11 (O p 97%) | C1+2 (Cr d 79% and O p 13%) | 0.0783, 0.0785, 0.1334 | 0.1053 | 0.1056 | 0.1794 | allowed |
| 5.360 | V1 (O p 54% and Cr d 45%) | C3+4 (Cr d 91%) | 0.0047, 0.0047, 0.0000 | 0.0066 | 0.0066 | 0.0000 | weak |
| 5.402 | V2+3 (O p 63% and Cr d 35%) | C3+4 (Cr d 91%) | 0.0265, 0.0265, 0.0048 | 0.0375 | 0.0375 | 0.0068 | weak |
| 5.428 | V1 (O p 54% and Cr d 45%) | C5 (Cr d 91%) | 0.0000, 0.0000, 0.0006 | 0.0000 | 0.0000 | 0.0009 | forbidden |

The lowest transition, at (0.5, 0, 0), goes from O p 57% and Cr d 42% to Cr d 76% and O p 11%. It is weak, with f = 0.020 along y. The lowest allowed one at the points listed lies 0.449 eV higher, at Γ.

#### The spectrum

These are rows of VASP's imaginary part, every 0.1 eV and then every 0.5, on the 4×4×4 mesh, from just under the gap, before any shift.

```
  frequency dependent IMAGINARY DIELECTRIC FUNCTION (independent particle, no local field effects) density-density
     E(ev)      X         Y         Z
    4.100000    0.000075    0.000075    0.000003
    4.200000    0.006308    0.006308    0.000358
    4.300000    0.099103    0.099103    0.010569
    4.400000    0.354540    0.354540    0.103535
    4.500000    0.424205    0.424205    0.348475
    4.600000    0.242905    0.242905    0.348798
    4.700000    0.289837    0.289837    0.350842
    4.800000    0.804361    0.804361    0.865416
    4.900000    0.950456    0.950456    1.183013
    5.000000    0.871242    0.871242    1.196108
    5.100000    0.892797    0.892797    1.237980
    5.200000    1.289464    1.289464    1.197330
    5.300000    1.390361    1.390361    1.018554
    5.400000    1.049083    1.049083    0.747639
    5.500000    0.595189    0.595189    0.487328
    5.600000    0.403866    0.403866    0.481839
    5.700000    0.831900    0.831900    0.949258
    5.800000    1.358877    1.358877    1.189873
    5.900000    1.373403    1.373403    1.122595
    6.000000    1.217230    1.217230    0.995178
    6.100000    1.385542    1.385542    1.329600
    6.200000    1.351238    1.351238    1.377919
    6.300000    1.058886    1.058886    0.952801
    6.400000    1.089029    1.089029    0.858743
    6.500000    1.727920    1.727920    1.386599
    6.600000    1.849751    1.849751    1.910083
    6.700000    1.572354    1.572354    1.635805
    6.800000    1.364054    1.364054    1.182622
    6.900000    1.270735    1.270735    1.075883
    7.000000    1.140090    1.140090    0.875139
    7.100000    1.145517    1.145517    0.814648
    7.200000    1.315306    1.315306    1.014468
    7.300000    1.560713    1.560713    1.154145
    7.400000    1.763390    1.763390    1.248440
    7.500000    1.496734    1.496734    1.174587
    7.600000    1.073822    1.073822    1.014791
    7.700000    0.917713    0.917713    0.927796
    7.800000    1.044704    1.044704    1.045884
    7.900000    1.135513    1.135513    1.167257
    8.000000    1.163130    1.163130    1.214994
    8.100000    1.217301    1.217301    1.173577
    8.200000    1.297740    1.297740    1.305890
    8.300000    1.190933    1.190933    1.419650
    8.400000    1.085911    1.085911    1.104067
    8.500000    1.171463    1.171463    1.031380
    8.600000    1.347922    1.347922    1.140478
    8.700000    1.316766    1.316766    0.980663
    8.800000    1.147806    1.147806    0.854432
    8.900000    0.950858    0.950858    0.848384
    9.000000    0.819282    0.819282    0.871314
    9.100000    0.764480    0.764480    0.886685
    9.200000    0.779876    0.779876    0.912270
    9.300000    0.938430    0.938430    0.999929
    9.400000    1.023969    1.023969    1.117012
    9.500000    1.124028    1.124028    1.285697
    9.600000    1.231729    1.231729    1.505021
    9.700000    1.638661    1.638661    1.906878
    9.800000    2.017060    2.017060    1.967929
    9.900000    2.284769    2.284769    1.969606
   10.000000    2.516549    2.516549    2.146239
   10.100000    2.611976    2.611976    2.276648
   10.200000    2.756988    2.756988    2.560146
   10.300000    3.031952    3.031952    2.657156
   10.400000    3.325540    3.325540    2.968655
   10.500000    3.361150    3.361150    3.366683
   10.600000    3.281351    3.281351    3.770492
   10.700000    3.008697    3.008697    4.169504
   10.800000    2.739863    2.739863    4.187661
   10.900000    2.590003    2.590003    3.522104
   11.000000    2.756565    2.756565    3.224441
   11.100000    3.049212    3.049212    3.473409
   11.200000    3.061751    3.061751    3.548777
   11.300000    3.000655    3.000655    3.249283
   11.400000    3.060318    3.060318    3.042582
   11.500000    3.151508    3.151508    2.985044
   11.600000    3.274196    3.274196    3.181295
   11.700000    3.226729    3.226729    3.300841
   11.800000    2.955288    2.955288    2.964999
   11.900000    2.878379    2.878379    3.009844
   12.000000    2.666000    2.666000    2.932969
   12.100000    2.365835    2.365835    2.634040
   12.200000    2.401619    2.401619    2.488071
   12.300000    2.599912    2.599912    2.580600
   12.400000    2.662015    2.662015    2.766619
   12.500000    2.589339    2.589339    2.693009
   12.600000    2.552508    2.552508    2.619209
   12.700000    2.542325    2.542325    2.528696
   12.800000    2.406530    2.406530    2.306130
   12.900000    2.319624    2.319624    2.264107
   13.000000    2.449618    2.449618    2.340381
   13.100000    2.556612    2.556612    2.637214
   13.200000    2.512543    2.512543    2.930043
   13.300000    2.518779    2.518779    2.830868
   13.400000    2.479408    2.479408    2.601427
   13.500000    2.387917    2.387917    2.680503
   13.600000    2.381053    2.381053    2.655596
   13.700000    2.270887    2.270887    2.469334
   13.800000    2.204262    2.204262    2.245214
   13.900000    2.094322    2.094322    1.948712
   14.000000    2.053605    2.053605    1.708885
   14.100000    1.967990    1.967990    1.565339
   14.200000    1.820521    1.820521    1.384638
   14.300000    1.620247    1.620247    1.310633
   14.500000    1.447515    1.447515    1.372095
   15.000000    1.468030    1.468030    1.361778
   15.500000    1.851545    1.851545    1.817714
   16.000000    2.204259    2.204259    2.367337
   16.500000    2.219529    2.219529    2.348693
   17.000000    2.522878    2.522878    2.235971
   17.500000    2.403541    2.403541    2.066234
   18.000000    2.369579    2.369579    2.092044
   18.500000    1.994032    1.994032    1.857252
   19.000000    1.934912    1.934912    1.942296
   19.500000    1.790053    1.790053    1.838836
   20.000000    1.521425    1.521425    1.567463
   20.500000    1.326918    1.326918    1.381326
   21.000000    1.294109    1.294109    1.138806
   21.500000    1.214226    1.214226    1.082037
   22.000000    1.089215    1.089215    1.064352
   22.500000    1.067144    1.067144    1.043396
   23.000000    1.004600    1.004600    1.099618
   23.500000    0.909594    0.909594    0.984361
   24.000000    0.825073    0.825073    0.877077
```

Every transition under 30 eV was moved up by the 0.997 eV that brings the gap to HSE06's, with its dipole kept, and ε₁ was found again. That takes the mean static permittivity from 2.86 to 2.71, with principal values from 2.69 to 2.71.

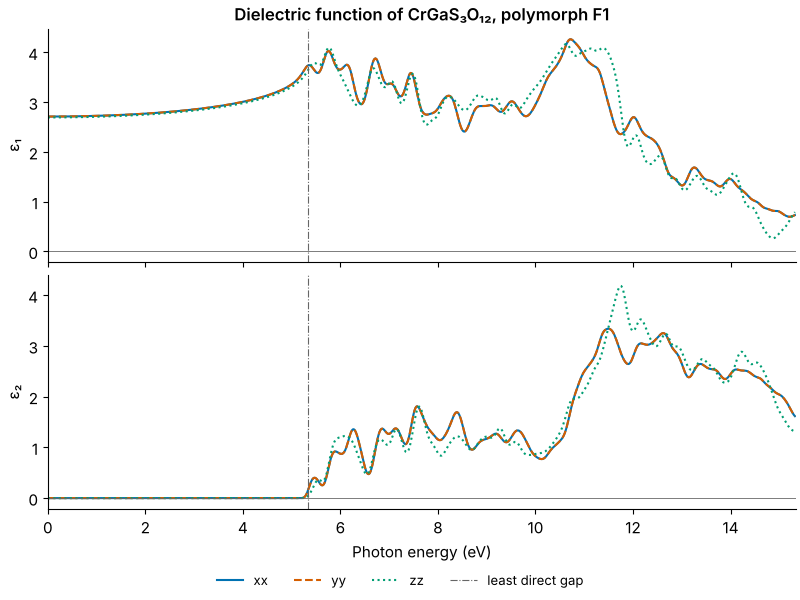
Ordering F1-1 (R-3). The real (top) and imaginary (bottom) diagonal parts of the dielectric tensor from independent transitions in r²SCAN+rVV10+U, moved up by 1.00 eV to HSE06's gap, smoothed by 0.05 eV.

The table gives the tensor that results, in the axes above, each value as a mean over 0.02 eV. The complex index is n + ik = √ε, the absorption coefficient is α = 4πk/λ, and the reflectance face on is |(√ε − 1)/(√ε + 1)|². In the table n, k and α are those of the mean of the tensor's diagonal, and R is the mean over its three principal polarisations.

| Energy (eV) | ε₁ xx | ε₁ yy | ε₁ zz | ε₂ xx | ε₂ yy | ε₂ zz | n | k | α (1/µm) | R (%) |
| --- | --- | --- | --- | --- | --- | --- | --- | --- | --- | --- |
| 0.0 | 2.71 | 2.71 | 2.69 | 0.00 | 0.00 | 0.00 | 1.645 | 0.000 | 0.00 | 5.9 |
| 0.5 | 2.72 | 2.72 | 2.70 | 0.00 | 0.00 | 0.00 | 1.646 | 0.000 | 0.00 | 6.0 |
| 1.0 | 2.73 | 2.73 | 2.71 | 0.00 | 0.00 | 0.00 | 1.649 | 0.000 | 0.00 | 6.0 |
| 1.5 | 2.74 | 2.74 | 2.73 | 0.00 | 0.00 | 0.00 | 1.655 | 0.000 | 0.00 | 6.1 |
| 2.0 | 2.77 | 2.77 | 2.75 | 0.00 | 0.00 | 0.00 | 1.663 | 0.000 | 0.00 | 6.2 |
| 2.5 | 2.81 | 2.81 | 2.79 | 0.00 | 0.00 | 0.00 | 1.673 | 0.000 | 0.00 | 6.3 |
| 3.0 | 2.86 | 2.86 | 2.83 | 0.00 | 0.00 | 0.00 | 1.688 | 0.000 | 0.00 | 6.5 |
| 3.5 | 2.92 | 2.92 | 2.90 | 0.00 | 0.00 | 0.00 | 1.706 | 0.000 | 0.00 | 6.8 |
| 4.0 | 3.01 | 3.01 | 2.98 | 0.00 | 0.00 | 0.00 | 1.732 | 0.000 | 0.00 | 7.2 |
| 4.4 | 3.11 | 3.11 | 3.07 | 0.00 | 0.00 | 0.00 | 1.759 | 0.000 | 0.00 | 7.6 |
| 4.5 | 3.14 | 3.14 | 3.10 | 0.00 | 0.00 | 0.00 | 1.768 | 0.000 | 0.00 | 7.7 |
| 4.6 | 3.17 | 3.17 | 3.13 | 0.00 | 0.00 | 0.00 | 1.777 | 0.000 | 0.00 | 7.8 |
| 4.7 | 3.21 | 3.21 | 3.17 | 0.00 | 0.00 | 0.00 | 1.787 | 0.000 | 0.00 | 8.0 |
| 4.8 | 3.25 | 3.25 | 3.21 | 0.00 | 0.00 | 0.00 | 1.799 | 0.000 | 0.00 | 8.1 |
| 4.9 | 3.30 | 3.30 | 3.25 | 0.00 | 0.00 | 0.00 | 1.812 | 0.000 | 0.00 | 8.3 |
| 5.0 | 3.36 | 3.36 | 3.31 | 0.00 | 0.00 | 0.00 | 1.828 | 0.000 | 0.00 | 8.6 |
| 5.1 | 3.43 | 3.43 | 3.37 | 0.00 | 0.00 | 0.00 | 1.848 | 0.000 | 0.00 | 8.9 |
| 5.2 | 3.55 | 3.55 | 3.46 | 0.00 | 0.00 | 0.00 | 1.876 | 0.000 | 0.00 | 9.3 |
| 5.3 | 3.73 | 3.73 | 3.58 | 0.00 | 0.00 | 0.00 | 1.918 | 0.000 | 0.00 | 9.9 |
| 5.4 | 3.75 | 3.75 | 3.76 | 0.36 | 0.36 | 0.11 | 1.940 | 0.072 | 3.96 | 10.3 |
| 5.5 | 3.58 | 3.58 | 3.80 | 0.42 | 0.42 | 0.36 | 1.914 | 0.105 | 5.83 | 9.9 |
| 5.6 | 3.61 | 3.61 | 3.70 | 0.23 | 0.23 | 0.34 | 1.910 | 0.071 | 4.00 | 9.8 |
| 5.7 | 4.01 | 4.01 | 4.03 | 0.31 | 0.31 | 0.36 | 2.005 | 0.081 | 4.65 | 11.3 |
| 5.8 | 4.03 | 4.03 | 4.13 | 0.83 | 0.83 | 0.89 | 2.026 | 0.210 | 12.32 | 11.9 |
| 5.9 | 3.70 | 3.70 | 3.78 | 0.94 | 0.94 | 1.19 | 1.949 | 0.263 | 15.71 | 11.1 |
| 6.0 | 3.63 | 3.63 | 3.55 | 0.86 | 0.86 | 1.19 | 1.915 | 0.254 | 15.44 | 10.6 |
| 6.1 | 3.76 | 3.76 | 3.35 | 0.90 | 0.90 | 1.24 | 1.922 | 0.264 | 16.33 | 10.7 |
| 6.2 | 3.72 | 3.72 | 3.14 | 1.29 | 1.29 | 1.18 | 1.907 | 0.329 | 20.68 | 10.9 |
| 6.3 | 3.20 | 3.20 | 2.94 | 1.39 | 1.39 | 1.02 | 1.800 | 0.352 | 22.47 | 9.6 |
| 6.4 | 2.93 | 2.93 | 2.94 | 1.04 | 1.04 | 0.73 | 1.734 | 0.270 | 17.52 | 8.1 |
| 6.5 | 3.01 | 3.01 | 3.11 | 0.58 | 0.58 | 0.47 | 1.752 | 0.156 | 10.25 | 7.8 |
| 6.6 | 3.54 | 3.54 | 3.59 | 0.41 | 0.41 | 0.49 | 1.890 | 0.115 | 7.72 | 9.6 |
| 6.7 | 3.95 | 3.95 | 3.73 | 0.86 | 0.86 | 0.97 | 1.982 | 0.226 | 15.34 | 11.4 |
| 6.8 | 3.74 | 3.74 | 3.44 | 1.37 | 1.37 | 1.19 | 1.938 | 0.338 | 23.31 | 11.4 |
| 6.9 | 3.36 | 3.36 | 3.27 | 1.36 | 1.36 | 1.10 | 1.857 | 0.343 | 23.98 | 10.3 |
| 7.0 | 3.38 | 3.38 | 3.40 | 1.23 | 1.23 | 1.01 | 1.865 | 0.309 | 21.92 | 10.2 |
| 7.1 | 3.35 | 3.35 | 3.43 | 1.39 | 1.39 | 1.34 | 1.874 | 0.367 | 26.42 | 10.7 |
| 7.2 | 3.10 | 3.10 | 3.00 | 1.34 | 1.34 | 1.36 | 1.792 | 0.376 | 27.43 | 9.7 |
| 7.3 | 3.15 | 3.15 | 2.97 | 1.05 | 1.05 | 0.95 | 1.780 | 0.285 | 21.09 | 8.8 |
| 7.4 | 3.58 | 3.58 | 3.42 | 1.10 | 1.10 | 0.87 | 1.898 | 0.270 | 20.28 | 10.4 |
| 7.5 | 3.57 | 3.57 | 3.65 | 1.73 | 1.73 | 1.41 | 1.942 | 0.418 | 31.80 | 12.1 |
| 7.6 | 3.00 | 3.00 | 3.15 | 1.84 | 1.84 | 1.90 | 1.819 | 0.511 | 39.36 | 11.4 |
| 7.7 | 2.76 | 2.76 | 2.56 | 1.58 | 1.58 | 1.62 | 1.705 | 0.466 | 36.38 | 9.5 |
| 7.8 | 2.75 | 2.75 | 2.55 | 1.37 | 1.37 | 1.18 | 1.683 | 0.387 | 30.62 | 8.4 |
| 7.9 | 2.78 | 2.78 | 2.66 | 1.27 | 1.27 | 1.07 | 1.693 | 0.354 | 28.37 | 8.2 |
| 8.0 | 2.86 | 2.86 | 2.72 | 1.14 | 1.14 | 0.87 | 1.705 | 0.307 | 24.90 | 8.0 |
| 8.1 | 3.05 | 3.05 | 3.01 | 1.16 | 1.16 | 0.82 | 1.768 | 0.296 | 24.30 | 8.8 |
| 8.2 | 3.14 | 3.14 | 3.13 | 1.32 | 1.32 | 1.02 | 1.803 | 0.339 | 28.18 | 9.5 |
| 8.3 | 3.11 | 3.11 | 3.09 | 1.58 | 1.58 | 1.16 | 1.806 | 0.399 | 33.57 | 10.1 |
| 8.4 | 2.74 | 2.74 | 2.97 | 1.75 | 1.75 | 1.24 | 1.739 | 0.454 | 38.67 | 9.8 |
| 8.5 | 2.39 | 2.39 | 2.84 | 1.47 | 1.47 | 1.17 | 1.647 | 0.416 | 35.85 | 8.3 |
| 8.6 | 2.44 | 2.44 | 2.84 | 1.06 | 1.06 | 1.01 | 1.636 | 0.319 | 27.82 | 7.2 |
| 8.7 | 2.74 | 2.74 | 3.01 | 0.92 | 0.92 | 0.92 | 1.703 | 0.270 | 23.85 | 7.7 |
| 8.8 | 2.93 | 2.93 | 3.15 | 1.05 | 1.05 | 1.05 | 1.758 | 0.299 | 26.63 | 8.6 |
| 8.9 | 2.92 | 2.92 | 3.12 | 1.15 | 1.15 | 1.18 | 1.759 | 0.329 | 29.69 | 8.9 |
| 9.0 | 2.93 | 2.93 | 3.05 | 1.17 | 1.17 | 1.23 | 1.755 | 0.338 | 30.82 | 8.9 |
| 9.1 | 2.95 | 2.95 | 3.03 | 1.22 | 1.22 | 1.17 | 1.759 | 0.343 | 31.60 | 9.0 |
| 9.2 | 2.86 | 2.86 | 3.13 | 1.30 | 1.30 | 1.30 | 1.758 | 0.369 | 34.40 | 9.2 |
| 9.3 | 2.78 | 2.78 | 2.84 | 1.18 | 1.18 | 1.42 | 1.713 | 0.367 | 34.62 | 8.6 |
| 9.4 | 2.90 | 2.90 | 2.75 | 1.08 | 1.08 | 1.10 | 1.718 | 0.315 | 30.02 | 8.2 |
| 9.5 | 3.05 | 3.05 | 2.96 | 1.19 | 1.19 | 1.04 | 1.767 | 0.321 | 30.95 | 8.9 |
| 9.6 | 2.96 | 2.96 | 2.94 | 1.35 | 1.35 | 1.15 | 1.756 | 0.365 | 35.53 | 9.1 |
| 9.7 | 2.78 | 2.78 | 2.86 | 1.32 | 1.32 | 0.97 | 1.712 | 0.351 | 34.53 | 8.5 |
| 9.8 | 2.70 | 2.70 | 3.04 | 1.14 | 1.14 | 0.85 | 1.705 | 0.306 | 30.44 | 8.0 |
| 9.9 | 2.77 | 2.77 | 3.18 | 0.94 | 0.94 | 0.85 | 1.726 | 0.263 | 26.41 | 8.0 |
| 10.0 | 2.95 | 2.95 | 3.31 | 0.82 | 0.82 | 0.87 | 1.768 | 0.237 | 23.98 | 8.4 |
| 10.1 | 3.15 | 3.15 | 3.42 | 0.76 | 0.76 | 0.88 | 1.813 | 0.222 | 22.72 | 8.9 |
| 10.2 | 3.40 | 3.40 | 3.58 | 0.78 | 0.78 | 0.91 | 1.873 | 0.221 | 22.84 | 9.8 |
| 10.3 | 3.58 | 3.58 | 3.74 | 0.94 | 0.94 | 1.00 | 1.923 | 0.251 | 26.17 | 10.6 |
| 10.4 | 3.68 | 3.68 | 3.88 | 1.03 | 1.03 | 1.13 | 1.955 | 0.272 | 28.71 | 11.2 |
| 10.5 | 3.84 | 3.84 | 4.02 | 1.13 | 1.13 | 1.28 | 1.996 | 0.295 | 31.36 | 11.9 |
| 10.6 | 4.08 | 4.08 | 4.19 | 1.24 | 1.24 | 1.52 | 2.055 | 0.325 | 34.88 | 12.9 |
| 10.7 | 4.31 | 4.31 | 4.12 | 1.65 | 1.65 | 1.92 | 2.101 | 0.414 | 44.86 | 14.2 |
| 10.8 | 4.20 | 4.20 | 3.90 | 2.03 | 2.03 | 1.96 | 2.082 | 0.483 | 52.82 | 14.4 |
| 10.9 | 4.11 | 4.11 | 3.97 | 2.30 | 2.30 | 1.97 | 2.084 | 0.525 | 58.00 | 14.8 |
| 11.0 | 3.92 | 3.92 | 4.02 | 2.52 | 2.52 | 2.14 | 2.070 | 0.578 | 64.40 | 15.2 |
| 11.1 | 3.80 | 3.80 | 4.08 | 2.62 | 2.62 | 2.28 | 2.064 | 0.607 | 68.28 | 15.4 |
| 11.2 | 3.72 | 3.72 | 4.05 | 2.76 | 2.76 | 2.56 | 2.063 | 0.653 | 74.09 | 15.9 |
| 11.3 | 3.69 | 3.69 | 4.04 | 3.03 | 3.03 | 2.66 | 2.072 | 0.701 | 80.24 | 16.6 |
| 11.4 | 3.31 | 3.31 | 4.11 | 3.32 | 3.32 | 2.99 | 2.047 | 0.784 | 90.60 | 17.4 |
| 11.5 | 2.96 | 2.96 | 4.00 | 3.35 | 3.35 | 3.38 | 2.003 | 0.840 | 97.90 | 17.7 |
| 11.6 | 2.59 | 2.59 | 3.72 | 3.28 | 3.28 | 3.78 | 1.938 | 0.889 | 104.49 | 17.8 |
| 11.7 | 2.34 | 2.34 | 3.27 | 3.00 | 3.00 | 4.17 | 1.865 | 0.909 | 107.81 | 17.3 |
| 11.8 | 2.38 | 2.38 | 2.41 | 2.74 | 2.74 | 4.18 | 1.788 | 0.900 | 107.67 | 16.6 |
| 11.9 | 2.53 | 2.53 | 2.03 | 2.60 | 2.60 | 3.52 | 1.748 | 0.833 | 100.43 | 15.3 |
| 12.0 | 2.75 | 2.75 | 2.29 | 2.77 | 2.77 | 3.22 | 1.803 | 0.810 | 98.49 | 15.4 |
| 12.1 | 2.60 | 2.60 | 2.36 | 3.05 | 3.05 | 3.49 | 1.815 | 0.881 | 108.11 | 16.6 |
| 12.2 | 2.38 | 2.38 | 1.94 | 3.05 | 3.05 | 3.53 | 1.752 | 0.916 | 113.23 | 16.8 |
| 12.3 | 2.31 | 2.31 | 1.76 | 3.02 | 3.02 | 3.26 | 1.714 | 0.903 | 112.55 | 16.3 |
| 12.4 | 2.27 | 2.27 | 1.75 | 3.06 | 3.06 | 3.04 | 1.703 | 0.897 | 112.78 | 16.1 |
| 12.5 | 2.16 | 2.16 | 1.92 | 3.16 | 3.16 | 2.97 | 1.704 | 0.908 | 115.09 | 16.2 |
| 12.6 | 1.95 | 1.95 | 1.93 | 3.28 | 3.28 | 3.18 | 1.692 | 0.958 | 122.34 | 17.1 |
| 12.7 | 1.61 | 1.61 | 1.59 | 3.20 | 3.20 | 3.29 | 1.614 | 1.001 | 128.91 | 17.6 |
| 12.8 | 1.49 | 1.49 | 1.45 | 2.95 | 2.95 | 2.97 | 1.547 | 0.955 | 123.91 | 16.4 |
| 12.9 | 1.43 | 1.43 | 1.48 | 2.87 | 2.87 | 3.01 | 1.533 | 0.952 | 124.52 | 16.3 |
| 13.0 | 1.30 | 1.30 | 1.24 | 2.66 | 2.66 | 2.91 | 1.467 | 0.936 | 123.28 | 15.7 |
| 13.1 | 1.41 | 1.41 | 1.23 | 2.37 | 2.37 | 2.62 | 1.441 | 0.852 | 113.13 | 13.8 |
| 13.2 | 1.69 | 1.69 | 1.40 | 2.41 | 2.41 | 2.50 | 1.501 | 0.812 | 108.65 | 13.2 |
| 13.3 | 1.69 | 1.69 | 1.55 | 2.61 | 2.61 | 2.60 | 1.537 | 0.847 | 114.20 | 14.1 |
| 13.4 | 1.52 | 1.52 | 1.44 | 2.66 | 2.66 | 2.77 | 1.514 | 0.892 | 121.12 | 14.9 |
| 13.5 | 1.44 | 1.44 | 1.25 | 2.58 | 2.58 | 2.69 | 1.471 | 0.889 | 121.64 | 14.7 |
| 13.6 | 1.43 | 1.43 | 1.23 | 2.54 | 2.54 | 2.61 | 1.459 | 0.877 | 120.95 | 14.4 |
| 13.7 | 1.35 | 1.35 | 1.12 | 2.54 | 2.54 | 2.52 | 1.434 | 0.883 | 122.63 | 14.5 |
| 13.8 | 1.28 | 1.28 | 1.18 | 2.41 | 2.41 | 2.31 | 1.402 | 0.847 | 118.49 | 13.6 |
| 13.9 | 1.41 | 1.41 | 1.35 | 2.32 | 2.32 | 2.26 | 1.428 | 0.806 | 113.62 | 12.7 |
| 14.0 | 1.49 | 1.49 | 1.53 | 2.45 | 2.45 | 2.34 | 1.474 | 0.819 | 116.26 | 13.2 |
| 14.1 | 1.35 | 1.35 | 1.60 | 2.56 | 2.56 | 2.65 | 1.482 | 0.873 | 124.74 | 14.4 |
| 14.2 | 1.25 | 1.25 | 1.31 | 2.51 | 2.51 | 2.93 | 1.451 | 0.913 | 131.47 | 15.1 |
| 14.3 | 1.19 | 1.19 | 0.94 | 2.52 | 2.52 | 2.82 | 1.405 | 0.933 | 135.18 | 15.6 |
| 14.4 | 1.07 | 1.07 | 0.89 | 2.48 | 2.48 | 2.61 | 1.365 | 0.925 | 134.99 | 15.3 |
| 14.5 | 1.02 | 1.02 | 0.86 | 2.39 | 2.39 | 2.69 | 1.348 | 0.923 | 135.64 | 15.3 |
| 14.6 | 0.96 | 0.96 | 0.60 | 2.38 | 2.38 | 2.64 | 1.312 | 0.941 | 139.22 | 15.8 |
| 14.7 | 0.86 | 0.86 | 0.42 | 2.27 | 2.27 | 2.47 | 1.256 | 0.929 | 138.43 | 15.7 |
| 14.8 | 0.85 | 0.85 | 0.29 | 2.20 | 2.20 | 2.23 | 1.219 | 0.908 | 136.15 | 15.4 |
| 14.9 | 0.81 | 0.81 | 0.25 | 2.09 | 2.09 | 1.94 | 1.173 | 0.869 | 131.20 | 14.6 |
| 15.0 | 0.82 | 0.82 | 0.37 | 2.05 | 2.05 | 1.70 | 1.165 | 0.830 | 126.23 | 13.6 |
| 15.1 | 0.73 | 0.73 | 0.46 | 1.97 | 1.97 | 1.56 | 1.136 | 0.806 | 123.37 | 12.9 |
| 15.2 | 0.69 | 0.69 | 0.60 | 1.82 | 1.82 | 1.39 | 1.109 | 0.755 | 116.28 | 11.6 |
| 15.3 | 0.73 | 0.73 | 0.79 | 1.61 | 1.61 | 1.31 | 1.104 | 0.686 | 106.40 | 9.8 |
| 15.5 | 1.02 | 1.02 | 1.00 | 1.44 | 1.44 | 1.36 | 1.175 | 0.602 | 94.57 | 7.7 |
| 16.0 | 1.52 | 1.52 | 1.62 | 1.48 | 1.48 | 1.36 | 1.356 | 0.531 | 86.13 | 7.0 |
| 16.5 | 1.75 | 1.75 | 1.68 | 1.87 | 1.87 | 1.84 | 1.460 | 0.636 | 106.44 | 9.6 |
| 17.0 | 1.44 | 1.44 | 1.54 | 2.22 | 2.22 | 2.37 | 1.445 | 0.785 | 135.21 | 12.3 |
| 17.5 | 1.47 | 1.47 | 1.03 | 2.22 | 2.22 | 2.35 | 1.404 | 0.806 | 143.02 | 12.8 |
| 18.0 | 0.95 | 0.95 | 1.00 | 2.52 | 2.52 | 2.24 | 1.339 | 0.907 | 165.40 | 14.9 |
| 18.5 | 0.77 | 0.77 | 0.57 | 2.40 | 2.40 | 2.07 | 1.244 | 0.921 | 172.61 | 15.4 |
| 19.0 | 0.24 | 0.24 | 0.51 | 2.35 | 2.35 | 2.09 | 1.144 | 0.990 | 190.61 | 17.9 |
| 19.5 | 0.12 | 0.12 | 0.29 | 1.99 | 1.99 | 1.85 | 1.033 | 0.942 | 186.12 | 17.7 |
| 20.0 | 0.16 | 0.16 | 0.33 | 1.94 | 1.94 | 1.95 | 1.042 | 0.932 | 188.89 | 17.3 |
| 20.5 | 0.02 | 0.02 | 0.18 | 1.79 | 1.79 | 1.85 | 0.971 | 0.932 | 193.66 | 18.3 |
| 21.0 | -0.08 | -0.08 | -0.17 | 1.52 | 1.52 | 1.57 | 0.844 | 0.908 | 193.30 | 20.1 |
| 21.5 | -0.02 | -0.02 | -0.16 | 1.33 | 1.33 | 1.38 | 0.802 | 0.840 | 183.10 | 18.9 |
| 22.0 | 0.09 | 0.09 | -0.04 | 1.29 | 1.29 | 1.13 | 0.802 | 0.773 | 172.36 | 16.7 |
| 22.5 | 0.05 | 0.05 | 0.16 | 1.22 | 1.22 | 1.09 | 0.793 | 0.739 | 168.45 | 15.6 |
| 23.0 | 0.03 | 0.03 | 0.20 | 1.09 | 1.09 | 1.06 | 0.765 | 0.706 | 164.60 | 15.4 |
| 23.5 | 0.03 | 0.03 | 0.26 | 1.06 | 1.06 | 1.04 | 0.764 | 0.692 | 164.90 | 15.0 |
| 24.0 | 0.03 | 0.03 | 0.07 | 1.00 | 1.00 | 1.09 | 0.735 | 0.703 | 171.03 | 16.1 |
| 24.5 | -0.03 | -0.03 | 0.10 | 0.90 | 0.90 | 0.98 | 0.689 | 0.676 | 167.82 | 16.8 |
| 25.0 | 0.09 | 0.09 | 0.06 | 0.83 | 0.83 | 0.88 | 0.682 | 0.617 | 156.42 | 15.0 |

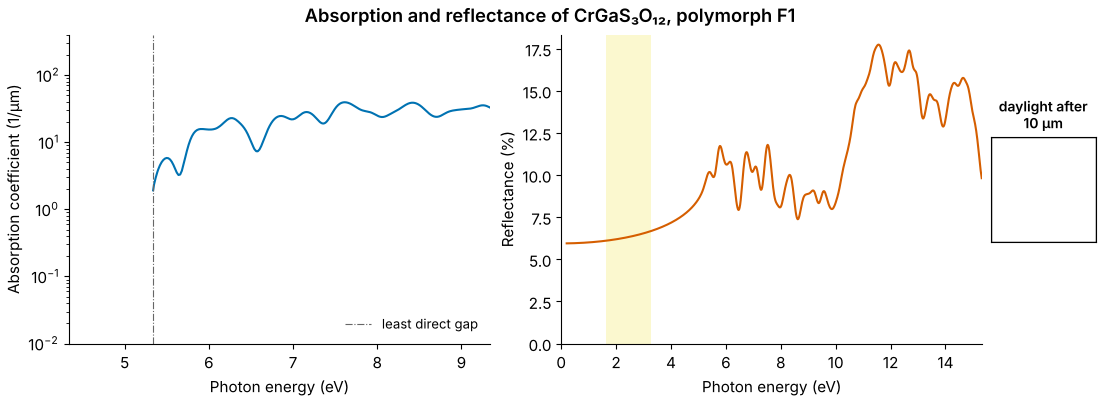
Ordering F1-1 (R-3). The absorption coefficient of the mean permittivity (left), and the reflectance face on as a mean over polarisations, smoothed by 0.05 eV (middle), moved up by 1.00 eV to HSE06's gap. Yellow marks the visible range. The square is the colour of daylight after 10 µm of the crystal, with no loss to reflection.

Daylight that has passed 10 µm of the crystal has the CIELAB coordinates L* 100, a* 0, b* 0, which is colourless. With no shift it has L* 100, a* 0, b* 0, which is colourless. Daylight and the eye are the CIE's standards, D65 and the observer of 1931.

These are the most prominent peaks of the mean ε₂ between bands below 15 eV, after smoothing by 0.1 eV. The shares are those of the transitions within 0.25 eV of each, by the shells on which they start and end.

| Energy (eV) | ε₂ | Largest shares |
| --- | --- | --- |
| 6.24 | 1.17 | O p → Cr d 72% and O p → O p 11% |
| 7.60 | 1.66 | O p → Cr d 64% and O p → O p 9% |
| 8.38 | 1.45 | O p → Cr d 37%, O p → Ga s 32% and O p → O p 11% |
| 9.20 | 1.25 | O p → Cr d 53%, O p → Ga s 17% and O p → O p 9% |
| 11.60 | 3.38 | O p → O p 33%, O p → S p 15% and O p → O s 11% |

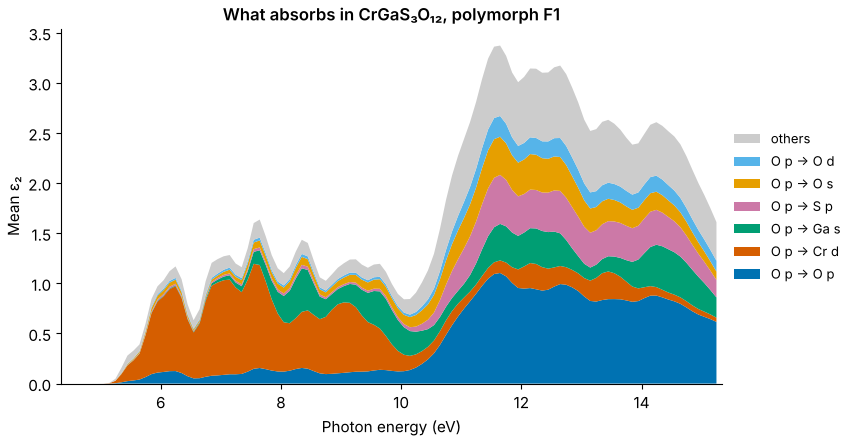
Ordering F1-1 (R-3). The mean ε₂, moved up by 1.00 eV to HSE06's gap, smoothed by 0.1 eV and split by the shells on which its transitions start and end. The shares are those at the coarser mesh's points, by the states' weights in the atoms' spheres.

#### Energy loss and films

A fast electron loses energy in proportion to −Im(1/ε), which peaks at a plasmon, where ε₁ passes through zero. A peak at which ε₁ stays far from zero comes from transitions between bands, and the main plasmon can lie above the range shown. Local fields, which are left out, move such peaks, and transitions above 30 eV count here only by their static part. The curve is highest near the end of its range, and isn't reliable there, since local fields can damp such a rise strongly and the calculated bands are running out.

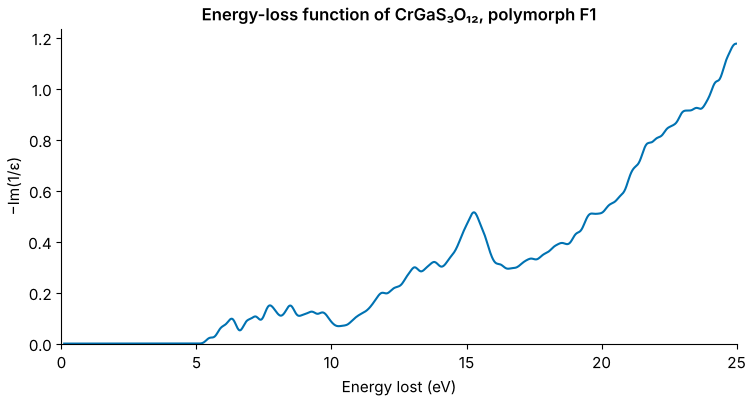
Ordering F1-1 (R-3). The loss function of the mean permittivity, as fast electrons would see it at small angles, moved up by 1.00 eV to HSE06's gap, smoothed by 0.1 eV.

| Peak (eV) | −Im(1/ε) | ε₁ there | ε₂ there |
| --- | --- | --- | --- |
| 15.28 | 0.51 | 0.72 | 1.54 |

A free-standing film of thickness d passes the share |(1 − r²) e^(iδ) / (1 − r² e^(2iδ))|² of the light, with r = (√ε − 1)/(√ε + 1) and δ = 2π √ε d/λ. The table gives it in %, for the mean permittivity.

| Wavelength (nm) | 50 nm | 200 nm | 1000 nm |
| --- | --- | --- | --- |
| 193 | 41.8 | 3.5 | 0.0 |
| 248 | 81.9 | 98.9 | 82.1 |
| 355 | 76.2 | 98.2 | 78.3 |
| 405 | 78.0 | 81.7 | 81.0 |
| 486 | 81.5 | 80.0 | 96.8 |
| 589 | 85.5 | 95.7 | 81.8 |
| 656 | 87.5 | 100.0 | 98.9 |
| 1064 | 94.3 | 80.9 | 97.3 |
| 1550 | 97.2 | 79.6 | 96.1 |
| 2500 | 98.9 | 87.2 | 84.0 |

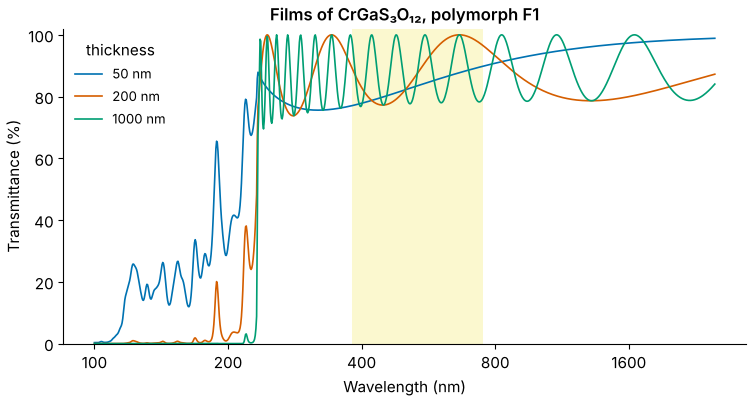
Ordering F1-1 (R-3). The transmittance of free-standing films of fine grains, with their interference fringes, moved up by 1.00 eV to HSE06's gap. Yellow marks the visible range.

#### Refractive index

Under the gap the principal indices are the roots of the tensor's eigenvalues, and the birefringence is the greatest less the least. The lattice's part, which lowers the index in the infrared, is left out.

| Wavelength (nm) | Least | Middle | Greatest | Mean | Birefringence |
| --- | --- | --- | --- | --- | --- |
| 248 | 1.819 | 1.832 | 1.832 | 1.828 | 0.014 |
| 355 | 1.701 | 1.708 | 1.708 | 1.706 | 0.007 |
| 405 | 1.685 | 1.692 | 1.692 | 1.690 | 0.007 |
| 486 | 1.670 | 1.677 | 1.677 | 1.675 | 0.006 |
| 589 | 1.661 | 1.667 | 1.667 | 1.665 | 0.006 |
| 656 | 1.657 | 1.663 | 1.663 | 1.661 | 0.006 |
| 1064 | 1.647 | 1.653 | 1.653 | 1.651 | 0.006 |
| 1550 | 1.644 | 1.650 | 1.650 | 1.648 | 0.006 |
| 2500 | 1.642 | 1.648 | 1.648 | 1.646 | 0.006 |
| 5000 | 1.642 | 1.647 | 1.647 | 1.645 | 0.006 |

The Abbe number is (n₅₈₉ − 1)/(n₄₈₆ − n₆₅₆) = 0.6645/0.01401 = 47. Infrared phonons and excitons, which are missing, would both lower it.

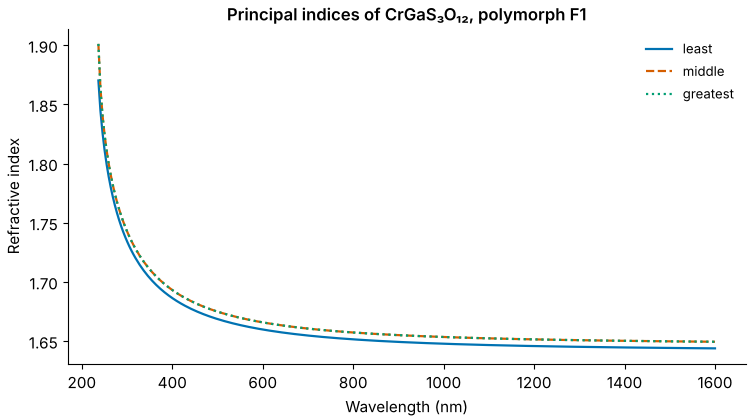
Ordering F1-1 (R-3). The three principal refractive indices where the crystal doesn't absorb by direct transitions, moved up by 1.00 eV to HSE06's gap. The lattice's part is left out.

Up to 4.00 eV the mean permittivity fits Sellmeier's form n² = 1.9045 + 0.8020 λ²/(λ² − 0.02561), with λ in µm, and misses by 2.5e-04 as a root mean square. From it come the group index, n − λ dn/dλ, and the dispersion of the group velocity, λ³/(2πc²) d²n/dλ². The lattice's part, which turns the dispersion negative in the infrared, is left out.

| Wavelength (nm) | Index | Group index | Dispersion (fs²/mm) |
| --- | --- | --- | --- |
| 355 | 1.706 | 1.857 | 372 |
| 405 | 1.690 | 1.794 | 275 |
| 486 | 1.675 | 1.740 | 194 |
| 589 | 1.664 | 1.706 | 142 |
| 656 | 1.660 | 1.693 | 122 |
| 1064 | 1.651 | 1.662 | 67 |
| 1550 | 1.648 | 1.653 | 44 |
| 2500 | 1.646 | 1.648 | 27 |

#### Error bars

Each value was found again from the coarser mesh's spectrum, and with the gap raised by its own error bar. Its error bar is the root of the sum of the two changes' squares. That covers the sampling of the Brillouin zone alone. The last column has each value with r²SCAN+rVV10+U's own gap, and so shows how much it hangs on the functional. Neither covers excitons, local fields or the lattice's motion.

|  | Finer mesh | Coarser mesh | Gap raised by its error bar | ± | With no shift |
| --- | --- | --- | --- | --- | --- |
| Mean electronic permittivity after the shift | 2.706 | 2.706 | 2.706 | 0.000 | 2.861 |
| Least principal permittivity | 2.694 | 2.694 | 2.694 | 0.000 | 2.846 |
| Greatest principal permittivity | 2.712 | 2.712 | 2.712 | 0.000 | 2.868 |
| Mean index at 589 nm | 1.6645 | 1.6645 | 1.6645 | 0.0000 | 1.7196 |
| Birefringence at 589 nm without local fields | 0.0060 | 0.0060 | 0.0060 | 0.0000 | 0.0071 |
| Abbe number | 47.4 | 47.4 | 47.4 | 0.0 | 33.8 |
| Energy at which absorption first reaches 1 per µm (eV) | 5.339 | 5.339 | 5.339 | 0.000 | 4.350 |
| Absorption 0.5 eV above the least direct gap (1/µm) | 14.47 | 14.08 | 14.47 | 0.38 | 11.91 |
| Absorption 1 eV above the least direct gap (1/µm) | 20.87 | 21.20 | 20.87 | 0.33 | 17.42 |
| Reflectance at 589 nm (%) | 6.22 | 6.22 | 6.22 | 0.00 | 7.00 |

The error bar of HSE06's gaps is the 0.0001 eV between its two meshes, and covers the mesh alone.

### Ordering F1-3 (P1)

#### Set-up

The cell has 34 atoms, and these vectors in Å, which fix the axes x, y and z and all fractional coordinates: a₁ = (8.0460, 0.0017, 0.0024); a₂ = (4.0241, 6.9698, 0.0018); a₃ = (4.0224, 2.3235, 7.3220). The ground state is that of r²SCAN+rVV10 in VASP, at 600 eV on a 3×3×3 mesh, with 234 valence electrons. A Hubbard U − J of 2.3 eV on the d shell of Cr is added, as calculated in VASP for this composition, chosen within the range tried to match HSE06's moment, and the structure is kept as it was relaxed, without a U and with the relaxation's own spins. The spins are parallel, as in the relaxation, which need not be the lowest order.

```
       N       E                     dE             d eps       ncg     rms          rms(c)
DAV:   1     0.498582074415E+04    0.49858E+04   -0.11456E+05  8936   0.201E+03
DAV:   2     0.588970776332E+03   -0.43968E+04   -0.41784E+04 11240   0.103E+03
DAV:   3    -0.315534638638E+03   -0.90451E+03   -0.85658E+03 15328   0.456E+02
DAV:   4    -0.403954044522E+03   -0.88419E+02   -0.86834E+02 16784   0.180E+02
DAV:   5    -0.408417436277E+03   -0.44634E+01   -0.42000E+01 15880   0.355E+01
DAV:   6    -0.408962582802E+03   -0.54515E+00   -0.51798E+00 16864   0.103E+01    0.482E+01
DAV:   7    -0.299812192729E+03    0.10915E+03   -0.90887E+01 15776   0.636E+01    0.277E+01
DAV:   8    -0.295756747738E+03    0.40554E+01   -0.22815E+01 16248   0.308E+01    0.182E+01
DAV:   9    -0.295432144579E+03    0.32460E+00   -0.84223E+00 16328   0.187E+01    0.110E+01
DAV:  10    -0.296041101418E+03   -0.60896E+00   -0.13460E+00 15752   0.123E+01    0.407E+00
DAV:  11    -0.296148396333E+03   -0.10729E+00   -0.20481E-01 15280   0.331E+00    0.143E+00
DAV:  12    -0.296144452327E+03    0.39440E-02   -0.10852E-01 16200   0.487E+00    0.765E-01
DAV:  13    -0.296146237377E+03   -0.17850E-02   -0.16018E-02 15488   0.866E-01    0.523E-01
DAV:  14    -0.296146957516E+03   -0.72014E-03   -0.37343E-03 16632   0.747E-01    0.441E-01
DAV:  15    -0.296146975901E+03   -0.18385E-04   -0.11262E-03 15680   0.195E-01    0.234E-01
DAV:  16    -0.296146884595E+03    0.91306E-04   -0.53783E-04 16160   0.125E-01    0.162E-01
DAV:  17    -0.296146777057E+03    0.10754E-03   -0.10978E-04 11792   0.565E-02    0.127E-01
DAV:  18    -0.296146535720E+03    0.24134E-03   -0.77609E-05 11112   0.579E-02    0.291E-02
DAV:  19    -0.296146557475E+03   -0.21756E-04   -0.55581E-05 10408   0.827E-02    0.452E-02
DAV:  20    -0.296146487837E+03    0.69638E-04   -0.23119E-05  7968   0.432E-02    0.734E-03
DAV:  21    -0.296146517265E+03   -0.29428E-04   -0.61532E-06  7080   0.345E-02    0.245E-02
DAV:  22    -0.296146480053E+03    0.37212E-04   -0.45659E-06  7232   0.279E-02    0.301E-03
DAV:  23    -0.296146478084E+03    0.19697E-05   -0.39270E-06  7104   0.264E-02
   1 F= -.29614648E+03 E0= -.29614648E+03  d E =-.102892E-41  mag=     6.0000
```

Its density was then held while many empty bands were found on other meshes. ε₂ is the sum of the squared dipoles of all the vertical transitions at each energy, integrated by tetrahedra, and ε₁ follows from it by the Kramers–Kronig relation. This treats electrons and holes as independent, so it has no excitons, no local fields and no transitions that need a phonon. These are the optical run's main settings.

```
ENCUT = 600
NBANDS = 247
ISMEAR = -5
SIGMA = 0.03
ISPIN = 2
LDAU = True
LDAUL = -1 -1 2 -1
LDAUU = 0.0 0.0 2.3 0.0
METAGGA = R2SCAN
LUSE_VDW = True
BPARAM = 11.95
CPARAM = 0.0093
ICHARG = 11
LOPTICS = True
OMEGAMAX = 120
NEDOS = 12001
CSHIFT = 1e-06
```

#### Convergence

On the 2×2×2 mesh VASP's real part begins with the static tensor:

```
  frequency dependent      REAL DIELECTRIC FUNCTION (independent particle, no local field effects) density-density
     E(ev)        X           Y           Z          XY          YZ          ZX
    0.000000    2.864951    2.864276    2.850520   -0.000154   -0.000273    0.000757
```

On the 3×3×3 mesh VASP's real part begins with the static tensor:

```
  frequency dependent      REAL DIELECTRIC FUNCTION (independent particle, no local field effects) density-density
     E(ev)        X           Y           Z          XY          YZ          ZX
    0.000000    2.878461    2.879107    2.867252    0.000257    0.000040    0.000205
```

| Mesh | Distinct points | Bands | Complete to (eV) | Least direct gap (eV) | ε₁(0) along x | Along y | Along z | Mean |
| --- | --- | --- | --- | --- | --- | --- | --- | --- |
| 2×2×2 | 8 | 248 | 26.41 | 4.082 | 2.865 | 2.864 | 2.850 | 2.860 |
| 3×3×3 | 14 | 256 | 27.25 | 4.104 | 2.878 | 2.879 | 2.867 | 2.875 |

A run is complete up to its top band's lowest level, measured from the valence top. VASP rounds the number of bands up to suit its processors, so two meshes can have unlike numbers. The finer mesh is the one used from here on. As a check, the static limit was also summed directly from the dipoles at the mesh's points, as ε = 1 + (8π e²/V) Σ w r²/ΔE, where r² is the squared dipole as a mean over x, y and z, with e² = 14.400 eV Å, V = 410.48 Å³ and w each point's weight with its spins. That gives 2.863, against 2.875 from VASP. Up to 24 eV, where both runs are complete, this sum is 2.756 on the coarser mesh and 2.755 on the finer. The table shows how this sum and the oscillator strengths build up with the transitions' energy.

| Up to (eV) | ε₁(0) so far | Electrons' worth of strength |
| --- | --- | --- |
| 5 | 1.059 | 0.38 |
| 6 | 1.156 | 1.26 |
| 7 | 1.298 | 3.03 |
| 8 | 1.402 | 4.78 |
| 9 | 1.484 | 6.53 |
| 10 | 1.578 | 9.11 |
| 11 | 1.756 | 14.99 |
| 12 | 1.935 | 21.97 |
| 14 | 2.176 | 34.08 |
| 16 | 2.316 | 43.52 |
| 18 | 2.496 | 58.96 |
| 20 | 2.624 | 72.69 |
| 22 | 2.700 | 82.59 |
| 24 | 2.755 | 91.29 |
| 26 | 2.794 | 98.52 |
| 28 | 2.822 | 104.43 |
| 30 | 2.837 | 108.32 |
| all | 2.863 | 120.25 |

A complete set of bands would give about the cell's 234 electrons, so 114 are missing, all in transitions above 27.25 eV. One electron's strength at the energy ΔE adds (4π e² ħ²/mV)/ΔE² = 3.36 eV²/ΔE² to the static permittivity. So the permittivity here is too low, by at most 114 × 3.36/27.25² = 0.51, and by less as far as those transitions lie higher.

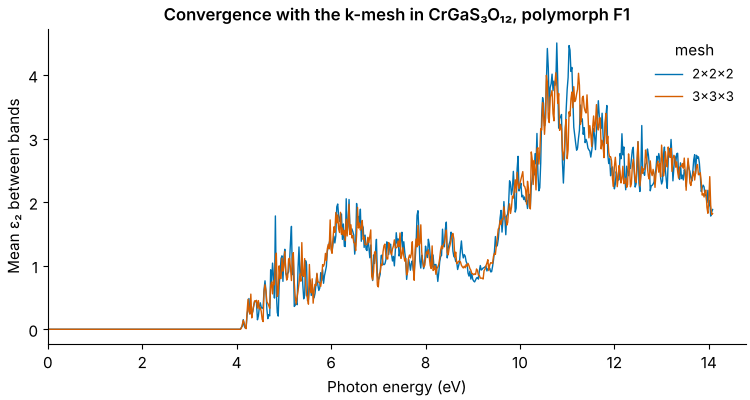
Ordering F1-3 (P1). The mean ε₂ of transitions between bands on each k-mesh, as calculated, with no shift and no further smoothing.

#### The gap

The band edges were sought on the finer mesh and in a further run at the held density, at Γ and at the points where the band edges lay without a U. These are VASP's levels in eV round the gap, where the edges and the least direct gap lie.

```
 spin component 1
 k-point     2 :      -0.2500   -0.2500    0.3333
  band No.  band energies     occupation
    119       1.8217      1.00000
    120       1.9425      1.00000
    121       6.0513      0.00000
    122       6.0766      0.00000
 spin component 1
 k-point     3 :       0.5000    0.5000    0.0000
  band No.  band energies     occupation
    119       1.8174      1.00000
    120       1.9389      1.00000
    121       6.0210      0.00000
    122       6.0762      0.00000
```

So r²SCAN+rVV10+U has the valence top at (-0.25, -0.25, 0.333), spin 1 and the conduction bottom at (0.5, 0.5, 0), spin 1, and its gap is 6.0210 − 1.9425 = 4.079 eV. The least direct gap is 4.082 eV, at (0.5, 0.5, 0), spin 1.

A semilocal functional tends to make gaps too narrow, so the levels were calculated again in the hybrid HSE06, with no U. A gap needs fewer k-points than a spectrum does. It was run at 500 eV on a 2×2×2 mesh, with the points where the band edges lay without a U added at no weight where the mesh lacks them. r²SCAN+U was run first with the same settings and no rVV10, to give the starting orbitals and a gap to compare with.

```
 spin component 1
 k-point     1 :       0.0000    0.0000    0.0000
  band No.  band energies     occupation
    119       1.8634      1.00000
    120       1.8658      1.00000
    121       6.0747      0.00000
    122       6.0780      0.00000
 k-point     2 :       0.5000    0.0000    0.0000
  band No.  band energies     occupation
    119       1.8130      1.00000
    120       1.9197      1.00000
    121       6.0597      0.00000
    122       6.0640      0.00000
 k-point     3 :       0.0000    0.5000    0.0000
  band No.  band energies     occupation
    119       1.8110      1.00000
    120       1.9197      1.00000
    121       6.0572      0.00000
    122       6.0664      0.00000
 k-point     4 :       0.5000    0.5000    0.0000
  band No.  band energies     occupation
    119       1.8227      1.00000
    120       1.9423      1.00000
    121       6.0251      0.00000
    122       6.0798      0.00000
 k-point     5 :       0.0000    0.0000    0.5000
  band No.  band energies     occupation
    119       1.8134      1.00000
    120       1.9413      1.00000
    121       6.0817      0.00000
    122       6.0852      0.00000
 k-point     6 :       0.5000    0.0000    0.5000
  band No.  band energies     occupation
    119       1.8252      1.00000
    120       1.9416      1.00000
    121       6.0253      0.00000
    122       6.0796      0.00000
 k-point     7 :       0.0000    0.5000    0.5000
  band No.  band energies     occupation
    119       1.8255      1.00000
    120       1.9394      1.00000
    121       6.0268      0.00000
    122       6.0766      0.00000
 k-point     8 :       0.5000    0.5000    0.5000
  band No.  band energies     occupation
    119       1.8121      1.00000
    120       1.9181      1.00000
    121       6.0569      0.00000
    122       6.0659      0.00000
 k-point     9 :      -0.2500   -0.2500    0.3333
  band No.  band energies     occupation
    119       1.8259      1.00000
    120       1.9464      1.00000
    121       6.0552      0.00000
    122       6.0803      0.00000
 spin component 2
 k-point     1 :       0.0000    0.0000    0.0000
  band No.  band energies     occupation
    113       1.6185      1.00000
    114       1.6225      1.00000
    115       6.9430      0.00000
    116       7.0117      0.00000
 k-point     2 :       0.5000    0.0000    0.0000
  band No.  band energies     occupation
    113       1.5317      1.00000
    114       1.5973      1.00000
    115       6.9339      0.00000
    116       6.9882      0.00000
 k-point     3 :       0.0000    0.5000    0.0000
  band No.  band energies     occupation
    113       1.5289      1.00000
    114       1.5992      1.00000
    115       6.9371      0.00000
    116       6.9865      0.00000
 k-point     4 :       0.5000    0.5000    0.0000
  band No.  band energies     occupation
    113       1.5028      1.00000
    114       1.5688      1.00000
    115       6.8693      0.00000
    116       6.9599      0.00000
 k-point     5 :       0.0000    0.0000    0.5000
  band No.  band energies     occupation
    113       1.5339      1.00000
    114       1.5349      1.00000
    115       6.8272      0.00000
    116       7.0348      0.00000
 k-point     6 :       0.5000    0.0000    0.5000
  band No.  band energies     occupation
    113       1.5033      1.00000
    114       1.5670      1.00000
    115       6.8706      0.00000
    116       6.9591      0.00000
 k-point     7 :       0.0000    0.5000    0.5000
  band No.  band energies     occupation
    113       1.5021      1.00000
    114       1.5701      1.00000
    115       6.8700      0.00000
    116       6.9587      0.00000
 k-point     8 :       0.5000    0.5000    0.5000
  band No.  band energies     occupation
    113       1.5288      1.00000
    114       1.5989      1.00000
    115       6.9355      0.00000
    116       6.9866      0.00000
 k-point     9 :      -0.2500   -0.2500    0.3333
  band No.  band energies     occupation
    113       1.5287      1.00000
    114       1.5453      1.00000
    115       6.8668      0.00000
    116       6.9806      0.00000
```

Its gap is 6.0251 − 1.9464 = 4.079 eV, and its least direct gap among these few points 4.083 eV. The hybrid then took these settings and cycles.

```
ENCUT = 500
NBANDS = 136
ISPIN = 2
GGA = PE
LHFCALC = True
HFSCREEN = 0.20787
PRECFOCK = Fast
```

```
       N       E                     dE             d eps       ncg     rms          rms(c)
DAV:   1    -0.290689966641E+03   -0.29069E+03   -0.27120E+00  8712   0.173E+01    0.199E+00
DAV:   2    -0.290730545832E+03   -0.40579E-01   -0.30687E-01  7880   0.383E+00    0.184E+00
DAV:   3    -0.290732061692E+03   -0.15159E-02   -0.45851E-02  9280   0.164E+00    0.158E+00
DAV:   4    -0.290732397974E+03   -0.33628E-03   -0.35929E-03  5688   0.570E-01    0.123E+00
DAV:   5    -0.290732425815E+03   -0.27841E-04   -0.12305E-03  4144   0.355E-01    0.933E-01
DAV:   6    -0.290732424752E+03    0.10633E-05   -0.43941E-04  3336   0.285E-01    0.703E-01
DAV:   7    -0.290732436557E+03   -0.11805E-04   -0.39879E-04  3312   0.264E-01
   1 F= -.29073244E+03 E0= -.29073244E+03  d E =-.330497E-20  mag=     6.0000
```

These are its levels at every point that was run.

```
 spin component 1
 k-point     1 :       0.0000    0.0000    0.0000
  band No.  band energies     occupation
    119       1.1196      1.00000
    120       1.1219      1.00000
    121       6.3407      0.00000
    122       6.3442      0.00000
 k-point     2 :       0.5000    0.0000    0.0000
  band No.  band energies     occupation
    119       1.0745      1.00000
    120       1.1880      1.00000
    121       6.3249      0.00000
    122       6.3305      0.00000
 k-point     3 :       0.0000    0.5000    0.0000
  band No.  band energies     occupation
    119       1.0730      1.00000
    120       1.1881      1.00000
    121       6.3222      0.00000
    122       6.3331      0.00000
 k-point     4 :       0.5000    0.5000    0.0000
  band No.  band energies     occupation
    119       1.0733      1.00000
    120       1.2188      1.00000
    121       6.2897      0.00000
    122       6.3474      0.00000
 k-point     5 :       0.0000    0.0000    0.5000
  band No.  band energies     occupation
    119       1.0762      1.00000
    120       1.2202      1.00000
    121       6.3487      0.00000
    122       6.3524      0.00000
 k-point     6 :       0.5000    0.0000    0.5000
  band No.  band energies     occupation
    119       1.0737      1.00000
    120       1.2181      1.00000
    121       6.2896      0.00000
    122       6.3475      0.00000
 k-point     7 :       0.0000    0.5000    0.5000
  band No.  band energies     occupation
    119       1.0744      1.00000
    120       1.2161      1.00000
    121       6.2914      0.00000
    122       6.3440      0.00000
 k-point     8 :       0.5000    0.5000    0.5000
  band No.  band energies     occupation
    119       1.0741      1.00000
    120       1.1865      1.00000
    121       6.3221      0.00000
    122       6.3322      0.00000
 k-point     9 :      -0.2500   -0.2500    0.3333
  band No.  band energies     occupation
    119       1.0852      1.00000
    120       1.2238      1.00000
    121       6.3216      0.00000
    122       6.3472      0.00000
 spin component 2
 k-point     1 :       0.0000    0.0000    0.0000
  band No.  band energies     occupation
    113       0.7428      1.00000
    114       0.7468      1.00000
    115       7.0940      0.00000
    116       7.1596      0.00000
 k-point     2 :       0.5000    0.0000    0.0000
  band No.  band energies     occupation
    113       0.6519      1.00000
    114       0.7194      1.00000
    115       7.0744      0.00000
    116       7.1334      0.00000
 k-point     3 :       0.0000    0.5000    0.0000
  band No.  band energies     occupation
    113       0.6488      1.00000
    114       0.7215      1.00000
    115       7.0775      0.00000
    116       7.1317      0.00000
 k-point     4 :       0.5000    0.5000    0.0000
  band No.  band energies     occupation
    113       0.6212      1.00000
    114       0.6926      1.00000
    115       7.0270      0.00000
    116       7.1130      0.00000
 k-point     5 :       0.0000    0.0000    0.5000
  band No.  band energies     occupation
    113       0.6566      1.00000
    114       0.6577      1.00000
    115       6.9658      0.00000
    116       7.1952      0.00000
 k-point     6 :       0.5000    0.0000    0.5000
  band No.  band energies     occupation
    113       0.6219      1.00000
    114       0.6906      1.00000
    115       7.0281      0.00000
    116       7.1111      0.00000
 k-point     7 :       0.0000    0.5000    0.5000
  band No.  band energies     occupation
    113       0.6205      1.00000
    114       0.6938      1.00000
    115       7.0268      0.00000
    116       7.1125      0.00000
 k-point     8 :       0.5000    0.5000    0.5000
  band No.  band energies     occupation
    113       0.6488      1.00000
    114       0.7211      1.00000
    115       7.0756      0.00000
    116       7.1315      0.00000
 k-point     9 :      -0.2500   -0.2500    0.3333
  band No.  band energies     occupation
    113       0.6494      1.00000
    114       0.6682      1.00000
    115       7.0072      0.00000
    116       7.1470      0.00000
```

The valence top lies at (-0.25, -0.25, 0.333) in spin 1 and the conduction bottom at (0.5, 0, 0.5) in spin 1, so the gap is 6.2896 − 1.2238 = 5.066 eV. Among these points the least direct gap is 5.071 eV, at (0.5, 0.5, 0). At the same settings the hybrid thus changes the gap by +0.987 eV. Those settings, with no rVV10, a lower cutoff and fewer points, take the gap from r²SCAN+rVV10+U's 4.079 to 4.079 eV, which no error bar here covers. Against the gap of the spectrum's own bands, HSE06's lies 5.0658 − 4.0785 = 0.9873 eV higher. Moving all their empty levels up by that puts their least direct gap at 4.082 + 0.987 = 5.07 eV.

These are the gaps within each spin, from the levels of those two runs.

| Spin | r²SCAN+U (eV) | HSE06 (eV) | Change |
| --- | --- | --- | --- |
| 1 | 4.079 | 5.066 | +0.987 |
| 2 | 5.205 | 6.219 | +1.014 |

For an error bar both were run again on a 1×1×1 mesh. First r²SCAN+U, then HSE06:

```
 spin component 1
 k-point     2 :      -0.2500   -0.2500    0.3333
  band No.  band energies     occupation
    119       1.8376      1.00000
    120       1.9583      1.00000
    121       6.0697      0.00000
    122       6.0951      0.00000
 spin component 1
 k-point     3 :       0.5000    0.5000    0.0000
  band No.  band energies     occupation
    119       1.8352      1.00000
    120       1.9543      1.00000
    121       6.0392      0.00000
    122       6.0949      0.00000
```

```
 spin component 1
 k-point     3 :       0.5000    0.5000    0.0000
  band No.  band energies     occupation
    119       1.1141      1.00000
    120       1.2646      0.99412
    121       6.2991      0.00000
    122       6.3687      0.00000
```

Here the gaps are 6.0392 − 1.9583 = 4.081 eV and 6.2991 − 1.2646 = 5.035 eV, so the hybrid's change is +0.954 eV. HSE06's gaps on the two meshes differ by |5.0658 − 5.0345| = 0.0313 eV.

Spin–orbit coupling was left out, since without a U no p, d or f shell of arsenic or a heavier element makes up 5% of either band edge.

#### Which transitions are allowed

A transition's oscillator strength along an axis is f = ΔE |r|² / (ħ²/2m), with r the dipole between its two states, read from VASP's file WAVEDER. It is added up over degenerate levels, for one spin. ħ²/2m is 3.810 eV Å². Here and below, physical constants are CODATA's. V1 is the highest filled band and C1 the lowest empty one. Here a transition counts as allowed if f reaches 0.05 along some axis, as forbidden if it stays under 0.001, and as weak in between. These are the lowest at the points of the further run, among those from at most the 11 highest filled bands to at most the 7 lowest empty ones, with r²SCAN+rVV10+U's own energies.

At (-0.333, 0.333, 0):

| ΔE (eV) | Spin | From | To | r² along x, y, z (Å²) | f along x | f along y | f along z | Kind |
| --- | --- | --- | --- | --- | --- | --- | --- | --- |
| 4.104 | 1 | V1 (O p 57% and Cr d 42%) | C1 (Cr d 79% and O p 12%) | 0.0006, 0.0006, 0.0023 | 0.0006 | 0.0006 | 0.0025 | weak |
| 4.128 | 1 | V1 (O p 57% and Cr d 42%) | C2 (Cr d 79% and O p 12%) | 0.0081, 0.0020, 0.0004 | 0.0087 | 0.0022 | 0.0004 | weak |
| 4.234 | 1 | V2 (O p 64% and Cr d 35%) | C1 (Cr d 79% and O p 12%) | 0.0006, 0.0120, 0.0035 | 0.0007 | 0.0133 | 0.0039 | weak |
| 4.258 | 1 | V2 (O p 64% and Cr d 35%) | C2 (Cr d 79% and O p 12%) | 0.0086, 0.0149, 0.0093 | 0.0096 | 0.0167 | 0.0104 | weak |
| 4.277 | 1 | V3 (O p 62% and Cr d 36%) | C1 (Cr d 79% and O p 12%) | 0.0035, 0.0060, 0.0156 | 0.0039 | 0.0068 | 0.0175 | weak |
| 4.293 | 1 | V1 (O p 57% and Cr d 42%) | C3 (Cr d 77% and O p 12%) | 0.0117, 0.0001, 0.0002 | 0.0132 | 0.0001 | 0.0003 | weak |
| 4.301 | 1 | V3 (O p 62% and Cr d 36%) | C2 (Cr d 79% and O p 12%) | 0.0099, 0.0018, 0.0015 | 0.0112 | 0.0021 | 0.0017 | weak |
| 4.338 | 1 | V1 (O p 57% and Cr d 42%) | C4 (Cr d 79% and O p 13%) | 0.0033, 0.0100, 0.0010 | 0.0037 | 0.0114 | 0.0011 | weak |
| 4.340 | 1 | V4 (O p 60% and Cr d 38%) | C1 (Cr d 79% and O p 12%) | 0.0001, 0.0044, 0.0033 | 0.0001 | 0.0050 | 0.0037 | weak |
| 4.364 | 1 | V4 (O p 60% and Cr d 38%) | C2 (Cr d 79% and O p 12%) | 0.0008, 0.0002, 0.0026 | 0.0009 | 0.0002 | 0.0029 | weak |
| 4.389 | 1 | V5 (O p 75% and Cr d 23%) | C1 (Cr d 79% and O p 12%) | 0.0011, 0.0059, 0.0111 | 0.0013 | 0.0068 | 0.0127 | weak |
| 4.413 | 1 | V5 (O p 75% and Cr d 23%) | C2 (Cr d 79% and O p 12%) | 0.0065, 0.0002, 0.0006 | 0.0075 | 0.0002 | 0.0007 | weak |

At (-0.25, -0.25, 0.333):

| ΔE (eV) | Spin | From | To | r² along x, y, z (Å²) | f along x | f along y | f along z | Kind |
| --- | --- | --- | --- | --- | --- | --- | --- | --- |
| 4.109 | 1 | V1 (O p 56% and Cr d 43%) | C1 (Cr d 79% and O p 12%) | 0.0011, 0.0045, 0.0043 | 0.0012 | 0.0049 | 0.0047 | weak |
| 4.134 | 1 | V1 (O p 56% and Cr d 43%) | C2 (Cr d 79% and O p 12%) | 0.0100, 0.0021, 0.0001 | 0.0109 | 0.0023 | 0.0001 | weak |
| 4.230 | 1 | V2 (O p 61% and Cr d 38%) | C1 (Cr d 79% and O p 12%) | 0.0022, 0.0173, 0.0135 | 0.0024 | 0.0192 | 0.0150 | weak |
| 4.255 | 1 | V2 (O p 61% and Cr d 38%) | C2 (Cr d 79% and O p 12%) | 0.0062, 0.0032, 0.0075 | 0.0069 | 0.0036 | 0.0084 | weak |
| 4.261 | 1 | V3 (O p 61% and Cr d 38%) | C1 (Cr d 79% and O p 12%) | 0.0098, 0.0009, 0.0045 | 0.0109 | 0.0010 | 0.0051 | weak |
| 4.282 | 1 | V1 (O p 56% and Cr d 43%) | C3 (Cr d 78% and O p 12%) | 0.0247, 0.0022, 0.0006 | 0.0278 | 0.0025 | 0.0007 | weak |
| 4.286 | 1 | V3 (O p 61% and Cr d 38%) | C2 (Cr d 79% and O p 12%) | 0.0072, 0.0146, 0.0147 | 0.0081 | 0.0164 | 0.0165 | weak |
| 4.314 | 1 | V1 (O p 56% and Cr d 43%) | C4 (Cr d 79% and O p 13%) | 0.0045, 0.0268, 0.0000 | 0.0051 | 0.0303 | 0.0000 | weak |
| 4.371 | 1 | V4 (O p 72% and Cr d 27%) | C1 (Cr d 79% and O p 12%) | 0.0095, 0.0028, 0.0009 | 0.0109 | 0.0032 | 0.0010 | weak |
| 4.397 | 1 | V4 (O p 72% and Cr d 27%) | C2 (Cr d 79% and O p 12%) | 0.0013, 0.0059, 0.0088 | 0.0014 | 0.0068 | 0.0101 | weak |
| 4.399 | 1 | V5 (O p 71% and Cr d 27%) | C1 (Cr d 79% and O p 12%) | 0.0006, 0.0087, 0.0123 | 0.0007 | 0.0100 | 0.0142 | weak |
| 4.402 | 1 | V2 (O p 61% and Cr d 38%) | C3 (Cr d 78% and O p 12%) | 0.0027, 0.0001, 0.0005 | 0.0032 | 0.0001 | 0.0006 | weak |

At (0.5, 0.5, 0):

| ΔE (eV) | Spin | From | To | r² along x, y, z (Å²) | f along x | f along y | f along z | Kind |
| --- | --- | --- | --- | --- | --- | --- | --- | --- |
| 4.082 | 1 | V1 (O p 56% and Cr d 44%) | C1 (Cr d 78% and O p 11%) | 0.0011, 0.0005, 0.0007 | 0.0012 | 0.0005 | 0.0008 | weak |
| 4.137 | 1 | V1 (O p 56% and Cr d 44%) | C2 (Cr d 79% and O p 12%) | 0.0031, 0.0006, 0.0001 | 0.0034 | 0.0007 | 0.0001 | weak |
| 4.204 | 1 | V2 (O p 69% and Cr d 30%) | C1 (Cr d 78% and O p 11%) | 0.0002, 0.0001, 0.0031 | 0.0002 | 0.0001 | 0.0034 | weak |
| 4.212 | 1 | V3 (O p 61% and Cr d 38%) | C1 (Cr d 78% and O p 11%) | 0.0030, 0.0040, 0.0167 | 0.0033 | 0.0044 | 0.0185 | weak |
| 4.256 | 1 | V1 (O p 56% and Cr d 44%) | C3 (Cr d 76% and O p 12%) | 0.0135, 0.0000, 0.0001 | 0.0151 | 0.0000 | 0.0001 | weak |
| 4.259 | 1 | V2 (O p 69% and Cr d 30%) | C2 (Cr d 79% and O p 12%) | 0.0072, 0.0127, 0.0149 | 0.0081 | 0.0142 | 0.0167 | weak |
| 4.267 | 1 | V3 (O p 61% and Cr d 38%) | C2 (Cr d 79% and O p 12%) | 0.0090, 0.0008, 0.0047 | 0.0101 | 0.0009 | 0.0052 | weak |
| 4.296 | 1 | V4 (O p 60% and Cr d 38%) | C1 (Cr d 78% and O p 11%) | 0.0007, 0.0213, 0.0007 | 0.0008 | 0.0240 | 0.0008 | weak |
| 4.344 | 1 | V1 (O p 56% and Cr d 44%) | C4 (Cr d 79% and O p 13%) | 0.0018, 0.0039, 0.0006 | 0.0021 | 0.0044 | 0.0007 | weak |
| 4.349 | 1 | V5 (O p 74% and Cr d 25%) | C1 (Cr d 78% and O p 11%) | 0.0096, 0.0154, 0.0156 | 0.0109 | 0.0176 | 0.0178 | weak |
| 4.352 | 1 | V4 (O p 60% and Cr d 38%) | C2 (Cr d 79% and O p 12%) | 0.0010, 0.0078, 0.0085 | 0.0012 | 0.0089 | 0.0098 | weak |
| 4.377 | 1 | V2 (O p 69% and Cr d 30%) | C3 (Cr d 76% and O p 12%) | 0.0001, 0.0006, 0.0045 | 0.0001 | 0.0008 | 0.0051 | weak |

At Γ:

| ΔE (eV) | Spin | From | To | r² along x, y, z (Å²) | f along x | f along y | f along z | Kind |
| --- | --- | --- | --- | --- | --- | --- | --- | --- |
| 4.209 | 1 | V1 (O p 63% and Cr d 36%) | C1 (Cr d 80% and O p 12%) | 0.0027, 0.0001, 0.0051 | 0.0030 | 0.0001 | 0.0056 | weak |
| 4.212 | 1 | V2 (O p 63% and Cr d 36%) | C1 (Cr d 80% and O p 12%) | 0.0001, 0.0030, 0.0000 | 0.0001 | 0.0033 | 0.0000 | weak |
| 4.213 | 1 | V1 (O p 63% and Cr d 36%) | C2 (Cr d 80% and O p 12%) | 0.0001, 0.0029, 0.0000 | 0.0001 | 0.0033 | 0.0000 | weak |
| 4.215 | 1 | V2 (O p 63% and Cr d 36%) | C2 (Cr d 80% and O p 12%) | 0.0031, 0.0001, 0.0054 | 0.0034 | 0.0001 | 0.0060 | weak |
| 4.320 | 1 | V3 (O p 52% and Cr d 47%) | C1 (Cr d 80% and O p 12%) | 0.0027, 0.0030, 0.0000 | 0.0031 | 0.0034 | 0.0000 | weak |
| 4.323 | 1 | V3 (O p 52% and Cr d 47%) | C2 (Cr d 80% and O p 12%) | 0.0031, 0.0027, 0.0000 | 0.0035 | 0.0031 | 0.0000 | weak |
| 4.423 | 1 | V4+5 (O p 73% and Cr d 26%) | C1 (Cr d 80% and O p 12%) | 0.0007, 0.0009, 0.0057 | 0.0008 | 0.0010 | 0.0066 | weak |
| 4.426 | 1 | V4+5 (O p 73% and Cr d 26%) | C2 (Cr d 80% and O p 12%) | 0.0008, 0.0011, 0.0051 | 0.0009 | 0.0013 | 0.0060 | weak |
| 4.432 | 1 | V1 (O p 63% and Cr d 36%) | C3 (Cr d 79% and O p 13%) | 0.0003, 0.0063, 0.0011 | 0.0004 | 0.0073 | 0.0013 | weak |
| 4.434 | 1 | V2 (O p 63% and Cr d 36%) | C3 (Cr d 79% and O p 13%) | 0.0068, 0.0004, 0.0130 | 0.0079 | 0.0004 | 0.0152 | weak |
| 4.437 | 1 | V1 (O p 63% and Cr d 36%) | C4 (Cr d 79% and O p 13%) | 0.0068, 0.0003, 0.0130 | 0.0079 | 0.0003 | 0.0152 | weak |
| 4.440 | 1 | V2 (O p 63% and Cr d 36%) | C4 (Cr d 79% and O p 13%) | 0.0003, 0.0066, 0.0011 | 0.0004 | 0.0077 | 0.0013 | weak |

The lowest transition, at (0.5, 0.5, 0), goes from O p 56% and Cr d 44% to Cr d 78% and O p 11%. It is weak, with f = 0.001 along x. None of the transitions listed is allowed.

#### The spectrum

These are rows of VASP's imaginary part, every 0.1 eV and then every 0.5, on the 3×3×3 mesh, from just under the gap, before any shift.

```
  frequency dependent IMAGINARY DIELECTRIC FUNCTION (independent particle, no local field effects) density-density
     E(ev)      X         Y         Z        XY        YZ        ZX
    3.800000    0.000000    0.000000    0.000000    0.000000    0.000000    0.000000
    3.900000    0.000000    0.000000    0.000000    0.000000    0.000000    0.000000
    4.000000    0.000000    0.000000    0.000000    0.000000    0.000000    0.000000
    4.100000    0.000000    0.000000    0.000000    0.000000    0.000000    0.000000
    4.200000    0.004124    0.005297    0.001900   -0.000857    0.000111    0.000335
    4.300000    0.863270    0.869003    0.622073   -0.019389    0.034711   -0.076603
    4.400000    0.386703    0.367053    0.411042    0.005869   -0.008255    0.028220
    4.500000    0.428533    0.418661    0.253137   -0.001504   -0.002192    0.007926
    4.600000    0.858349    0.839266    0.471731   -0.001223    0.001350   -0.021650
    4.700000    0.139232    0.145346    0.384184    0.004814    0.001999   -0.000095
    4.800000    0.474074    0.452368    0.501981   -0.003226    0.021243    0.040035
    4.900000    0.919134    0.936768    1.475787    0.041144   -0.026262    0.008841
    5.000000    1.225020    1.051317    0.923814    0.066160    0.007847    0.043015
    5.100000    1.179357    1.236847    1.253389    0.039677    0.027773    0.039762
    5.200000    1.358550    1.304837    1.036447    0.045019   -0.011357   -0.040827
    5.300000    0.630975    0.632432    0.565095   -0.016104    0.000354    0.005320
    5.400000    0.757199    0.744962    0.631279   -0.009396   -0.015006    0.001573
    5.500000    0.532629    0.534878    0.657193   -0.021924   -0.021046    0.006318
    5.600000    0.894516    0.910655    1.254609    0.007399    0.046905    0.021160
    5.700000    0.971478    0.961287    0.872247   -0.008233    0.002544    0.001819
    5.800000    0.823032    0.797850    0.647811    0.003485   -0.002321   -0.001380
    5.900000    1.099479    1.045783    1.144035    0.015932    0.051596   -0.067048
    6.000000    1.378991    1.374723    1.372846    0.018417   -0.009454   -0.003001
    6.100000    2.004465    1.977662    1.555484   -0.000693   -0.012844    0.012530
    6.200000    1.767341    1.826869    2.444706   -0.002013   -0.011212    0.034737
    6.300000    1.415088    1.371860    1.254744   -0.009168   -0.006131    0.037265
    6.400000    1.254969    1.219345    1.493949    0.007275   -0.004328   -0.043238
    6.500000    1.485069    1.490465    1.345541    0.011133   -0.002727   -0.020366
    6.600000    1.607848    1.596348    1.711973    0.004682    0.000722   -0.013908
    6.700000    1.728370    1.687550    1.203666   -0.013769    0.004403    0.023972
    6.800000    1.500815    1.504802    1.025319    0.095188    0.063007    0.013550
    6.900000    0.894084    0.884282    0.814936    0.003998   -0.010972    0.000950
    7.000000    0.681367    0.679120    0.519017    0.003304   -0.000749   -0.005571
    7.100000    1.210640    1.244288    1.306841    0.028087    0.000673   -0.008098
    7.200000    1.023728    1.026129    1.079737    0.006170   -0.004057   -0.011599
    7.300000    1.412203    1.418309    1.389904   -0.012604   -0.015911    0.015313
    7.400000    1.215879    1.249344    1.307656   -0.023131   -0.008591   -0.013703
    7.500000    1.240918    1.234981    1.029732   -0.006055    0.001309   -0.017560
    7.600000    0.855037    0.883412    0.641722    0.011719    0.006637   -0.014858
    7.700000    1.340563    1.339141    0.922330   -0.005126   -0.001068    0.009210
    7.800000    1.613270    1.598398    1.293364    0.010950    0.012781   -0.031638
    7.900000    1.823112    1.872298    2.150163    0.056214    0.055390    0.032811
    8.000000    1.016569    0.964586    1.282347   -0.021695   -0.001992   -0.003304
    8.100000    0.937957    0.888202    1.109432   -0.010103   -0.010116   -0.000360
    8.200000    1.038070    0.991819    1.101433   -0.015046   -0.000332   -0.002932
    8.300000    1.186305    1.158445    0.925960   -0.003175    0.019474    0.012022
    8.400000    1.270312    1.328565    1.374048    0.001015   -0.005706   -0.009931
    8.500000    1.411376    1.407583    0.982332    0.017133    0.013034    0.005885
    8.600000    1.397035    1.384835    1.307175   -0.000264    0.000085    0.004618
    8.700000    1.124109    1.136355    1.072423    0.003459   -0.000507   -0.009783
    8.800000    0.954123    0.967971    0.932324   -0.009008   -0.003525   -0.003772
    8.900000    1.138233    1.152407    0.990458    0.009130    0.000275   -0.000858
    9.000000    0.884526    0.897974    0.854399   -0.004975   -0.001385    0.000964
    9.100000    0.939372    0.935718    0.866823    0.001596   -0.001187    0.001400
    9.200000    0.773795    0.787096    0.782555    0.000469    0.001850   -0.003220
    9.300000    0.893321    0.886783    1.403281   -0.008419    0.004245    0.000985
    9.400000    0.891530    0.908833    1.292677   -0.017260   -0.004306   -0.001540
    9.500000    1.193441    1.226224    1.492826    0.009511    0.001237   -0.005493
    9.600000    1.468089    1.414831    1.817446    0.003038    0.024687   -0.017442
    9.700000    1.533824    1.571722    2.071401    0.012968    0.020523    0.002094
    9.800000    1.803220    1.729979    1.754175    0.000809   -0.015121    0.003531
    9.900000    2.540944    2.524984    2.090395   -0.000681   -0.002613   -0.005585
   10.000000    2.427707    2.428065    1.915993   -0.005178    0.001659   -0.003653
   10.100000    2.215725    2.237783    2.330891    0.024027   -0.025502    0.016868
   10.200000    1.833450    1.798988    2.119785   -0.034078    0.015949   -0.001123
   10.300000    2.845350    2.851986    2.802471   -0.011870   -0.019546   -0.021793
   10.400000    2.736149    2.657545    2.508058   -0.004683    0.009832    0.026677
   10.500000    3.208834    3.194585    3.747641    0.016504    0.030503   -0.039216
   10.600000    3.189743    3.184623    3.491544   -0.022945    0.000565   -0.009525
   10.700000    3.442727    3.404799    3.406645   -0.018869   -0.027623   -0.000778
   10.800000    3.317650    3.328989    3.917706    0.005126   -0.031785   -0.027596
   10.900000    2.771612    2.847440    3.002150    0.007546    0.027553   -0.007541
   11.000000    2.413670    2.463640    2.583529   -0.015541    0.039166   -0.007011
   11.100000    3.209218    3.246226    4.631999   -0.034087   -0.013125    0.021510
   11.200000    3.443361    3.317105    3.392055   -0.002971    0.000396   -0.072350
   11.300000    3.141378    3.177477    3.857936    0.011915    0.003955    0.016977
   11.400000    3.289221    3.244876    3.385797   -0.010050    0.029549   -0.018540
   11.500000    3.203659    3.252329    2.781241   -0.026839   -0.010806   -0.026198
   11.600000    3.670202    3.640672    2.986190    0.051539   -0.013271    0.007648
   11.700000    3.430378    3.451572    3.246938   -0.034809    0.021524   -0.024328
   11.800000    3.341153    3.344465    2.813580   -0.007910    0.028092    0.045833
   11.900000    2.759664    2.755464    2.406432   -0.015166   -0.007537    0.006348
   12.000000    2.567140    2.616353    2.780140    0.040003    0.006964    0.039297
   12.100000    2.484805    2.505858    2.924198   -0.039542    0.025936   -0.000040
   12.200000    2.069712    2.066186    2.750899    0.015263   -0.001162    0.011632
   12.300000    2.662886    2.623066    3.139742   -0.000236   -0.007589    0.015357
   12.400000    2.630897    2.625556    2.526889   -0.009468    0.005373   -0.027684
   12.500000    3.139323    2.975871    3.027201    0.017576   -0.054793   -0.014009
   12.600000    2.546528    2.554297    2.479234    0.009378    0.021842    0.004807
   12.700000    2.546043    2.502182    2.581212   -0.004608   -0.009658   -0.011801
   12.800000    2.429225    2.416380    2.480952   -0.014920   -0.031568    0.000879
   12.900000    2.314520    2.384487    2.716092    0.013012    0.001627   -0.004088
   13.000000    2.963149    2.937351    3.060714   -0.010526   -0.012506    0.008728
   13.100000    2.774870    2.814878    2.605164    0.013321   -0.001481   -0.002265
   13.200000    2.633230    2.678100    3.671185    0.036667    0.004685    0.007258
   13.300000    2.451730    2.489554    2.671855    0.016668    0.000302   -0.011093
   13.400000    2.516397    2.493085    2.707049   -0.003778    0.015292    0.002158
   13.500000    2.334508    2.319300    2.851301    0.013434    0.021671    0.015396
   13.600000    2.216564    2.289950    2.455374    0.001306    0.010860    0.006206
   13.700000    2.255419    2.245559    2.421343    0.008827   -0.010967   -0.029014
   13.800000    2.604890    2.612819    2.097173    0.004871   -0.019443   -0.003306
   13.900000    2.265563    2.252750    1.663093   -0.009407   -0.011247    0.004604
   14.000000    2.269680    2.251551    1.590721    0.016505    0.005554    0.005093
   14.500000    1.317689    1.312686    1.131607    0.008378    0.001124   -0.002406
   15.000000    1.717092    1.702659    1.484882    0.011559   -0.001297    0.006536
   15.500000    1.680437    1.669899    1.811829    0.009293   -0.011978    0.008091
   16.000000    2.028688    2.020031    2.009155    0.000036   -0.000277    0.000560
   16.500000    2.298507    2.303273    2.472249   -0.019154    0.002580   -0.010606
   17.000000    2.384154    2.414668    2.310677    0.006421    0.018679   -0.007075
   17.500000    2.445590    2.462246    2.368993   -0.004734    0.007269   -0.023924
   18.000000    2.100477    2.086412    1.851713   -0.001843    0.007407   -0.003243
   18.500000    2.142117    2.135083    1.740229    0.007891   -0.003566    0.002009
   19.000000    2.033871    2.063230    2.262907    0.001269    0.000940   -0.011411
   19.500000    1.845935    1.846671    1.804190   -0.004418    0.002150   -0.015752
   20.000000    1.767331    1.769433    1.647584   -0.001106   -0.008043    0.013945
   20.500000    1.251346    1.280402    1.331219    0.000982   -0.001352   -0.001505
   21.000000    1.322105    1.312722    1.181501   -0.014206    0.004155   -0.001836
   21.500000    1.254349    1.259495    1.178518    0.004253   -0.002186    0.005059
   22.000000    1.155713    1.145315    1.157484    0.001223   -0.006294   -0.002546
   22.500000    1.053405    1.058051    1.085346    0.000020   -0.006373    0.002097
   23.000000    1.105823    1.063899    1.197155   -0.011626    0.012292    0.004568
   23.500000    0.785699    0.797502    0.895709    0.002108    0.001408   -0.000160
   24.000000    0.762872    0.770678    0.913905   -0.009477    0.002356   -0.001289
```

Every transition under 30 eV was moved up by the 0.987 eV that brings the gap to HSE06's, with its dipole kept, and ε₁ was found again. That takes the mean static permittivity from 2.87 to 2.72, with principal values from 2.71 to 2.72.

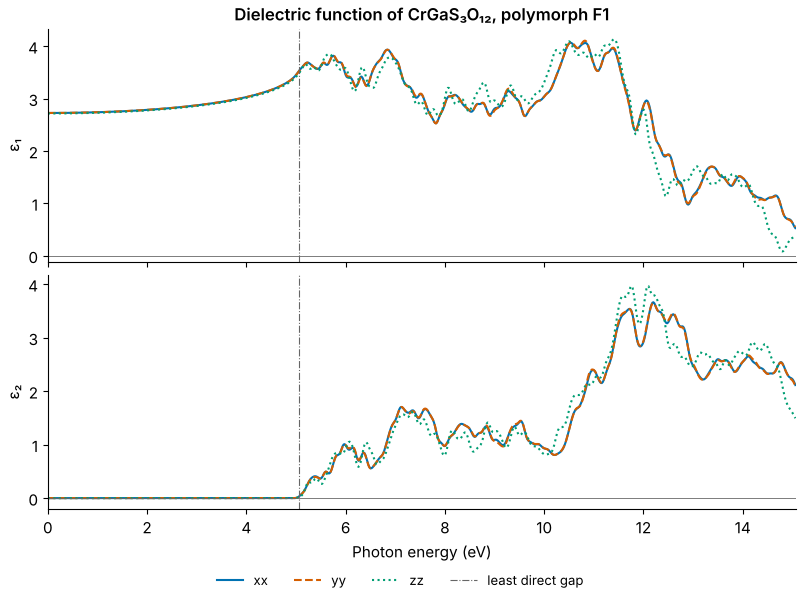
Ordering F1-3 (P1). The real (top) and imaginary (bottom) diagonal parts of the dielectric tensor from independent transitions in r²SCAN+rVV10+U, moved up by 0.99 eV to HSE06's gap, smoothed by 0.05 eV.

The table gives the tensor that results, in the axes above, each value as a mean over 0.02 eV. The complex index is n + ik = √ε, the absorption coefficient is α = 4πk/λ, and the reflectance face on is |(√ε − 1)/(√ε + 1)|². In the table n, k and α are those of the mean of the tensor's diagonal, and R is the mean over its three principal polarisations.

| Energy (eV) | ε₁ xx | ε₁ yy | ε₁ zz | ε₁ xy | ε₁ xz | ε₁ yz | ε₂ xx | ε₂ yy | ε₂ zz | ε₂ xy | ε₂ xz | ε₂ yz | n | k | α (1/µm) | R (%) |
| --- | --- | --- | --- | --- | --- | --- | --- | --- | --- | --- | --- | --- | --- | --- | --- | --- |
| 0.0 | 2.72 | 2.72 | 2.71 | 0.00 | 0.00 | 0.00 | 0.00 | 0.00 | 0.00 | 0.00 | 0.00 | 0.00 | 1.649 | 0.000 | 0.00 | 6.0 |
| 0.5 | 2.73 | 2.73 | 2.72 | 0.00 | 0.00 | 0.00 | 0.00 | 0.00 | 0.00 | 0.00 | 0.00 | 0.00 | 1.650 | 0.000 | 0.00 | 6.0 |
| 1.0 | 2.74 | 2.74 | 2.73 | 0.00 | 0.00 | 0.00 | 0.00 | 0.00 | 0.00 | 0.00 | 0.00 | 0.00 | 1.654 | 0.000 | 0.00 | 6.1 |
| 1.5 | 2.76 | 2.76 | 2.75 | 0.00 | 0.00 | 0.00 | 0.00 | 0.00 | 0.00 | 0.00 | 0.00 | 0.00 | 1.659 | 0.000 | 0.00 | 6.1 |
| 2.0 | 2.78 | 2.78 | 2.77 | 0.00 | 0.00 | 0.00 | 0.00 | 0.00 | 0.00 | 0.00 | 0.00 | 0.00 | 1.667 | 0.000 | 0.00 | 6.3 |
| 2.5 | 2.82 | 2.82 | 2.81 | 0.00 | 0.00 | 0.00 | 0.00 | 0.00 | 0.00 | 0.00 | 0.00 | 0.00 | 1.678 | 0.000 | 0.00 | 6.4 |
| 3.0 | 2.87 | 2.87 | 2.86 | 0.00 | 0.00 | 0.00 | 0.00 | 0.00 | 0.00 | 0.00 | 0.00 | 0.00 | 1.693 | 0.000 | 0.00 | 6.6 |
| 3.5 | 2.94 | 2.94 | 2.92 | 0.00 | 0.00 | 0.00 | 0.00 | 0.00 | 0.00 | 0.00 | 0.00 | 0.00 | 1.712 | 0.000 | 0.00 | 6.9 |
| 4.0 | 3.03 | 3.03 | 3.01 | 0.00 | 0.00 | 0.00 | 0.00 | 0.00 | 0.00 | 0.00 | 0.00 | 0.00 | 1.738 | 0.000 | 0.00 | 7.3 |
| 4.1 | 3.05 | 3.05 | 3.03 | 0.00 | 0.00 | 0.00 | 0.00 | 0.00 | 0.00 | 0.00 | 0.00 | 0.00 | 1.745 | 0.000 | 0.00 | 7.4 |
| 4.2 | 3.07 | 3.07 | 3.06 | 0.00 | 0.00 | 0.00 | 0.00 | 0.00 | 0.00 | 0.00 | 0.00 | 0.00 | 1.752 | 0.000 | 0.00 | 7.5 |
| 4.3 | 3.10 | 3.10 | 3.08 | 0.00 | 0.00 | 0.00 | 0.00 | 0.00 | 0.00 | 0.00 | 0.00 | 0.00 | 1.759 | 0.000 | 0.00 | 7.6 |
| 4.4 | 3.13 | 3.13 | 3.11 | 0.00 | 0.00 | 0.00 | 0.00 | 0.00 | 0.00 | 0.00 | 0.00 | 0.00 | 1.768 | 0.000 | 0.00 | 7.7 |
| 4.5 | 3.16 | 3.16 | 3.14 | 0.00 | 0.00 | 0.00 | 0.00 | 0.00 | 0.00 | 0.00 | 0.00 | 0.00 | 1.777 | 0.000 | 0.00 | 7.8 |
| 4.6 | 3.20 | 3.20 | 3.18 | 0.00 | 0.00 | 0.00 | 0.00 | 0.00 | 0.00 | 0.00 | 0.00 | 0.00 | 1.787 | 0.000 | 0.00 | 8.0 |
| 4.7 | 3.24 | 3.24 | 3.22 | 0.00 | 0.00 | 0.00 | 0.00 | 0.00 | 0.00 | 0.00 | 0.00 | 0.00 | 1.799 | 0.000 | 0.00 | 8.1 |
| 4.8 | 3.29 | 3.29 | 3.27 | 0.00 | 0.00 | 0.00 | 0.00 | 0.00 | 0.00 | 0.00 | 0.00 | 0.00 | 1.812 | 0.000 | 0.00 | 8.3 |
| 4.9 | 3.35 | 3.35 | 3.33 | 0.00 | 0.00 | 0.00 | 0.00 | 0.00 | 0.00 | 0.00 | 0.00 | 0.00 | 1.829 | 0.000 | 0.00 | 8.6 |
| 5.0 | 3.44 | 3.44 | 3.41 | 0.00 | 0.00 | 0.00 | 0.00 | 0.00 | 0.00 | 0.00 | 0.00 | 0.00 | 1.851 | 0.000 | 0.00 | 8.9 |
| 5.1 | 3.62 | 3.62 | 3.53 | 0.00 | 0.00 | 0.00 | 0.06 | 0.05 | 0.05 | 0.01 | 0.00 | 0.00 | 1.895 | 0.014 | 0.74 | 9.6 |
| 5.2 | 3.80 | 3.79 | 3.87 | 0.01 | 0.00 | 0.00 | 0.17 | 0.16 | 0.19 | 0.01 | 0.02 | 0.00 | 1.955 | 0.044 | 2.34 | 10.5 |
| 5.3 | 3.59 | 3.58 | 3.42 | -0.01 | 0.02 | -0.01 | 0.38 | 0.38 | 0.19 | 0.00 | -0.02 | 0.01 | 1.881 | 0.084 | 4.51 | 9.4 |
| 5.4 | 3.55 | 3.57 | 3.51 | 0.01 | -0.03 | 0.00 | 0.45 | 0.43 | 0.46 | 0.01 | 0.02 | -0.01 | 1.886 | 0.119 | 6.52 | 9.6 |
| 5.5 | 3.52 | 3.53 | 3.54 | -0.01 | 0.00 | 0.00 | 0.34 | 0.33 | 0.24 | -0.01 | 0.00 | 0.00 | 1.880 | 0.081 | 4.53 | 9.4 |
| 5.6 | 3.51 | 3.52 | 3.83 | 0.00 | 0.02 | 0.02 | 0.70 | 0.69 | 0.53 | -0.01 | -0.01 | 0.02 | 1.910 | 0.167 | 9.50 | 10.1 |
| 5.7 | 3.90 | 3.89 | 4.00 | 0.00 | 0.01 | -0.01 | 0.45 | 0.44 | 0.77 | 0.01 | 0.08 | -0.06 | 1.987 | 0.139 | 8.03 | 11.1 |
| 5.8 | 3.92 | 3.95 | 3.74 | -0.01 | -0.02 | 0.00 | 0.94 | 0.94 | 0.86 | 0.00 | 0.02 | 0.00 | 1.980 | 0.231 | 13.57 | 11.3 |
| 5.9 | 3.81 | 3.80 | 3.35 | -0.04 | -0.02 | 0.01 | 0.80 | 0.79 | 1.03 | 0.04 | -0.04 | 0.02 | 1.925 | 0.227 | 13.56 | 10.6 |
| 6.0 | 3.34 | 3.43 | 3.69 | -0.03 | -0.03 | 0.01 | 1.22 | 1.25 | 0.97 | -0.01 | 0.03 | 0.01 | 1.891 | 0.303 | 18.43 | 10.5 |
| 6.1 | 3.43 | 3.45 | 3.31 | 0.01 | -0.02 | -0.01 | 1.07 | 1.13 | 1.14 | 0.02 | 0.03 | 0.02 | 1.868 | 0.298 | 18.43 | 10.1 |
| 6.2 | 2.93 | 2.95 | 2.92 | -0.03 | -0.01 | -0.02 | 1.01 | 1.00 | 0.71 | 0.02 | -0.02 | -0.02 | 1.733 | 0.262 | 16.49 | 8.1 |
| 6.3 | 3.59 | 3.58 | 3.59 | 0.00 | 0.00 | -0.01 | 0.73 | 0.74 | 0.57 | -0.02 | 0.02 | -0.01 | 1.903 | 0.178 | 11.37 | 10.0 |
| 6.4 | 3.16 | 3.15 | 3.55 | 0.01 | 0.02 | 0.00 | 0.79 | 0.78 | 0.94 | 0.01 | 0.00 | 0.00 | 1.827 | 0.229 | 14.83 | 9.1 |
| 6.5 | 3.47 | 3.47 | 3.51 | 0.02 | -0.01 | 0.01 | 0.41 | 0.40 | 0.50 | -0.01 | 0.00 | 0.00 | 1.870 | 0.116 | 7.64 | 9.3 |
| 6.6 | 3.58 | 3.58 | 3.12 | 0.00 | 0.00 | -0.01 | 0.56 | 0.58 | 0.51 | 0.01 | 0.00 | 0.01 | 1.858 | 0.148 | 9.91 | 9.2 |
| 6.7 | 3.67 | 3.68 | 3.51 | 0.01 | -0.01 | 0.00 | 0.80 | 0.81 | 0.78 | 0.00 | 0.00 | 0.00 | 1.913 | 0.208 | 14.11 | 10.3 |
| 6.8 | 4.00 | 4.00 | 3.80 | 0.00 | -0.01 | -0.02 | 0.99 | 0.97 | 0.84 | 0.00 | 0.00 | -0.01 | 1.997 | 0.233 | 16.08 | 11.6 |
| 6.9 | 3.97 | 3.99 | 3.75 | 0.01 | 0.00 | 0.00 | 1.24 | 1.25 | 1.10 | 0.02 | -0.02 | 0.01 | 1.998 | 0.300 | 20.97 | 12.0 |
| 7.0 | 3.71 | 3.72 | 3.54 | -0.01 | 0.01 | 0.01 | 1.26 | 1.27 | 1.12 | 0.01 | -0.01 | 0.00 | 1.938 | 0.314 | 22.26 | 11.2 |
| 7.1 | 3.56 | 3.59 | 3.44 | -0.01 | 0.00 | 0.01 | 1.78 | 1.76 | 1.66 | 0.01 | -0.01 | 0.00 | 1.931 | 0.449 | 32.28 | 12.1 |
| 7.2 | 3.35 | 3.31 | 2.96 | -0.01 | 0.00 | -0.01 | 1.61 | 1.64 | 1.61 | -0.02 | 0.02 | -0.01 | 1.843 | 0.440 | 32.07 | 10.9 |
| 7.3 | 3.29 | 3.27 | 3.26 | 0.00 | 0.01 | -0.01 | 1.65 | 1.60 | 1.58 | -0.02 | 0.03 | -0.02 | 1.860 | 0.433 | 32.01 | 11.1 |
| 7.4 | 2.96 | 3.01 | 2.76 | 0.00 | -0.01 | 0.00 | 1.58 | 1.55 | 1.64 | 0.01 | -0.01 | 0.01 | 1.765 | 0.450 | 33.75 | 10.0 |
| 7.5 | 3.15 | 3.17 | 2.95 | 0.01 | -0.02 | 0.02 | 1.32 | 1.32 | 1.20 | 0.01 | -0.02 | 0.01 | 1.794 | 0.357 | 27.11 | 9.5 |
| 7.6 | 2.94 | 2.95 | 2.67 | -0.01 | 0.01 | 0.01 | 1.65 | 1.66 | 1.49 | -0.01 | -0.01 | 0.02 | 1.750 | 0.457 | 35.22 | 9.9 |
| 7.7 | 2.63 | 2.64 | 2.73 | 0.02 | 0.01 | 0.00 | 1.51 | 1.50 | 1.12 | 0.02 | 0.00 | 0.00 | 1.684 | 0.409 | 31.92 | 8.7 |
| 7.8 | 2.50 | 2.50 | 2.99 | -0.04 | 0.00 | -0.01 | 1.50 | 1.50 | 1.27 | -0.01 | 0.01 | 0.02 | 1.685 | 0.422 | 33.39 | 8.8 |
| 7.9 | 2.92 | 2.92 | 2.82 | 0.00 | 0.00 | 0.01 | 1.11 | 1.09 | 1.09 | -0.01 | 0.01 | -0.03 | 1.729 | 0.317 | 25.42 | 8.4 |
| 8.0 | 2.98 | 2.99 | 3.10 | 0.02 | -0.01 | -0.01 | 0.86 | 0.86 | 0.66 | 0.01 | -0.01 | 0.00 | 1.753 | 0.227 | 18.37 | 8.1 |
| 8.1 | 3.08 | 3.07 | 3.31 | -0.01 | 0.00 | 0.00 | 1.21 | 1.22 | 1.41 | 0.01 | 0.00 | 0.01 | 1.810 | 0.354 | 29.03 | 9.7 |
| 8.2 | 3.22 | 3.20 | 2.88 | 0.00 | -0.01 | 0.00 | 1.26 | 1.26 | 1.29 | 0.00 | -0.02 | 0.01 | 1.795 | 0.354 | 29.41 | 9.6 |
| 8.3 | 3.07 | 3.08 | 2.97 | 0.02 | 0.00 | 0.00 | 1.36 | 1.36 | 1.15 | 0.02 | 0.01 | -0.03 | 1.781 | 0.363 | 30.55 | 9.4 |
| 8.4 | 2.86 | 2.86 | 3.01 | 0.00 | -0.02 | 0.01 | 1.31 | 1.34 | 1.41 | -0.02 | -0.02 | 0.00 | 1.749 | 0.387 | 32.96 | 9.2 |
| 8.5 | 2.81 | 2.83 | 2.73 | 0.02 | 0.01 | -0.01 | 1.37 | 1.35 | 1.01 | 0.01 | 0.00 | -0.01 | 1.709 | 0.364 | 31.33 | 8.5 |
| 8.6 | 2.87 | 2.82 | 3.12 | 0.00 | 0.01 | 0.00 | 0.93 | 0.95 | 0.76 | 0.01 | 0.00 | 0.00 | 1.733 | 0.255 | 22.20 | 8.0 |
| 8.7 | 2.79 | 2.79 | 3.18 | 0.00 | 0.00 | 0.01 | 1.44 | 1.43 | 1.07 | -0.01 | 0.00 | 0.00 | 1.750 | 0.374 | 32.99 | 9.2 |
| 8.8 | 2.93 | 2.96 | 3.45 | 0.01 | 0.01 | 0.01 | 1.41 | 1.42 | 1.19 | 0.01 | -0.03 | 0.02 | 1.803 | 0.372 | 33.16 | 9.8 |
| 8.9 | 2.53 | 2.53 | 2.69 | -0.02 | 0.00 | 0.00 | 1.28 | 1.29 | 1.54 | 0.01 | 0.01 | 0.02 | 1.660 | 0.413 | 37.27 | 8.4 |
| 9.0 | 2.90 | 2.85 | 3.08 | -0.01 | 0.00 | 0.00 | 1.09 | 1.05 | 1.40 | -0.02 | 0.00 | 0.00 | 1.748 | 0.338 | 30.79 | 8.8 |
| 9.1 | 2.89 | 2.91 | 2.92 | 0.00 | 0.01 | 0.00 | 0.92 | 0.88 | 1.12 | 0.00 | 0.00 | 0.00 | 1.727 | 0.281 | 25.96 | 8.1 |
| 9.2 | 3.02 | 3.03 | 2.88 | 0.02 | 0.01 | 0.01 | 0.96 | 0.91 | 0.87 | 0.00 | 0.01 | 0.00 | 1.744 | 0.262 | 24.42 | 8.2 |
| 9.3 | 3.19 | 3.26 | 3.34 | 0.01 | -0.01 | -0.01 | 1.28 | 1.26 | 1.06 | 0.00 | 0.00 | 0.01 | 1.836 | 0.326 | 30.78 | 9.9 |
| 9.4 | 3.09 | 3.09 | 3.16 | 0.00 | -0.02 | 0.00 | 1.36 | 1.39 | 1.56 | 0.01 | -0.01 | 0.00 | 1.809 | 0.397 | 37.87 | 10.1 |
| 9.5 | 3.04 | 3.03 | 3.06 | -0.01 | 0.00 | -0.02 | 1.46 | 1.44 | 1.02 | 0.01 | 0.01 | 0.00 | 1.783 | 0.367 | 35.29 | 9.5 |
| 9.6 | 2.49 | 2.49 | 2.97 | 0.01 | 0.00 | 0.00 | 1.25 | 1.25 | 1.23 | 0.00 | 0.01 | 0.00 | 1.670 | 0.372 | 36.15 | 8.1 |
| 9.7 | 2.86 | 2.86 | 2.86 | -0.01 | 0.00 | -0.01 | 1.09 | 1.11 | 1.02 | -0.01 | -0.01 | 0.00 | 1.719 | 0.312 | 30.67 | 8.2 |
| 9.8 | 2.90 | 2.90 | 3.10 | 0.00 | 0.00 | 0.00 | 0.98 | 1.00 | 0.97 | -0.01 | 0.00 | 0.00 | 1.744 | 0.282 | 27.98 | 8.3 |
| 9.9 | 2.95 | 2.95 | 3.10 | -0.01 | 0.00 | 0.00 | 1.06 | 1.06 | 0.93 | 0.00 | 0.00 | 0.00 | 1.756 | 0.289 | 28.99 | 8.5 |
| 10.0 | 3.06 | 3.06 | 3.27 | 0.00 | 0.00 | 0.00 | 0.89 | 0.90 | 0.80 | -0.01 | 0.00 | 0.00 | 1.786 | 0.242 | 24.52 | 8.7 |
| 10.1 | 3.08 | 3.08 | 3.52 | 0.00 | 0.00 | 0.00 | 0.89 | 0.89 | 0.85 | 0.00 | 0.00 | 0.00 | 1.813 | 0.242 | 24.78 | 9.0 |
| 10.2 | 3.32 | 3.32 | 3.95 | 0.00 | 0.00 | 0.00 | 0.76 | 0.77 | 0.86 | 0.00 | 0.00 | 0.01 | 1.891 | 0.210 | 21.73 | 10.0 |
| 10.3 | 3.53 | 3.54 | 3.81 | 0.00 | 0.00 | -0.02 | 0.88 | 0.88 | 1.47 | -0.01 | 0.01 | 0.00 | 1.925 | 0.279 | 29.15 | 10.8 |
| 10.4 | 3.86 | 3.84 | 3.91 | 0.02 | -0.01 | 0.01 | 0.93 | 0.94 | 1.25 | -0.01 | 0.00 | 0.00 | 1.984 | 0.262 | 27.58 | 11.6 |
| 10.5 | 4.11 | 4.10 | 4.24 | -0.01 | -0.01 | 0.01 | 1.25 | 1.26 | 1.66 | 0.01 | -0.01 | 0.01 | 2.065 | 0.337 | 35.88 | 13.1 |
| 10.6 | 4.00 | 4.05 | 3.92 | 0.00 | 0.00 | -0.01 | 1.60 | 1.57 | 1.94 | 0.00 | -0.02 | 0.01 | 2.041 | 0.417 | 44.84 | 13.4 |
| 10.7 | 3.92 | 3.89 | 3.73 | 0.00 | 0.02 | -0.02 | 1.57 | 1.59 | 1.90 | 0.01 | 0.00 | 0.00 | 2.006 | 0.420 | 45.54 | 12.9 |
| 10.8 | 4.02 | 4.13 | 3.96 | 0.02 | 0.00 | -0.02 | 1.90 | 1.85 | 1.89 | 0.01 | 0.01 | -0.01 | 2.061 | 0.457 | 49.98 | 13.9 |
| 10.9 | 3.99 | 3.99 | 3.74 | -0.01 | 0.01 | 0.01 | 2.32 | 2.37 | 1.99 | -0.01 | 0.00 | 0.00 | 2.050 | 0.543 | 59.99 | 14.6 |
| 11.0 | 3.67 | 3.66 | 4.00 | 0.02 | 0.01 | 0.01 | 2.45 | 2.45 | 2.11 | 0.00 | 0.00 | 0.00 | 2.027 | 0.576 | 64.25 | 14.6 |
| 11.1 | 3.47 | 3.47 | 3.62 | -0.01 | 0.01 | 0.00 | 2.17 | 2.19 | 2.28 | 0.02 | 0.03 | -0.03 | 1.960 | 0.565 | 63.53 | 13.7 |
| 11.2 | 3.98 | 3.98 | 4.16 | 0.02 | -0.01 | 0.00 | 1.82 | 1.80 | 2.10 | -0.02 | 0.01 | 0.01 | 2.062 | 0.462 | 52.48 | 14.0 |
| 11.3 | 3.74 | 3.73 | 3.92 | 0.03 | 0.00 | 0.00 | 2.58 | 2.58 | 2.55 | -0.01 | -0.02 | -0.02 | 2.047 | 0.628 | 71.88 | 15.4 |
| 11.4 | 4.00 | 4.01 | 4.31 | 0.03 | 0.01 | 0.03 | 2.74 | 2.68 | 2.73 | 0.00 | 0.01 | 0.02 | 2.125 | 0.640 | 73.90 | 16.5 |
| 11.5 | 3.57 | 3.57 | 3.85 | 0.00 | 0.00 | 0.00 | 3.04 | 3.05 | 3.43 | 0.00 | -0.04 | 0.02 | 2.063 | 0.770 | 89.72 | 17.3 |
| 11.6 | 3.25 | 3.23 | 3.28 | 0.01 | 0.03 | -0.05 | 3.16 | 3.17 | 3.51 | 0.01 | 0.01 | -0.03 | 1.983 | 0.827 | 97.19 | 17.2 |
| 11.7 | 3.00 | 2.99 | 3.21 | -0.01 | 0.01 | 0.03 | 3.36 | 3.34 | 3.26 | -0.01 | 0.00 | -0.01 | 1.948 | 0.853 | 101.10 | 17.3 |
| 11.8 | 2.35 | 2.34 | 2.21 | -0.02 | 0.00 | -0.01 | 3.53 | 3.53 | 3.91 | 0.00 | 0.00 | -0.03 | 1.819 | 1.005 | 120.14 | 18.8 |
| 11.9 | 2.47 | 2.44 | 2.46 | 0.01 | 0.00 | 0.00 | 2.64 | 2.66 | 2.85 | 0.01 | 0.00 | 0.02 | 1.750 | 0.777 | 93.72 | 14.3 |
| 12.0 | 2.86 | 2.86 | 3.05 | 0.02 | -0.01 | 0.00 | 2.62 | 2.59 | 3.11 | 0.01 | 0.01 | 0.02 | 1.865 | 0.744 | 90.46 | 14.8 |
| 12.1 | 3.01 | 2.95 | 2.01 | 0.03 | 0.01 | 0.01 | 3.29 | 3.31 | 4.12 | -0.02 | 0.03 | -0.01 | 1.886 | 0.948 | 116.31 | 18.5 |
| 12.2 | 2.48 | 2.50 | 2.22 | -0.01 | 0.00 | -0.02 | 3.74 | 3.72 | 3.79 | 0.02 | -0.04 | -0.01 | 1.851 | 1.012 | 125.18 | 19.1 |
| 12.3 | 2.38 | 2.37 | 1.62 | 0.01 | -0.01 | 0.02 | 3.40 | 3.43 | 3.72 | 0.01 | 0.00 | 0.02 | 1.766 | 0.996 | 124.18 | 18.4 |
| 12.4 | 1.88 | 1.94 | 1.43 | -0.02 | 0.01 | 0.00 | 3.49 | 3.47 | 3.79 | -0.02 | 0.00 | 0.01 | 1.694 | 1.058 | 133.01 | 19.2 |
| 12.5 | 2.00 | 1.97 | 1.18 | -0.01 | 0.00 | 0.00 | 3.10 | 3.15 | 2.60 | -0.03 | -0.02 | -0.01 | 1.600 | 0.921 | 116.70 | 16.0 |
| 12.6 | 1.75 | 1.73 | 1.56 | -0.02 | 0.01 | 0.02 | 3.64 | 3.66 | 3.02 | 0.04 | 0.00 | -0.01 | 1.659 | 1.036 | 132.30 | 18.5 |
| 12.7 | 1.29 | 1.25 | 1.12 | 0.03 | 0.01 | -0.01 | 3.13 | 3.10 | 2.81 | 0.01 | -0.03 | 0.00 | 1.496 | 1.008 | 129.80 | 17.4 |
| 12.8 | 1.35 | 1.31 | 1.54 | -0.01 | 0.01 | -0.01 | 3.57 | 3.56 | 2.89 | -0.01 | 0.06 | 0.03 | 1.584 | 1.054 | 136.69 | 18.6 |
| 12.9 | 0.92 | 0.98 | 1.44 | 0.02 | -0.02 | 0.00 | 2.85 | 2.84 | 2.45 | 0.00 | -0.01 | 0.01 | 1.422 | 0.954 | 124.69 | 16.1 |
| 13.0 | 1.28 | 1.26 | 1.63 | 0.00 | 0.01 | 0.01 | 2.64 | 2.67 | 2.65 | 0.03 | 0.01 | 0.01 | 1.481 | 0.896 | 118.08 | 14.9 |
| 13.1 | 1.23 | 1.15 | 1.71 | 0.00 | -0.02 | -0.02 | 2.34 | 2.30 | 2.92 | -0.03 | 0.00 | 0.02 | 1.455 | 0.866 | 115.01 | 14.2 |
| 13.2 | 1.49 | 1.50 | 1.38 | 0.00 | -0.02 | 0.01 | 2.12 | 2.13 | 2.65 | 0.02 | 0.01 | 0.00 | 1.444 | 0.796 | 106.48 | 12.6 |
| 13.3 | 1.62 | 1.58 | 1.27 | -0.01 | -0.02 | -0.01 | 2.46 | 2.45 | 2.99 | -0.02 | 0.00 | 0.01 | 1.503 | 0.877 | 118.24 | 14.6 |
| 13.4 | 1.56 | 1.59 | 1.30 | 0.02 | 0.01 | 0.00 | 2.59 | 2.61 | 2.50 | -0.01 | -0.01 | 0.00 | 1.491 | 0.861 | 116.96 | 14.2 |
| 13.5 | 1.40 | 1.43 | 1.11 | 0.02 | -0.01 | 0.02 | 2.83 | 2.79 | 2.57 | 0.02 | 0.00 | 0.01 | 1.473 | 0.927 | 126.79 | 15.5 |
| 13.6 | 1.51 | 1.52 | 1.66 | 0.00 | -0.02 | -0.02 | 2.51 | 2.51 | 2.47 | 0.00 | 0.00 | 0.00 | 1.502 | 0.832 | 114.70 | 13.6 |
| 13.7 | 1.36 | 1.39 | 1.16 | 0.00 | 0.03 | 0.00 | 2.52 | 2.50 | 2.34 | -0.02 | 0.00 | -0.01 | 1.428 | 0.860 | 119.40 | 13.9 |
| 13.8 | 1.29 | 1.30 | 1.63 | 0.02 | 0.00 | 0.00 | 2.35 | 2.30 | 2.79 | 0.00 | 0.00 | -0.03 | 1.459 | 0.850 | 118.87 | 13.8 |
| 13.9 | 1.46 | 1.46 | 1.58 | -0.01 | -0.01 | 0.00 | 2.47 | 2.53 | 2.87 | 0.01 | 0.00 | -0.01 | 1.504 | 0.872 | 122.90 | 14.4 |
| 14.0 | 1.33 | 1.35 | 1.30 | 0.01 | 0.00 | 0.02 | 2.68 | 2.67 | 2.85 | 0.00 | -0.01 | 0.00 | 1.477 | 0.926 | 131.34 | 15.5 |
| 14.1 | 1.40 | 1.40 | 1.36 | 0.00 | 0.00 | 0.00 | 2.63 | 2.64 | 2.47 | -0.01 | 0.01 | 0.02 | 1.470 | 0.878 | 125.54 | 14.4 |
| 14.2 | 1.18 | 1.19 | 0.93 | -0.02 | -0.01 | -0.02 | 2.40 | 2.46 | 2.99 | 0.01 | -0.01 | -0.01 | 1.403 | 0.933 | 134.22 | 15.5 |
| 14.3 | 1.07 | 1.00 | 0.94 | 0.01 | -0.01 | 0.00 | 2.52 | 2.54 | 2.75 | 0.02 | -0.02 | 0.00 | 1.377 | 0.946 | 137.04 | 15.8 |
| 14.4 | 1.08 | 1.09 | 1.02 | 0.01 | 0.00 | 0.01 | 2.48 | 2.47 | 2.75 | -0.01 | 0.01 | 0.01 | 1.386 | 0.926 | 135.11 | 15.3 |
| 14.5 | 1.09 | 1.08 | 0.41 | 0.01 | 0.00 | -0.01 | 2.16 | 2.16 | 2.56 | 0.01 | 0.00 | 0.02 | 1.286 | 0.892 | 131.04 | 14.8 |
| 14.6 | 1.08 | 1.08 | 0.36 | -0.01 | 0.00 | 0.00 | 2.18 | 2.22 | 2.42 | -0.01 | -0.01 | 0.01 | 1.278 | 0.890 | 131.76 | 14.9 |
| 14.7 | 1.20 | 1.22 | 0.31 | -0.01 | 0.00 | -0.01 | 2.39 | 2.38 | 2.49 | 0.02 | -0.03 | -0.01 | 1.322 | 0.916 | 136.49 | 15.6 |
| 14.8 | 0.83 | 0.80 | 0.05 | 0.00 | 0.00 | 0.00 | 2.63 | 2.61 | 2.12 | 0.00 | 0.01 | -0.01 | 1.241 | 0.988 | 148.23 | 17.8 |
| 14.9 | 0.75 | 0.76 | 0.28 | 0.01 | 0.00 | 0.00 | 2.34 | 2.37 | 1.73 | 0.00 | 0.00 | 0.00 | 1.188 | 0.902 | 136.27 | 15.5 |
| 15.0 | 0.76 | 0.74 | 0.40 | -0.02 | 0.00 | 0.00 | 2.55 | 2.47 | 1.79 | -0.01 | 0.03 | 0.00 | 1.222 | 0.929 | 141.25 | 15.9 |
| 15.5 | 0.91 | 0.92 | 0.97 | -0.01 | 0.00 | 0.00 | 1.32 | 1.31 | 1.13 | 0.01 | -0.01 | 0.00 | 1.117 | 0.562 | 88.36 | 6.9 |
| 16.0 | 1.38 | 1.39 | 1.76 | 0.00 | 0.01 | 0.01 | 1.62 | 1.62 | 1.51 | 0.01 | 0.01 | 0.00 | 1.360 | 0.583 | 94.52 | 8.0 |
| 16.5 | 1.74 | 1.79 | 1.71 | 0.01 | -0.01 | 0.01 | 1.79 | 1.81 | 1.87 | 0.01 | 0.01 | 0.01 | 1.461 | 0.623 | 104.24 | 9.3 |
| 17.0 | 1.40 | 1.39 | 1.47 | -0.01 | 0.00 | 0.01 | 2.12 | 2.11 | 2.08 | -0.01 | 0.00 | 0.00 | 1.407 | 0.748 | 128.84 | 11.4 |
| 17.5 | 1.57 | 1.56 | 1.27 | 0.00 | 0.00 | 0.01 | 2.54 | 2.55 | 2.67 | -0.01 | -0.01 | 0.00 | 1.489 | 0.868 | 153.88 | 14.3 |
| 18.0 | 1.08 | 1.06 | 0.99 | 0.01 | -0.01 | -0.02 | 2.54 | 2.55 | 2.54 | 0.01 | 0.00 | 0.01 | 1.377 | 0.924 | 168.49 | 15.3 |
| 18.5 | 0.70 | 0.70 | 0.44 | 0.00 | 0.01 | 0.00 | 2.47 | 2.48 | 2.36 | -0.01 | -0.02 | 0.01 | 1.249 | 0.974 | 182.63 | 16.9 |
| 19.0 | 0.37 | 0.42 | 0.60 | 0.00 | 0.00 | -0.02 | 2.27 | 2.26 | 2.11 | 0.00 | -0.01 | 0.00 | 1.167 | 0.949 | 182.76 | 16.6 |
| 19.5 | 0.26 | 0.27 | 0.35 | 0.00 | 0.01 | 0.00 | 2.27 | 2.27 | 1.89 | 0.02 | 0.00 | -0.01 | 1.108 | 0.968 | 191.35 | 17.6 |
| 20.0 | 0.14 | 0.13 | 0.17 | 0.00 | 0.00 | 0.00 | 1.97 | 1.99 | 2.14 | -0.01 | -0.01 | 0.00 | 1.047 | 0.973 | 197.25 | 18.5 |
| 20.5 | 0.00 | 0.00 | -0.04 | 0.00 | 0.00 | 0.00 | 1.83 | 1.82 | 1.80 | 0.00 | 0.00 | 0.01 | 0.950 | 0.956 | 198.67 | 19.4 |
| 21.0 | -0.27 | -0.29 | -0.08 | 0.00 | 0.00 | 0.00 | 1.54 | 1.53 | 1.49 | 0.00 | 0.00 | 0.01 | 0.812 | 0.935 | 198.98 | 21.9 |
| 21.5 | 0.03 | 0.03 | 0.01 | 0.00 | 0.00 | 0.00 | 1.26 | 1.28 | 1.41 | 0.00 | 0.01 | 0.00 | 0.818 | 0.805 | 175.33 | 17.2 |
| 22.0 | 0.01 | 0.01 | 0.10 | 0.01 | 0.01 | 0.00 | 1.26 | 1.26 | 1.20 | 0.00 | 0.00 | 0.01 | 0.799 | 0.774 | 172.62 | 16.7 |
| 22.5 | 0.11 | 0.11 | 0.13 | 0.00 | 0.00 | 0.00 | 1.28 | 1.29 | 1.15 | 0.00 | 0.00 | 0.00 | 0.825 | 0.750 | 170.98 | 15.2 |
| 23.0 | 0.01 | 0.00 | 0.08 | 0.00 | -0.01 | 0.00 | 1.14 | 1.13 | 1.08 | 0.00 | 0.00 | 0.00 | 0.757 | 0.736 | 171.46 | 16.5 |
| 23.5 | 0.01 | 0.01 | 0.13 | 0.00 | 0.00 | 0.00 | 1.06 | 1.07 | 1.08 | 0.00 | 0.00 | 0.00 | 0.750 | 0.715 | 170.37 | 16.1 |
| 24.0 | -0.05 | -0.04 | 0.07 | 0.00 | 0.00 | 0.00 | 0.98 | 0.97 | 1.10 | 0.01 | 0.00 | 0.00 | 0.709 | 0.716 | 174.11 | 17.5 |
| 24.5 | 0.05 | 0.04 | 0.10 | 0.00 | 0.00 | 0.00 | 0.83 | 0.83 | 0.93 | 0.00 | 0.00 | 0.00 | 0.683 | 0.633 | 157.09 | 15.5 |
| 25.0 | 0.10 | 0.10 | 0.07 | 0.00 | 0.00 | 0.00 | 0.77 | 0.77 | 0.90 | -0.01 | 0.00 | 0.00 | 0.673 | 0.603 | 152.67 | 14.9 |

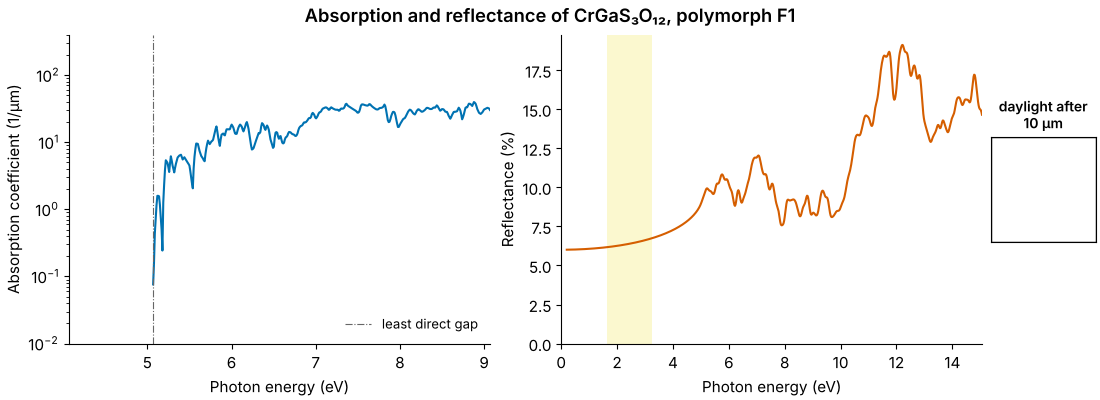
Ordering F1-3 (P1). The absorption coefficient of the mean permittivity (left), and the reflectance face on as a mean over polarisations, smoothed by 0.05 eV (middle), moved up by 0.99 eV to HSE06's gap. Yellow marks the visible range. The square is the colour of daylight after 10 µm of the crystal, with no loss to reflection.

Daylight that has passed 10 µm of the crystal has the CIELAB coordinates L* 100, a* 0, b* 0, which is colourless. With no shift it has L* 100, a* 0, b* 0, which is colourless. Daylight and the eye are the CIE's standards, D65 and the observer of 1931.

These are the most prominent peaks of the mean ε₂ between bands below 15 eV, after smoothing by 0.1 eV. The shares are those of the transitions within 0.25 eV of each, by the shells on which they start and end.

| Energy (eV) | ε₂ | Largest shares |
| --- | --- | --- |
| 6.04 | 0.94 | O p → Cr d 72% and O p → O p 11% |
| 7.20 | 1.60 | O p → Cr d 77% |
| 8.36 | 1.28 | O p → Cr d 44%, O p → Ga s 28% and O p → O p 10% |
| 9.48 | 1.32 | O p → Cr d 44%, O p → Ga s 23% and O p → O p 10% |
| 11.68 | 3.56 | O p → O p 32%, O p → S p 14% and O p → O s 13% |
| 12.20 | 3.60 | O p → O p 29%, O p → Ga s 13% and O p → S p 12% |

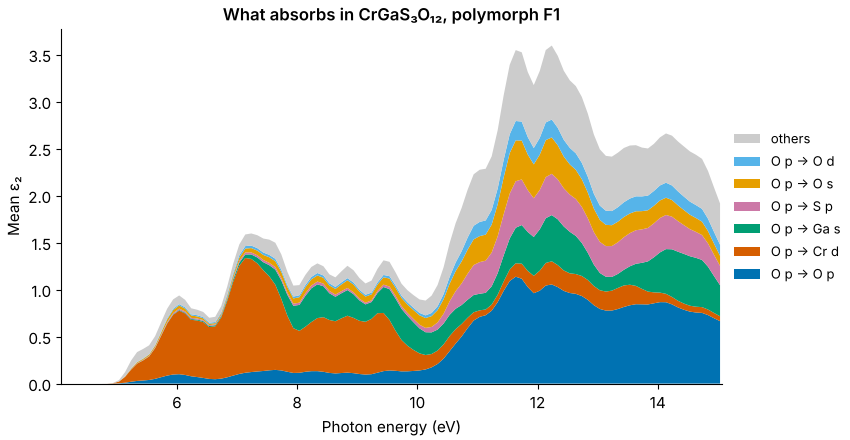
Ordering F1-3 (P1). The mean ε₂, moved up by 0.99 eV to HSE06's gap, smoothed by 0.1 eV and split by the shells on which its transitions start and end. The shares are those at the coarser mesh's points, by the states' weights in the atoms' spheres.

#### Energy loss and films

A fast electron loses energy in proportion to −Im(1/ε), which peaks at a plasmon, where ε₁ passes through zero. A peak at which ε₁ stays far from zero comes from transitions between bands, and the main plasmon can lie above the range shown. Local fields, which are left out, move such peaks, and transitions above 30 eV count here only by their static part. The curve is highest near the end of its range, and isn't reliable there, since local fields can damp such a rise strongly and the calculated bands are running out.

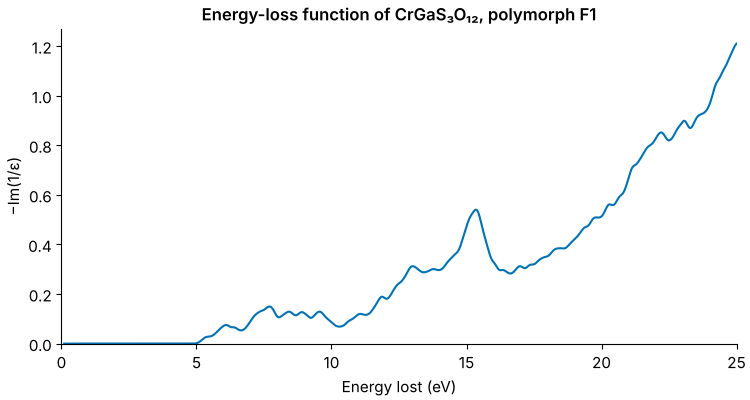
Ordering F1-3 (P1). The loss function of the mean permittivity, as fast electrons would see it at small angles, moved up by 0.99 eV to HSE06's gap, smoothed by 0.1 eV.

| Peak (eV) | −Im(1/ε) | ε₁ there | ε₂ there |
| --- | --- | --- | --- |
| 15.36 | 0.54 | 0.69 | 1.50 |

A free-standing film of thickness d passes the share |(1 − r²) e^(iδ) / (1 − r² e^(2iδ))|² of the light, with r = (√ε − 1)/(√ε + 1) and δ = 2π √ε d/λ. The table gives it in %, for the mean permittivity.

| Wavelength (nm) | 50 nm | 200 nm | 1000 nm |
| --- | --- | --- | --- |
| 193 | 37.8 | 2.5 | 0.0 |
| 248 | 82.0 | 99.9 | 97.9 |
| 355 | 75.9 | 98.5 | 79.5 |
| 405 | 77.8 | 81.8 | 79.6 |
| 486 | 81.3 | 79.7 | 97.8 |
| 589 | 85.3 | 95.5 | 82.4 |
| 656 | 87.3 | 99.9 | 98.4 |
| 1064 | 94.3 | 80.8 | 96.9 |
| 1550 | 97.1 | 79.4 | 95.8 |
| 2500 | 98.9 | 87.1 | 83.7 |

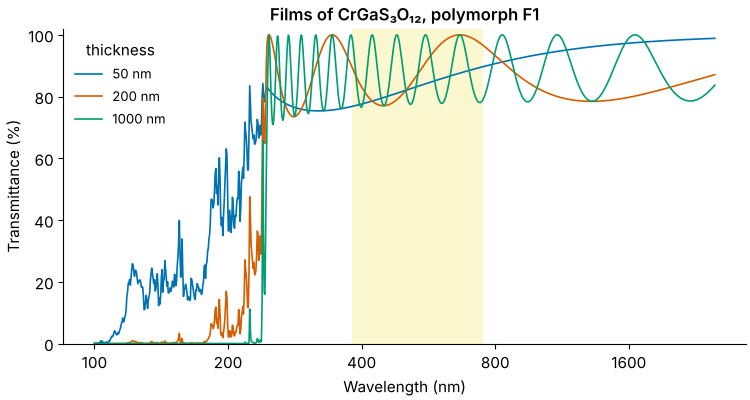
Ordering F1-3 (P1). The transmittance of free-standing films of fine grains, with their interference fringes, moved up by 0.99 eV to HSE06's gap. Yellow marks the visible range.

#### Refractive index

Under the gap the principal indices are the roots of the tensor's eigenvalues, and the birefringence is the greatest less the least. The lattice's part, which lowers the index in the infrared, is left out.

| Wavelength (nm) | Least | Middle | Greatest | Mean | Birefringence |
| --- | --- | --- | --- | --- | --- |
| 355 | 1.709 | 1.713 | 1.713 | 1.712 | 0.004 |
| 405 | 1.692 | 1.696 | 1.696 | 1.695 | 0.004 |
| 486 | 1.677 | 1.680 | 1.681 | 1.679 | 0.004 |
| 589 | 1.667 | 1.670 | 1.670 | 1.669 | 0.003 |
| 656 | 1.663 | 1.666 | 1.666 | 1.665 | 0.003 |
| 1064 | 1.653 | 1.656 | 1.656 | 1.655 | 0.003 |
| 1550 | 1.650 | 1.653 | 1.653 | 1.652 | 0.003 |
| 2500 | 1.648 | 1.651 | 1.651 | 1.650 | 0.003 |
| 5000 | 1.648 | 1.650 | 1.651 | 1.650 | 0.003 |

The Abbe number is (n₅₈₉ − 1)/(n₄₈₆ − n₆₅₆) = 0.6691/0.01427 = 47. Infrared phonons and excitons, which are missing, would both lower it.

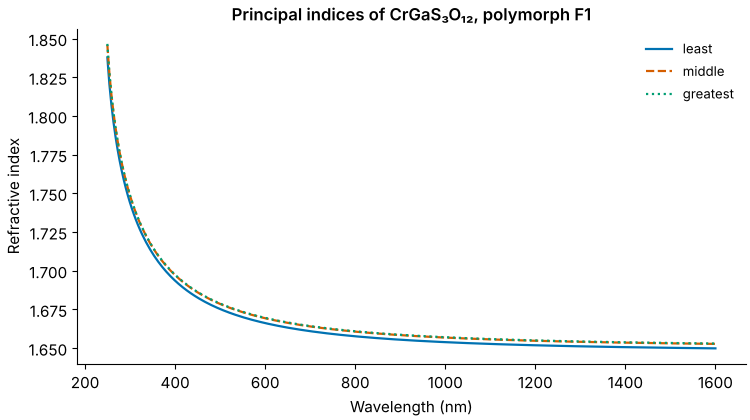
Ordering F1-3 (P1). The three principal refractive indices where the crystal doesn't absorb by direct transitions, moved up by 0.99 eV to HSE06's gap. The lattice's part is left out.

Up to 3.80 eV the mean permittivity fits Sellmeier's form n² = 1.9136 + 0.8068 λ²/(λ² − 0.02597), with λ in µm, and misses by 1.9e-04 as a root mean square. From it come the group index, n − λ dn/dλ, and the dispersion of the group velocity, λ³/(2πc²) d²n/dλ². The lattice's part, which turns the dispersion negative in the infrared, is left out.

| Wavelength (nm) | Index | Group index | Dispersion (fs²/mm) |
| --- | --- | --- | --- |
| 355 | 1.712 | 1.866 | 383 |
| 405 | 1.695 | 1.801 | 282 |
| 486 | 1.679 | 1.746 | 198 |
| 589 | 1.669 | 1.711 | 145 |
| 656 | 1.665 | 1.698 | 125 |
| 1064 | 1.655 | 1.667 | 68 |
| 1550 | 1.652 | 1.657 | 45 |
| 2500 | 1.650 | 1.652 | 27 |

#### Error bars

Each value was found again from the coarser mesh's spectrum, and with the gap raised by its own error bar. Its error bar is the root of the sum of the two changes' squares. That covers the sampling of the Brillouin zone alone. The last column has each value with r²SCAN+rVV10+U's own gap, and so shows how much it hangs on the functional. Neither covers excitons, local fields or the lattice's motion.

|  | Finer mesh | Coarser mesh | Gap raised by its error bar | ± | With no shift |
| --- | --- | --- | --- | --- | --- |
| Mean electronic permittivity after the shift | 2.720 | 2.717 | 2.716 | 0.006 | 2.875 |
| Least principal permittivity | 2.714 | 2.710 | 2.709 | 0.006 | 2.867 |
| Greatest principal permittivity | 2.724 | 2.721 | 2.719 | 0.005 | 2.879 |
| Mean index at 589 nm | 1.6691 | 1.6681 | 1.6676 | 0.0019 | 1.7244 |
| Birefringence at 589 nm without local fields | 0.0034 | 0.0038 | 0.0034 | 0.0005 | 0.0040 |
| Abbe number | 46.9 | 47.0 | 47.3 | 0.5 | 33.2 |
| Energy at which absorption first reaches 1 per µm (eV) | 5.106 | 5.108 | 5.138 | 0.032 | 4.125 |
| Absorption 0.5 eV above the least direct gap (1/µm) | 7.65 | 8.85 | 8.64 | 1.56 | 7.01 |
| Absorption 1 eV above the least direct gap (1/µm) | 14.56 | 14.31 | 13.81 | 0.79 | 11.40 |
| Reflectance at 589 nm (%) | 6.28 | 6.27 | 6.26 | 0.03 | 7.07 |

The error bar of HSE06's gaps is the 0.0313 eV between its two meshes, and covers the mesh alone.

### Means over the orderings

The weights are scaled to add to one: 0.530 and 0.470. The spread is the weighted standard deviation, and the error bar is the weighted mean of the orderings' own.

|  | F1-1 (R-3) | F1-3 (P1) | Weighted mean | Spread |
| --- | --- | --- | --- | --- |
| Gap in r²SCAN+rVV10+U (eV) | 4.34 | 4.08 | 4.22 | 0.13 |
| Least direct gap in r²SCAN+rVV10+U (eV) | 4.34 | 4.08 | 4.22 | 0.13 |
| Gap in HSE06 (eV) | 5.34 | 5.07 | 5.21 ± 0.01 | 0.14 |
| Least direct gap after the shift (eV) | 5.34 | 5.07 | 5.21 ± 0.01 | 0.13 |
| Mean electronic permittivity after the shift | 2.71 | 2.72 | 2.71 ± 0.01 | 0.01 |
| Most that the missing bands could add to it, by the sum rule | 0.51 | 0.51 | 0.51 | 0.00 |
| Least principal permittivity | 2.69 | 2.71 | 2.70 ± 0.01 | 0.01 |
| Greatest principal permittivity | 2.71 | 2.72 | 2.72 ± 0.01 | 0.01 |
| Mean permittivity with no shift | 2.86 | 2.87 | 2.87 | 0.01 |
| Mean index at 589 nm | 1.665 | 1.669 | 1.667 ± 0.001 | 0.002 |
| Birefringence at 589 nm without local fields | 0.006 | 0.003 | 0.005 ± 0.001 | 0.001 |
| Abbe number | 47 | 47 | 47 ± 1 | 0 |
| Energy at which absorption first reaches 1 per µm (eV) | 5.34 | 5.11 | 5.23 ± 0.01 | 0.12 |
| Absorption 0.5 eV above the least direct gap (1/µm) | 14.5 | 7.6 | 11.3 ± 0.9 | 3.4 |
| Absorption 1 eV above the least direct gap (1/µm) | 20.9 | 14.6 | 17.9 ± 0.5 | 3.1 |
| Reflectance at 589 nm (%) | 6.2 | 6.3 | 6.3 ± 0.1 | 0.0 |

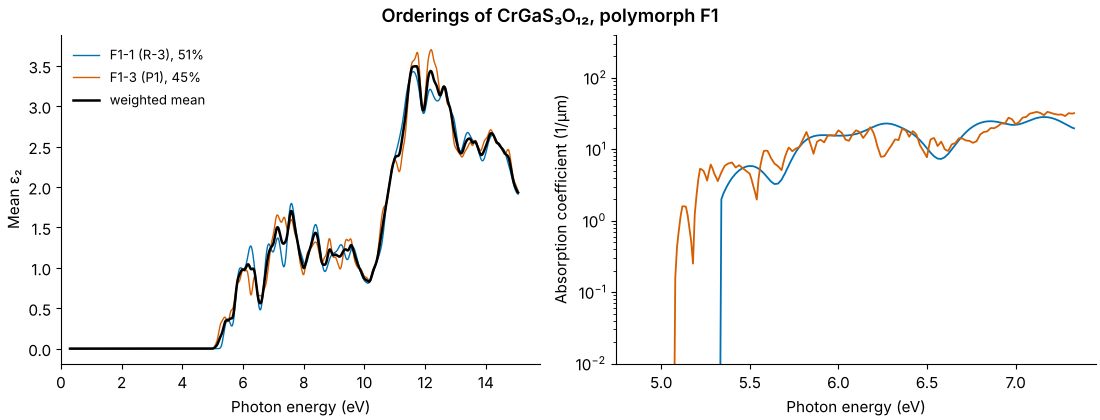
The mean ε₂ of each ordering, with the weight that it stands for at 300 K, and their weighted mean, smoothed by 0.05 eV (left), and each one's absorption near its edge (right). Any shift is each ordering's own.

### Limits

The shift rests on HSE06. Another hybrid can give another gap, which the error bars don't cover.

Local fields differ between the axes, so they can change the birefringence by far more than its error bar here. A self-consistent response to a field includes them, and this spectrum doesn't.

Gaussians at a few k-points give the absorption just above the edge as separate bumps, and what they spill under the least direct gap is cut from ε₂ but kept in ε₁. So the onset and any thin film's efficiency are rough.

Transitions within an open shell (d–d or f–f), which are weak but can set a crystal's colour, aren't described by independent electrons. Nor are the multiplets and the pull of a hole left in such a shell, so an edge that starts on one is rough.

Further known sources of error: the limited number of empty bands.

## Molecular dynamics of CrGaS3O12, polymorph F1

Classical molecular dynamics in a learned interatomic potential, by velocity Verlet with stochastic rescaling of the velocities and of the cell, which sample the constant-temperature, constant-pressure ensemble. It asks whether the structure survives heat, where it melts, and how its atoms move. The nuclei are classical, which overstates the heat capacity and the expansion of light or stiffly bound atoms near room temperature, and understates their motion. The potential has no explicit electrons or spins. The runs last tens of picoseconds in small boxes, so surviving them shows that nothing happens quickly, and says nothing of slow decomposition.

Polymorph F1 has several orderings. Those run were F1-1 (51%) and F1-3 (45%), with the shares that they stand for at 300 K, by which the averages are weighted. No run is long enough for the orderings to come to equilibrium, so each keeps the one that it began with unless atoms are seen to move.

### Ordering F1-1

#### The box

Relaxed again in the learned potential, the cell has 34 atoms, with a = 8.064, b = 8.064 and c = 8.657 Å, α = 62.2°, β = 62.2° and γ = 60.0°. Its volume is 12.089 Å³ per atom, 0.1% more than in r²SCAN+rVV10. This is the smallest cell with its shortest edges, and all directions below refer to it.

| Atom | Element | x | y | z |
| --- | --- | --- | --- | --- |
| 1 | O | 0.7996 | 0.6109 | 0.5765 |
| 2 | O | 0.6109 | 0.0130 | 0.5765 |
| 3 | O | 0.0130 | 0.7996 | 0.5765 |
| 4 | O | 0.5421 | 0.4877 | 0.7991 |
| 5 | O | 0.1711 | 0.5421 | 0.7991 |
| 6 | O | 0.4877 | 0.1711 | 0.7991 |
| 7 | O | 0.8721 | 0.1174 | 0.2687 |
| 8 | O | 0.1174 | 0.7418 | 0.2687 |
| 9 | O | 0.7418 | 0.8721 | 0.2687 |
| 10 | O | 0.1577 | 0.2108 | 0.1061 |
| 11 | O | 0.5254 | 0.1577 | 0.1061 |
| 12 | O | 0.2108 | 0.5254 | 0.1061 |
| 13 | O | 0.1279 | 0.8826 | 0.7313 |
| 14 | O | 0.8826 | 0.2582 | 0.7313 |
| 15 | O | 0.2582 | 0.1279 | 0.7313 |
| 16 | O | 0.4746 | 0.8423 | 0.8939 |
| 17 | O | 0.7892 | 0.4746 | 0.8939 |
| 18 | O | 0.8423 | 0.7892 | 0.8939 |
| 19 | O | 0.3891 | 0.9870 | 0.4235 |
| 20 | O | 0.9870 | 0.2004 | 0.4235 |
| 21 | O | 0.2004 | 0.3891 | 0.4235 |
| 22 | O | 0.4579 | 0.5123 | 0.2009 |
| 23 | O | 0.8289 | 0.4579 | 0.2009 |
| 24 | O | 0.5123 | 0.8289 | 0.2009 |
| 25 | S | 0.2476 | 0.5413 | 0.2493 |
| 26 | S | 0.5413 | 0.9618 | 0.2493 |
| 27 | S | 0.9618 | 0.2476 | 0.2493 |
| 28 | S | 0.4587 | 0.0382 | 0.7507 |
| 29 | S | 0.0382 | 0.7524 | 0.7507 |
| 30 | S | 0.7524 | 0.4587 | 0.7507 |
| 31 | Cr | 0.6514 | 0.6514 | 0.0458 |
| 32 | Cr | 0.3486 | 0.3486 | 0.9542 |
| 33 | Ga | 0.1435 | 0.1435 | 0.5696 |
| 34 | Ga | 0.8565 | 0.8565 | 0.4304 |

It was repeated 2×2×2 times, which gives 272 atoms and a box 13.3 Å wide at its narrowest. The time step was 2 fs, set by the lightest atom.

#### Heating until it flows

Three independent runs began at 100 K and were heated at 20 K/ps at zero pressure, with the cell free to change size and shape. The first run's table has every element. Each row is a mean over 2 ps. An element's order is the projection of its 20 strongest Bragg amplitudes on those of the crystal at rest, Re Σ F(hkl) F₀(hkl)* / Σ |F₀(hkl)|². Vibration lowers it gently, and melting takes it to 0. Its move is the mean squared shift, in Å², of its atoms' mean positions since two rows before. The order counts as lost from where its mean over the atoms stays under 0.25, which sliding layers or turning groups can bring about too. The box flows from where every element's move stays over 1.5 Å².

| T (K) | Enthalpy (meV/atom) | V (Å³/atom) | O order | S order | Cr order | Ga order | Mean order | O move | S move | Cr move | Ga move |
| --- | --- | --- | --- | --- | --- | --- | --- | --- | --- | --- | --- |
| 120 | 0.0 | 12.102 | 0.99 | 1.00 | 1.00 | 1.00 | 0.99 | 0.00 | 0.00 | 0.00 | 0.00 |
| 160 | 11.8 | 12.135 | 0.98 | 0.99 | 1.00 | 1.00 | 0.99 | 0.00 | 0.00 | 0.00 | 0.00 |
| 200 | 20.2 | 12.155 | 0.98 | 0.99 | 1.00 | 1.00 | 0.98 | 0.00 | 0.00 | 0.00 | 0.00 |
| 240 | 32.0 | 12.147 | 0.97 | 0.99 | 1.00 | 1.00 | 0.98 | 0.00 | 0.00 | 0.00 | 0.00 |
| 280 | 41.4 | 12.205 | 0.96 | 0.99 | 1.00 | 0.99 | 0.97 | 0.00 | 0.00 | 0.00 | 0.00 |
| 320 | 54.8 | 12.181 | 0.95 | 0.98 | 0.99 | 0.99 | 0.96 | 0.00 | 0.00 | 0.00 | 0.00 |
| 360 | 64.6 | 12.227 | 0.95 | 0.98 | 0.99 | 0.99 | 0.96 | 0.00 | 0.00 | 0.00 | 0.00 |
| 400 | 74.3 | 12.220 | 0.95 | 0.98 | 0.99 | 0.99 | 0.96 | 0.00 | 0.00 | 0.00 | 0.00 |
| 440 | 85.5 | 12.228 | 0.93 | 0.98 | 0.99 | 0.99 | 0.95 | 0.00 | 0.00 | 0.00 | 0.00 |
| 480 | 93.0 | 12.278 | 0.94 | 0.98 | 0.99 | 0.99 | 0.95 | 0.00 | 0.00 | 0.00 | 0.00 |
| 520 | 109.9 | 12.309 | 0.93 | 0.98 | 0.99 | 0.99 | 0.94 | 0.00 | 0.00 | 0.00 | 0.00 |
| 560 | 118.0 | 12.285 | 0.92 | 0.98 | 0.99 | 0.99 | 0.94 | 0.00 | 0.00 | 0.00 | 0.00 |
| 600 | 123.2 | 12.260 | 0.93 | 0.98 | 0.99 | 0.99 | 0.94 | 0.00 | 0.00 | 0.00 | 0.00 |
| 640 | 131.3 | 12.244 | 0.92 | 0.98 | 0.99 | 0.99 | 0.94 | 0.00 | 0.00 | 0.00 | 0.00 |
| 680 | 148.6 | 12.316 | 0.90 | 0.97 | 0.99 | 0.98 | 0.92 | 0.00 | 0.00 | 0.00 | 0.00 |
| 720 | 162.4 | 12.368 | 0.90 | 0.97 | 0.99 | 0.98 | 0.92 | 0.00 | 0.00 | 0.00 | 0.00 |
| 760 | 164.5 | 12.356 | 0.89 | 0.97 | 0.98 | 0.98 | 0.92 | 0.00 | 0.00 | 0.00 | 0.00 |
| 800 | 180.7 | 12.300 | 0.87 | 0.97 | 0.98 | 0.98 | 0.90 | 0.00 | 0.00 | 0.00 | 0.00 |
| 840 | 189.2 | 12.350 | 0.87 | 0.96 | 0.98 | 0.98 | 0.90 | 0.00 | 0.00 | 0.00 | 0.00 |
| 880 | 204.8 | 12.329 | 0.86 | 0.96 | 0.98 | 0.98 | 0.89 | 0.00 | 0.00 | 0.00 | 0.00 |
| 920 | 223.0 | 12.499 | 0.85 | 0.95 | 0.98 | 0.98 | 0.88 | 0.00 | 0.00 | 0.00 | 0.00 |
| 960 | 222.0 | 12.510 | 0.85 | 0.95 | 0.98 | 0.97 | 0.88 | 0.00 | 0.00 | 0.00 | 0.00 |
| 1000 | 237.8 | 12.496 | 0.85 | 0.96 | 0.98 | 0.97 | 0.88 | 0.00 | 0.00 | 0.00 | 0.00 |
| 1040 | 259.8 | 12.573 | 0.82 | 0.95 | 0.98 | 0.97 | 0.86 | 0.00 | 0.00 | 0.00 | 0.00 |
| 1080 | 265.4 | 12.542 | 0.81 | 0.94 | 0.98 | 0.97 | 0.85 | 0.01 | 0.00 | 0.00 | 0.00 |
| 1120 | 268.4 | 12.466 | 0.80 | 0.94 | 0.97 | 0.97 | 0.85 | 0.00 | 0.00 | 0.00 | 0.00 |
| 1160 | 287.3 | 12.498 | 0.79 | 0.93 | 0.97 | 0.97 | 0.83 | 0.01 | 0.00 | 0.00 | 0.00 |
| 1200 | 289.5 | 12.604 | 0.64 | 0.94 | 0.97 | 0.97 | 0.73 | 0.07 | 0.00 | 0.00 | 0.00 |
| 1240 | 310.9 | 12.702 | 0.56 | 0.93 | 0.97 | 0.96 | 0.67 | 0.10 | 0.00 | 0.00 | 0.01 |
| 1280 | 327.2 | 12.639 | 0.69 | 0.92 | 0.97 | 0.96 | 0.76 | 0.03 | 0.00 | 0.00 | 0.00 |
| 1320 | 333.8 | 12.648 | 0.66 | 0.92 | 0.97 | 0.96 | 0.74 | 0.04 | 0.00 | 0.00 | 0.01 |
| 1360 | 349.4 | 12.741 | 0.71 | 0.94 | 0.97 | 0.96 | 0.78 | 0.01 | 0.00 | 0.00 | 0.00 |
| 1400 | 360.3 | 12.783 | 0.64 | 0.93 | 0.97 | 0.96 | 0.73 | 0.01 | 0.00 | 0.00 | 0.00 |
| 1440 | 365.2 | 12.736 | 0.63 | 0.93 | 0.97 | 0.95 | 0.72 | 0.02 | 0.00 | 0.00 | 0.00 |
| 1480 | 378.1 | 12.816 | 0.58 | 0.92 | 0.96 | 0.95 | 0.69 | 0.01 | 0.00 | 0.00 | 0.00 |
| 1520 | 390.4 | 12.829 | 0.61 | 0.93 | 0.96 | 0.94 | 0.71 | 0.01 | 0.00 | 0.00 | 0.00 |
| 1560 | 381.0 | 12.784 | 0.59 | 0.92 | 0.96 | 0.95 | 0.69 | 0.01 | 0.00 | 0.00 | 0.00 |
| 1600 | 405.9 | 12.822 | 0.63 | 0.92 | 0.96 | 0.95 | 0.72 | 0.02 | 0.00 | 0.00 | 0.00 |
| 1640 | 406.2 | 12.791 | 0.60 | 0.92 | 0.96 | 0.95 | 0.70 | 0.01 | 0.00 | 0.00 | 0.00 |
| 1680 | 426.3 | 12.760 | 0.57 | 0.91 | 0.96 | 0.94 | 0.67 | 0.03 | 0.01 | 0.01 | 0.00 |
| 1720 | 426.8 | 12.930 | 0.59 | 0.91 | 0.96 | 0.94 | 0.69 | 0.02 | 0.00 | 0.00 | 0.01 |
| 1760 | 436.1 | 12.797 | 0.56 | 0.91 | 0.96 | 0.94 | 0.67 | 0.02 | 0.01 | 0.00 | 0.01 |
| 1800 | 460.0 | 12.919 | 0.64 | 0.91 | 0.96 | 0.95 | 0.72 | 0.02 | 0.00 | 0.00 | 0.00 |
| 1840 | 492.6 | 12.998 | 0.57 | 0.90 | 0.95 | 0.94 | 0.68 | 0.01 | 0.00 | 0.00 | 0.00 |
| 1880 | 488.5 | 12.896 | 0.56 | 0.90 | 0.94 | 0.94 | 0.67 | 0.02 | 0.00 | 0.00 | 0.00 |
| 1920 | 513.3 | 12.860 | 0.52 | 0.90 | 0.96 | 0.93 | 0.64 | 0.01 | 0.00 | 0.00 | 0.00 |
| 1960 | 501.6 | 13.001 | 0.53 | 0.90 | 0.94 | 0.93 | 0.64 | 0.01 | 0.00 | 0.00 | 0.01 |
| 2000 | 504.5 | 12.794 | 0.54 | 0.90 | 0.95 | 0.93 | 0.65 | 0.02 | 0.01 | 0.00 | 0.01 |
| 2040 | 527.7 | 12.848 | 0.57 | 0.90 | 0.95 | 0.93 | 0.67 | 0.02 | 0.00 | 0.00 | 0.00 |
| 2080 | 536.9 | 12.990 | 0.55 | 0.88 | 0.94 | 0.91 | 0.65 | 0.06 | 0.00 | 0.01 | 0.01 |
| 2120 | 540.4 | 13.066 | 0.56 | 0.89 | 0.95 | 0.93 | 0.67 | 0.10 | 0.00 | 0.00 | 0.01 |
| 2160 | 554.2 | 13.027 | 0.53 | 0.90 | 0.95 | 0.92 | 0.65 | 0.03 | 0.01 | 0.01 | 0.01 |
| 2200 | 565.4 | 12.825 | 0.54 | 0.87 | 0.93 | 0.93 | 0.64 | 0.03 | 0.01 | 0.01 | 0.01 |
| 2240 | 610.6 | 13.055 | 0.47 | 0.82 | 0.92 | 0.90 | 0.58 | 0.18 | 0.07 | 0.01 | 0.01 |
| 2280 | 609.3 | 13.005 | 0.53 | 0.84 | 0.93 | 0.89 | 0.63 | 0.09 | 0.02 | 0.01 | 0.01 |
| 2320 | 623.0 | 13.093 | 0.52 | 0.84 | 0.93 | 0.88 | 0.62 | 0.19 | 0.07 | 0.02 | 0.02 |
| 2360 | 650.7 | 13.035 | 0.49 | 0.84 | 0.92 | 0.90 | 0.60 | 0.32 | 0.05 | 0.01 | 0.02 |
| 2400 | 650.7 | 13.153 | 0.49 | 0.85 | 0.91 | 0.88 | 0.60 | 0.49 | 0.03 | 0.01 | 0.02 |
| 2440 | 673.6 | 13.209 | 0.48 | 0.83 | 0.91 | 0.88 | 0.59 | 0.34 | 0.05 | 0.01 | 0.03 |
| 2480 | 671.5 | 13.214 | 0.45 | 0.79 | 0.90 | 0.87 | 0.56 | 0.36 | 0.07 | 0.01 | 0.05 |
| 2520 | 707.2 | 13.166 | 0.42 | 0.79 | 0.90 | 0.86 | 0.54 | 0.53 | 0.05 | 0.01 | 0.03 |
| 2560 | 704.8 | 13.335 | 0.47 | 0.84 | 0.90 | 0.86 | 0.59 | 0.65 | 0.04 | 0.02 | 0.03 |
| 2600 | 738.0 | 13.390 | 0.41 | 0.76 | 0.84 | 0.82 | 0.52 | 0.63 | 0.07 | 0.06 | 0.09 |
| 2640 | 772.7 | 13.363 | 0.36 | 0.73 | 0.83 | 0.77 | 0.48 | 1.40 | 0.07 | 0.04 | 0.11 |
| 2680 | 797.6 | 13.553 | 0.31 | 0.64 | 0.71 | 0.76 | 0.42 | 1.76 | 0.20 | 0.50 | 0.23 |
| 2720 | 857.1 | 14.227 | 0.21 | 0.52 | 0.56 | 0.63 | 0.31 | 1.98 | 0.30 | 1.22 | 0.34 |
| 2760 | 935.9 | 15.806 | 0.06 | 0.18 | 0.22 | 0.24 | 0.10 | 5.75 | 3.64 | 5.71 | 2.36 |
| 2800 | 971.5 | 17.216 | 0.00 | -0.01 | 0.03 | 0.01 | 0.00 | 14.02 | 11.94 | 20.64 | 6.79 |
| 2840 | 994.4 | 19.096 | 0.01 | -0.03 | 0.05 | 0.02 | 0.00 | 18.83 | 17.26 | 25.53 | 11.66 |
| 2880 | 1064.2 | 19.881 | -0.01 | -0.01 | -0.03 | -0.01 | -0.01 | 27.41 | 26.24 | 25.45 | 23.26 |
| 2920 | 1074.3 | 22.352 | 0.00 | 0.00 | 0.01 | -0.03 | 0.00 | 32.56 | 32.96 | 36.04 | 28.07 |

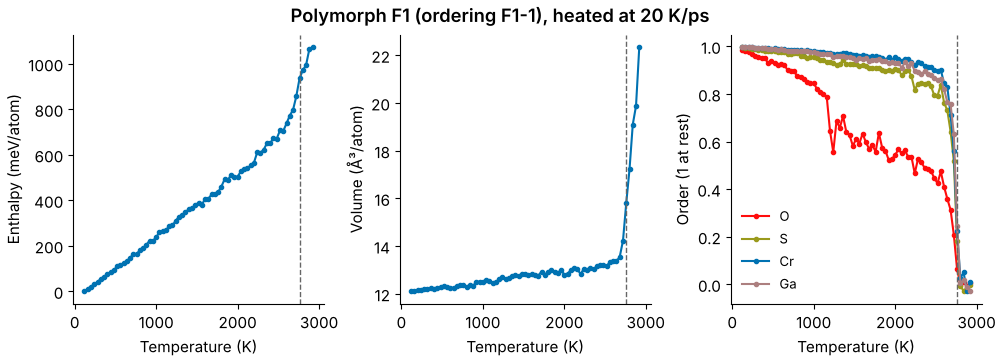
The enthalpy (from the first point), volume and each element's order as polymorph F1 (ordering F1-1) is heated at 20 K/ps in the learned potential. The dashed line, at 2760 K, is where the order's mean over the atoms falls under 0.25 for good.

Heated at 20 K/ps, the crystal lost its order at about 2760 K and flowed from there. A perfect crystal with no surface superheats at this rate, so it would melt below where it flowed.

Another run, with the order's mean over the atoms, and the least move among the elements:

| T (K) | Enthalpy (meV/atom) | V (Å³/atom) | Mean order | Move |
| --- | --- | --- | --- | --- |
| 120 | 0.0 | 12.123 | 0.99 | 0.00 |
| 160 | 9.7 | 12.156 | 0.98 | 0.00 |
| 200 | 19.8 | 12.132 | 0.98 | 0.00 |
| 240 | 29.9 | 12.161 | 0.97 | 0.00 |
| 280 | 41.3 | 12.164 | 0.97 | 0.00 |
| 320 | 51.7 | 12.168 | 0.97 | 0.00 |
| 360 | 65.9 | 12.212 | 0.96 | 0.00 |
| 400 | 75.4 | 12.210 | 0.96 | 0.00 |
| 440 | 84.8 | 12.236 | 0.95 | 0.00 |
| 480 | 95.3 | 12.278 | 0.94 | 0.00 |
| 520 | 106.0 | 12.291 | 0.94 | 0.00 |
| 560 | 120.3 | 12.315 | 0.94 | 0.00 |
| 600 | 127.2 | 12.257 | 0.93 | 0.00 |
| 640 | 142.2 | 12.294 | 0.93 | 0.00 |
| 680 | 152.2 | 12.389 | 0.92 | 0.00 |
| 720 | 158.6 | 12.352 | 0.92 | 0.00 |
| 760 | 170.3 | 12.353 | 0.91 | 0.00 |
| 800 | 181.7 | 12.301 | 0.91 | 0.00 |
| 840 | 193.2 | 12.459 | 0.90 | 0.00 |
| 880 | 207.3 | 12.416 | 0.88 | 0.00 |
| 920 | 211.8 | 12.470 | 0.89 | 0.00 |
| 960 | 221.1 | 12.437 | 0.90 | 0.00 |
| 1000 | 235.7 | 12.457 | 0.87 | 0.00 |
| 1040 | 242.1 | 12.530 | 0.87 | 0.00 |
| 1080 | 258.4 | 12.600 | 0.87 | 0.00 |
| 1120 | 255.9 | 12.500 | 0.87 | 0.00 |
| 1160 | 280.2 | 12.536 | 0.84 | 0.00 |
| 1200 | 294.1 | 12.741 | 0.69 | 0.00 |
| 1240 | 309.4 | 12.724 | 0.68 | 0.00 |
| 1280 | 302.7 | 12.666 | 0.80 | 0.00 |
| 1320 | 325.2 | 12.730 | 0.80 | 0.00 |
| 1360 | 337.4 | 12.634 | 0.73 | 0.00 |
| 1400 | 358.7 | 12.717 | 0.64 | 0.00 |
| 1440 | 367.0 | 12.693 | 0.69 | 0.00 |
| 1480 | 378.0 | 12.642 | 0.72 | 0.00 |
| 1520 | 379.6 | 12.759 | 0.69 | 0.00 |
| 1560 | 389.5 | 12.797 | 0.71 | 0.00 |
| 1600 | 413.1 | 12.933 | 0.71 | 0.00 |
| 1640 | 408.9 | 12.741 | 0.64 | 0.00 |
| 1680 | 415.1 | 12.845 | 0.69 | 0.00 |
| 1720 | 439.2 | 12.842 | 0.70 | 0.00 |
| 1760 | 446.6 | 12.799 | 0.66 | 0.00 |
| 1800 | 459.7 | 12.776 | 0.66 | 0.00 |
| 1840 | 482.0 | 12.932 | 0.65 | 0.00 |
| 1880 | 470.6 | 12.907 | 0.67 | 0.00 |
| 1920 | 495.8 | 12.832 | 0.67 | 0.00 |
| 1960 | 514.5 | 12.915 | 0.65 | 0.00 |
| 2000 | 521.6 | 12.938 | 0.65 | 0.00 |
| 2040 | 520.5 | 12.905 | 0.64 | 0.01 |
| 2080 | 564.7 | 13.207 | 0.65 | 0.01 |
| 2120 | 578.7 | 12.986 | 0.67 | 0.00 |
| 2160 | 551.7 | 12.959 | 0.64 | 0.01 |
| 2200 | 568.0 | 13.006 | 0.66 | 0.01 |
| 2240 | 589.8 | 12.997 | 0.62 | 0.00 |
| 2280 | 581.6 | 12.941 | 0.62 | 0.01 |
| 2320 | 619.3 | 13.011 | 0.61 | 0.00 |
| 2360 | 641.9 | 13.054 | 0.61 | 0.01 |
| 2400 | 627.4 | 13.092 | 0.61 | 0.01 |
| 2440 | 658.8 | 13.131 | 0.60 | 0.01 |
| 2480 | 687.6 | 13.196 | 0.57 | 0.01 |
| 2520 | 674.6 | 13.133 | 0.58 | 0.01 |
| 2560 | 706.8 | 12.948 | 0.55 | 0.02 |
| 2600 | 688.8 | 13.015 | 0.58 | 0.02 |
| 2640 | 772.2 | 13.710 | 0.46 | 0.09 |
| 2680 | 860.8 | 14.672 | 0.21 | 0.76 |
| 2720 | 928.3 | 15.935 | 0.03 | 3.14 |
| 2760 | 956.3 | 17.241 | 0.02 | 7.66 |
| 2800 | 1006.5 | 19.447 | 0.00 | 15.92 |
| 2840 | 1057.0 | 20.494 | 0.00 | 17.18 |
| 2880 | 1101.8 | 22.835 | 0.00 | 16.46 |

Another run, with the order's mean over the atoms, and the least move among the elements:

| T (K) | Enthalpy (meV/atom) | V (Å³/atom) | Mean order | Move |
| --- | --- | --- | --- | --- |
| 120 | 0.0 | 12.093 | 0.99 | 0.00 |
| 160 | 10.5 | 12.117 | 0.98 | 0.00 |
| 200 | 22.5 | 12.142 | 0.98 | 0.00 |
| 240 | 31.3 | 12.152 | 0.97 | 0.00 |
| 280 | 40.1 | 12.167 | 0.97 | 0.00 |
| 320 | 52.2 | 12.141 | 0.97 | 0.00 |
| 360 | 62.1 | 12.146 | 0.96 | 0.00 |
| 400 | 72.8 | 12.218 | 0.96 | 0.00 |
| 440 | 86.1 | 12.231 | 0.96 | 0.00 |
| 480 | 92.7 | 12.230 | 0.94 | 0.00 |
| 520 | 102.9 | 12.264 | 0.93 | 0.00 |
| 560 | 117.5 | 12.234 | 0.95 | 0.00 |
| 600 | 126.6 | 12.349 | 0.94 | 0.00 |
| 640 | 137.9 | 12.338 | 0.92 | 0.00 |
| 680 | 153.8 | 12.341 | 0.92 | 0.00 |
| 720 | 160.1 | 12.367 | 0.92 | 0.00 |
| 760 | 162.3 | 12.370 | 0.92 | 0.00 |
| 800 | 176.0 | 12.421 | 0.92 | 0.00 |
| 840 | 200.8 | 12.439 | 0.90 | 0.00 |
| 880 | 195.6 | 12.438 | 0.90 | 0.00 |
| 920 | 213.6 | 12.560 | 0.89 | 0.00 |
| 960 | 232.7 | 12.497 | 0.89 | 0.00 |
| 1000 | 237.1 | 12.385 | 0.88 | 0.00 |
| 1040 | 253.2 | 12.493 | 0.87 | 0.00 |
| 1080 | 259.6 | 12.575 | 0.85 | 0.00 |
| 1120 | 271.7 | 12.500 | 0.83 | 0.00 |
| 1160 | 288.6 | 12.575 | 0.82 | 0.00 |
| 1200 | 295.7 | 12.591 | 0.83 | 0.00 |
| 1240 | 307.1 | 12.644 | 0.81 | 0.00 |
| 1280 | 328.6 | 12.718 | 0.76 | 0.00 |
| 1320 | 319.6 | 12.773 | 0.69 | 0.00 |
| 1360 | 342.2 | 12.822 | 0.67 | 0.00 |
| 1400 | 353.6 | 12.683 | 0.73 | 0.00 |
| 1440 | 363.4 | 12.814 | 0.70 | 0.00 |
| 1480 | 373.9 | 12.735 | 0.71 | 0.00 |
| 1520 | 376.2 | 12.808 | 0.73 | 0.00 |
| 1560 | 388.6 | 12.830 | 0.72 | 0.00 |
| 1600 | 415.2 | 12.809 | 0.68 | 0.00 |
| 1640 | 417.2 | 12.913 | 0.71 | 0.00 |
| 1680 | 422.0 | 12.879 | 0.66 | 0.00 |
| 1720 | 432.6 | 12.750 | 0.69 | 0.00 |
| 1760 | 449.1 | 12.840 | 0.68 | 0.00 |
| 1800 | 467.1 | 12.897 | 0.65 | 0.00 |
| 1840 | 494.9 | 13.058 | 0.66 | 0.00 |
| 1880 | 479.8 | 12.869 | 0.65 | 0.00 |
| 1920 | 499.6 | 12.945 | 0.67 | 0.01 |
| 1960 | 490.5 | 12.829 | 0.60 | 0.00 |
| 2000 | 519.4 | 12.920 | 0.65 | 0.00 |
| 2040 | 543.1 | 12.963 | 0.66 | 0.00 |
| 2080 | 565.2 | 12.896 | 0.63 | 0.01 |
| 2120 | 592.1 | 13.041 | 0.58 | 0.01 |
| 2160 | 579.6 | 12.979 | 0.59 | 0.01 |
| 2200 | 564.7 | 12.958 | 0.60 | 0.01 |
| 2240 | 593.9 | 13.126 | 0.59 | 0.01 |
| 2280 | 622.5 | 13.076 | 0.57 | 0.02 |
| 2320 | 610.0 | 12.902 | 0.59 | 0.02 |
| 2360 | 654.8 | 13.306 | 0.60 | 0.02 |
| 2400 | 641.4 | 13.155 | 0.63 | 0.01 |
| 2440 | 673.9 | 13.051 | 0.57 | 0.02 |
| 2480 | 677.7 | 13.200 | 0.59 | 0.01 |
| 2520 | 722.4 | 13.243 | 0.54 | 0.03 |
| 2560 | 714.5 | 13.125 | 0.56 | 0.01 |
| 2600 | 750.4 | 13.258 | 0.50 | 0.05 |
| 2640 | 746.4 | 13.485 | 0.52 | 0.03 |
| 2680 | 823.2 | 13.820 | 0.33 | 0.23 |
| 2720 | 891.0 | 15.118 | 0.15 | 0.81 |
| 2760 | 919.1 | 16.908 | 0.05 | 5.18 |
| 2800 | 974.9 | 18.562 | 0.01 | 10.68 |
| 2840 | 1031.3 | 19.463 | 0.01 | 10.82 |
| 2880 | 1052.5 | 20.864 | 0.00 | 16.55 |
| 2920 | 1080.7 | 22.491 | 0.01 | 18.25 |

Read in the same way, the runs give:

| Run | Order lost (K) | Flows (K) |
| --- | --- | --- |
| 1 | 2760 | 2760 |
| 2 | 2680 | 2720 |
| 3 | 2720 | 2760 |

Over 3 independent heating runs the order was lost at 2720 ± 23 K. That error is the runs' scatter, and leaves out the potential's own. It is the standard error of the mean, or half the step between rows if that is larger.

#### The crystal beside its own melt

A second copy of the box was melted, and cooled to 1920 K. That melt and the crystal were each followed there for 8 ps at zero pressure. The enthalpy is from the crystal at rest. Errors are from five blocks, and are doubled, since blocks so short are correlated.

|  | Enthalpy (meV/atom) | V (Å³/atom) |
| --- | --- | --- |
| Crystal | 540.1 ± 9.0 | 12.959 ± 0.058 |
| Melt | 833.2 ± 10.2 | 24.214 ± 0.615 |

So the difference in enthalpy at that temperature is 833.2 − 540.1 = 293 ± 14 meV per atom, and the volume changes by 24.214/12.959 − 1 = 87%. A melt that is thick at that temperature may not have had time to settle, which those errors leave out. So large a change suggests that the melt holds a gas, and the difference in enthalpy serves below only as a unit. This is not given as a heat of melting, since a separate melt at 2240 K boiled.

That separate melt had volumes of 78.84, 83.44, 95.32, 103.82, 106.86, 116.65, 124.92, 136.28, 144.23 and 157.61 Å³ per atom in successive tenths of its run.

A surface takes away the barrier to melting, so such a melt was stacked on a slab of the crystal 29.0 Å thick, cut across the c axis where that leaves the least dipole. That gave 816 atoms, 58.1 Å long, with two interfaces of 242 Å². Copies settled for 4 ps at each temperature and then ran for 40 ps at zero pressure. Melting takes up heat and freezing gives it out, so the enthalpy shows which side grows. The table has it in meV per atom, from the mean of each run's first three values.

| Time (ps) | 1550 K | 1740 K | 1930 K | 2130 K | 2320 K | 2510 K |
| --- | --- | --- | --- | --- | --- | --- |
| 1 | -0.8 | 1.2 | -1.2 | -7.8 | -13.3 | -14.7 |
| 3 | 5.5 | 0.2 | 0.5 | 3.7 | -2.4 | -8.2 |
| 5 | -4.7 | -1.4 | 0.7 | 4.2 | 15.7 | 22.9 |
| 7 | 1.1 | -9.0 | 5.0 | 22.8 | 13.7 | 42.2 |
| 9 | -0.1 | -11.5 | 5.8 | 10.4 | 40.2 | 52.5 |
| 11 | 3.8 | -3.4 | 4.1 | 4.3 | 56.4 | 49.6 |
| 13 | 8.2 | -14.3 | 11.3 | 5.7 | 50.2 | 60.1 |
| 15 | 1.0 | -12.5 | 14.6 | 3.0 | 77.2 | 60.9 |
| 17 | -0.4 | -8.5 | 6.5 | 1.5 | 82.8 | 75.6 |
| 19 | 6.0 | 1.7 | 13.3 | 9.7 | 58.4 | 72.4 |
| 21 | 2.4 | -14.5 | 23.5 | 21.8 | 87.1 | 84.0 |
| 23 | -2.7 | -6.8 | 22.3 | 5.8 | 89.5 | 108.9 |
| 25 | 4.3 | -11.8 | 19.1 | -6.5 | 89.0 | 100.9 |
| 27 | 2.9 | -8.0 | 22.6 | 2.0 | 79.1 | 106.6 |
| 29 | -4.1 | -2.3 | 19.7 | 14.4 | 94.3 | 112.6 |
| 31 | 7.0 | -3.8 | 22.8 | 12.3 | 95.5 | 114.5 |
| 33 | 11.0 | -6.7 | 17.4 | 10.8 | 115.1 | 98.5 |
| 35 | 3.3 | 5.2 | 23.0 | 20.9 | 120.3 | 111.0 |
| 37 | 9.1 | 2.4 | 14.2 | 25.0 | 107.4 | 105.8 |
| 39 | 1.7 | -8.2 | 7.4 | 27.6 | 117.4 | 95.8 |

The mean of the last three values, over the melt's excess enthalpy of 293 meV per atom, is the run's rise. It misses what melted sooner, so it can be small in a hot run whose slab has gone. Its error is from the scatter between successive values, taken 1.6 times since they are correlated. The table also gives the share of each element's atoms in the slab that ended within 1.5 Å of where they began, and the share of the melt's atoms within 0.7 Å of the crystal's lattice, carried on beyond its faces, at the start and at the end. A run melts if its rise is over 6% and over twice its error. If instead no element kept 30% of its places, its slab counts as gone, by melting while it settled, provided that a colder run melted. Otherwise it has only left its places, as sliding would do too. It grows if half the melt ends on the lattice, or if the enthalpy fell by 6% and the share on the lattice rose by 10 points, since a cold melt also gives out heat by relaxing.

| T (K) | Rise (%) | O kept (%) | S kept (%) | Cr kept (%) | Ga kept (%) | Melt on the lattice (%) | Verdict |
| --- | --- | --- | --- | --- | --- | --- | --- |
| 1550 | 2 ± 2 | 91 | 100 | 100 | 100 | 5 to 7 | steady |
| 1740 | 0 ± 2 | 86 | 100 | 100 | 100 | 8 to 7 | steady |
| 1930 | 5 ± 2 | 71 | 99 | 100 | 94 | 6 to 9 | steady |
| 2130 | 8 ± 3 | 46 | 81 | 84 | 94 | 8 to 8 | melts |
| 2320 | 39 ± 4 | 0 | 0 | 0 | 0 | 5 to 5 | melts |
| 2510 | 36 ± 4 | 1 | 0 | 0 | 0 | 7 to 6 | melts |

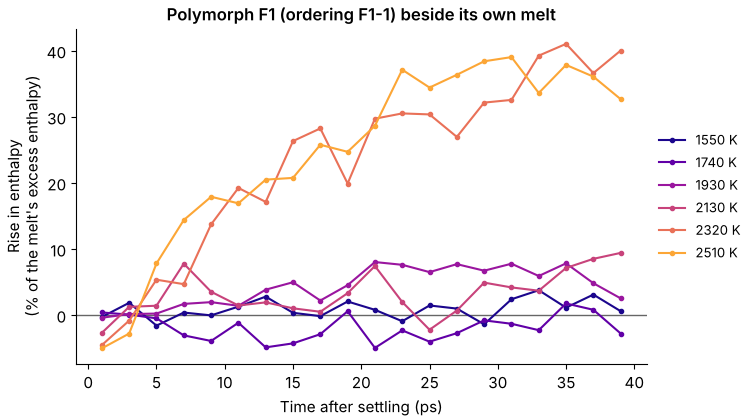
The enthalpy of a box of polymorph F1 (ordering F1-1) and its melt against time, at 6 temperatures, from each run's start and as a share of the melt's excess enthalpy. A rising line is melting, and a falling one is growth or a relaxing melt. A level line is a slab that neither melts nor grows, or one that has already gone.

Beside its own melt it melted from 2130 K, and at 1930 K did not clearly melt in 40 ps. It was never seen to grow, so the melting point may be well below 2130 K, and below runs in which the slab stood. A complex crystal grows far more slowly than it melts, and a slab this thin can melt a little below the bulk. This is melting to a liquid of the same composition, and a real sample may first split into other compounds, which takes longer than any of these runs.

#### Runs at fixed temperatures

Independent runs began from the crystal at rest. Each settled for 10 ps and was measured for 20 ps at zero pressure, and then ran for 20 ps in its mean cell with a weak thermostat, so that the vibrations are undisturbed. The temperatures were chosen from the runs above. The enthalpy is measured from the crystal at rest, and errors are from five blocks.

| T set (K) | T found (K) | Enthalpy (meV/atom) | V (Å³/atom) | a (Å) | b (Å) | c (Å) | α (°) | β (°) | γ (°) |
| --- | --- | --- | --- | --- | --- | --- | --- | --- | --- |
| 300 | 299 | 78.3 ± 0.4 | 12.183 ± 0.010 | 8.099 ± 0.005 | 8.102 ± 0.005 | 8.663 ± 0.006 | 62.16 ± 0.05 | 62.12 ± 0.06 | 59.93 ± 0.06 |
| 700 | 695 | 184.5 ± 1.3 | 12.351 ± 0.014 | 8.158 ± 0.014 | 8.159 ± 0.005 | 8.676 ± 0.016 | 61.94 ± 0.10 | 61.91 ± 0.07 | 60.05 ± 0.03 |
| 1125 | 1116 | 301.4 ± 1.7 | 12.565 ± 0.024 | 8.228 ± 0.023 | 8.210 ± 0.010 | 8.706 ± 0.011 | 61.72 ± 0.11 | 61.82 ± 0.18 | 60.18 ± 0.09 |
| 1550 | 1552 | 426.9 ± 4.4 | 12.807 ± 0.019 | 8.327 ± 0.011 | 8.345 ± 0.013 | 8.697 ± 0.023 | 61.36 ± 0.08 | 61.45 ± 0.04 | 59.83 ± 0.14 |
| 1950 | 1951 | 540.4 ± 5.0 | 12.948 ± 0.010 | 8.347 ± 0.006 | 8.330 ± 0.013 | 8.755 ± 0.011 | 61.65 ± 0.04 | 61.60 ± 0.11 | 59.90 ± 0.16 |

A run that is still changing shows a drift. These are successive tenths of each measured stretch, as the enthalpy in meV per atom and V in Å³ per atom.

| Tenth | 300 K | 700 K | 1125 K | 1550 K | 1950 K |
| --- | --- | --- | --- | --- | --- |
| 1 | 78.9, 12.199 | 183.1, 12.335 | 315.4, 12.695 | 431.5, 12.793 | 544.5, 12.898 |
| 2 | 79.5, 12.220 | 188.9, 12.316 | 299.1, 12.503 | 425.0, 12.781 | 540.9, 12.941 |
| 3 | 79.1, 12.173 | 183.7, 12.345 | 293.4, 12.497 | 429.0, 12.821 | 554.0, 12.972 |
| 4 | 77.3, 12.147 | 181.2, 12.303 | 304.2, 12.550 | 452.2, 12.895 | 539.5, 12.960 |
| 5 | 79.5, 12.217 | 190.3, 12.385 | 311.2, 12.553 | 421.9, 12.764 | 524.4, 12.969 |
| 6 | 75.4, 12.146 | 186.9, 12.400 | 291.5, 12.543 | 403.9, 12.756 | 553.7, 12.976 |
| 7 | 81.1, 12.199 | 181.8, 12.404 | 298.3, 12.668 | 416.4, 12.712 | 526.0, 12.953 |
| 8 | 77.5, 12.129 | 181.6, 12.355 | 296.6, 12.616 | 437.7, 12.862 | 518.2, 12.923 |
| 9 | 77.0, 12.218 | 185.3, 12.341 | 295.6, 12.556 | 423.8, 12.910 | 541.7, 12.980 |
| 10 | 78.0, 12.184 | 182.2, 12.327 | 308.5, 12.470 | 427.9, 12.777 | 561.0, 12.909 |

Straight lines were put through the runs at 300, 700, 1125, 1550 and 1950 K. They take the two coldest runs, and further ones for as long as the framework stands, no element diffuses and the relaxed frame stays within 3 meV per atom of the coldest's (below). A line's slope is Σ (T − T̄) y / Σ (T − T̄)², where T is the temperature found and Σ (T − T̄)² = 1731833 K². With y = ln V, the volume's expansion is 65.832/1731833 = 38 ± 1 × 10⁻⁶/K. The same for a, b and c gives 19 ± 2, 19 ± 3 and 6 ± 1 × 10⁻⁶/K. With y the enthalpy in meV, the heat capacity is 485595/1731833 = 0.2804 meV/K per atom, or 3.25 ± 0.03 k. The errors are from the blocks' errors, or from the points' scatter about the line where that is larger. These are means over that range with classical nuclei, and a classical harmonic crystal has exactly 3 k.

#### Whether it survives

The last frame of each run was relaxed at 0 K, cell and all. A crystal that only vibrated returns to its starting energy, one that gathered defects ends above it, and an end below it is a lower structure or distortion that this box can hold. The framework counts as standing if the order's mean over the atoms is over 0.2 and some element's is over 0.3.

| T (K) | O order | S order | Cr order | Ga order | Mean order | Relaxed energy (meV/atom) | Relaxed V (Å³/atom) | Atoms off their sites |
| --- | --- | --- | --- | --- | --- | --- | --- | --- |
| 300 | 0.95 | 0.99 | 0.99 | 0.99 | 0.96 | 0.0 | 12.089 | 0 |
| 700 | 0.89 | 0.96 | 0.99 | 0.98 | 0.91 | 0.0 | 12.089 | 0 |
| 1125 | 0.81 | 0.95 | 0.98 | 0.97 | 0.85 | 0.0 | 12.088 | 0 |
| 1550 | 0.58 | 0.92 | 0.97 | 0.95 | 0.69 | 1.4 | 12.075 | 96 O |
| 1950 | 0.56 | 0.90 | 0.95 | 0.94 | 0.67 | 0.0 | 12.088 | 0 |

The framework stood for 50 ps at 300, 700, 1125, 1550 and 1950 K. Relaxed at 0 K, the last frame from 300, 700, 1125 and 1950 K returned to the starting structure. That from 1550 K ended 1.4 meV per atom above the starting structure, with 96 atoms more than 0.7 Å from any starting site of their element. No element's own diffusion was resolved while the framework stood.

#### Thermal motion

The atoms' paths were followed over the last 40 ps of each run.

The mean squared displacement of O, in Å²:

| Time (ps) | 300 K | 700 K | 1125 K | 1550 K | 1950 K |
| --- | --- | --- | --- | --- | --- |
| 0.05 | 0.040 | 0.092 | 0.148 | 0.217 | 0.276 |
| 0.10 | 0.069 | 0.164 | 0.273 | 0.420 | 0.540 |
| 0.15 | 0.072 | 0.170 | 0.288 | 0.468 | 0.604 |
| 0.25 | 0.069 | 0.163 | 0.290 | 0.492 | 0.613 |
| 0.45 | 0.052 | 0.124 | 0.231 | 0.429 | 0.534 |
| 0.75 | 0.062 | 0.145 | 0.258 | 0.435 | 0.538 |
| 1.35 | 0.053 | 0.132 | 0.247 | 0.434 | 0.542 |
| 2.30 | 0.055 | 0.136 | 0.250 | 0.435 | 0.548 |
| 4.00 | 0.056 | 0.140 | 0.256 | 0.429 | 0.553 |
| 6.00 | 0.056 | 0.137 | 0.257 | 0.439 | 0.574 |
| 8.00 | 0.060 | 0.138 | 0.251 | 0.429 | 0.574 |
| 10.00 | 0.056 | 0.143 | 0.255 | 0.441 | 0.606 |
| 12.00 | 0.058 | 0.133 | 0.263 | 0.440 | 0.598 |
| 14.00 | 0.057 | 0.142 | 0.250 | 0.451 | 0.595 |
| 16.00 | 0.055 | 0.143 | 0.259 | 0.444 | 0.621 |

The mean squared displacement of S, in Å²:

| Time (ps) | 300 K | 700 K | 1125 K | 1550 K | 1950 K |
| --- | --- | --- | --- | --- | --- |
| 0.05 | 0.014 | 0.032 | 0.051 | 0.074 | 0.095 |
| 0.10 | 0.027 | 0.063 | 0.101 | 0.150 | 0.197 |
| 0.15 | 0.030 | 0.070 | 0.114 | 0.173 | 0.232 |
| 0.25 | 0.025 | 0.060 | 0.105 | 0.169 | 0.228 |
| 0.45 | 0.021 | 0.048 | 0.082 | 0.142 | 0.190 |
| 0.75 | 0.023 | 0.056 | 0.094 | 0.146 | 0.196 |
| 1.35 | 0.020 | 0.050 | 0.088 | 0.146 | 0.195 |
| 2.30 | 0.021 | 0.051 | 0.089 | 0.146 | 0.196 |
| 4.00 | 0.021 | 0.053 | 0.093 | 0.140 | 0.191 |
| 6.00 | 0.022 | 0.053 | 0.092 | 0.144 | 0.200 |
| 8.00 | 0.023 | 0.052 | 0.087 | 0.143 | 0.201 |
| 10.00 | 0.021 | 0.055 | 0.090 | 0.149 | 0.199 |
| 12.00 | 0.022 | 0.053 | 0.093 | 0.147 | 0.195 |
| 14.00 | 0.022 | 0.053 | 0.093 | 0.153 | 0.182 |
| 16.00 | 0.021 | 0.054 | 0.087 | 0.144 | 0.190 |

The mean squared displacement of Cr, in Å²:

| Time (ps) | 300 K | 700 K | 1125 K | 1550 K | 1950 K |
| --- | --- | --- | --- | --- | --- |
| 0.05 | 0.017 | 0.041 | 0.068 | 0.100 | 0.132 |
| 0.10 | 0.022 | 0.052 | 0.085 | 0.130 | 0.183 |
| 0.15 | 0.029 | 0.070 | 0.115 | 0.165 | 0.222 |
| 0.25 | 0.025 | 0.063 | 0.108 | 0.159 | 0.222 |
| 0.45 | 0.021 | 0.050 | 0.083 | 0.127 | 0.177 |
| 0.75 | 0.023 | 0.055 | 0.093 | 0.139 | 0.194 |
| 1.35 | 0.020 | 0.048 | 0.085 | 0.132 | 0.187 |
| 2.30 | 0.020 | 0.047 | 0.085 | 0.135 | 0.191 |
| 4.00 | 0.021 | 0.050 | 0.093 | 0.131 | 0.190 |
| 6.00 | 0.021 | 0.050 | 0.086 | 0.139 | 0.205 |
| 8.00 | 0.024 | 0.047 | 0.085 | 0.138 | 0.204 |
| 10.00 | 0.020 | 0.053 | 0.091 | 0.130 | 0.183 |
| 12.00 | 0.022 | 0.049 | 0.091 | 0.143 | 0.204 |
| 14.00 | 0.021 | 0.047 | 0.096 | 0.148 | 0.178 |
| 16.00 | 0.021 | 0.051 | 0.085 | 0.134 | 0.180 |

The mean squared displacement of Ga, in Å²:

| Time (ps) | 300 K | 700 K | 1125 K | 1550 K | 1950 K |
| --- | --- | --- | --- | --- | --- |
| 0.05 | 0.019 | 0.044 | 0.067 | 0.100 | 0.126 |
| 0.10 | 0.034 | 0.080 | 0.127 | 0.200 | 0.267 |
| 0.15 | 0.035 | 0.083 | 0.135 | 0.217 | 0.306 |
| 0.25 | 0.028 | 0.064 | 0.113 | 0.199 | 0.285 |
| 0.45 | 0.026 | 0.059 | 0.099 | 0.168 | 0.236 |
| 0.75 | 0.027 | 0.066 | 0.107 | 0.174 | 0.249 |
| 1.35 | 0.023 | 0.057 | 0.099 | 0.170 | 0.248 |
| 2.30 | 0.025 | 0.059 | 0.100 | 0.175 | 0.244 |
| 4.00 | 0.024 | 0.061 | 0.104 | 0.175 | 0.260 |
| 6.00 | 0.025 | 0.060 | 0.108 | 0.173 | 0.266 |
| 8.00 | 0.027 | 0.060 | 0.095 | 0.177 | 0.250 |
| 10.00 | 0.025 | 0.059 | 0.098 | 0.167 | 0.260 |
| 12.00 | 0.025 | 0.059 | 0.108 | 0.177 | 0.253 |
| 14.00 | 0.025 | 0.059 | 0.097 | 0.190 | 0.237 |
| 16.00 | 0.025 | 0.064 | 0.089 | 0.187 | 0.224 |

U is the variance of an atom's position along one direction, for the atoms that kept to one site, with their mean position over each picosecond within 1 Å of it, and B = 8π²U is the thermal factor that diffraction would measure. Their errors are from the scatter among copies of one site, and from how far the run was off its temperature, and are doubled, since the copies don't move independently. The counts and the furthest move compare an atom's mean position in the last picosecond with that in the first, so they leave out vibration and fast turning. D is a sixth of the slope of the mean squared displacement, between a tenth and four tenths of the run. It is resolved if it's over three times its error, from resampling the atoms, and ten atoms went beyond 2 Å, or if it's over twice its error and five went beyond 6 Å. The element then diffuses if two went beyond 6 Å, and otherwise D is an upper limit. Short of that, it changes place if any atom went beyond 2 Å, and strays if over a quarter of its atoms didn't keep to one site. Otherwise it vibrates, off its site if half its atoms ended over 0.5 Å from any.

| T (K) | Element | Atoms | Kept one site | Median from a site (Å) | U (Å²) | B (Å²) | Over 2 Å | Over 6 Å | Furthest (Å) | D (cm²/s) | Verdict |
| --- | --- | --- | --- | --- | --- | --- | --- | --- | --- | --- | --- |
| 300 | O | 192 | 192 | 0.03 | 0.0096 ± 0.0001 | 0.75 ± 0.01 | 0 | 0 | 0.1 | not resolved | vibrates |
| 300 | S | 48 | 48 | 0.01 | 0.0037 ± 0.0001 | 0.29 ± 0.01 | 0 | 0 | 0.0 | not resolved | vibrates |
| 300 | Cr | 16 | 16 | 0.01 | 0.0035 ± 0.0001 | 0.28 ± 0.01 | 0 | 0 | 0.0 | not resolved | vibrates |
| 300 | Ga | 16 | 16 | 0.01 | 0.0042 ± 0.0001 | 0.33 ± 0.01 | 0 | 0 | 0.0 | not resolved | vibrates |
| 700 | O | 192 | 192 | 0.07 | 0.0229 ± 0.0003 | 1.81 ± 0.03 | 0 | 0 | 0.1 | not resolved | vibrates |
| 700 | S | 48 | 48 | 0.02 | 0.0087 ± 0.0001 | 0.69 ± 0.01 | 0 | 0 | 0.1 | not resolved | vibrates |
| 700 | Cr | 16 | 16 | 0.04 | 0.0085 ± 0.0002 | 0.67 ± 0.02 | 0 | 0 | 0.0 | not resolved | vibrates |
| 700 | Ga | 16 | 16 | 0.02 | 0.0101 ± 0.0002 | 0.80 ± 0.02 | 0 | 0 | 0.1 | not resolved | vibrates |
| 1125 | O | 192 | 192 | 0.19 | 0.0418 ± 0.0008 | 3.30 ± 0.06 | 0 | 0 | 0.3 | not resolved | vibrates |
| 1125 | S | 48 | 48 | 0.04 | 0.0150 ± 0.0003 | 1.18 ± 0.03 | 0 | 0 | 0.1 | not resolved | vibrates |
| 1125 | Cr | 16 | 16 | 0.07 | 0.0147 ± 0.0004 | 1.16 ± 0.03 | 0 | 0 | 0.1 | not resolved | vibrates |
| 1125 | Ga | 16 | 16 | 0.04 | 0.0170 ± 0.0005 | 1.34 ± 0.04 | 0 | 0 | 0.1 | not resolved | vibrates |
| 1550 | O | 192 | 192 | 0.39 | 0.0727 ± 0.0005 | 5.74 ± 0.04 | 0 | 0 | 0.4 | not resolved | vibrates |
| 1550 | S | 48 | 48 | 0.07 | 0.0245 ± 0.0003 | 1.93 ± 0.02 | 0 | 0 | 0.2 | not resolved | vibrates |
| 1550 | Cr | 16 | 16 | 0.12 | 0.0227 ± 0.0005 | 1.79 ± 0.04 | 0 | 0 | 0.1 | not resolved | vibrates |
| 1550 | Ga | 16 | 16 | 0.06 | 0.0292 ± 0.0005 | 2.30 ± 0.04 | 0 | 0 | 0.1 | not resolved | vibrates |
| 1950 | O | 192 | 186 | 0.40 | 0.0897 ± 0.0006 | 7.08 ± 0.04 | 6 | 0 | 2.5 | not resolved | changes place |
| 1950 | S | 48 | 48 | 0.05 | 0.0327 ± 0.0006 | 2.58 ± 0.05 | 0 | 0 | 0.2 | not resolved | vibrates |
| 1950 | Cr | 16 | 16 | 0.11 | 0.0315 ± 0.0007 | 2.49 ± 0.06 | 0 | 0 | 0.1 | not resolved | vibrates |
| 1950 | Ga | 16 | 16 | 0.08 | 0.0414 ± 0.0012 | 3.27 ± 0.09 | 0 | 0 | 0.2 | not resolved | vibrates |

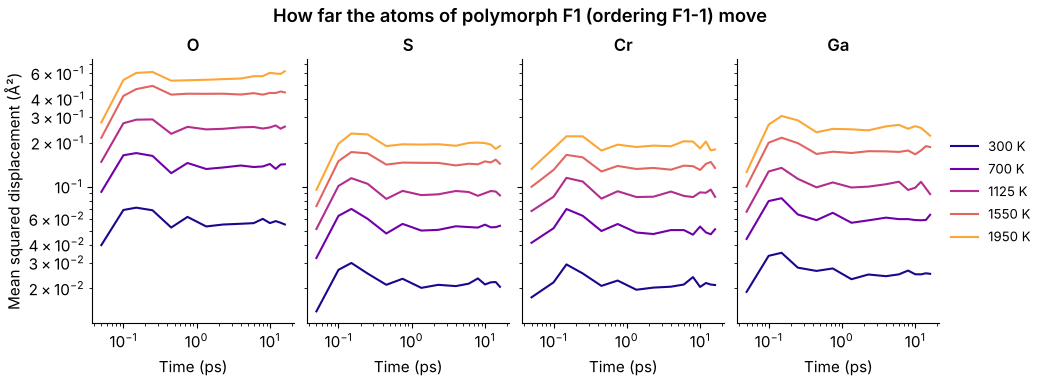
Each element's mean squared displacement against time in polymorph F1 (ordering F1-1), with no defects put in. A level line is bounded motion, such as vibration or a group's turning, and one that keeps rising is hopping, diffusion or the sliding of layers or chains.

#### Radial distributions

g(r) is the density of one element's atoms at a distance r from another's, over their mean density. It was gathered in the mean cell in steps of 0.05 Å, and is printed in steps of 0.1 Å from the first that isn't empty.

At 300 K:

| r (Å) | O–O | O–S | O–Cr | O–Ga | S–S | S–Cr | S–Ga | Cr–Cr | Cr–Ga | Ga–Ga |
| --- | --- | --- | --- | --- | --- | --- | --- | --- | --- | --- |
| 1.35 | 0 | 0.04 | 0 | 0 | 0 | 0 | 0 | 0 | 0 | 0 |
| 1.45 | 0 | 23.26 | 0 | 0 | 0 | 0 | 0 | 0 | 0 | 0 |
| 1.55 | 0 | 2.23 | 0 | 0 | 0 | 0 | 0 | 0 | 0 | 0 |
| 1.65 | 0 | 0 | 0 | 0 | 0 | 0 | 0 | 0 | 0 | 0 |
| 1.75 | 0 | 0 | 0.01 | 0.05 | 0 | 0 | 0 | 0 | 0 | 0 |
| 1.85 | 0 | 0 | 1.75 | 4.92 | 0 | 0 | 0 | 0 | 0 | 0 |
| 1.95 | 0 | 0 | 14.11 | 13.24 | 0 | 0 | 0 | 0 | 0 | 0 |
| 2.05 | 0 | 0 | 5.19 | 3.41 | 0 | 0 | 0 | 0 | 0 | 0 |
| 2.15 | 0 | 0 | 0.21 | 0.16 | 0 | 0 | 0 | 0 | 0 | 0 |
| 2.25 | 0.27 | 0 | 0 | 0 | 0 | 0 | 0 | 0 | 0 | 0 |
| 2.35 | 3.77 | 0 | 0 | 0 | 0 | 0 | 0 | 0 | 0 | 0 |
| 2.45 | 3.18 | 0 | 0 | 0 | 0 | 0 | 0 | 0 | 0 | 0 |
| 2.55 | 0.87 | 0 | 0 | 0 | 0 | 0 | 0 | 0 | 0 | 0 |
| 2.65 | 1.60 | 0 | 0 | 0 | 0 | 0 | 0 | 0 | 0 | 0 |
| 2.75 | 2.23 | 0 | 0 | 0 | 0 | 0 | 0 | 0 | 0 | 0 |
| 2.85 | 1.89 | 0.01 | 0 | 0 | 0 | 0 | 0 | 0 | 0 | 0 |
| 2.95 | 0.98 | 0.05 | 0 | 0 | 0 | 0.03 | 0.05 | 0 | 0 | 0 |
| 3.05 | 0.56 | 0.23 | 0 | 0.01 | 0 | 1.13 | 2.30 | 0 | 0 | 0 |
| 3.15 | 0.57 | 0.53 | 0 | 0.12 | 0 | 10.37 | 9.97 | 0 | 0 | 0 |
| 3.25 | 0.71 | 1.02 | 0.01 | 0.51 | 0 | 15.63 | 10.87 | 0 | 0 | 0 |
| 3.35 | 0.81 | 1.29 | 0.19 | 1.08 | 0 | 4.32 | 7.10 | 0 | 0 | 0 |
| 3.45 | 0.79 | 1.35 | 0.72 | 1.18 | 0 | 0.19 | 1.12 | 0 | 0 | 0 |
| 3.55 | 0.67 | 1.88 | 1.94 | 0.88 | 0 | 0 | 0.08 | 0 | 0 | 0 |
| 3.65 | 0.51 | 2.08 | 2.84 | 0.90 | 0 | 0 | 0.01 | 0 | 0 | 0 |
| 3.75 | 0.51 | 1.50 | 2.44 | 1.12 | 0 | 0 | 0 | 0 | 0 | 0 |
| 3.85 | 0.92 | 1.29 | 1.81 | 1.65 | 0.07 | 0 | 0 | 0 | 0 | 0 |
| 3.95 | 1.03 | 1.36 | 1.25 | 1.68 | 1.16 | 0 | 0 | 0 | 0 | 0 |
| 4.05 | 0.80 | 1.36 | 0.56 | 1.77 | 3.43 | 0 | 0 | 0 | 0 | 0 |
| 4.15 | 0.65 | 1.48 | 0.54 | 2.37 | 1.88 | 0 | 0 | 0 | 0 | 0 |
| 4.25 | 0.58 | 1.51 | 2.33 | 2.18 | 0.85 | 0 | 0 | 0 | 0.06 | 0 |
| 4.35 | 0.64 | 1.07 | 2.65 | 0.77 | 2.87 | 0 | 0 | 0 | 0.72 | 0 |
| 4.45 | 0.85 | 0.85 | 0.88 | 0.20 | 2.28 | 0 | 0 | 0 | 3.30 | 0 |
| 4.55 | 1.23 | 0.79 | 0.25 | 0.50 | 2.65 | 0 | 0 | 1.05 | 3.41 | 0.37 |
| 4.65 | 1.73 | 0.78 | 0.06 | 0.83 | 4.38 | 0 | 0 | 7.56 | 0.63 | 3.19 |
| 4.75 | 2.05 | 0.82 | 0.03 | 0.89 | 2.48 | 0 | 0 | 9.76 | 0.02 | 9.34 |
| 4.85 | 1.91 | 0.74 | 0.09 | 0.91 | 1.21 | 0 | 0 | 3.57 | 0 | 6.99 |
| 4.95 | 1.41 | 0.65 | 0.29 | 1.01 | 3.37 | 0 | 0 | 0.20 | 0 | 1.61 |
| 5.05 | 1.00 | 1.00 | 0.61 | 0.98 | 3.50 | 0 | 0.01 | 0 | 0 | 0.13 |
| 5.15 | 0.86 | 1.49 | 0.92 | 1.05 | 1.07 | 0.05 | 0.08 | 0 | 0.02 | 0 |
| 5.25 | 0.88 | 1.47 | 1.00 | 0.87 | 0.09 | 0.48 | 0.61 | 0 | 0.70 | 0 |
| 5.35 | 0.85 | 1.21 | 0.84 | 0.65 | 0 | 1.82 | 1.91 | 0 | 4.02 | 0 |
| 5.45 | 0.77 | 1.16 | 0.76 | 0.31 | 0 | 2.16 | 2.12 | 0 | 7.57 | 0 |
| 5.55 | 0.73 | 1.05 | 0.93 | 0.12 | 0 | 1.00 | 1.13 | 0 | 3.84 | 0 |
| 5.65 | 0.76 | 0.83 | 1.37 | 0.12 | 0 | 0.21 | 1.56 | 0 | 1.26 | 0 |
| 5.75 | 0.89 | 0.93 | 1.77 | 0.41 | 0 | 0.67 | 1.95 | 0 | 4.66 | 0 |
| 5.85 | 0.96 | 0.95 | 1.63 | 0.88 | 0 | 1.73 | 1.06 | 0 | 6.93 | 0 |
| 5.95 | 0.91 | 0.86 | 1.22 | 1.23 | 0 | 1.82 | 0.22 | 0 | 6.92 | 0.01 |

At 700 K:

| r (Å) | O–O | O–S | O–Cr | O–Ga | S–S | S–Cr | S–Ga | Cr–Cr | Cr–Ga | Ga–Ga |
| --- | --- | --- | --- | --- | --- | --- | --- | --- | --- | --- |
| 1.35 | 0 | 0.58 | 0 | 0 | 0 | 0 | 0 | 0 | 0 | 0 |
| 1.45 | 0 | 19.92 | 0 | 0 | 0 | 0 | 0 | 0 | 0 | 0 |
| 1.55 | 0 | 5.23 | 0 | 0 | 0 | 0 | 0 | 0 | 0 | 0 |
| 1.65 | 0 | 0.04 | 0 | 0.01 | 0 | 0 | 0 | 0 | 0 | 0 |
| 1.75 | 0 | 0 | 0.09 | 0.52 | 0 | 0 | 0 | 0 | 0 | 0 |
| 1.85 | 0 | 0 | 3.45 | 5.70 | 0 | 0 | 0 | 0 | 0 | 0 |
| 1.95 | 0 | 0 | 10.08 | 9.73 | 0 | 0 | 0 | 0 | 0 | 0 |
| 2.05 | 0 | 0 | 6.34 | 4.67 | 0 | 0 | 0 | 0 | 0 | 0 |
| 2.15 | 0.02 | 0 | 1.22 | 1.08 | 0 | 0 | 0 | 0 | 0 | 0 |
| 2.25 | 0.70 | 0 | 0.15 | 0.13 | 0 | 0 | 0 | 0 | 0 | 0 |
| 2.35 | 3.17 | 0 | 0.01 | 0.02 | 0 | 0 | 0 | 0 | 0 | 0 |
| 2.45 | 3.17 | 0 | 0 | 0 | 0 | 0 | 0 | 0 | 0 | 0 |
| 2.55 | 1.43 | 0 | 0 | 0 | 0 | 0 | 0 | 0 | 0 | 0 |
| 2.65 | 1.55 | 0 | 0 | 0 | 0 | 0 | 0 | 0 | 0 | 0 |
| 2.75 | 1.77 | 0.01 | 0 | 0 | 0 | 0 | 0 | 0 | 0 | 0 |
| 2.85 | 1.59 | 0.02 | 0 | 0 | 0 | 0.02 | 0.01 | 0 | 0 | 0 |
| 2.95 | 1.20 | 0.10 | 0 | 0.02 | 0 | 0.14 | 0.33 | 0 | 0 | 0 |
| 3.05 | 0.77 | 0.27 | 0 | 0.07 | 0 | 1.96 | 2.79 | 0 | 0 | 0 |
| 3.15 | 0.62 | 0.53 | 0.02 | 0.22 | 0 | 8.32 | 7.91 | 0 | 0 | 0 |
| 3.25 | 0.61 | 0.87 | 0.13 | 0.51 | 0 | 12.60 | 10.45 | 0 | 0 | 0 |
| 3.35 | 0.64 | 1.15 | 0.30 | 0.78 | 0 | 7.01 | 6.99 | 0 | 0 | 0 |
| 3.45 | 0.65 | 1.42 | 0.81 | 1.06 | 0 | 1.56 | 2.57 | 0 | 0 | 0 |
| 3.55 | 0.67 | 1.60 | 1.59 | 1.01 | 0 | 0.15 | 0.50 | 0 | 0 | 0 |
| 3.65 | 0.66 | 1.75 | 2.15 | 0.89 | 0 | 0 | 0.07 | 0 | 0 | 0 |
| 3.75 | 0.70 | 1.70 | 2.36 | 0.98 | 0.03 | 0 | 0.01 | 0 | 0 | 0 |
| 3.85 | 0.88 | 1.54 | 1.91 | 1.32 | 0.19 | 0 | 0 | 0 | 0 | 0 |
| 3.95 | 0.94 | 1.50 | 1.36 | 1.83 | 1.11 | 0 | 0 | 0 | 0 | 0 |
| 4.05 | 0.82 | 1.45 | 0.91 | 2.21 | 2.24 | 0 | 0 | 0 | 0 | 0 |
| 4.15 | 0.73 | 1.49 | 1.00 | 2.31 | 2.22 | 0 | 0 | 0 | 0.07 | 0 |
| 4.25 | 0.72 | 1.35 | 1.88 | 1.81 | 1.95 | 0 | 0 | 0 | 0.28 | 0 |
| 4.35 | 0.77 | 1.13 | 2.00 | 1.06 | 2.40 | 0 | 0 | 0.02 | 1.13 | 0.04 |
| 4.45 | 0.95 | 0.89 | 1.08 | 0.47 | 2.71 | 0 | 0 | 0.25 | 2.24 | 0.25 |
| 4.55 | 1.23 | 0.78 | 0.53 | 0.51 | 2.81 | 0 | 0 | 1.35 | 2.73 | 0.93 |
| 4.65 | 1.51 | 0.79 | 0.26 | 0.64 | 3.19 | 0 | 0 | 4.84 | 1.35 | 3.18 |
| 4.75 | 1.72 | 0.81 | 0.22 | 0.80 | 2.54 | 0 | 0 | 6.89 | 0.38 | 5.61 |
| 4.85 | 1.75 | 0.74 | 0.23 | 0.89 | 1.99 | 0 | 0 | 5.80 | 0.04 | 5.99 |
| 4.95 | 1.50 | 0.75 | 0.34 | 0.94 | 2.45 | 0 | 0.01 | 2.39 | 0 | 3.86 |
| 5.05 | 1.23 | 0.99 | 0.48 | 0.95 | 2.66 | 0.03 | 0.06 | 0.48 | 0.06 | 1.43 |
| 5.15 | 0.98 | 1.33 | 0.70 | 0.96 | 1.97 | 0.21 | 0.22 | 0.02 | 0.33 | 0.30 |
| 5.25 | 0.86 | 1.42 | 0.94 | 0.93 | 0.79 | 0.63 | 0.64 | 0.02 | 1.34 | 0.03 |
| 5.35 | 0.80 | 1.31 | 0.99 | 0.68 | 0.18 | 1.30 | 1.27 | 0 | 3.45 | 0 |
| 5.45 | 0.75 | 1.19 | 1.03 | 0.44 | 0.02 | 1.57 | 1.68 | 0 | 5.07 | 0 |
| 5.55 | 0.74 | 1.08 | 1.06 | 0.36 | 0 | 1.25 | 1.75 | 0 | 4.24 | 0 |
| 5.65 | 0.74 | 0.91 | 1.24 | 0.35 | 0 | 1.03 | 1.66 | 0 | 2.83 | 0 |
| 5.75 | 0.80 | 0.86 | 1.38 | 0.54 | 0 | 1.08 | 1.62 | 0 | 3.68 | 0 |
| 5.85 | 0.89 | 0.87 | 1.41 | 0.83 | 0 | 1.30 | 1.12 | 0 | 6.05 | 0.02 |
| 5.95 | 0.94 | 0.89 | 1.24 | 1.10 | 0 | 1.41 | 0.59 | 0 | 7.79 | 0.07 |

At 1125 K:

| r (Å) | O–O | O–S | O–Cr | O–Ga | S–S | S–Cr | S–Ga | Cr–Cr | Cr–Ga | Ga–Ga |
| --- | --- | --- | --- | --- | --- | --- | --- | --- | --- | --- |
| 1.35 | 0 | 1.29 | 0 | 0 | 0 | 0 | 0 | 0 | 0 | 0 |
| 1.45 | 0 | 17.81 | 0 | 0 | 0 | 0 | 0 | 0 | 0 | 0 |
| 1.55 | 0 | 6.75 | 0 | 0 | 0 | 0 | 0 | 0 | 0 | 0 |
| 1.65 | 0 | 0.24 | 0 | 0.03 | 0 | 0 | 0 | 0 | 0 | 0 |
| 1.75 | 0 | 0 | 0.39 | 1.02 | 0 | 0 | 0 | 0 | 0 | 0 |
| 1.85 | 0 | 0 | 4.20 | 5.69 | 0 | 0 | 0 | 0 | 0 | 0 |
| 1.95 | 0 | 0 | 8.39 | 7.87 | 0 | 0 | 0 | 0 | 0 | 0 |
| 2.05 | 0 | 0 | 5.85 | 4.68 | 0 | 0 | 0 | 0 | 0 | 0 |
| 2.15 | 0.08 | 0 | 2.08 | 1.91 | 0 | 0 | 0 | 0 | 0 | 0 |
| 2.25 | 0.98 | 0 | 0.48 | 0.54 | 0 | 0 | 0 | 0 | 0 | 0 |
| 2.35 | 2.91 | 0 | 0.14 | 0.14 | 0 | 0 | 0 | 0 | 0 | 0 |
| 2.45 | 3.03 | 0 | 0.02 | 0.04 | 0 | 0 | 0 | 0 | 0 | 0 |
| 2.55 | 1.81 | 0 | 0 | 0.01 | 0 | 0 | 0 | 0 | 0 | 0 |
| 2.65 | 1.46 | 0 | 0 | 0.01 | 0 | 0 | 0 | 0 | 0 | 0 |
| 2.75 | 1.55 | 0.02 | 0 | 0.01 | 0 | 0.01 | 0 | 0 | 0 | 0 |
| 2.85 | 1.46 | 0.03 | 0 | 0.02 | 0 | 0.03 | 0.06 | 0 | 0 | 0 |
| 2.95 | 1.14 | 0.11 | 0.01 | 0.04 | 0 | 0.41 | 0.61 | 0 | 0 | 0 |
| 3.05 | 0.86 | 0.27 | 0.02 | 0.10 | 0 | 2.53 | 2.83 | 0 | 0 | 0 |
| 3.15 | 0.66 | 0.51 | 0.07 | 0.27 | 0 | 6.73 | 6.64 | 0 | 0 | 0 |
| 3.25 | 0.58 | 0.79 | 0.17 | 0.45 | 0 | 10.34 | 9.43 | 0 | 0 | 0 |
| 3.35 | 0.61 | 1.04 | 0.41 | 0.66 | 0 | 7.88 | 6.91 | 0 | 0 | 0 |
| 3.45 | 0.59 | 1.28 | 0.84 | 0.85 | 0 | 3.11 | 3.59 | 0 | 0 | 0 |
| 3.55 | 0.62 | 1.45 | 1.27 | 0.90 | 0 | 0.69 | 1.30 | 0 | 0 | 0 |
| 3.65 | 0.66 | 1.62 | 1.77 | 0.91 | 0 | 0.15 | 0.31 | 0 | 0 | 0 |
| 3.75 | 0.74 | 1.72 | 1.98 | 1.09 | 0.04 | 0.02 | 0.10 | 0 | 0 | 0 |
| 3.85 | 0.88 | 1.66 | 1.86 | 1.33 | 0.29 | 0 | 0.02 | 0 | 0 | 0 |
| 3.95 | 0.95 | 1.63 | 1.53 | 1.79 | 0.90 | 0 | 0 | 0 | 0.01 | 0 |
| 4.05 | 0.90 | 1.62 | 1.35 | 2.10 | 1.66 | 0 | 0 | 0 | 0.01 | 0 |
| 4.15 | 0.82 | 1.50 | 1.49 | 2.34 | 2.30 | 0 | 0 | 0 | 0.07 | 0 |
| 4.25 | 0.83 | 1.30 | 1.65 | 1.84 | 2.37 | 0 | 0 | 0.02 | 0.50 | 0.07 |
| 4.35 | 0.89 | 1.09 | 1.59 | 1.17 | 2.41 | 0 | 0 | 0.09 | 1.19 | 0.11 |
| 4.45 | 1.04 | 0.95 | 1.05 | 0.68 | 2.78 | 0 | 0 | 0.43 | 1.85 | 0.38 |
| 4.55 | 1.22 | 0.85 | 0.61 | 0.53 | 2.89 | 0 | 0 | 1.66 | 2.28 | 1.17 |
| 4.65 | 1.41 | 0.80 | 0.45 | 0.61 | 2.62 | 0 | 0 | 3.33 | 1.64 | 2.57 |
| 4.75 | 1.56 | 0.79 | 0.36 | 0.71 | 2.51 | 0 | 0 | 5.10 | 0.57 | 4.65 |
| 4.85 | 1.58 | 0.78 | 0.38 | 0.84 | 2.09 | 0 | 0.01 | 5.26 | 0.15 | 4.59 |
| 4.95 | 1.46 | 0.79 | 0.41 | 0.88 | 2.28 | 0.02 | 0.02 | 3.82 | 0.07 | 3.97 |
| 5.05 | 1.26 | 0.96 | 0.52 | 0.89 | 2.36 | 0.11 | 0.11 | 1.75 | 0.11 | 2.60 |
| 5.15 | 1.07 | 1.22 | 0.70 | 0.85 | 2.04 | 0.21 | 0.32 | 0.48 | 0.44 | 1.03 |
| 5.25 | 0.92 | 1.34 | 0.79 | 0.83 | 1.29 | 0.56 | 0.56 | 0.09 | 1.44 | 0.46 |
| 5.35 | 0.80 | 1.36 | 0.94 | 0.77 | 0.61 | 0.89 | 1.00 | 0.01 | 2.83 | 0.09 |
| 5.45 | 0.74 | 1.23 | 1.02 | 0.65 | 0.16 | 1.26 | 1.45 | 0 | 4.16 | 0 |
| 5.55 | 0.71 | 1.11 | 1.12 | 0.57 | 0.03 | 1.47 | 1.71 | 0 | 3.68 | 0 |
| 5.65 | 0.76 | 0.97 | 1.18 | 0.60 | 0 | 1.33 | 1.70 | 0 | 3.80 | 0 |
| 5.75 | 0.79 | 0.89 | 1.22 | 0.66 | 0 | 1.34 | 1.46 | 0 | 4.21 | 0.01 |
| 5.85 | 0.84 | 0.84 | 1.22 | 0.84 | 0 | 1.17 | 1.18 | 0.01 | 5.38 | 0.11 |
| 5.95 | 0.93 | 0.88 | 1.21 | 1.04 | 0 | 1.22 | 0.90 | 0 | 5.97 | 0.14 |

At 1550 K:

| r (Å) | O–O | O–S | O–Cr | O–Ga | S–S | S–Cr | S–Ga | Cr–Cr | Cr–Ga | Ga–Ga |
| --- | --- | --- | --- | --- | --- | --- | --- | --- | --- | --- |
| 1.35 | 0 | 1.88 | 0 | 0 | 0 | 0 | 0 | 0 | 0 | 0 |
| 1.45 | 0 | 16.16 | 0 | 0 | 0 | 0 | 0 | 0 | 0 | 0 |
| 1.55 | 0 | 7.86 | 0 | 0 | 0 | 0 | 0 | 0 | 0 | 0 |
| 1.65 | 0 | 0.54 | 0.01 | 0.08 | 0 | 0 | 0 | 0 | 0 | 0 |
| 1.75 | 0 | 0.01 | 0.76 | 1.57 | 0 | 0 | 0 | 0 | 0 | 0 |
| 1.85 | 0 | 0 | 3.98 | 5.46 | 0 | 0 | 0 | 0 | 0 | 0 |
| 1.95 | 0 | 0 | 7.52 | 6.49 | 0 | 0 | 0 | 0 | 0 | 0 |
| 2.05 | 0.01 | 0 | 5.45 | 4.50 | 0 | 0 | 0 | 0 | 0 | 0 |
| 2.15 | 0.20 | 0 | 2.58 | 2.20 | 0 | 0 | 0 | 0 | 0 | 0 |
| 2.25 | 1.15 | 0 | 0.98 | 0.91 | 0 | 0 | 0 | 0 | 0 | 0 |
| 2.35 | 2.79 | 0 | 0.30 | 0.43 | 0 | 0 | 0 | 0 | 0 | 0 |
| 2.45 | 2.89 | 0 | 0.07 | 0.20 | 0 | 0 | 0 | 0 | 0 | 0 |
| 2.55 | 1.97 | 0 | 0.03 | 0.08 | 0 | 0 | 0 | 0 | 0 | 0 |
| 2.65 | 1.45 | 0 | 0.01 | 0.02 | 0 | 0 | 0 | 0 | 0 | 0 |
| 2.75 | 1.37 | 0.02 | 0.01 | 0.03 | 0 | 0.01 | 0 | 0 | 0 | 0 |
| 2.85 | 1.30 | 0.04 | 0.02 | 0.02 | 0 | 0.06 | 0.09 | 0 | 0 | 0 |
| 2.95 | 1.12 | 0.12 | 0.06 | 0.08 | 0 | 0.45 | 1.12 | 0 | 0 | 0 |
| 3.05 | 0.91 | 0.28 | 0.07 | 0.12 | 0 | 2.09 | 2.92 | 0 | 0 | 0 |
| 3.15 | 0.72 | 0.46 | 0.20 | 0.25 | 0 | 5.76 | 5.92 | 0 | 0 | 0 |
| 3.25 | 0.57 | 0.75 | 0.35 | 0.37 | 0 | 8.80 | 8.37 | 0 | 0 | 0 |
| 3.35 | 0.53 | 0.99 | 0.48 | 0.53 | 0 | 7.66 | 6.71 | 0 | 0 | 0 |
| 3.45 | 0.55 | 1.19 | 0.69 | 0.75 | 0 | 4.66 | 4.02 | 0 | 0 | 0 |
| 3.55 | 0.59 | 1.26 | 0.90 | 0.95 | 0 | 1.62 | 1.68 | 0 | 0 | 0 |
| 3.65 | 0.64 | 1.42 | 1.12 | 1.11 | 0 | 0.61 | 0.78 | 0 | 0 | 0 |
| 3.75 | 0.75 | 1.62 | 1.26 | 1.38 | 0.08 | 0.16 | 0.29 | 0 | 0 | 0 |
| 3.85 | 0.89 | 1.77 | 1.61 | 1.45 | 0.31 | 0.01 | 0.12 | 0 | 0 | 0 |
| 3.95 | 0.95 | 1.83 | 1.74 | 1.79 | 0.75 | 0 | 0.05 | 0 | 0.06 | 0 |
| 4.05 | 0.97 | 1.74 | 1.87 | 1.88 | 1.39 | 0 | 0.02 | 0 | 0.08 | 0 |
| 4.15 | 0.97 | 1.55 | 1.95 | 2.01 | 2.16 | 0 | 0.01 | 0 | 0.20 | 0 |
| 4.25 | 0.96 | 1.35 | 1.86 | 1.71 | 2.49 | 0 | 0 | 0.05 | 0.72 | 0.07 |
| 4.35 | 1.04 | 1.12 | 1.47 | 1.29 | 2.96 | 0 | 0 | 0.09 | 1.26 | 0.21 |
| 4.45 | 1.12 | 0.99 | 0.91 | 0.93 | 2.84 | 0 | 0 | 0.39 | 1.48 | 0.46 |
| 4.55 | 1.22 | 0.90 | 0.62 | 0.64 | 2.70 | 0 | 0 | 0.98 | 1.86 | 1.32 |
| 4.65 | 1.34 | 0.80 | 0.53 | 0.59 | 2.49 | 0 | 0 | 2.50 | 1.42 | 2.08 |
| 4.75 | 1.40 | 0.75 | 0.57 | 0.55 | 2.31 | 0 | 0.01 | 3.20 | 0.87 | 3.55 |
| 4.85 | 1.42 | 0.73 | 0.61 | 0.62 | 1.91 | 0.02 | 0.03 | 4.51 | 0.38 | 3.94 |
| 4.95 | 1.37 | 0.80 | 0.68 | 0.69 | 1.94 | 0.07 | 0.08 | 4.07 | 0.19 | 3.37 |
| 5.05 | 1.24 | 0.94 | 0.74 | 0.71 | 2.06 | 0.13 | 0.20 | 3.01 | 0.32 | 3.20 |
| 5.15 | 1.09 | 1.14 | 0.76 | 0.76 | 1.86 | 0.26 | 0.34 | 1.86 | 0.75 | 1.81 |
| 5.25 | 0.94 | 1.32 | 0.81 | 0.81 | 1.51 | 0.52 | 0.49 | 0.74 | 1.48 | 1.10 |
| 5.35 | 0.83 | 1.33 | 0.83 | 0.85 | 1.15 | 0.82 | 0.86 | 0.27 | 2.34 | 0.33 |
| 5.45 | 0.76 | 1.27 | 0.86 | 0.88 | 0.58 | 1.17 | 1.19 | 0.06 | 3.14 | 0.19 |
| 5.55 | 0.74 | 1.15 | 0.92 | 0.88 | 0.25 | 1.38 | 1.37 | 0.03 | 3.52 | 0.04 |
| 5.65 | 0.74 | 1.01 | 1.00 | 0.94 | 0.08 | 1.55 | 1.44 | 0 | 3.57 | 0.07 |
| 5.75 | 0.78 | 0.91 | 0.99 | 0.98 | 0.02 | 1.52 | 1.48 | 0 | 4.08 | 0.13 |
| 5.85 | 0.85 | 0.86 | 1.00 | 0.97 | 0.01 | 1.35 | 1.27 | 0.01 | 5.53 | 0.08 |
| 5.95 | 0.91 | 0.86 | 0.99 | 1.03 | 0.01 | 1.13 | 1.17 | 0.11 | 5.82 | 0.15 |

At 1950 K:

| r (Å) | O–O | O–S | O–Cr | O–Ga | S–S | S–Cr | S–Ga | Cr–Cr | Cr–Ga | Ga–Ga |
| --- | --- | --- | --- | --- | --- | --- | --- | --- | --- | --- |
| 1.25 | 0 | 0.01 | 0 | 0 | 0 | 0 | 0 | 0 | 0 | 0 |
| 1.35 | 0 | 2.62 | 0 | 0 | 0 | 0 | 0 | 0 | 0 | 0 |
| 1.45 | 0 | 14.34 | 0 | 0 | 0 | 0 | 0 | 0 | 0 | 0 |
| 1.55 | 0 | 8.42 | 0 | 0 | 0 | 0 | 0 | 0 | 0 | 0 |
| 1.65 | 0 | 1.09 | 0.08 | 0.30 | 0 | 0 | 0 | 0 | 0 | 0 |
| 1.75 | 0 | 0.09 | 1.08 | 1.99 | 0 | 0 | 0 | 0 | 0 | 0 |
| 1.85 | 0 | 0.01 | 4.27 | 5.02 | 0 | 0 | 0 | 0 | 0 | 0 |
| 1.95 | 0 | 0 | 6.22 | 5.72 | 0 | 0 | 0 | 0 | 0 | 0 |
| 2.05 | 0.03 | 0 | 4.82 | 3.98 | 0 | 0 | 0 | 0 | 0 | 0 |
| 2.15 | 0.33 | 0 | 2.70 | 2.36 | 0 | 0 | 0 | 0 | 0 | 0 |
| 2.25 | 1.29 | 0 | 1.43 | 1.10 | 0 | 0 | 0 | 0 | 0 | 0 |
| 2.35 | 2.51 | 0 | 0.57 | 0.66 | 0 | 0 | 0 | 0 | 0 | 0 |
| 2.45 | 2.77 | 0 | 0.22 | 0.35 | 0 | 0 | 0 | 0 | 0 | 0 |
| 2.55 | 2.11 | 0.01 | 0.08 | 0.16 | 0 | 0 | 0 | 0 | 0 | 0 |
| 2.65 | 1.44 | 0.01 | 0.04 | 0.12 | 0 | 0 | 0.02 | 0 | 0 | 0 |
| 2.75 | 1.30 | 0.03 | 0.05 | 0.06 | 0 | 0.06 | 0.05 | 0 | 0 | 0 |
| 2.85 | 1.21 | 0.09 | 0.06 | 0.08 | 0 | 0.10 | 0.38 | 0 | 0 | 0 |
| 2.95 | 1.09 | 0.16 | 0.09 | 0.11 | 0 | 0.78 | 1.36 | 0 | 0 | 0 |
| 3.05 | 0.91 | 0.32 | 0.15 | 0.19 | 0 | 2.73 | 3.02 | 0 | 0 | 0 |
| 3.15 | 0.78 | 0.50 | 0.24 | 0.27 | 0 | 4.98 | 5.85 | 0 | 0 | 0 |
| 3.25 | 0.67 | 0.72 | 0.38 | 0.34 | 0 | 7.84 | 6.88 | 0 | 0 | 0 |
| 3.35 | 0.58 | 0.90 | 0.51 | 0.55 | 0 | 7.06 | 6.42 | 0 | 0 | 0 |
| 3.45 | 0.57 | 1.11 | 0.73 | 0.80 | 0 | 4.63 | 4.09 | 0 | 0 | 0 |
| 3.55 | 0.61 | 1.28 | 0.90 | 0.90 | 0.02 | 2.33 | 2.13 | 0 | 0 | 0 |
| 3.65 | 0.65 | 1.42 | 1.10 | 1.09 | 0.01 | 0.85 | 1.02 | 0 | 0 | 0 |
| 3.75 | 0.77 | 1.57 | 1.24 | 1.34 | 0.16 | 0.45 | 0.59 | 0 | 0 | 0 |
| 3.85 | 0.84 | 1.69 | 1.47 | 1.44 | 0.40 | 0.11 | 0.22 | 0 | 0.01 | 0 |
| 3.95 | 0.89 | 1.77 | 1.66 | 1.72 | 0.76 | 0.05 | 0.11 | 0 | 0.07 | 0.06 |
| 4.05 | 0.95 | 1.65 | 1.83 | 1.85 | 1.36 | 0.04 | 0.03 | 0 | 0.13 | 0.03 |
| 4.15 | 0.97 | 1.57 | 1.85 | 1.85 | 1.94 | 0 | 0.04 | 0.08 | 0.29 | 0.08 |
| 4.25 | 1.00 | 1.35 | 1.87 | 1.69 | 2.37 | 0 | 0.02 | 0.14 | 0.62 | 0.29 |
| 4.35 | 1.06 | 1.19 | 1.45 | 1.32 | 2.48 | 0 | 0 | 0.23 | 1.21 | 0.39 |
| 4.45 | 1.12 | 1.00 | 1.04 | 0.98 | 2.65 | 0 | 0 | 0.64 | 1.54 | 0.60 |
| 4.55 | 1.22 | 0.92 | 0.72 | 0.78 | 2.82 | 0 | 0.01 | 1.38 | 1.47 | 1.37 |
| 4.65 | 1.31 | 0.84 | 0.58 | 0.64 | 2.54 | 0 | 0.01 | 2.11 | 1.38 | 2.13 |
| 4.75 | 1.36 | 0.77 | 0.60 | 0.61 | 2.35 | 0.01 | 0.02 | 3.43 | 0.81 | 2.95 |
| 4.85 | 1.35 | 0.78 | 0.59 | 0.60 | 2.17 | 0.03 | 0.06 | 3.97 | 0.62 | 3.45 |
| 4.95 | 1.31 | 0.87 | 0.67 | 0.62 | 2.13 | 0.09 | 0.12 | 3.58 | 0.39 | 3.75 |
| 5.05 | 1.22 | 0.97 | 0.65 | 0.71 | 2.04 | 0.19 | 0.19 | 2.70 | 0.57 | 2.58 |
| 5.15 | 1.11 | 1.11 | 0.75 | 0.75 | 1.86 | 0.27 | 0.43 | 2.02 | 0.82 | 1.79 |
| 5.25 | 1.00 | 1.24 | 0.80 | 0.82 | 1.52 | 0.56 | 0.54 | 0.97 | 1.17 | 1.18 |
| 5.35 | 0.87 | 1.30 | 0.84 | 0.84 | 1.16 | 0.79 | 0.82 | 0.54 | 2.29 | 0.72 |
| 5.45 | 0.80 | 1.22 | 0.90 | 0.87 | 0.64 | 1.05 | 0.95 | 0.13 | 2.81 | 0.43 |
| 5.55 | 0.76 | 1.13 | 0.88 | 0.88 | 0.33 | 1.24 | 1.18 | 0.10 | 3.41 | 0.07 |
| 5.65 | 0.76 | 1.05 | 0.89 | 0.93 | 0.14 | 1.34 | 1.26 | 0.04 | 3.72 | 0.10 |
| 5.75 | 0.81 | 0.97 | 0.97 | 0.93 | 0.06 | 1.37 | 1.30 | 0.03 | 4.43 | 0.11 |
| 5.85 | 0.85 | 0.90 | 1.00 | 0.93 | 0.02 | 1.31 | 1.35 | 0.04 | 4.84 | 0.11 |
| 5.95 | 0.90 | 0.87 | 1.03 | 1.03 | 0.03 | 1.18 | 1.23 | 0.12 | 5.13 | 0.15 |

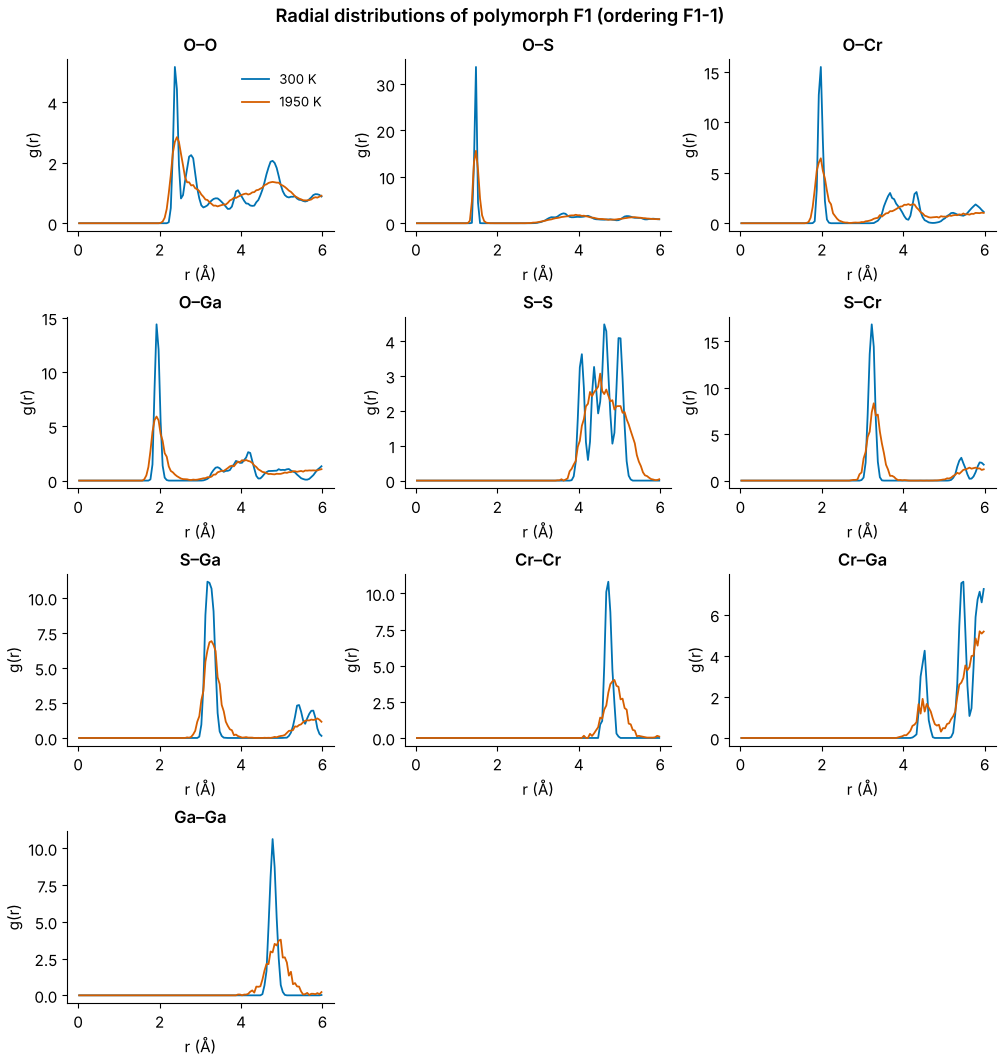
The radial distribution of each pair of elements in polymorph F1 (ordering F1-1), at 300 and 1950 K.

The number of neighbours is the integral of 4πr²ρ g(r) out to the minimum after the first peak, on the finer steps. A peak under 0.8 doesn't count, and a pair is left out unless g(r), smoothed, then falls to under 1 and under 0.6 of the peak within the range gathered.

| T (K) | Pair | Peak (Å) | Height | Minimum (Å) | Of the second round the first | Of the first round the second |
| --- | --- | --- | --- | --- | --- | --- |
| 700 | O–O | 2.43 | 3.8 | 3.25 | 8.16 | 8.16 |
| 1125 | O–O | 2.43 | 3.3 | 3.35 | 8.41 | 8.41 |
| 1550 | O–O | 2.38 | 3.2 | 3.40 | 8.36 | 8.36 |
| 1950 | O–O | 2.43 | 2.8 | 3.45 | 8.54 | 8.54 |
| 300 | O–S | 1.48 | 33.7 | 1.75 | 1.00 | 4.00 |
| 700 | O–S | 1.48 | 24.9 | 1.80 | 1.00 | 4.00 |
| 1125 | O–S | 1.48 | 21.0 | 1.90 | 1.00 | 4.00 |
| 1550 | O–S | 1.48 | 18.4 | 1.90 | 1.00 | 4.00 |
| 1950 | O–S | 1.48 | 15.6 | 2.05 | 1.00 | 4.00 |
| 300 | O–Cr | 1.98 | 15.5 | 2.35 | 0.50 | 6.00 |
| 700 | O–Cr | 1.98 | 10.9 | 2.55 | 0.50 | 6.00 |
| 1125 | O–Cr | 1.93 | 8.4 | 2.70 | 0.50 | 6.00 |
| 1550 | O–Cr | 1.98 | 7.8 | 2.75 | 0.50 | 6.00 |
| 1950 | O–Cr | 1.98 | 6.4 | 2.70 | 0.50 | 5.97 |
| 300 | O–Ga | 1.93 | 14.4 | 2.35 | 0.50 | 6.00 |
| 700 | O–Ga | 1.93 | 10.4 | 2.50 | 0.50 | 6.00 |
| 1125 | O–Ga | 1.98 | 8.0 | 2.70 | 0.50 | 6.00 |
| 1550 | O–Ga | 1.88 | 6.7 | 2.80 | 0.50 | 6.00 |
| 1950 | O–Ga | 1.93 | 5.9 | 2.80 | 0.50 | 5.98 |
| 300 | S–Cr | 3.23 | 16.8 | 3.65 | 2.00 | 6.00 |
| 700 | S–Cr | 3.23 | 13.0 | 3.75 | 2.00 | 6.00 |
| 1125 | S–Cr | 3.28 | 10.6 | 4.00 | 2.00 | 6.00 |
| 1550 | S–Cr | 3.28 | 8.9 | 4.35 | 2.00 | 6.00 |
| 1950 | S–Cr | 3.28 | 8.3 | 4.30 | 2.00 | 6.00 |
| 300 | S–Ga | 3.18 | 11.2 | 3.80 | 2.00 | 6.00 |
| 700 | S–Ga | 3.28 | 10.6 | 3.90 | 2.00 | 6.00 |
| 1125 | S–Ga | 3.28 | 9.6 | 4.05 | 2.00 | 6.00 |
| 1550 | S–Ga | 3.23 | 8.4 | 4.35 | 2.00 | 6.00 |
| 1950 | S–Ga | 3.28 | 6.9 | 4.45 | 2.00 | 6.00 |
| 300 | Cr–Cr | 4.73 | 10.8 | 5.15 | 3.00 | 3.00 |
| 700 | Cr–Cr | 4.73 | 7.1 | 5.40 | 3.00 | 3.00 |
| 1125 | Cr–Cr | 4.88 | 5.5 | 5.55 | 3.00 | 3.00 |
| 1550 | Cr–Cr | 4.88 | 4.8 | 5.70 | 3.00 | 3.00 |
| 1950 | Cr–Cr | 4.88 | 4.0 | 5.80 | 3.01 | 3.01 |
| 300 | Cr–Ga | 4.53 | 4.2 | 4.90 | 1.00 | 1.00 |
| 700 | Cr–Ga | 4.53 | 3.0 | 4.95 | 1.00 | 1.00 |
| 1125 | Cr–Ga | 4.53 | 2.3 | 5.00 | 1.00 | 1.00 |
| 1550 | Cr–Ga | 4.58 | 1.9 | 5.00 | 1.01 | 1.01 |
| 1950 | Cr–Ga | 4.48 | 1.9 | 4.95 | 0.97 | 0.97 |
| 300 | Ga–Ga | 4.78 | 10.6 | 5.25 | 3.00 | 3.00 |
| 700 | Ga–Ga | 4.78 | 7.0 | 5.40 | 3.00 | 3.00 |
| 1125 | Ga–Ga | 4.78 | 5.2 | 5.50 | 3.00 | 3.00 |
| 1550 | Ga–Ga | 4.88 | 4.1 | 5.65 | 3.00 | 3.00 |
| 1950 | Ga–Ga | 4.98 | 3.8 | 5.70 | 3.00 | 3.00 |

#### Vibrational spectra

Each element's spectrum is the power of the Fourier transform of its velocities, in overlapping windows of 4 ps, with the frequencies corrected for the time step. For comparison the 816 harmonic modes of the same box were found at 0 K by finite displacements, up to 39.9 THz, and none is imaginary beyond 0.3i THz. The difference between the two is from expansion and anharmonic motion.

The spectrum of O in 1/THz, smoothed by a Gaussian of σ = 0.45 THz, up to 45.4 THz and without the empty rows:

| THz | Harmonic | 300 K | 700 K | 1125 K | 1550 K | 1950 K |
| --- | --- | --- | --- | --- | --- | --- |
| 0.38 | 0.002 | 0.000 | 0.000 | 0.001 | 0.002 | 0.002 |
| 1.12 | 0.004 | 0.004 | 0.004 | 0.006 | 0.011 | 0.011 |
| 1.88 | 0.023 | 0.022 | 0.023 | 0.024 | 0.031 | 0.029 |
| 2.62 | 0.037 | 0.040 | 0.042 | 0.043 | 0.049 | 0.049 |
| 3.38 | 0.047 | 0.052 | 0.051 | 0.051 | 0.057 | 0.059 |
| 4.12 | 0.046 | 0.048 | 0.053 | 0.055 | 0.063 | 0.063 |
| 4.88 | 0.049 | 0.051 | 0.055 | 0.059 | 0.068 | 0.068 |
| 5.62 | 0.059 | 0.069 | 0.063 | 0.067 | 0.071 | 0.068 |
| 6.38 | 0.065 | 0.068 | 0.066 | 0.063 | 0.060 | 0.057 |
| 7.12 | 0.052 | 0.056 | 0.053 | 0.048 | 0.042 | 0.041 |
| 7.88 | 0.047 | 0.047 | 0.039 | 0.036 | 0.033 | 0.032 |
| 8.62 | 0.039 | 0.037 | 0.033 | 0.031 | 0.028 | 0.027 |
| 9.38 | 0.035 | 0.034 | 0.032 | 0.028 | 0.025 | 0.023 |
| 10.12 | 0.032 | 0.031 | 0.029 | 0.024 | 0.020 | 0.020 |
| 10.88 | 0.032 | 0.025 | 0.020 | 0.017 | 0.018 | 0.018 |
| 11.62 | 0.012 | 0.011 | 0.011 | 0.015 | 0.020 | 0.022 |
| 12.38 | 0.002 | 0.008 | 0.014 | 0.023 | 0.034 | 0.040 |
| 13.12 | 0.024 | 0.032 | 0.043 | 0.054 | 0.059 | 0.062 |
| 13.88 | 0.072 | 0.075 | 0.075 | 0.072 | 0.060 | 0.056 |
| 14.62 | 0.071 | 0.067 | 0.056 | 0.042 | 0.030 | 0.028 |
| 15.38 | 0.036 | 0.026 | 0.018 | 0.015 | 0.015 | 0.016 |
| 16.12 | 0.003 | 0.005 | 0.007 | 0.009 | 0.013 | 0.016 |
| 16.88 | 0.000 | 0.004 | 0.009 | 0.014 | 0.022 | 0.028 |
| 17.62 | 0.010 | 0.018 | 0.029 | 0.040 | 0.046 | 0.050 |
| 18.38 | 0.054 | 0.054 | 0.064 | 0.063 | 0.053 | 0.050 |
| 19.12 | 0.069 | 0.057 | 0.052 | 0.041 | 0.034 | 0.034 |
| 19.88 | 0.032 | 0.032 | 0.034 | 0.033 | 0.029 | 0.025 |
| 20.62 | 0.045 | 0.041 | 0.032 | 0.024 | 0.019 | 0.014 |
| 21.38 | 0.023 | 0.017 | 0.011 | 0.009 | 0.008 | 0.007 |
| 22.12 | 0.001 | 0.002 | 0.003 | 0.004 | 0.004 | 0.004 |
| 22.88 | 0.000 | 0.001 | 0.002 | 0.002 | 0.003 | 0.003 |
| 23.62 | 0.000 | 0.001 | 0.001 | 0.002 | 0.002 | 0.003 |
| 24.38 | 0.000 | 0.001 | 0.001 | 0.002 | 0.002 | 0.003 |
| 25.12 | 0.000 | 0.000 | 0.001 | 0.002 | 0.002 | 0.003 |
| 25.88 | 0.000 | 0.000 | 0.001 | 0.002 | 0.002 | 0.003 |
| 26.62 | 0.000 | 0.000 | 0.001 | 0.002 | 0.002 | 0.004 |
| 27.38 | 0.000 | 0.000 | 0.001 | 0.002 | 0.003 | 0.005 |
| 28.12 | 0.000 | 0.001 | 0.001 | 0.002 | 0.004 | 0.007 |
| 28.88 | 0.000 | 0.001 | 0.002 | 0.003 | 0.005 | 0.010 |
| 29.62 | 0.000 | 0.001 | 0.002 | 0.005 | 0.008 | 0.015 |
| 30.38 | 0.000 | 0.001 | 0.004 | 0.009 | 0.014 | 0.025 |
| 31.12 | 0.000 | 0.003 | 0.010 | 0.021 | 0.027 | 0.038 |
| 31.88 | 0.011 | 0.020 | 0.038 | 0.047 | 0.046 | 0.044 |
| 32.62 | 0.062 | 0.057 | 0.065 | 0.061 | 0.051 | 0.036 |
| 33.38 | 0.061 | 0.060 | 0.058 | 0.047 | 0.038 | 0.024 |
| 34.12 | 0.057 | 0.046 | 0.037 | 0.031 | 0.022 | 0.016 |
| 34.88 | 0.035 | 0.031 | 0.025 | 0.017 | 0.013 | 0.012 |
| 35.62 | 0.029 | 0.021 | 0.011 | 0.010 | 0.010 | 0.012 |
| 36.38 | 0.009 | 0.006 | 0.007 | 0.011 | 0.011 | 0.011 |
| 37.12 | 0.004 | 0.009 | 0.011 | 0.011 | 0.011 | 0.009 |
| 37.88 | 0.013 | 0.011 | 0.010 | 0.011 | 0.009 | 0.006 |
| 38.62 | 0.008 | 0.011 | 0.009 | 0.008 | 0.005 | 0.004 |
| 39.38 | 0.014 | 0.010 | 0.005 | 0.004 | 0.003 | 0.003 |
| 40.12 | 0.005 | 0.003 | 0.002 | 0.002 | 0.002 | 0.002 |
| 40.88 | 0.000 | 0.001 | 0.001 | 0.001 | 0.001 | 0.001 |
| 41.62 | 0.000 | 0.000 | 0.001 | 0.001 | 0.001 | 0.001 |
| 42.38 | 0.000 | 0.000 | 0.001 | 0.001 | 0.001 | 0.001 |
| 43.12 | 0.000 | 0.000 | 0.000 | 0.001 | 0.001 | 0.001 |
| 43.88 | 0.000 | 0.000 | 0.000 | 0.000 | 0.001 | 0.001 |
| 44.62 | 0.000 | 0.000 | 0.000 | 0.000 | 0.000 | 0.001 |

The spectrum of S in 1/THz, smoothed by a Gaussian of σ = 0.45 THz, up to 45.4 THz and without the empty rows:

| THz | Harmonic | 300 K | 700 K | 1125 K | 1550 K | 1950 K |
| --- | --- | --- | --- | --- | --- | --- |
| 0.38 | 0.003 | 0.000 | 0.000 | 0.000 | 0.001 | 0.001 |
| 1.12 | 0.003 | 0.003 | 0.003 | 0.004 | 0.007 | 0.008 |
| 1.88 | 0.017 | 0.017 | 0.019 | 0.019 | 0.022 | 0.023 |
| 2.62 | 0.034 | 0.037 | 0.037 | 0.036 | 0.038 | 0.038 |
| 3.38 | 0.045 | 0.048 | 0.046 | 0.042 | 0.044 | 0.045 |
| 4.12 | 0.040 | 0.042 | 0.046 | 0.043 | 0.047 | 0.047 |
| 4.88 | 0.042 | 0.042 | 0.045 | 0.044 | 0.049 | 0.049 |
| 5.62 | 0.045 | 0.050 | 0.044 | 0.043 | 0.046 | 0.045 |
| 6.38 | 0.036 | 0.038 | 0.035 | 0.036 | 0.038 | 0.037 |
| 7.12 | 0.025 | 0.028 | 0.030 | 0.030 | 0.029 | 0.028 |
| 7.88 | 0.024 | 0.026 | 0.024 | 0.024 | 0.023 | 0.023 |
| 8.62 | 0.025 | 0.026 | 0.024 | 0.022 | 0.020 | 0.019 |
| 9.38 | 0.028 | 0.026 | 0.023 | 0.018 | 0.016 | 0.014 |
| 10.12 | 0.021 | 0.019 | 0.017 | 0.014 | 0.011 | 0.010 |
| 10.88 | 0.017 | 0.014 | 0.010 | 0.009 | 0.008 | 0.007 |
| 11.62 | 0.007 | 0.006 | 0.005 | 0.005 | 0.005 | 0.005 |
| 12.38 | 0.001 | 0.002 | 0.003 | 0.004 | 0.004 | 0.005 |
| 13.12 | 0.003 | 0.003 | 0.004 | 0.004 | 0.005 | 0.005 |
| 13.88 | 0.006 | 0.006 | 0.005 | 0.005 | 0.005 | 0.005 |
| 14.62 | 0.005 | 0.005 | 0.004 | 0.004 | 0.005 | 0.005 |
| 15.38 | 0.002 | 0.003 | 0.003 | 0.004 | 0.005 | 0.007 |
| 16.12 | 0.000 | 0.002 | 0.004 | 0.006 | 0.010 | 0.013 |
| 16.88 | 0.000 | 0.004 | 0.010 | 0.017 | 0.027 | 0.035 |
| 17.62 | 0.018 | 0.028 | 0.043 | 0.061 | 0.072 | 0.078 |
| 18.38 | 0.089 | 0.087 | 0.100 | 0.101 | 0.089 | 0.084 |
| 19.12 | 0.103 | 0.087 | 0.081 | 0.067 | 0.060 | 0.059 |
| 19.88 | 0.046 | 0.049 | 0.054 | 0.054 | 0.050 | 0.043 |
| 20.62 | 0.067 | 0.062 | 0.049 | 0.038 | 0.031 | 0.023 |
| 21.38 | 0.034 | 0.024 | 0.017 | 0.014 | 0.013 | 0.012 |
| 22.12 | 0.002 | 0.004 | 0.005 | 0.006 | 0.007 | 0.008 |
| 22.88 | 0.000 | 0.002 | 0.003 | 0.004 | 0.006 | 0.007 |
| 23.62 | 0.000 | 0.001 | 0.003 | 0.004 | 0.005 | 0.006 |
| 24.38 | 0.000 | 0.001 | 0.002 | 0.003 | 0.004 | 0.006 |
| 25.12 | 0.000 | 0.001 | 0.002 | 0.003 | 0.004 | 0.006 |
| 25.88 | 0.000 | 0.001 | 0.002 | 0.003 | 0.004 | 0.006 |
| 26.62 | 0.000 | 0.001 | 0.002 | 0.003 | 0.005 | 0.007 |
| 27.38 | 0.000 | 0.001 | 0.002 | 0.003 | 0.005 | 0.009 |
| 28.12 | 0.000 | 0.001 | 0.002 | 0.004 | 0.006 | 0.011 |
| 28.88 | 0.000 | 0.001 | 0.003 | 0.005 | 0.009 | 0.016 |
| 29.62 | 0.000 | 0.001 | 0.004 | 0.008 | 0.013 | 0.025 |
| 30.38 | 0.000 | 0.002 | 0.005 | 0.012 | 0.021 | 0.036 |
| 31.12 | 0.000 | 0.003 | 0.010 | 0.024 | 0.037 | 0.052 |
| 31.88 | 0.006 | 0.013 | 0.032 | 0.051 | 0.061 | 0.066 |
| 32.62 | 0.034 | 0.047 | 0.074 | 0.085 | 0.080 | 0.064 |
| 33.38 | 0.076 | 0.097 | 0.104 | 0.090 | 0.075 | 0.049 |
| 34.12 | 0.123 | 0.104 | 0.085 | 0.071 | 0.049 | 0.034 |
| 34.88 | 0.088 | 0.081 | 0.062 | 0.040 | 0.028 | 0.027 |
| 35.62 | 0.076 | 0.055 | 0.028 | 0.023 | 0.022 | 0.027 |
| 36.38 | 0.025 | 0.016 | 0.018 | 0.025 | 0.025 | 0.025 |
| 37.12 | 0.010 | 0.023 | 0.027 | 0.027 | 0.026 | 0.021 |
| 37.88 | 0.036 | 0.030 | 0.024 | 0.025 | 0.020 | 0.014 |
| 38.62 | 0.021 | 0.028 | 0.022 | 0.017 | 0.011 | 0.008 |
| 39.38 | 0.034 | 0.025 | 0.011 | 0.008 | 0.006 | 0.005 |
| 40.12 | 0.012 | 0.006 | 0.004 | 0.004 | 0.004 | 0.003 |
| 40.88 | 0.000 | 0.002 | 0.002 | 0.002 | 0.002 | 0.002 |
| 41.62 | 0.000 | 0.001 | 0.001 | 0.002 | 0.002 | 0.002 |
| 42.38 | 0.000 | 0.000 | 0.001 | 0.001 | 0.001 | 0.001 |
| 43.12 | 0.000 | 0.000 | 0.001 | 0.001 | 0.001 | 0.001 |
| 43.88 | 0.000 | 0.000 | 0.000 | 0.001 | 0.001 | 0.001 |
| 44.62 | 0.000 | 0.000 | 0.000 | 0.001 | 0.001 | 0.001 |
| 45.38 | 0.000 | 0.000 | 0.000 | 0.000 | 0.001 | 0.001 |

The spectrum of Cr in 1/THz, smoothed by a Gaussian of σ = 0.45 THz, up to 45.4 THz and without the empty rows:

| THz | Harmonic | 300 K | 700 K | 1125 K | 1550 K | 1950 K |
| --- | --- | --- | --- | --- | --- | --- |
| 0.38 | 0.005 | 0.000 | 0.000 | 0.001 | 0.001 | 0.001 |
| 1.12 | 0.005 | 0.005 | 0.005 | 0.006 | 0.008 | 0.010 |
| 1.88 | 0.025 | 0.024 | 0.029 | 0.030 | 0.032 | 0.034 |
| 2.62 | 0.040 | 0.043 | 0.052 | 0.053 | 0.056 | 0.056 |
| 3.38 | 0.067 | 0.068 | 0.066 | 0.058 | 0.059 | 0.060 |
| 4.12 | 0.051 | 0.050 | 0.051 | 0.046 | 0.051 | 0.056 |
| 4.88 | 0.035 | 0.038 | 0.040 | 0.043 | 0.054 | 0.063 |
| 5.62 | 0.047 | 0.058 | 0.050 | 0.055 | 0.061 | 0.074 |
| 6.38 | 0.072 | 0.069 | 0.062 | 0.068 | 0.078 | 0.090 |
| 7.12 | 0.062 | 0.061 | 0.066 | 0.075 | 0.089 | 0.104 |
| 7.88 | 0.044 | 0.053 | 0.057 | 0.074 | 0.106 | 0.122 |
| 8.62 | 0.034 | 0.043 | 0.064 | 0.102 | 0.141 | 0.140 |
| 9.38 | 0.041 | 0.077 | 0.143 | 0.176 | 0.163 | 0.137 |
| 10.12 | 0.157 | 0.223 | 0.241 | 0.193 | 0.130 | 0.105 |
| 10.88 | 0.314 | 0.240 | 0.158 | 0.108 | 0.076 | 0.063 |
| 11.62 | 0.114 | 0.077 | 0.050 | 0.046 | 0.044 | 0.036 |
| 12.38 | 0.012 | 0.014 | 0.015 | 0.020 | 0.025 | 0.025 |
| 13.12 | 0.002 | 0.006 | 0.011 | 0.016 | 0.022 | 0.021 |
| 13.88 | 0.010 | 0.015 | 0.022 | 0.025 | 0.021 | 0.019 |
| 14.62 | 0.041 | 0.039 | 0.034 | 0.025 | 0.015 | 0.013 |
| 15.38 | 0.051 | 0.031 | 0.018 | 0.012 | 0.009 | 0.008 |
| 16.12 | 0.007 | 0.006 | 0.006 | 0.006 | 0.006 | 0.006 |
| 16.88 | 0.000 | 0.002 | 0.004 | 0.005 | 0.006 | 0.007 |
| 17.62 | 0.002 | 0.003 | 0.006 | 0.009 | 0.010 | 0.011 |
| 18.38 | 0.012 | 0.012 | 0.016 | 0.017 | 0.014 | 0.013 |
| 19.12 | 0.021 | 0.019 | 0.018 | 0.014 | 0.011 | 0.012 |
| 19.88 | 0.011 | 0.012 | 0.012 | 0.012 | 0.012 | 0.010 |
| 20.62 | 0.022 | 0.021 | 0.015 | 0.012 | 0.010 | 0.007 |
| 21.38 | 0.016 | 0.011 | 0.007 | 0.005 | 0.005 | 0.004 |
| 22.12 | 0.001 | 0.002 | 0.002 | 0.003 | 0.003 | 0.003 |
| 22.88 | 0.000 | 0.001 | 0.001 | 0.002 | 0.002 | 0.002 |
| 23.62 | 0.000 | 0.001 | 0.001 | 0.002 | 0.002 | 0.002 |
| 24.38 | 0.000 | 0.000 | 0.001 | 0.001 | 0.001 | 0.001 |
| 25.12 | 0.000 | 0.000 | 0.001 | 0.001 | 0.001 | 0.001 |
| 25.88 | 0.000 | 0.000 | 0.000 | 0.001 | 0.001 | 0.001 |
| 26.62 | 0.000 | 0.000 | 0.000 | 0.001 | 0.001 | 0.001 |
| 27.38 | 0.000 | 0.000 | 0.000 | 0.001 | 0.001 | 0.001 |
| 28.12 | 0.000 | 0.000 | 0.000 | 0.000 | 0.001 | 0.001 |
| 28.88 | 0.000 | 0.000 | 0.000 | 0.000 | 0.001 | 0.001 |
| 29.62 | 0.000 | 0.000 | 0.000 | 0.000 | 0.001 | 0.001 |
| 30.38 | 0.000 | 0.000 | 0.000 | 0.000 | 0.001 | 0.001 |
| 31.12 | 0.000 | 0.000 | 0.000 | 0.001 | 0.001 | 0.001 |
| 31.88 | 0.000 | 0.001 | 0.001 | 0.002 | 0.002 | 0.002 |
| 32.62 | 0.002 | 0.002 | 0.002 | 0.002 | 0.002 | 0.001 |
| 33.38 | 0.002 | 0.002 | 0.002 | 0.001 | 0.001 | 0.001 |
| 34.12 | 0.002 | 0.001 | 0.001 | 0.001 | 0.000 | 0.000 |
| 34.88 | 0.001 | 0.000 | 0.000 | 0.000 | 0.000 | 0.000 |

The spectrum of Ga in 1/THz, smoothed by a Gaussian of σ = 0.45 THz, up to 45.4 THz and without the empty rows:

| THz | Harmonic | 300 K | 700 K | 1125 K | 1550 K | 1950 K |
| --- | --- | --- | --- | --- | --- | --- |
| 0.38 | 0.007 | 0.000 | 0.000 | 0.001 | 0.002 | 0.003 |
| 1.12 | 0.005 | 0.005 | 0.005 | 0.007 | 0.014 | 0.020 |
| 1.88 | 0.034 | 0.031 | 0.036 | 0.042 | 0.054 | 0.065 |
| 2.62 | 0.080 | 0.091 | 0.092 | 0.098 | 0.109 | 0.121 |
| 3.38 | 0.114 | 0.131 | 0.123 | 0.125 | 0.126 | 0.137 |
| 4.12 | 0.102 | 0.113 | 0.130 | 0.124 | 0.134 | 0.143 |
| 4.88 | 0.153 | 0.150 | 0.158 | 0.153 | 0.164 | 0.161 |
| 5.62 | 0.150 | 0.160 | 0.141 | 0.159 | 0.162 | 0.147 |
| 6.38 | 0.113 | 0.111 | 0.104 | 0.120 | 0.125 | 0.110 |
| 7.12 | 0.056 | 0.074 | 0.089 | 0.099 | 0.095 | 0.087 |
| 7.88 | 0.072 | 0.085 | 0.087 | 0.089 | 0.079 | 0.074 |
| 8.62 | 0.084 | 0.096 | 0.103 | 0.088 | 0.065 | 0.058 |
| 9.38 | 0.139 | 0.115 | 0.093 | 0.062 | 0.048 | 0.043 |
| 10.12 | 0.106 | 0.065 | 0.052 | 0.040 | 0.032 | 0.031 |
| 10.88 | 0.041 | 0.031 | 0.029 | 0.025 | 0.021 | 0.022 |
| 11.62 | 0.015 | 0.013 | 0.013 | 0.014 | 0.014 | 0.015 |
| 12.38 | 0.001 | 0.005 | 0.007 | 0.009 | 0.010 | 0.010 |
| 13.12 | 0.003 | 0.005 | 0.007 | 0.009 | 0.009 | 0.010 |
| 13.88 | 0.007 | 0.007 | 0.008 | 0.009 | 0.009 | 0.009 |
| 14.62 | 0.004 | 0.005 | 0.005 | 0.006 | 0.007 | 0.007 |
| 15.38 | 0.001 | 0.002 | 0.003 | 0.003 | 0.004 | 0.004 |
| 16.12 | 0.000 | 0.001 | 0.002 | 0.002 | 0.003 | 0.004 |
| 16.88 | 0.000 | 0.001 | 0.001 | 0.002 | 0.003 | 0.004 |
| 17.62 | 0.001 | 0.002 | 0.004 | 0.005 | 0.006 | 0.007 |
| 18.38 | 0.007 | 0.007 | 0.009 | 0.009 | 0.008 | 0.008 |
| 19.12 | 0.010 | 0.008 | 0.008 | 0.007 | 0.006 | 0.006 |
| 19.88 | 0.005 | 0.005 | 0.006 | 0.006 | 0.006 | 0.006 |
| 20.62 | 0.008 | 0.007 | 0.006 | 0.005 | 0.004 | 0.004 |
| 21.38 | 0.004 | 0.003 | 0.002 | 0.002 | 0.002 | 0.002 |
| 22.12 | 0.000 | 0.001 | 0.001 | 0.001 | 0.001 | 0.002 |
| 22.88 | 0.000 | 0.000 | 0.001 | 0.001 | 0.001 | 0.001 |
| 23.62 | 0.000 | 0.000 | 0.000 | 0.001 | 0.001 | 0.001 |
| 24.38 | 0.000 | 0.000 | 0.000 | 0.001 | 0.001 | 0.001 |
| 25.12 | 0.000 | 0.000 | 0.000 | 0.001 | 0.001 | 0.001 |
| 25.88 | 0.000 | 0.000 | 0.000 | 0.000 | 0.001 | 0.001 |
| 26.62 | 0.000 | 0.000 | 0.000 | 0.000 | 0.000 | 0.001 |
| 27.38 | 0.000 | 0.000 | 0.000 | 0.000 | 0.000 | 0.001 |
| 28.12 | 0.000 | 0.000 | 0.000 | 0.000 | 0.000 | 0.001 |
| 28.88 | 0.000 | 0.000 | 0.000 | 0.000 | 0.000 | 0.001 |
| 29.62 | 0.000 | 0.000 | 0.000 | 0.000 | 0.000 | 0.001 |
| 30.38 | 0.000 | 0.000 | 0.000 | 0.000 | 0.000 | 0.001 |
| 31.12 | 0.000 | 0.000 | 0.000 | 0.001 | 0.001 | 0.001 |
| 31.88 | 0.000 | 0.001 | 0.001 | 0.001 | 0.001 | 0.001 |
| 32.62 | 0.002 | 0.002 | 0.002 | 0.001 | 0.001 | 0.001 |
| 33.38 | 0.001 | 0.001 | 0.001 | 0.001 | 0.001 | 0.000 |

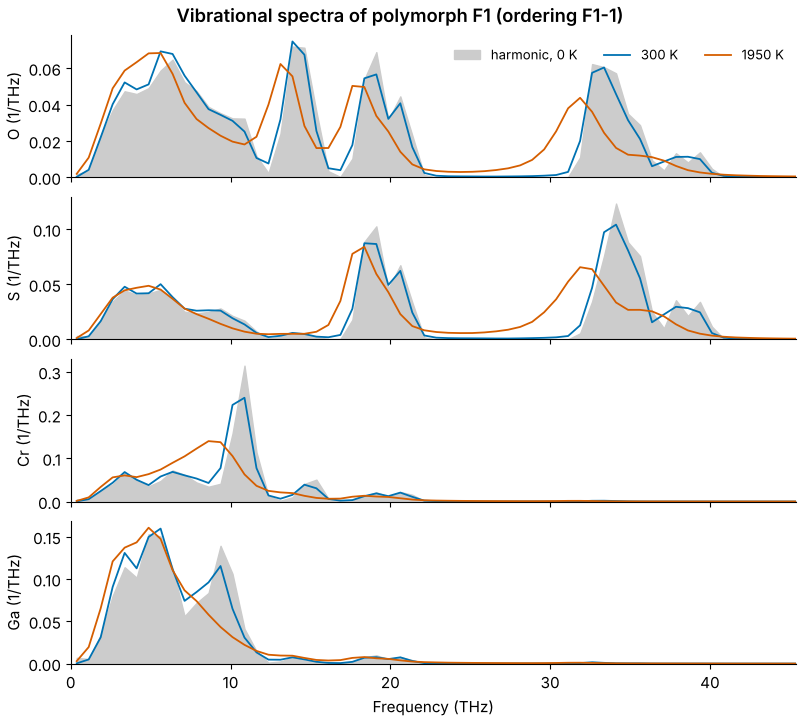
Each element's vibrational spectrum in polymorph F1 (ordering F1-1), from its velocities at 300 and 1950 K, over the harmonic spectrum of the same box at 0 K (grey). Each curve has an area of 1.

Each element's mean frequency is the first moment of its spectrum before smoothing, from 0.2 THz to a quarter above the highest harmonic mode. Broad tails count in it, so it can rise while the peaks fall. The table has it in THz, with the error from the scatter between parts of the run, and its change from the harmonic one.

| Element | Harmonic | 300 K | 700 K | 1125 K | 1550 K | 1950 K |
| --- | --- | --- | --- | --- | --- | --- |
| O | 16.42 | 16.00 ± 0.22 (−2.6%) | 16.07 ± 0.29 (−2.2%) | 16.02 ± 0.09 (−2.4%) | 15.36 ± 0.08 (−6.5%) | 15.28 ± 0.05 (−7.0%) |
| S | 21.58 | 21.36 ± 0.31 (−1.0%) | 21.04 ± 0.41 (−2.5%) | 21.12 ± 0.09 (−2.2%) | 20.48 ± 0.20 (−5.1%) | 20.25 ± 0.09 (−6.2%) |
| Cr | 9.76 | 9.59 ± 0.08 (−1.7%) | 9.39 ± 0.08 (−3.8%) | 9.22 ± 0.05 (−5.5%) | 8.84 ± 0.04 (−9.4%) | 8.61 ± 0.08 (−11.7%) |
| Ga | 6.87 | 6.73 ± 0.06 (−2.0%) | 6.74 ± 0.02 (−1.9%) | 6.64 ± 0.03 (−3.4%) | 6.39 ± 0.03 (−6.9%) | 6.31 ± 0.06 (−8.2%) |

### Ordering F1-3

#### The box

Relaxed again in the learned potential, the cell has 34 atoms, with a = 8.060, b = 8.060 and c = 8.658 Å, α = 62.3°, β = 62.3° and γ = 60.0°. Its volume is 12.080 Å³ per atom, 0.1% more than in r²SCAN+rVV10. This is the smallest cell with its shortest edges, and all directions below refer to it.

| Atom | Element | x | y | z |
| --- | --- | --- | --- | --- |
| 1 | O | 0.6113 | 0.0125 | 0.5767 |
| 2 | O | 0.0125 | 0.7995 | 0.5767 |
| 3 | O | 0.7995 | 0.6113 | 0.5767 |
| 4 | O | 0.4893 | 0.1705 | 0.7992 |
| 5 | O | 0.5410 | 0.4893 | 0.7992 |
| 6 | O | 0.1705 | 0.5410 | 0.7992 |
| 7 | O | 0.1186 | 0.7443 | 0.2669 |
| 8 | O | 0.7443 | 0.8702 | 0.2669 |
| 9 | O | 0.8702 | 0.1186 | 0.2669 |
| 10 | O | 0.2124 | 0.5271 | 0.1043 |
| 11 | O | 0.1561 | 0.2124 | 0.1043 |
| 12 | O | 0.5271 | 0.1561 | 0.1043 |
| 13 | O | 0.8812 | 0.2588 | 0.7324 |
| 14 | O | 0.2588 | 0.1276 | 0.7324 |
| 15 | O | 0.1276 | 0.8812 | 0.7324 |
| 16 | O | 0.8417 | 0.7881 | 0.8945 |
| 17 | O | 0.4757 | 0.8417 | 0.8945 |
| 18 | O | 0.7881 | 0.4757 | 0.8945 |
| 19 | O | 0.9853 | 0.2018 | 0.4214 |
| 20 | O | 0.2018 | 0.3916 | 0.4214 |
| 21 | O | 0.3916 | 0.9853 | 0.4214 |
| 22 | O | 0.5148 | 0.8267 | 0.1990 |
| 23 | O | 0.4594 | 0.5148 | 0.1990 |
| 24 | O | 0.8267 | 0.4594 | 0.1990 |
| 25 | S | 0.5438 | 0.9602 | 0.2473 |
| 26 | S | 0.9602 | 0.2487 | 0.2473 |
| 27 | S | 0.2487 | 0.5438 | 0.2473 |
| 28 | S | 0.0373 | 0.7516 | 0.7514 |
| 29 | S | 0.7516 | 0.4596 | 0.7514 |
| 30 | S | 0.4596 | 0.0373 | 0.7514 |
| 31 | Cr | 0.1440 | 0.1440 | 0.5679 |
| 32 | Cr | 0.3489 | 0.3489 | 0.9533 |
| 33 | Ga | 0.6511 | 0.6511 | 0.0468 |
| 34 | Ga | 0.8566 | 0.8566 | 0.4302 |

It was repeated 2×2×2 times, which gives 272 atoms and a box 13.3 Å wide at its narrowest. The time step was 2 fs, set by the lightest atom.

#### Heating until it flows

Three independent runs began at 100 K and were heated at 20 K/ps at zero pressure, with the cell free to change size and shape. The first run's table has every element. Each row is a mean over 2 ps. An element's order is the projection of its 20 strongest Bragg amplitudes on those of the crystal at rest, Re Σ F(hkl) F₀(hkl)* / Σ |F₀(hkl)|². Vibration lowers it gently, and melting takes it to 0. Its move is the mean squared shift, in Å², of its atoms' mean positions since two rows before. The order counts as lost from where its mean over the atoms stays under 0.25, which sliding layers or turning groups can bring about too. The box flows from where every element's move stays over 1.5 Å².

| T (K) | Enthalpy (meV/atom) | V (Å³/atom) | O order | S order | Cr order | Ga order | Mean order | O move | S move | Cr move | Ga move |
| --- | --- | --- | --- | --- | --- | --- | --- | --- | --- | --- | --- |
| 120 | 0.0 | 12.108 | 0.98 | 0.99 | 1.00 | 1.00 | 0.98 | 0.00 | 0.00 | 0.00 | 0.00 |
| 160 | 10.7 | 12.149 | 0.97 | 0.99 | 1.00 | 1.00 | 0.98 | 0.00 | 0.00 | 0.00 | 0.00 |
| 200 | 20.3 | 12.161 | 0.97 | 0.99 | 1.00 | 1.00 | 0.98 | 0.00 | 0.00 | 0.00 | 0.00 |
| 240 | 31.4 | 12.149 | 0.97 | 0.98 | 1.00 | 0.99 | 0.97 | 0.00 | 0.00 | 0.00 | 0.00 |
| 280 | 41.5 | 12.139 | 0.96 | 0.99 | 0.99 | 0.99 | 0.97 | 0.00 | 0.00 | 0.00 | 0.00 |
| 320 | 51.6 | 12.199 | 0.96 | 0.98 | 0.99 | 0.99 | 0.97 | 0.00 | 0.00 | 0.00 | 0.00 |
| 360 | 64.0 | 12.240 | 0.95 | 0.98 | 0.99 | 0.99 | 0.96 | 0.00 | 0.00 | 0.00 | 0.00 |
| 400 | 75.3 | 12.227 | 0.94 | 0.98 | 0.99 | 0.99 | 0.96 | 0.00 | 0.00 | 0.00 | 0.00 |
| 440 | 82.9 | 12.228 | 0.94 | 0.98 | 0.99 | 0.99 | 0.96 | 0.00 | 0.00 | 0.00 | 0.00 |
| 480 | 96.5 | 12.197 | 0.94 | 0.98 | 0.99 | 0.99 | 0.96 | 0.00 | 0.00 | 0.00 | 0.00 |
| 520 | 105.3 | 12.238 | 0.93 | 0.98 | 0.99 | 0.99 | 0.94 | 0.00 | 0.00 | 0.00 | 0.00 |
| 560 | 121.9 | 12.205 | 0.92 | 0.97 | 0.99 | 0.99 | 0.93 | 0.00 | 0.00 | 0.00 | 0.00 |
| 600 | 127.6 | 12.337 | 0.91 | 0.97 | 0.99 | 0.98 | 0.93 | 0.00 | 0.00 | 0.00 | 0.00 |
| 640 | 137.4 | 12.349 | 0.90 | 0.96 | 0.99 | 0.98 | 0.92 | 0.00 | 0.00 | 0.00 | 0.00 |
| 680 | 142.3 | 12.328 | 0.91 | 0.97 | 0.99 | 0.98 | 0.93 | 0.00 | 0.00 | 0.00 | 0.00 |
| 720 | 165.2 | 12.292 | 0.90 | 0.96 | 0.99 | 0.98 | 0.92 | 0.00 | 0.00 | 0.00 | 0.00 |
| 760 | 166.4 | 12.406 | 0.87 | 0.97 | 0.98 | 0.98 | 0.90 | 0.00 | 0.00 | 0.00 | 0.00 |
| 800 | 180.3 | 12.307 | 0.88 | 0.96 | 0.98 | 0.98 | 0.91 | 0.00 | 0.00 | 0.00 | 0.00 |
| 840 | 195.2 | 12.385 | 0.87 | 0.96 | 0.98 | 0.98 | 0.90 | 0.00 | 0.00 | 0.00 | 0.00 |
| 880 | 204.0 | 12.410 | 0.86 | 0.96 | 0.98 | 0.98 | 0.89 | 0.01 | 0.00 | 0.00 | 0.00 |
| 920 | 223.2 | 12.530 | 0.83 | 0.94 | 0.98 | 0.97 | 0.87 | 0.01 | 0.00 | 0.00 | 0.00 |
| 960 | 234.0 | 12.529 | 0.79 | 0.94 | 0.98 | 0.97 | 0.84 | 0.01 | 0.00 | 0.00 | 0.00 |
| 1000 | 233.6 | 12.630 | 0.82 | 0.96 | 0.98 | 0.98 | 0.86 | 0.00 | 0.00 | 0.00 | 0.00 |
| 1040 | 254.5 | 12.648 | 0.81 | 0.95 | 0.98 | 0.97 | 0.85 | 0.01 | 0.00 | 0.00 | 0.00 |
| 1080 | 262.1 | 12.633 | 0.79 | 0.95 | 0.98 | 0.97 | 0.84 | 0.01 | 0.00 | 0.00 | 0.00 |
| 1120 | 271.3 | 12.489 | 0.80 | 0.94 | 0.98 | 0.97 | 0.84 | 0.00 | 0.00 | 0.00 | 0.00 |
| 1160 | 286.7 | 12.586 | 0.68 | 0.94 | 0.97 | 0.97 | 0.76 | 0.02 | 0.00 | 0.00 | 0.00 |
| 1200 | 297.2 | 12.689 | 0.58 | 0.93 | 0.97 | 0.97 | 0.69 | 0.10 | 0.00 | 0.00 | 0.00 |
| 1240 | 309.1 | 12.648 | 0.49 | 0.93 | 0.97 | 0.96 | 0.62 | 0.09 | 0.00 | 0.01 | 0.00 |
| 1280 | 311.7 | 12.774 | 0.59 | 0.93 | 0.97 | 0.96 | 0.69 | 0.01 | 0.00 | 0.00 | 0.00 |
| 1320 | 318.7 | 12.629 | 0.62 | 0.93 | 0.97 | 0.96 | 0.72 | 0.05 | 0.00 | 0.00 | 0.00 |
| 1360 | 334.0 | 12.689 | 0.50 | 0.94 | 0.96 | 0.96 | 0.63 | 0.02 | 0.00 | 0.00 | 0.00 |
| 1400 | 366.9 | 12.794 | 0.64 | 0.92 | 0.97 | 0.96 | 0.73 | 0.01 | 0.00 | 0.00 | 0.00 |
| 1440 | 380.2 | 12.779 | 0.61 | 0.91 | 0.96 | 0.96 | 0.70 | 0.03 | 0.00 | 0.00 | 0.00 |
| 1480 | 381.8 | 12.781 | 0.58 | 0.91 | 0.96 | 0.96 | 0.68 | 0.02 | 0.00 | 0.01 | 0.01 |
| 1520 | 387.2 | 12.728 | 0.58 | 0.91 | 0.96 | 0.95 | 0.68 | 0.02 | 0.00 | 0.00 | 0.01 |
| 1560 | 395.7 | 12.745 | 0.61 | 0.92 | 0.96 | 0.95 | 0.70 | 0.01 | 0.00 | 0.00 | 0.00 |
| 1600 | 408.8 | 12.775 | 0.56 | 0.91 | 0.96 | 0.95 | 0.67 | 0.01 | 0.00 | 0.00 | 0.00 |
| 1640 | 419.0 | 12.809 | 0.56 | 0.91 | 0.96 | 0.95 | 0.67 | 0.02 | 0.00 | 0.00 | 0.00 |
| 1680 | 431.2 | 12.746 | 0.51 | 0.90 | 0.95 | 0.95 | 0.63 | 0.02 | 0.00 | 0.00 | 0.00 |
| 1720 | 431.9 | 12.903 | 0.53 | 0.91 | 0.96 | 0.94 | 0.65 | 0.01 | 0.00 | 0.00 | 0.00 |
| 1760 | 477.2 | 13.046 | 0.58 | 0.90 | 0.95 | 0.94 | 0.68 | 0.03 | 0.01 | 0.00 | 0.01 |
| 1800 | 463.2 | 12.969 | 0.57 | 0.90 | 0.95 | 0.94 | 0.67 | 0.02 | 0.00 | 0.00 | 0.00 |
| 1840 | 496.3 | 12.866 | 0.52 | 0.89 | 0.95 | 0.94 | 0.63 | 0.02 | 0.00 | 0.00 | 0.01 |
| 1880 | 482.9 | 12.967 | 0.58 | 0.89 | 0.95 | 0.94 | 0.68 | 0.01 | 0.00 | 0.00 | 0.01 |
| 1920 | 498.8 | 12.973 | 0.55 | 0.90 | 0.95 | 0.93 | 0.66 | 0.01 | 0.00 | 0.00 | 0.00 |
| 1960 | 501.4 | 12.793 | 0.55 | 0.88 | 0.95 | 0.92 | 0.65 | 0.03 | 0.00 | 0.00 | 0.01 |
| 2000 | 558.3 | 12.961 | 0.54 | 0.88 | 0.94 | 0.91 | 0.64 | 0.10 | 0.01 | 0.00 | 0.01 |
| 2040 | 544.0 | 13.079 | 0.53 | 0.88 | 0.94 | 0.91 | 0.64 | 0.15 | 0.01 | 0.01 | 0.01 |
| 2080 | 553.5 | 13.158 | 0.54 | 0.86 | 0.94 | 0.90 | 0.64 | 0.18 | 0.00 | 0.01 | 0.01 |
| 2120 | 552.8 | 12.858 | 0.51 | 0.89 | 0.94 | 0.92 | 0.63 | 0.04 | 0.01 | 0.01 | 0.01 |
| 2160 | 572.8 | 13.166 | 0.51 | 0.86 | 0.93 | 0.90 | 0.62 | 0.03 | 0.01 | 0.01 | 0.02 |
| 2200 | 567.6 | 13.019 | 0.50 | 0.85 | 0.94 | 0.91 | 0.61 | 0.18 | 0.03 | 0.01 | 0.01 |
| 2240 | 581.3 | 12.926 | 0.50 | 0.86 | 0.93 | 0.92 | 0.61 | 0.25 | 0.01 | 0.01 | 0.01 |
| 2280 | 603.9 | 12.968 | 0.50 | 0.86 | 0.93 | 0.90 | 0.61 | 0.16 | 0.03 | 0.01 | 0.01 |
| 2320 | 616.0 | 13.069 | 0.52 | 0.87 | 0.94 | 0.91 | 0.63 | 0.13 | 0.01 | 0.01 | 0.01 |
| 2360 | 640.4 | 13.082 | 0.49 | 0.85 | 0.92 | 0.91 | 0.61 | 0.24 | 0.02 | 0.01 | 0.01 |
| 2400 | 644.2 | 13.150 | 0.48 | 0.86 | 0.91 | 0.88 | 0.59 | 0.19 | 0.02 | 0.01 | 0.02 |
| 2440 | 655.2 | 13.132 | 0.50 | 0.87 | 0.93 | 0.89 | 0.61 | 0.15 | 0.02 | 0.01 | 0.02 |
| 2480 | 671.8 | 13.214 | 0.46 | 0.85 | 0.92 | 0.90 | 0.59 | 0.08 | 0.02 | 0.01 | 0.02 |
| 2520 | 685.2 | 13.134 | 0.47 | 0.84 | 0.91 | 0.89 | 0.59 | 0.14 | 0.02 | 0.01 | 0.01 |
| 2560 | 697.9 | 13.236 | 0.45 | 0.83 | 0.90 | 0.86 | 0.57 | 0.25 | 0.03 | 0.02 | 0.02 |
| 2600 | 687.4 | 13.143 | 0.51 | 0.83 | 0.91 | 0.90 | 0.61 | 0.47 | 0.03 | 0.01 | 0.02 |
| 2640 | 701.7 | 13.110 | 0.45 | 0.83 | 0.91 | 0.87 | 0.57 | 0.47 | 0.04 | 0.02 | 0.03 |
| 2680 | 723.8 | 13.189 | 0.43 | 0.81 | 0.91 | 0.85 | 0.55 | 0.67 | 0.04 | 0.02 | 0.03 |
| 2720 | 798.0 | 13.753 | 0.33 | 0.65 | 0.73 | 0.70 | 0.43 | 0.97 | 0.19 | 0.47 | 0.57 |
| 2760 | 864.0 | 14.860 | 0.09 | 0.35 | 0.35 | 0.37 | 0.17 | 2.55 | 0.70 | 1.89 | 2.12 |
| 2800 | 958.3 | 16.896 | -0.01 | 0.02 | 0.09 | 0.04 | 0.01 | 9.49 | 7.10 | 8.13 | 7.60 |
| 2840 | 1003.1 | 18.422 | -0.01 | 0.03 | 0.00 | -0.01 | 0.00 | 23.41 | 24.95 | 15.21 | 13.49 |
| 2880 | 1075.8 | 20.852 | 0.00 | 0.00 | -0.01 | 0.00 | 0.00 | 38.62 | 43.34 | 33.45 | 20.17 |
| 2920 | 1092.2 | 22.786 | 0.00 | -0.01 | -0.01 | -0.02 | -0.01 | 43.16 | 47.55 | 36.66 | 18.96 |
| 2960 | 1127.4 | 24.802 | 0.00 | -0.01 | 0.01 | -0.02 | 0.00 | 43.37 | 52.22 | 27.12 | 17.89 |

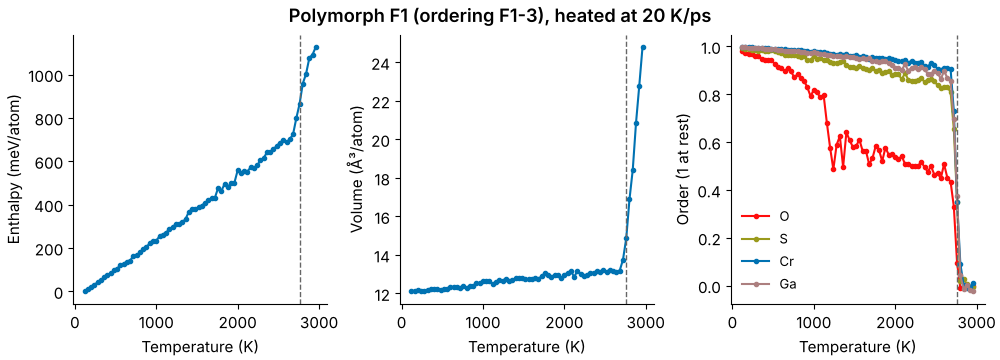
The enthalpy (from the first point), volume and each element's order as polymorph F1 (ordering F1-3) is heated at 20 K/ps in the learned potential. The dashed line, at 2760 K, is where the order's mean over the atoms falls under 0.25 for good.

Heated at 20 K/ps, the crystal lost its order at about 2760 K, and all its atoms flowed from about 2800 K. At 2960 K the box had swelled to twice its volume, as when something boils off. A perfect crystal with no surface superheats at this rate, so it would melt below where it flowed.

Another run, with the order's mean over the atoms, and the least move among the elements:

| T (K) | Enthalpy (meV/atom) | V (Å³/atom) | Mean order | Move |
| --- | --- | --- | --- | --- |
| 120 | 0.0 | 12.104 | 0.99 | 0.00 |
| 160 | 11.2 | 12.151 | 0.98 | 0.00 |
| 200 | 21.3 | 12.183 | 0.98 | 0.00 |
| 240 | 31.9 | 12.156 | 0.98 | 0.00 |
| 280 | 41.6 | 12.158 | 0.97 | 0.00 |
| 320 | 49.3 | 12.208 | 0.96 | 0.00 |
| 360 | 62.6 | 12.183 | 0.96 | 0.00 |
| 400 | 71.2 | 12.189 | 0.96 | 0.00 |
| 440 | 80.8 | 12.193 | 0.95 | 0.00 |
| 480 | 99.3 | 12.218 | 0.95 | 0.00 |
| 520 | 110.1 | 12.271 | 0.94 | 0.00 |
| 560 | 117.6 | 12.277 | 0.94 | 0.00 |
| 600 | 131.0 | 12.269 | 0.93 | 0.00 |
| 640 | 134.1 | 12.263 | 0.93 | 0.00 |
| 680 | 142.5 | 12.356 | 0.92 | 0.00 |
| 720 | 155.4 | 12.354 | 0.93 | 0.00 |
| 760 | 171.9 | 12.397 | 0.92 | 0.00 |
| 800 | 176.7 | 12.434 | 0.91 | 0.00 |
| 840 | 181.6 | 12.322 | 0.91 | 0.00 |
| 880 | 203.1 | 12.435 | 0.89 | 0.00 |
| 920 | 221.1 | 12.419 | 0.88 | 0.00 |
| 960 | 222.0 | 12.406 | 0.89 | 0.00 |
| 1000 | 241.9 | 12.438 | 0.88 | 0.00 |
| 1040 | 243.0 | 12.486 | 0.88 | 0.00 |
| 1080 | 253.8 | 12.440 | 0.87 | 0.00 |
| 1120 | 272.2 | 12.569 | 0.82 | 0.00 |
| 1160 | 290.3 | 12.699 | 0.78 | 0.00 |
| 1200 | 306.5 | 12.712 | 0.71 | 0.00 |
| 1240 | 303.0 | 12.732 | 0.67 | 0.00 |
| 1280 | 327.6 | 12.727 | 0.65 | 0.00 |
| 1320 | 325.9 | 12.815 | 0.65 | 0.00 |
| 1360 | 339.0 | 12.632 | 0.68 | 0.00 |
| 1400 | 359.8 | 12.687 | 0.69 | 0.00 |
| 1440 | 365.6 | 12.864 | 0.70 | 0.00 |
| 1480 | 378.1 | 12.702 | 0.69 | 0.00 |
| 1520 | 388.3 | 12.779 | 0.70 | 0.00 |
| 1560 | 393.1 | 12.807 | 0.63 | 0.00 |
| 1600 | 404.6 | 12.854 | 0.67 | 0.00 |
| 1640 | 422.7 | 12.905 | 0.68 | 0.00 |
| 1680 | 427.4 | 12.836 | 0.69 | 0.00 |
| 1720 | 458.7 | 13.003 | 0.66 | 0.00 |
| 1760 | 455.9 | 12.933 | 0.69 | 0.00 |
| 1800 | 466.5 | 13.038 | 0.68 | 0.00 |
| 1840 | 472.4 | 12.881 | 0.66 | 0.00 |
| 1880 | 477.7 | 12.858 | 0.66 | 0.00 |
| 1920 | 504.7 | 12.928 | 0.65 | 0.00 |
| 1960 | 498.7 | 12.890 | 0.68 | 0.01 |
| 2000 | 522.8 | 13.075 | 0.66 | 0.00 |
| 2040 | 520.3 | 12.898 | 0.64 | 0.01 |
| 2080 | 550.5 | 12.835 | 0.64 | 0.01 |
| 2120 | 555.9 | 12.814 | 0.63 | 0.01 |
| 2160 | 605.3 | 13.006 | 0.61 | 0.01 |
| 2200 | 612.6 | 12.970 | 0.58 | 0.01 |
| 2240 | 588.8 | 12.997 | 0.63 | 0.01 |
| 2280 | 603.9 | 13.043 | 0.62 | 0.01 |
| 2320 | 655.4 | 13.003 | 0.58 | 0.01 |
| 2360 | 644.3 | 13.027 | 0.61 | 0.01 |
| 2400 | 646.2 | 13.176 | 0.64 | 0.01 |
| 2440 | 684.2 | 13.223 | 0.61 | 0.01 |
| 2480 | 700.2 | 13.286 | 0.59 | 0.01 |
| 2520 | 732.3 | 13.327 | 0.56 | 0.03 |
| 2560 | 690.2 | 13.209 | 0.58 | 0.01 |
| 2600 | 701.1 | 13.164 | 0.57 | 0.04 |
| 2640 | 768.1 | 13.331 | 0.52 | 0.03 |
| 2680 | 812.4 | 13.380 | 0.46 | 0.07 |
| 2720 | 860.7 | 14.409 | 0.23 | 0.75 |
| 2760 | 937.4 | 16.290 | 0.07 | 3.98 |
| 2800 | 991.9 | 18.456 | 0.02 | 9.78 |
| 2840 | 1046.8 | 20.266 | 0.01 | 20.49 |
| 2880 | 1076.2 | 21.833 | 0.01 | 23.68 |
| 2920 | 1100.5 | 23.501 | 0.00 | 22.67 |

Another run, with the order's mean over the atoms, and the least move among the elements:

| T (K) | Enthalpy (meV/atom) | V (Å³/atom) | Mean order | Move |
| --- | --- | --- | --- | --- |
| 120 | 0.0 | 12.095 | 0.99 | 0.00 |
| 160 | 10.2 | 12.093 | 0.98 | 0.00 |
| 200 | 23.2 | 12.107 | 0.98 | 0.00 |
| 240 | 31.1 | 12.126 | 0.97 | 0.00 |
| 280 | 44.3 | 12.180 | 0.97 | 0.00 |
| 320 | 52.6 | 12.201 | 0.97 | 0.00 |
| 360 | 63.8 | 12.197 | 0.96 | 0.00 |
| 400 | 73.1 | 12.195 | 0.96 | 0.00 |
| 440 | 85.6 | 12.239 | 0.95 | 0.00 |
| 480 | 96.3 | 12.287 | 0.95 | 0.00 |
| 520 | 109.1 | 12.290 | 0.93 | 0.00 |
| 560 | 117.4 | 12.193 | 0.95 | 0.00 |
| 600 | 123.2 | 12.173 | 0.94 | 0.00 |
| 640 | 143.0 | 12.251 | 0.93 | 0.00 |
| 680 | 148.7 | 12.271 | 0.92 | 0.00 |
| 720 | 157.6 | 12.276 | 0.93 | 0.00 |
| 760 | 168.4 | 12.412 | 0.92 | 0.00 |
| 800 | 182.4 | 12.306 | 0.89 | 0.00 |
| 840 | 189.6 | 12.381 | 0.90 | 0.00 |
| 880 | 199.5 | 12.464 | 0.89 | 0.00 |
| 920 | 210.4 | 12.467 | 0.87 | 0.00 |
| 960 | 225.2 | 12.437 | 0.90 | 0.00 |
| 1000 | 239.3 | 12.507 | 0.87 | 0.00 |
| 1040 | 256.6 | 12.440 | 0.87 | 0.00 |
| 1080 | 265.4 | 12.554 | 0.84 | 0.00 |
| 1120 | 270.0 | 12.632 | 0.84 | 0.00 |
| 1160 | 282.9 | 12.639 | 0.81 | 0.00 |
| 1200 | 301.7 | 12.722 | 0.78 | 0.00 |
| 1240 | 296.9 | 12.691 | 0.73 | 0.00 |
| 1280 | 321.9 | 12.689 | 0.73 | 0.00 |
| 1320 | 328.0 | 12.734 | 0.77 | 0.00 |
| 1360 | 351.0 | 12.728 | 0.74 | 0.00 |
| 1400 | 353.8 | 12.859 | 0.71 | 0.00 |
| 1440 | 370.9 | 12.766 | 0.67 | 0.00 |
| 1480 | 374.8 | 12.780 | 0.64 | 0.00 |
| 1520 | 387.3 | 12.822 | 0.67 | 0.00 |
| 1560 | 411.7 | 12.774 | 0.72 | 0.00 |
| 1600 | 406.7 | 12.781 | 0.68 | 0.00 |
| 1640 | 412.9 | 12.919 | 0.70 | 0.00 |
| 1680 | 435.1 | 12.905 | 0.66 | 0.00 |
| 1720 | 447.5 | 12.812 | 0.64 | 0.00 |
| 1760 | 446.0 | 12.846 | 0.67 | 0.00 |
| 1800 | 457.1 | 12.704 | 0.65 | 0.00 |
| 1840 | 478.0 | 12.735 | 0.67 | 0.00 |
| 1880 | 500.8 | 12.892 | 0.64 | 0.01 |
| 1920 | 521.4 | 12.982 | 0.65 | 0.00 |
| 1960 | 505.5 | 12.912 | 0.65 | 0.01 |
| 2000 | 506.2 | 12.962 | 0.65 | 0.00 |
| 2040 | 525.2 | 12.990 | 0.65 | 0.00 |
| 2080 | 555.5 | 12.879 | 0.61 | 0.00 |
| 2120 | 561.8 | 12.942 | 0.59 | 0.01 |
| 2160 | 579.2 | 13.070 | 0.63 | 0.00 |
| 2200 | 597.7 | 13.170 | 0.63 | 0.01 |
| 2240 | 618.7 | 13.032 | 0.60 | 0.01 |
| 2280 | 649.7 | 13.206 | 0.61 | 0.01 |
| 2320 | 641.8 | 13.113 | 0.61 | 0.01 |
| 2360 | 622.8 | 13.120 | 0.60 | 0.01 |
| 2400 | 633.4 | 13.034 | 0.61 | 0.02 |
| 2440 | 658.4 | 13.072 | 0.61 | 0.01 |
| 2480 | 673.1 | 13.290 | 0.63 | 0.01 |
| 2520 | 658.2 | 13.122 | 0.61 | 0.01 |
| 2560 | 707.7 | 13.374 | 0.58 | 0.01 |
| 2600 | 713.8 | 13.285 | 0.58 | 0.01 |
| 2640 | 710.8 | 13.217 | 0.58 | 0.02 |
| 2680 | 776.3 | 13.538 | 0.52 | 0.02 |
| 2720 | 822.0 | 13.890 | 0.40 | 0.14 |
| 2760 | 884.9 | 14.949 | 0.12 | 1.56 |
| 2800 | 965.8 | 17.686 | 0.02 | 9.87 |
| 2840 | 1019.3 | 19.743 | 0.00 | 16.26 |
| 2880 | 1027.8 | 21.739 | 0.00 | 18.28 |
| 2920 | 1057.3 | 22.960 | 0.00 | 18.37 |
| 2960 | 1133.3 | 25.188 | 0.00 | 24.96 |

Read in the same way, the runs give:

| Run | Order lost (K) | Flows (K) |
| --- | --- | --- |
| 1 | 2760 | 2800 |
| 2 | 2720 | 2760 |
| 3 | 2760 | 2760 |

Over 3 independent heating runs the order was lost at 2747 ± 20 K. That error is the runs' scatter, and leaves out the potential's own. It is the standard error of the mean, or half the step between rows if that is larger.

#### The crystal beside its own melt

A second copy of the box was melted, and cooled to 1960 K. That melt and the crystal were each followed there for 8 ps at zero pressure. The enthalpy is from the crystal at rest. Errors are from five blocks, and are doubled, since blocks so short are correlated.

|  | Enthalpy (meV/atom) | V (Å³/atom) |
| --- | --- | --- |
| Crystal | 534.5 ± 10.8 | 12.901 ± 0.082 |
| Melt | 864.9 ± 18.9 | 32.378 ± 3.512 |

So the difference in enthalpy at that temperature is 864.9 − 534.5 = 330 ± 22 meV per atom, and the volume changes by 32.378/12.901 − 1 = 151%. A melt that is thick at that temperature may not have had time to settle, which those errors leave out. So large a change suggests that the melt holds a gas, and the difference in enthalpy serves below only as a unit. This is not given as a heat of melting, since a separate melt at 2240 K boiled.

That separate melt had volumes of 78.84, 83.44, 95.32, 103.82, 106.86, 116.65, 124.92, 136.28, 144.23 and 157.61 Å³ per atom in successive tenths of its run.

A surface takes away the barrier to melting, so such a melt was stacked on a slab of the crystal 27.2 Å thick, cut across the a axis where that leaves the least dipole. That gave 816 atoms, 67.8 Å long, with two interfaces of 256 Å². Copies settled for 4 ps at each temperature and then ran for 40 ps at zero pressure. Melting takes up heat and freezing gives it out, so the enthalpy shows which side grows. The table has it in meV per atom, from the mean of each run's first three values.

| Time (ps) | 1570 K | 1760 K | 1960 K | 2160 K | 2350 K | 2550 K |
| --- | --- | --- | --- | --- | --- | --- |
| 1 | -8.5 | -3.2 | 0.9 | -14.3 | -7.1 | -13.3 |
| 3 | 0.4 | -4.3 | 3.9 | -6.4 | 8.4 | -4.2 |
| 5 | 8.1 | 7.5 | -4.8 | 20.7 | -1.2 | 17.5 |
| 7 | 17.4 | -2.0 | 17.6 | 18.5 | 25.2 | 48.9 |
| 9 | 8.5 | 0.0 | 9.1 | 32.5 | 43.9 | 44.5 |
| 11 | 17.8 | 0.8 | 8.0 | 43.2 | 33.8 | 47.9 |
| 13 | 2.9 | 3.1 | 22.5 | 47.2 | 56.1 | 44.6 |
| 15 | 7.2 | 11.9 | 22.0 | 47.5 | 58.0 | 33.0 |
| 17 | -1.5 | 1.7 | 23.9 | 67.3 | 66.9 | 47.7 |
| 19 | 2.9 | 1.1 | 33.0 | 61.4 | 74.9 | 83.3 |
| 21 | -1.2 | -7.4 | 34.0 | 56.7 | 83.7 | 76.0 |
| 23 | 4.8 | -7.0 | 24.5 | 69.1 | 76.7 | 90.9 |
| 25 | -2.5 | 3.8 | 32.3 | 81.0 | 85.9 | 87.0 |
| 27 | -1.6 | -1.0 | 39.2 | 84.4 | 87.0 | 97.6 |
| 29 | -5.7 | -1.6 | 41.5 | 72.5 | 89.8 | 96.3 |
| 31 | -1.6 | 6.2 | 51.9 | 88.3 | 95.0 | 114.5 |
| 33 | -8.5 | -6.8 | 55.8 | 94.2 | 109.5 | 99.2 |
| 35 | -13.3 | -8.0 | 55.3 | 94.0 | 106.5 | 93.0 |
| 37 | -7.8 | -7.6 | 60.2 | 93.1 | 122.1 | 96.2 |
| 39 | -5.4 | 2.2 | 59.8 | 99.2 | 123.8 | 98.4 |

The mean of the last three values, over the melt's excess enthalpy of 330 meV per atom, is the run's rise. It misses what melted sooner, so it can be small in a hot run whose slab has gone. Its error is from the scatter between successive values, taken 1.6 times since they are correlated. The table also gives the share of each element's atoms in the slab that ended within 1.5 Å of where they began, and the share of the melt's atoms within 0.7 Å of the crystal's lattice, carried on beyond its faces, at the start and at the end. A run melts if its rise is over 6% and over twice its error. If instead no element kept 30% of its places, its slab counts as gone, by melting while it settled, provided that a colder run melted. Otherwise it has only left its places, as sliding would do too. It grows if half the melt ends on the lattice, or if the enthalpy fell by 6% and the share on the lattice rose by 10 points, since a cold melt also gives out heat by relaxing.

| T (K) | Rise (%) | O kept (%) | S kept (%) | Cr kept (%) | Ga kept (%) | Melt on the lattice (%) | Verdict |
| --- | --- | --- | --- | --- | --- | --- | --- |
| 1570 | -3 ± 2 | 72 | 80 | 78 | 84 | 9 to 9 | steady |
| 1760 | -1 ± 2 | 68 | 82 | 75 | 84 | 8 to 9 | steady |
| 1960 | 18 ± 2 | 16 | 32 | 25 | 38 | 6 to 7 | melts |
| 2160 | 29 ± 3 | 2 | 3 | 3 | 3 | 5 to 4 | melts |
| 2350 | 36 ± 3 | 0 | 0 | 0 | 0 | 5 to 6 | melts |
| 2550 | 29 ± 4 | 0 | 0 | 0 | 0 | 6 to 1 | melts |

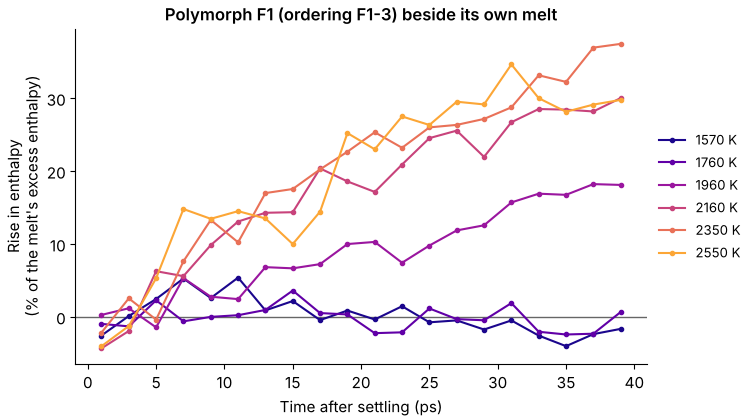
The enthalpy of a box of polymorph F1 (ordering F1-3) and its melt against time, at 6 temperatures, from each run's start and as a share of the melt's excess enthalpy. A rising line is melting, and a falling one is growth or a relaxing melt. A level line is a slab that neither melts nor grows, or one that has already gone.

Beside its own melt it melted from 1960 K, and at 1760 K did not clearly melt in 40 ps. It was never seen to grow, so the melting point may be well below 1960 K, and below runs in which the slab stood. A complex crystal grows far more slowly than it melts, and a slab this thin can melt a little below the bulk. This is melting to a liquid of the same composition, and a real sample may first split into other compounds, which takes longer than any of these runs.

#### Runs at fixed temperatures

Independent runs began from the crystal at rest. Each settled for 10 ps and was measured for 20 ps at zero pressure, and then ran for 20 ps in its mean cell with a weak thermostat, so that the vibrations are undisturbed. The temperatures were chosen from the runs above. The enthalpy is measured from the crystal at rest, and errors are from five blocks.

| T set (K) | T found (K) | Enthalpy (meV/atom) | V (Å³/atom) | a (Å) | b (Å) | c (Å) | α (°) | β (°) | γ (°) |
| --- | --- | --- | --- | --- | --- | --- | --- | --- | --- |
| 300 | 301 | 78.9 ± 0.7 | 12.184 ± 0.006 | 8.089 ± 0.005 | 8.092 ± 0.004 | 8.678 ± 0.006 | 62.16 ± 0.06 | 62.22 ± 0.04 | 59.94 ± 0.05 |
| 675 | 676 | 179.1 ± 1.5 | 12.320 ± 0.011 | 8.136 ± 0.008 | 8.141 ± 0.009 | 8.689 ± 0.011 | 62.00 ± 0.06 | 62.05 ± 0.11 | 59.99 ± 0.07 |
| 1050 | 1035 | 279.6 ± 2.7 | 12.552 ± 0.014 | 8.236 ± 0.010 | 8.238 ± 0.009 | 8.685 ± 0.013 | 61.62 ± 0.04 | 61.62 ± 0.11 | 60.06 ± 0.11 |
| 1425 | 1409 | 385.9 ± 5.4 | 12.728 ± 0.027 | 8.320 ± 0.012 | 8.313 ± 0.011 | 8.689 ± 0.014 | 61.33 ± 0.10 | 61.36 ± 0.10 | 59.86 ± 0.06 |
| 1800 | 1787 | 492.0 ± 6.7 | 12.874 ± 0.024 | 8.358 ± 0.009 | 8.342 ± 0.009 | 8.717 ± 0.016 | 61.25 ± 0.09 | 61.27 ± 0.06 | 60.02 ± 0.07 |

A run that is still changing shows a drift. These are successive tenths of each measured stretch, as the enthalpy in meV per atom and V in Å³ per atom.

| Tenth | 300 K | 675 K | 1050 K | 1425 K | 1800 K |
| --- | --- | --- | --- | --- | --- |
| 1 | 77.4, 12.190 | 175.4, 12.330 | 289.5, 12.607 | 400.5, 12.746 | 505.3, 12.887 |
| 2 | 79.6, 12.179 | 176.2, 12.261 | 268.5, 12.517 | 384.6, 12.708 | 498.7, 12.841 |
| 3 | 80.9, 12.218 | 175.9, 12.310 | 267.0, 12.528 | 383.3, 12.789 | 466.5, 12.869 |
| 4 | 80.7, 12.193 | 175.4, 12.313 | 271.8, 12.464 | 383.4, 12.825 | 472.1, 12.910 |
| 5 | 76.7, 12.202 | 175.7, 12.366 | 285.7, 12.600 | 393.4, 12.729 | 497.8, 12.875 |
| 6 | 77.0, 12.164 | 184.6, 12.317 | 279.4, 12.549 | 391.0, 12.792 | 477.8, 12.775 |
| 7 | 77.3, 12.181 | 178.1, 12.339 | 284.1, 12.540 | 396.2, 12.584 | 485.9, 12.843 |
| 8 | 79.1, 12.155 | 181.9, 12.359 | 281.0, 12.568 | 394.8, 12.720 | 498.8, 12.822 |
| 9 | 80.7, 12.205 | 182.1, 12.288 | 288.9, 12.615 | 373.5, 12.689 | 524.2, 12.958 |
| 10 | 79.5, 12.153 | 185.4, 12.317 | 279.7, 12.528 | 357.7, 12.698 | 492.5, 12.960 |

Straight lines were put through the runs at 300, 675, 1050, 1425 and 1800 K. They take the two coldest runs, and further ones for as long as the framework stands, no element diffuses and the relaxed frame stays within 3 meV per atom of the coldest's (below). A line's slope is Σ (T − T̄) y / Σ (T − T̄)², where T is the temperature found and Σ (T − T̄)² = 1372799 K². With y = ln V, the volume's expansion is 52.850/1372799 = 38 ± 2 × 10⁻⁶/K. The same for a, b and c gives 24 ± 2, 22 ± 2 and 2 ± 1 × 10⁻⁶/K. With y the enthalpy in meV, the heat capacity is 382724/1372799 = 0.2788 meV/K per atom, or 3.24 ± 0.05 k. The errors are from the blocks' errors, or from the points' scatter about the line where that is larger. These are means over that range with classical nuclei, and a classical harmonic crystal has exactly 3 k.

#### Whether it survives

The last frame of each run was relaxed at 0 K, cell and all. A crystal that only vibrated returns to its starting energy, one that gathered defects ends above it, and an end below it is a lower structure or distortion that this box can hold. The framework counts as standing if the order's mean over the atoms is over 0.2 and some element's is over 0.3.

| T (K) | O order | S order | Cr order | Ga order | Mean order | Relaxed energy (meV/atom) | Relaxed V (Å³/atom) | Atoms off their sites |
| --- | --- | --- | --- | --- | --- | --- | --- | --- |
| 300 | 0.96 | 0.99 | 0.99 | 0.99 | 0.97 | 0.0 | 12.080 | 0 |
| 675 | 0.91 | 0.97 | 0.99 | 0.98 | 0.93 | 0.0 | 12.079 | 0 |
| 1050 | 0.43 | 0.94 | 0.97 | 0.97 | 0.59 | 0.0 | 12.078 | 96 O |
| 1425 | 0.55 | 0.91 | 0.96 | 0.95 | 0.66 | 0.0 | 12.080 | 0 |
| 1800 | 0.55 | 0.89 | 0.95 | 0.94 | 0.66 | 0.0 | 12.080 | 0 |

The framework stood for 50 ps at 300, 675, 1050, 1425 and 1800 K. Relaxed at 0 K, the last frame from 300, 675, 1425 and 1800 K returned to the starting structure. That from 1050 K ended level with the starting structure, with 96 atoms more than 0.7 Å from any starting site of their element. No element's own diffusion was resolved while the framework stood.

#### Thermal motion

The atoms' paths were followed over the last 40 ps of each run.

The mean squared displacement of O, in Å²:

| Time (ps) | 300 K | 675 K | 1050 K | 1425 K | 1800 K |
| --- | --- | --- | --- | --- | --- |
| 0.05 | 0.039 | 0.088 | 0.140 | 0.194 | 0.252 |
| 0.10 | 0.068 | 0.154 | 0.261 | 0.373 | 0.491 |
| 0.15 | 0.070 | 0.158 | 0.283 | 0.416 | 0.548 |
| 0.25 | 0.068 | 0.153 | 0.292 | 0.449 | 0.569 |
| 0.45 | 0.052 | 0.118 | 0.234 | 0.404 | 0.486 |
| 0.75 | 0.063 | 0.135 | 0.259 | 0.409 | 0.486 |
| 1.35 | 0.053 | 0.128 | 0.246 | 0.409 | 0.496 |
| 2.30 | 0.056 | 0.130 | 0.249 | 0.416 | 0.494 |
| 4.00 | 0.056 | 0.128 | 0.244 | 0.413 | 0.486 |
| 6.00 | 0.055 | 0.130 | 0.244 | 0.405 | 0.503 |
| 8.00 | 0.059 | 0.128 | 0.248 | 0.411 | 0.511 |
| 10.00 | 0.056 | 0.127 | 0.242 | 0.422 | 0.522 |
| 12.00 | 0.057 | 0.131 | 0.239 | 0.431 | 0.518 |
| 14.00 | 0.057 | 0.130 | 0.236 | 0.401 | 0.538 |
| 16.00 | 0.059 | 0.127 | 0.238 | 0.399 | 0.522 |

The mean squared displacement of S, in Å²:

| Time (ps) | 300 K | 675 K | 1050 K | 1425 K | 1800 K |
| --- | --- | --- | --- | --- | --- |
| 0.05 | 0.014 | 0.031 | 0.048 | 0.066 | 0.087 |
| 0.10 | 0.027 | 0.060 | 0.096 | 0.134 | 0.179 |
| 0.15 | 0.030 | 0.067 | 0.110 | 0.153 | 0.208 |
| 0.25 | 0.027 | 0.058 | 0.103 | 0.150 | 0.206 |
| 0.45 | 0.021 | 0.047 | 0.083 | 0.132 | 0.170 |
| 0.75 | 0.025 | 0.052 | 0.093 | 0.133 | 0.171 |
| 1.35 | 0.020 | 0.049 | 0.086 | 0.132 | 0.174 |
| 2.30 | 0.022 | 0.050 | 0.087 | 0.135 | 0.174 |
| 4.00 | 0.021 | 0.050 | 0.086 | 0.135 | 0.171 |
| 6.00 | 0.021 | 0.050 | 0.087 | 0.133 | 0.175 |
| 8.00 | 0.023 | 0.049 | 0.087 | 0.131 | 0.168 |
| 10.00 | 0.022 | 0.051 | 0.086 | 0.136 | 0.183 |
| 12.00 | 0.022 | 0.052 | 0.086 | 0.144 | 0.169 |
| 14.00 | 0.022 | 0.053 | 0.084 | 0.140 | 0.184 |
| 16.00 | 0.022 | 0.046 | 0.082 | 0.125 | 0.164 |

The mean squared displacement of Cr, in Å²:

| Time (ps) | 300 K | 675 K | 1050 K | 1425 K | 1800 K |
| --- | --- | --- | --- | --- | --- |
| 0.05 | 0.018 | 0.040 | 0.063 | 0.087 | 0.118 |
| 0.10 | 0.023 | 0.049 | 0.080 | 0.113 | 0.161 |
| 0.15 | 0.030 | 0.064 | 0.106 | 0.143 | 0.199 |
| 0.25 | 0.025 | 0.056 | 0.096 | 0.136 | 0.195 |
| 0.45 | 0.021 | 0.046 | 0.079 | 0.115 | 0.156 |
| 0.75 | 0.024 | 0.050 | 0.086 | 0.117 | 0.164 |
| 1.35 | 0.020 | 0.044 | 0.079 | 0.116 | 0.165 |
| 2.30 | 0.022 | 0.046 | 0.080 | 0.121 | 0.166 |
| 4.00 | 0.021 | 0.046 | 0.080 | 0.121 | 0.166 |
| 6.00 | 0.019 | 0.046 | 0.080 | 0.113 | 0.163 |
| 8.00 | 0.024 | 0.046 | 0.082 | 0.125 | 0.166 |
| 10.00 | 0.021 | 0.048 | 0.082 | 0.121 | 0.174 |
| 12.00 | 0.022 | 0.048 | 0.077 | 0.122 | 0.157 |
| 14.00 | 0.023 | 0.048 | 0.079 | 0.129 | 0.171 |
| 16.00 | 0.020 | 0.049 | 0.076 | 0.114 | 0.164 |

The mean squared displacement of Ga, in Å²:

| Time (ps) | 300 K | 675 K | 1050 K | 1425 K | 1800 K |
| --- | --- | --- | --- | --- | --- |
| 0.05 | 0.019 | 0.041 | 0.065 | 0.090 | 0.118 |
| 0.10 | 0.033 | 0.074 | 0.122 | 0.176 | 0.245 |
| 0.15 | 0.036 | 0.078 | 0.130 | 0.189 | 0.275 |
| 0.25 | 0.031 | 0.067 | 0.116 | 0.171 | 0.254 |
| 0.45 | 0.026 | 0.058 | 0.099 | 0.151 | 0.209 |
| 0.75 | 0.030 | 0.063 | 0.110 | 0.157 | 0.222 |
| 1.35 | 0.024 | 0.056 | 0.103 | 0.152 | 0.222 |
| 2.30 | 0.027 | 0.058 | 0.101 | 0.151 | 0.222 |
| 4.00 | 0.027 | 0.059 | 0.100 | 0.154 | 0.217 |
| 6.00 | 0.024 | 0.060 | 0.103 | 0.161 | 0.222 |
| 8.00 | 0.029 | 0.057 | 0.104 | 0.153 | 0.217 |
| 10.00 | 0.025 | 0.061 | 0.103 | 0.154 | 0.239 |
| 12.00 | 0.026 | 0.060 | 0.102 | 0.166 | 0.227 |
| 14.00 | 0.027 | 0.064 | 0.098 | 0.156 | 0.236 |
| 16.00 | 0.027 | 0.058 | 0.103 | 0.155 | 0.215 |

U is the variance of an atom's position along one direction, for the atoms that kept to one site, with their mean position over each picosecond within 1 Å of it, and B = 8π²U is the thermal factor that diffraction would measure. Their errors are from the scatter among copies of one site, and from how far the run was off its temperature, and are doubled, since the copies don't move independently. The counts and the furthest move compare an atom's mean position in the last picosecond with that in the first, so they leave out vibration and fast turning. D is a sixth of the slope of the mean squared displacement, between a tenth and four tenths of the run. It is resolved if it's over three times its error, from resampling the atoms, and ten atoms went beyond 2 Å, or if it's over twice its error and five went beyond 6 Å. The element then diffuses if two went beyond 6 Å, and otherwise D is an upper limit. Short of that, it changes place if any atom went beyond 2 Å, and strays if over a quarter of its atoms didn't keep to one site. Otherwise it vibrates, off its site if half its atoms ended over 0.5 Å from any.

| T (K) | Element | Atoms | Kept one site | Median from a site (Å) | U (Å²) | B (Å²) | Over 2 Å | Over 6 Å | Furthest (Å) | D (cm²/s) | Verdict |
| --- | --- | --- | --- | --- | --- | --- | --- | --- | --- | --- | --- |
| 300 | O | 192 | 192 | 0.03 | 0.0094 ± 0.0001 | 0.74 ± 0.01 | 0 | 0 | 0.1 | not resolved | vibrates |
| 300 | S | 48 | 48 | 0.01 | 0.0038 ± 0.0001 | 0.30 ± 0.01 | 0 | 0 | 0.0 | not resolved | vibrates |
| 300 | Cr | 16 | 16 | 0.01 | 0.0036 ± 0.0001 | 0.28 ± 0.01 | 0 | 0 | 0.0 | not resolved | vibrates |
| 300 | Ga | 16 | 16 | 0.01 | 0.0044 ± 0.0001 | 0.35 ± 0.01 | 0 | 0 | 0.0 | not resolved | vibrates |
| 675 | O | 192 | 192 | 0.06 | 0.0215 ± 0.0002 | 1.70 ± 0.01 | 0 | 0 | 0.1 | not resolved | vibrates |
| 675 | S | 48 | 48 | 0.02 | 0.0083 ± 0.0001 | 0.65 ± 0.01 | 0 | 0 | 0.1 | not resolved | vibrates |
| 675 | Cr | 16 | 16 | 0.02 | 0.0077 ± 0.0001 | 0.61 ± 0.01 | 0 | 0 | 0.1 | not resolved | vibrates |
| 675 | Ga | 16 | 16 | 0.02 | 0.0098 ± 0.0002 | 0.77 ± 0.01 | 0 | 0 | 0.1 | not resolved | vibrates |
| 1050 | O | 192 | 192 | 0.67 | 0.0413 ± 0.0012 | 3.26 ± 0.10 | 0 | 0 | 0.2 | not resolved | vibrates off its site |
| 1050 | S | 48 | 48 | 0.04 | 0.0146 ± 0.0005 | 1.15 ± 0.04 | 0 | 0 | 0.1 | not resolved | vibrates |
| 1050 | Cr | 16 | 16 | 0.14 | 0.0134 ± 0.0005 | 1.05 ± 0.04 | 0 | 0 | 0.1 | not resolved | vibrates |
| 1050 | Ga | 16 | 16 | 0.13 | 0.0170 ± 0.0006 | 1.34 ± 0.05 | 0 | 0 | 0.1 | not resolved | vibrates |
| 1425 | O | 192 | 192 | 0.39 | 0.0685 ± 0.0016 | 5.41 ± 0.12 | 0 | 0 | 0.3 | not resolved | vibrates |
| 1425 | S | 48 | 48 | 0.06 | 0.0221 ± 0.0005 | 1.75 ± 0.04 | 0 | 0 | 0.2 | not resolved | vibrates |
| 1425 | Cr | 16 | 16 | 0.09 | 0.0196 ± 0.0005 | 1.55 ± 0.04 | 0 | 0 | 0.1 | not resolved | vibrates |
| 1425 | Ga | 16 | 16 | 0.08 | 0.0256 ± 0.0007 | 2.02 ± 0.06 | 0 | 0 | 0.1 | not resolved | vibrates |
| 1800 | O | 192 | 189 | 0.43 | 0.0823 ± 0.0013 | 6.50 ± 0.10 | 3 | 0 | 2.5 | not resolved | changes place |
| 1800 | S | 48 | 48 | 0.07 | 0.0292 ± 0.0006 | 2.31 ± 0.05 | 0 | 0 | 0.2 | not resolved | vibrates |
| 1800 | Cr | 16 | 16 | 0.11 | 0.0276 ± 0.0006 | 2.18 ± 0.05 | 0 | 0 | 0.1 | not resolved | vibrates |
| 1800 | Ga | 16 | 16 | 0.11 | 0.0368 ± 0.0010 | 2.91 ± 0.08 | 0 | 0 | 0.2 | not resolved | vibrates |

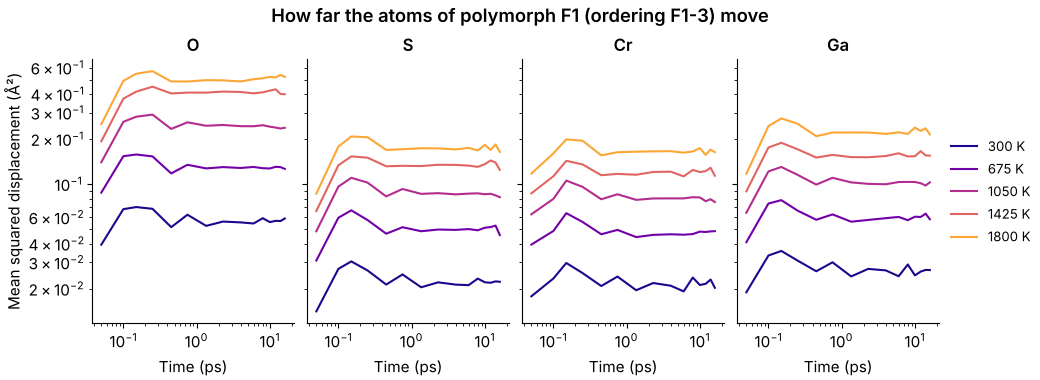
Each element's mean squared displacement against time in polymorph F1 (ordering F1-3), with no defects put in. A level line is bounded motion, such as vibration or a group's turning, and one that keeps rising is hopping, diffusion or the sliding of layers or chains.

#### Radial distributions

g(r) is the density of one element's atoms at a distance r from another's, over their mean density. It was gathered in the mean cell in steps of 0.05 Å, and is printed in steps of 0.1 Å from the first that isn't empty.

At 300 K:

| r (Å) | O–O | O–S | O–Cr | O–Ga | S–S | S–Cr | S–Ga | Cr–Cr | Cr–Ga | Ga–Ga |
| --- | --- | --- | --- | --- | --- | --- | --- | --- | --- | --- |
| 1.35 | 0 | 0.05 | 0 | 0 | 0 | 0 | 0 | 0 | 0 | 0 |
| 1.45 | 0 | 23.24 | 0 | 0 | 0 | 0 | 0 | 0 | 0 | 0 |
| 1.55 | 0 | 2.23 | 0 | 0 | 0 | 0 | 0 | 0 | 0 | 0 |
| 1.65 | 0 | 0 | 0 | 0 | 0 | 0 | 0 | 0 | 0 | 0 |
| 1.75 | 0 | 0 | 0 | 0.03 | 0 | 0 | 0 | 0 | 0 | 0 |
| 1.85 | 0 | 0 | 1.93 | 4.14 | 0 | 0 | 0 | 0 | 0 | 0 |
| 1.95 | 0 | 0 | 14.24 | 13.55 | 0 | 0 | 0 | 0 | 0 | 0 |
| 2.05 | 0 | 0 | 5.01 | 3.79 | 0 | 0 | 0 | 0 | 0 | 0 |
| 2.15 | 0 | 0 | 0.14 | 0.16 | 0 | 0 | 0 | 0 | 0 | 0 |
| 2.25 | 0.23 | 0 | 0 | 0 | 0 | 0 | 0 | 0 | 0 | 0 |
| 2.35 | 3.79 | 0 | 0 | 0 | 0 | 0 | 0 | 0 | 0 | 0 |
| 2.45 | 3.16 | 0 | 0 | 0 | 0 | 0 | 0 | 0 | 0 | 0 |
| 2.55 | 0.84 | 0 | 0 | 0 | 0 | 0 | 0 | 0 | 0 | 0 |
| 2.65 | 1.67 | 0 | 0 | 0 | 0 | 0 | 0 | 0 | 0 | 0 |
| 2.75 | 2.31 | 0 | 0 | 0 | 0 | 0 | 0 | 0 | 0 | 0 |
| 2.85 | 1.74 | 0 | 0 | 0 | 0 | 0 | 0 | 0 | 0 | 0 |
| 2.95 | 0.97 | 0.05 | 0 | 0 | 0 | 0.01 | 0.05 | 0 | 0 | 0 |
| 3.05 | 0.62 | 0.21 | 0.01 | 0.01 | 0 | 1.12 | 1.76 | 0 | 0 | 0 |
| 3.15 | 0.60 | 0.56 | 0.07 | 0.07 | 0 | 9.73 | 11.39 | 0 | 0 | 0 |
| 3.25 | 0.74 | 0.97 | 0.23 | 0.30 | 0 | 13.58 | 12.75 | 0 | 0 | 0 |
| 3.35 | 0.85 | 1.24 | 0.65 | 0.63 | 0 | 6.35 | 5.03 | 0 | 0 | 0 |
| 3.45 | 0.79 | 1.42 | 0.94 | 1.05 | 0 | 0.66 | 0.72 | 0 | 0 | 0 |
| 3.55 | 0.64 | 1.96 | 1.47 | 1.46 | 0 | 0.01 | 0.01 | 0 | 0 | 0 |
| 3.65 | 0.48 | 2.05 | 1.79 | 1.75 | 0 | 0 | 0 | 0 | 0 | 0 |
| 3.75 | 0.47 | 1.45 | 1.71 | 1.72 | 0 | 0 | 0 | 0 | 0 | 0 |
| 3.85 | 0.90 | 1.24 | 1.72 | 1.76 | 0.06 | 0 | 0 | 0 | 0 | 0 |
| 3.95 | 1.06 | 1.36 | 1.47 | 1.49 | 1.08 | 0 | 0 | 0 | 0 | 0 |
| 4.05 | 0.79 | 1.36 | 1.08 | 1.12 | 3.31 | 0 | 0 | 0 | 0 | 0 |
| 4.15 | 0.64 | 1.53 | 1.42 | 1.55 | 1.95 | 0 | 0 | 0 | 0 | 0 |
| 4.25 | 0.59 | 1.52 | 2.43 | 2.41 | 0.92 | 0 | 0 | 0.02 | 0 | 0 |
| 4.35 | 0.65 | 1.07 | 1.72 | 1.49 | 2.58 | 0 | 0 | 0.97 | 0 | 0.89 |
| 4.45 | 0.85 | 0.86 | 0.56 | 0.49 | 2.57 | 0 | 0 | 3.65 | 0.05 | 2.88 |
| 4.55 | 1.24 | 0.80 | 0.38 | 0.38 | 2.61 | 0 | 0 | 3.04 | 1.09 | 3.25 |
| 4.65 | 1.74 | 0.77 | 0.43 | 0.42 | 4.24 | 0 | 0 | 0.48 | 5.57 | 1.03 |
| 4.75 | 2.08 | 0.80 | 0.42 | 0.48 | 2.69 | 0 | 0 | 0.02 | 9.12 | 0.06 |
| 4.85 | 1.93 | 0.70 | 0.54 | 0.55 | 1.50 | 0 | 0 | 0 | 5.32 | 0 |
| 4.95 | 1.43 | 0.62 | 0.67 | 0.63 | 3.55 | 0 | 0 | 0 | 0.77 | 0 |
| 5.05 | 0.98 | 1.03 | 0.87 | 0.81 | 3.31 | 0 | 0 | 0 | 0.02 | 0 |
| 5.15 | 0.85 | 1.51 | 1.01 | 0.97 | 0.84 | 0.05 | 0.07 | 0 | 0 | 0.02 |
| 5.25 | 0.87 | 1.52 | 0.87 | 0.90 | 0.07 | 0.57 | 0.58 | 0.37 | 0 | 0.92 |
| 5.35 | 0.85 | 1.24 | 0.69 | 0.75 | 0 | 2.03 | 1.80 | 3.81 | 0 | 4.28 |
| 5.45 | 0.78 | 1.10 | 0.53 | 0.55 | 0 | 2.17 | 2.06 | 7.53 | 0 | 6.80 |
| 5.55 | 0.74 | 1.04 | 0.52 | 0.51 | 0 | 0.86 | 1.10 | 4.17 | 0.03 | 3.90 |
| 5.65 | 0.77 | 0.90 | 0.76 | 0.75 | 0 | 0.81 | 0.83 | 0.68 | 0.56 | 0.73 |
| 5.75 | 0.87 | 0.96 | 1.04 | 1.03 | 0 | 1.34 | 1.31 | 0.04 | 3.99 | 0.03 |
| 5.85 | 0.94 | 0.94 | 1.26 | 1.23 | 0 | 1.28 | 1.37 | 0 | 7.47 | 0 |
| 5.95 | 0.87 | 0.78 | 1.30 | 1.29 | 0 | 1.14 | 1.07 | 0 | 7.54 | 0 |

At 675 K:

| r (Å) | O–O | O–S | O–Cr | O–Ga | S–S | S–Cr | S–Ga | Cr–Cr | Cr–Ga | Ga–Ga |
| --- | --- | --- | --- | --- | --- | --- | --- | --- | --- | --- |
| 1.35 | 0 | 0.56 | 0 | 0 | 0 | 0 | 0 | 0 | 0 | 0 |
| 1.45 | 0 | 20.37 | 0 | 0 | 0 | 0 | 0 | 0 | 0 | 0 |
| 1.55 | 0 | 4.81 | 0 | 0 | 0 | 0 | 0 | 0 | 0 | 0 |
| 1.65 | 0 | 0.01 | 0 | 0 | 0 | 0 | 0 | 0 | 0 | 0 |
| 1.75 | 0 | 0 | 0.12 | 0.44 | 0 | 0 | 0 | 0 | 0 | 0 |
| 1.85 | 0 | 0 | 3.42 | 5.61 | 0 | 0 | 0 | 0 | 0 | 0 |
| 1.95 | 0 | 0 | 10.73 | 9.52 | 0 | 0 | 0 | 0 | 0 | 0 |
| 2.05 | 0 | 0 | 5.91 | 4.95 | 0 | 0 | 0 | 0 | 0 | 0 |
| 2.15 | 0.02 | 0 | 1.10 | 1.05 | 0 | 0 | 0 | 0 | 0 | 0 |
| 2.25 | 0.68 | 0 | 0.11 | 0.16 | 0 | 0 | 0 | 0 | 0 | 0 |
| 2.35 | 3.30 | 0 | 0 | 0.03 | 0 | 0 | 0 | 0 | 0 | 0 |
| 2.45 | 3.10 | 0 | 0 | 0 | 0 | 0 | 0 | 0 | 0 | 0 |
| 2.55 | 1.39 | 0 | 0 | 0 | 0 | 0 | 0 | 0 | 0 | 0 |
| 2.65 | 1.52 | 0 | 0 | 0 | 0 | 0 | 0 | 0 | 0 | 0 |
| 2.75 | 1.82 | 0 | 0 | 0 | 0 | 0 | 0 | 0 | 0 | 0 |
| 2.85 | 1.62 | 0.03 | 0 | 0 | 0 | 0.01 | 0.02 | 0 | 0 | 0 |
| 2.95 | 1.16 | 0.10 | 0.01 | 0.01 | 0 | 0.13 | 0.24 | 0 | 0 | 0 |
| 3.05 | 0.79 | 0.26 | 0.03 | 0.04 | 0 | 1.91 | 3.10 | 0 | 0 | 0 |
| 3.15 | 0.63 | 0.52 | 0.13 | 0.10 | 0 | 8.00 | 8.89 | 0 | 0 | 0 |
| 3.25 | 0.64 | 0.88 | 0.30 | 0.35 | 0 | 11.89 | 11.09 | 0 | 0 | 0 |
| 3.35 | 0.65 | 1.17 | 0.54 | 0.63 | 0 | 7.31 | 6.23 | 0 | 0 | 0 |
| 3.45 | 0.69 | 1.38 | 0.96 | 1.02 | 0 | 2.09 | 1.87 | 0 | 0 | 0 |
| 3.55 | 0.67 | 1.66 | 1.29 | 1.31 | 0 | 0.21 | 0.33 | 0 | 0 | 0 |
| 3.65 | 0.63 | 1.89 | 1.57 | 1.48 | 0 | 0 | 0.04 | 0 | 0 | 0 |
| 3.75 | 0.66 | 1.66 | 1.62 | 1.69 | 0.01 | 0 | 0.01 | 0 | 0 | 0 |
| 3.85 | 0.89 | 1.48 | 1.67 | 1.58 | 0.23 | 0 | 0 | 0 | 0 | 0 |
| 3.95 | 0.92 | 1.41 | 1.47 | 1.58 | 1.17 | 0 | 0 | 0 | 0 | 0 |
| 4.05 | 0.80 | 1.45 | 1.47 | 1.52 | 2.37 | 0 | 0 | 0 | 0 | 0 |
| 4.15 | 0.74 | 1.50 | 1.69 | 1.83 | 2.18 | 0 | 0 | 0 | 0 | 0 |
| 4.25 | 0.68 | 1.37 | 2.00 | 1.87 | 1.65 | 0 | 0 | 0.14 | 0 | 0.30 |
| 4.35 | 0.77 | 1.09 | 1.53 | 1.38 | 2.43 | 0 | 0 | 1.27 | 0 | 1.04 |
| 4.45 | 0.95 | 0.90 | 0.79 | 0.76 | 2.66 | 0 | 0 | 2.48 | 0.31 | 2.02 |
| 4.55 | 1.23 | 0.81 | 0.48 | 0.48 | 2.80 | 0 | 0 | 2.88 | 1.49 | 2.76 |
| 4.65 | 1.60 | 0.79 | 0.46 | 0.47 | 3.21 | 0 | 0 | 1.14 | 4.04 | 1.51 |
| 4.75 | 1.77 | 0.80 | 0.54 | 0.50 | 2.63 | 0 | 0 | 0.21 | 6.84 | 0.41 |
| 4.85 | 1.72 | 0.73 | 0.54 | 0.55 | 2.14 | 0 | 0 | 0.09 | 5.78 | 0.11 |
| 4.95 | 1.50 | 0.74 | 0.62 | 0.62 | 2.63 | 0 | 0.01 | 0 | 2.63 | 0.02 |
| 5.05 | 1.17 | 0.99 | 0.78 | 0.71 | 2.85 | 0.03 | 0.05 | 0.03 | 0.69 | 0.03 |
| 5.15 | 0.97 | 1.36 | 0.89 | 0.87 | 1.71 | 0.23 | 0.22 | 0.20 | 0.10 | 0.45 |
| 5.25 | 0.88 | 1.46 | 0.89 | 0.89 | 0.61 | 0.70 | 0.69 | 1.20 | 0.02 | 1.61 |
| 5.35 | 0.80 | 1.29 | 0.80 | 0.80 | 0.12 | 1.37 | 1.28 | 3.40 | 0 | 3.46 |
| 5.45 | 0.77 | 1.16 | 0.67 | 0.71 | 0.01 | 1.70 | 1.56 | 5.44 | 0.02 | 4.80 |
| 5.55 | 0.74 | 1.06 | 0.68 | 0.70 | 0 | 1.45 | 1.51 | 4.17 | 0.16 | 4.05 |
| 5.65 | 0.74 | 0.94 | 0.79 | 0.80 | 0 | 1.19 | 1.30 | 1.82 | 1.05 | 1.74 |
| 5.75 | 0.81 | 0.86 | 0.96 | 0.93 | 0 | 1.18 | 1.27 | 0.39 | 3.24 | 0.53 |
| 5.85 | 0.88 | 0.88 | 1.14 | 1.11 | 0 | 1.27 | 1.19 | 0.06 | 6.06 | 0.09 |
| 5.95 | 0.94 | 0.90 | 1.21 | 1.24 | 0 | 1.14 | 1.05 | 0 | 7.45 | 0.01 |

At 1050 K:

| r (Å) | O–O | O–S | O–Cr | O–Ga | S–S | S–Cr | S–Ga | Cr–Cr | Cr–Ga | Ga–Ga |
| --- | --- | --- | --- | --- | --- | --- | --- | --- | --- | --- |
| 1.35 | 0 | 1.14 | 0 | 0 | 0 | 0 | 0 | 0 | 0 | 0 |
| 1.45 | 0 | 18.29 | 0 | 0 | 0 | 0 | 0 | 0 | 0 | 0 |
| 1.55 | 0 | 6.54 | 0 | 0 | 0 | 0 | 0 | 0 | 0 | 0 |
| 1.65 | 0 | 0.13 | 0.01 | 0.04 | 0 | 0 | 0 | 0 | 0 | 0 |
| 1.75 | 0 | 0 | 0.33 | 1.08 | 0 | 0 | 0 | 0 | 0 | 0 |
| 1.85 | 0 | 0 | 4.20 | 5.39 | 0 | 0 | 0 | 0 | 0 | 0 |
| 1.95 | 0 | 0 | 8.75 | 8.17 | 0 | 0 | 0 | 0 | 0 | 0 |
| 2.05 | 0 | 0 | 5.88 | 5.01 | 0 | 0 | 0 | 0 | 0 | 0 |
| 2.15 | 0.08 | 0 | 1.93 | 1.63 | 0 | 0 | 0 | 0 | 0 | 0 |
| 2.25 | 0.95 | 0 | 0.41 | 0.48 | 0 | 0 | 0 | 0 | 0 | 0 |
| 2.35 | 2.94 | 0 | 0.07 | 0.12 | 0 | 0 | 0 | 0 | 0 | 0 |
| 2.45 | 3.12 | 0 | 0.02 | 0.05 | 0 | 0 | 0 | 0 | 0 | 0 |
| 2.55 | 1.70 | 0 | 0 | 0.01 | 0 | 0 | 0 | 0 | 0 | 0 |
| 2.65 | 1.51 | 0 | 0 | 0.01 | 0 | 0 | 0 | 0 | 0 | 0 |
| 2.75 | 1.58 | 0.01 | 0 | 0 | 0 | 0 | 0 | 0 | 0 | 0 |
| 2.85 | 1.44 | 0.04 | 0 | 0 | 0 | 0.03 | 0.03 | 0 | 0 | 0 |
| 2.95 | 1.13 | 0.11 | 0.02 | 0.02 | 0 | 0.31 | 0.63 | 0 | 0 | 0 |
| 3.05 | 0.83 | 0.24 | 0.05 | 0.06 | 0 | 2.02 | 2.95 | 0 | 0 | 0 |
| 3.15 | 0.65 | 0.48 | 0.13 | 0.16 | 0 | 6.34 | 7.22 | 0 | 0 | 0 |
| 3.25 | 0.58 | 0.83 | 0.28 | 0.34 | 0 | 10.29 | 9.85 | 0 | 0 | 0 |
| 3.35 | 0.56 | 1.05 | 0.55 | 0.54 | 0 | 8.41 | 6.98 | 0 | 0 | 0 |
| 3.45 | 0.56 | 1.25 | 0.76 | 0.87 | 0 | 3.28 | 3.07 | 0 | 0 | 0 |
| 3.55 | 0.62 | 1.48 | 1.10 | 1.17 | 0 | 0.90 | 0.94 | 0 | 0 | 0 |
| 3.65 | 0.65 | 1.58 | 1.33 | 1.36 | 0.01 | 0.11 | 0.22 | 0 | 0 | 0 |
| 3.75 | 0.77 | 1.72 | 1.46 | 1.46 | 0.03 | 0.01 | 0.06 | 0 | 0 | 0 |
| 3.85 | 0.91 | 1.74 | 1.56 | 1.58 | 0.23 | 0 | 0.01 | 0 | 0 | 0 |
| 3.95 | 0.96 | 1.67 | 1.62 | 1.72 | 0.85 | 0 | 0.01 | 0 | 0 | 0 |
| 4.05 | 0.89 | 1.62 | 1.83 | 1.79 | 1.69 | 0 | 0 | 0.03 | 0 | 0.03 |
| 4.15 | 0.84 | 1.48 | 1.94 | 1.97 | 2.35 | 0 | 0 | 0.10 | 0 | 0.12 |
| 4.25 | 0.85 | 1.31 | 1.88 | 1.77 | 2.42 | 0 | 0 | 0.30 | 0.01 | 0.54 |
| 4.35 | 0.93 | 1.09 | 1.39 | 1.30 | 2.72 | 0 | 0 | 1.34 | 0.06 | 1.41 |
| 4.45 | 1.05 | 0.95 | 0.85 | 0.73 | 2.74 | 0 | 0 | 2.44 | 0.39 | 1.87 |
| 4.55 | 1.22 | 0.84 | 0.51 | 0.50 | 2.79 | 0 | 0 | 2.26 | 1.07 | 2.11 |
| 4.65 | 1.40 | 0.77 | 0.52 | 0.49 | 2.70 | 0 | 0 | 1.42 | 2.83 | 1.24 |
| 4.75 | 1.56 | 0.78 | 0.55 | 0.58 | 2.36 | 0 | 0 | 0.32 | 4.72 | 0.74 |
| 4.85 | 1.57 | 0.73 | 0.62 | 0.63 | 1.93 | 0 | 0 | 0.16 | 5.16 | 0.18 |
| 4.95 | 1.46 | 0.78 | 0.71 | 0.70 | 2.17 | 0.02 | 0.04 | 0 | 4.11 | 0.16 |
| 5.05 | 1.27 | 0.97 | 0.71 | 0.72 | 2.41 | 0.10 | 0.10 | 0.15 | 2.31 | 0.08 |
| 5.15 | 1.06 | 1.25 | 0.78 | 0.76 | 2.07 | 0.22 | 0.27 | 0.45 | 0.88 | 0.45 |
| 5.25 | 0.90 | 1.39 | 0.83 | 0.82 | 1.28 | 0.54 | 0.56 | 1.46 | 0.19 | 1.68 |
| 5.35 | 0.78 | 1.33 | 0.87 | 0.86 | 0.59 | 1.08 | 0.95 | 2.65 | 0.04 | 2.79 |
| 5.45 | 0.74 | 1.25 | 0.85 | 0.85 | 0.21 | 1.35 | 1.32 | 4.20 | 0.06 | 4.19 |
| 5.55 | 0.71 | 1.08 | 0.81 | 0.87 | 0.04 | 1.54 | 1.52 | 3.62 | 0.22 | 3.34 |
| 5.65 | 0.74 | 0.95 | 0.88 | 0.88 | 0.01 | 1.65 | 1.54 | 2.70 | 1.07 | 2.52 |
| 5.75 | 0.77 | 0.86 | 0.93 | 0.97 | 0 | 1.50 | 1.55 | 1.17 | 2.64 | 1.13 |
| 5.85 | 0.85 | 0.88 | 1.05 | 1.02 | 0 | 1.20 | 1.28 | 0.36 | 5.11 | 0.50 |
| 5.95 | 0.92 | 0.88 | 1.08 | 1.08 | 0.01 | 0.99 | 0.93 | 0.08 | 6.70 | 0.13 |

At 1425 K:

| r (Å) | O–O | O–S | O–Cr | O–Ga | S–S | S–Cr | S–Ga | Cr–Cr | Cr–Ga | Ga–Ga |
| --- | --- | --- | --- | --- | --- | --- | --- | --- | --- | --- |
| 1.35 | 0 | 1.88 | 0 | 0 | 0 | 0 | 0 | 0 | 0 | 0 |
| 1.45 | 0 | 16.55 | 0 | 0 | 0 | 0 | 0 | 0 | 0 | 0 |
| 1.55 | 0 | 7.49 | 0 | 0 | 0 | 0 | 0 | 0 | 0 | 0 |
| 1.65 | 0 | 0.44 | 0.01 | 0.08 | 0 | 0 | 0 | 0 | 0 | 0 |
| 1.75 | 0 | 0 | 0.61 | 1.70 | 0 | 0 | 0 | 0 | 0 | 0 |
| 1.85 | 0 | 0 | 4.41 | 5.32 | 0 | 0 | 0 | 0 | 0 | 0 |
| 1.95 | 0 | 0 | 7.65 | 6.89 | 0 | 0 | 0 | 0 | 0 | 0 |
| 2.05 | 0.01 | 0 | 5.48 | 4.49 | 0 | 0 | 0 | 0 | 0 | 0 |
| 2.15 | 0.17 | 0 | 2.42 | 2.08 | 0 | 0 | 0 | 0 | 0 | 0 |
| 2.25 | 1.18 | 0 | 0.83 | 0.92 | 0 | 0 | 0 | 0 | 0 | 0 |
| 2.35 | 2.78 | 0 | 0.21 | 0.30 | 0 | 0 | 0 | 0 | 0 | 0 |
| 2.45 | 2.96 | 0 | 0.05 | 0.13 | 0 | 0 | 0 | 0 | 0 | 0 |
| 2.55 | 1.94 | 0 | 0.01 | 0.05 | 0 | 0 | 0 | 0 | 0 | 0 |
| 2.65 | 1.46 | 0 | 0 | 0.03 | 0 | 0 | 0 | 0 | 0 | 0 |
| 2.75 | 1.45 | 0.02 | 0 | 0.04 | 0 | 0 | 0.01 | 0 | 0 | 0 |
| 2.85 | 1.32 | 0.05 | 0.02 | 0.04 | 0 | 0.04 | 0.18 | 0 | 0 | 0 |
| 2.95 | 1.07 | 0.14 | 0.04 | 0.05 | 0 | 0.57 | 1.01 | 0 | 0 | 0 |
| 3.05 | 0.89 | 0.28 | 0.09 | 0.11 | 0 | 2.38 | 3.06 | 0 | 0 | 0 |
| 3.15 | 0.68 | 0.50 | 0.20 | 0.21 | 0 | 5.59 | 6.31 | 0 | 0 | 0 |
| 3.25 | 0.56 | 0.76 | 0.31 | 0.37 | 0 | 8.81 | 8.51 | 0 | 0 | 0 |
| 3.35 | 0.54 | 0.97 | 0.53 | 0.57 | 0 | 8.02 | 6.77 | 0 | 0 | 0 |
| 3.45 | 0.51 | 1.08 | 0.69 | 0.76 | 0 | 4.36 | 3.50 | 0 | 0 | 0 |
| 3.55 | 0.54 | 1.31 | 0.96 | 0.95 | 0 | 1.48 | 1.69 | 0 | 0 | 0 |
| 3.65 | 0.63 | 1.48 | 1.20 | 1.20 | 0.02 | 0.40 | 0.66 | 0 | 0 | 0 |
| 3.75 | 0.77 | 1.61 | 1.33 | 1.37 | 0.09 | 0.14 | 0.25 | 0 | 0 | 0 |
| 3.85 | 0.91 | 1.79 | 1.42 | 1.47 | 0.30 | 0.01 | 0.08 | 0 | 0 | 0 |
| 3.95 | 0.98 | 1.85 | 1.69 | 1.67 | 0.70 | 0 | 0.02 | 0.03 | 0 | 0.03 |
| 4.05 | 0.96 | 1.75 | 1.92 | 1.93 | 1.42 | 0 | 0.01 | 0.08 | 0 | 0.13 |
| 4.15 | 0.94 | 1.58 | 2.12 | 2.02 | 2.00 | 0 | 0.01 | 0.25 | 0.01 | 0.37 |
| 4.25 | 0.99 | 1.35 | 1.87 | 1.78 | 2.74 | 0 | 0 | 0.88 | 0.01 | 0.76 |
| 4.35 | 1.02 | 1.09 | 1.39 | 1.29 | 3.04 | 0 | 0 | 1.57 | 0.18 | 1.54 |
| 4.45 | 1.14 | 0.95 | 0.87 | 0.84 | 2.95 | 0 | 0 | 1.72 | 0.50 | 1.57 |
| 4.55 | 1.25 | 0.87 | 0.61 | 0.60 | 2.59 | 0 | 0 | 1.91 | 1.08 | 1.46 |
| 4.65 | 1.37 | 0.77 | 0.50 | 0.52 | 2.49 | 0 | 0 | 1.26 | 2.31 | 1.43 |
| 4.75 | 1.41 | 0.74 | 0.53 | 0.60 | 2.17 | 0 | 0.01 | 0.67 | 3.60 | 0.78 |
| 4.85 | 1.44 | 0.74 | 0.61 | 0.62 | 2.05 | 0.01 | 0.03 | 0.11 | 4.18 | 0.31 |
| 4.95 | 1.37 | 0.82 | 0.69 | 0.64 | 1.96 | 0.06 | 0.05 | 0.07 | 4.28 | 0.18 |
| 5.05 | 1.24 | 0.96 | 0.69 | 0.74 | 2.07 | 0.16 | 0.13 | 0.15 | 3.08 | 0.35 |
| 5.15 | 1.08 | 1.20 | 0.79 | 0.79 | 1.94 | 0.28 | 0.28 | 0.61 | 1.56 | 0.79 |
| 5.25 | 0.93 | 1.30 | 0.83 | 0.83 | 1.48 | 0.55 | 0.52 | 1.26 | 0.71 | 1.76 |
| 5.35 | 0.80 | 1.34 | 0.88 | 0.87 | 0.99 | 0.87 | 0.85 | 2.44 | 0.19 | 2.16 |
| 5.45 | 0.73 | 1.26 | 0.89 | 0.87 | 0.49 | 1.14 | 1.29 | 3.07 | 0.23 | 2.81 |
| 5.55 | 0.70 | 1.12 | 0.93 | 0.93 | 0.20 | 1.45 | 1.43 | 3.65 | 0.33 | 3.16 |
| 5.65 | 0.73 | 0.98 | 0.98 | 0.95 | 0.05 | 1.56 | 1.44 | 2.85 | 1.11 | 2.57 |
| 5.75 | 0.78 | 0.92 | 0.98 | 0.97 | 0.01 | 1.51 | 1.47 | 1.64 | 2.51 | 1.62 |
| 5.85 | 0.86 | 0.86 | 0.98 | 1.01 | 0.01 | 1.29 | 1.31 | 0.83 | 4.45 | 0.86 |
| 5.95 | 0.93 | 0.85 | 1.01 | 1.01 | 0.01 | 1.06 | 1.10 | 0.32 | 6.05 | 0.50 |

At 1800 K:

| r (Å) | O–O | O–S | O–Cr | O–Ga | S–S | S–Cr | S–Ga | Cr–Cr | Cr–Ga | Ga–Ga |
| --- | --- | --- | --- | --- | --- | --- | --- | --- | --- | --- |
| 1.35 | 0 | 2.40 | 0 | 0 | 0 | 0 | 0 | 0 | 0 | 0 |
| 1.45 | 0 | 14.98 | 0 | 0 | 0 | 0 | 0 | 0 | 0 | 0 |
| 1.55 | 0 | 8.16 | 0 | 0 | 0 | 0 | 0 | 0 | 0 | 0 |
| 1.65 | 0 | 0.92 | 0.03 | 0.21 | 0 | 0 | 0 | 0 | 0 | 0 |
| 1.75 | 0 | 0.04 | 0.96 | 2.19 | 0 | 0 | 0 | 0 | 0 | 0 |
| 1.85 | 0 | 0 | 4.51 | 4.75 | 0 | 0 | 0 | 0 | 0 | 0 |
| 1.95 | 0 | 0 | 6.77 | 5.88 | 0 | 0 | 0 | 0 | 0 | 0 |
| 2.05 | 0.03 | 0 | 4.97 | 4.30 | 0 | 0 | 0 | 0 | 0 | 0 |
| 2.15 | 0.27 | 0 | 2.61 | 2.43 | 0 | 0 | 0 | 0 | 0 | 0 |
| 2.25 | 1.23 | 0 | 1.13 | 1.17 | 0 | 0 | 0 | 0 | 0 | 0 |
| 2.35 | 2.65 | 0 | 0.44 | 0.48 | 0 | 0 | 0 | 0 | 0 | 0 |
| 2.45 | 2.81 | 0 | 0.17 | 0.26 | 0 | 0 | 0 | 0 | 0 | 0 |
| 2.55 | 2.05 | 0 | 0.07 | 0.13 | 0 | 0 | 0 | 0 | 0 | 0 |
| 2.65 | 1.48 | 0.01 | 0.03 | 0.07 | 0 | 0 | 0 | 0 | 0 | 0 |
| 2.75 | 1.33 | 0.02 | 0.01 | 0.03 | 0 | 0.01 | 0.03 | 0 | 0 | 0 |
| 2.85 | 1.27 | 0.07 | 0.03 | 0.05 | 0 | 0.12 | 0.28 | 0 | 0 | 0 |
| 2.95 | 1.06 | 0.14 | 0.05 | 0.08 | 0 | 0.64 | 1.20 | 0 | 0 | 0 |
| 3.05 | 0.89 | 0.29 | 0.12 | 0.13 | 0 | 2.41 | 3.18 | 0 | 0 | 0 |
| 3.15 | 0.74 | 0.49 | 0.17 | 0.28 | 0 | 5.61 | 5.71 | 0 | 0 | 0 |
| 3.25 | 0.63 | 0.76 | 0.33 | 0.41 | 0 | 8.07 | 7.18 | 0 | 0 | 0 |
| 3.35 | 0.56 | 0.92 | 0.52 | 0.58 | 0 | 7.58 | 6.55 | 0 | 0 | 0 |
| 3.45 | 0.54 | 1.08 | 0.74 | 0.71 | 0 | 4.42 | 4.10 | 0 | 0 | 0 |
| 3.55 | 0.59 | 1.27 | 0.95 | 0.91 | 0 | 2.02 | 2.21 | 0 | 0 | 0 |
| 3.65 | 0.65 | 1.43 | 1.12 | 1.08 | 0.01 | 0.72 | 0.90 | 0 | 0 | 0 |
| 3.75 | 0.76 | 1.60 | 1.29 | 1.30 | 0.10 | 0.22 | 0.46 | 0 | 0 | 0 |
| 3.85 | 0.87 | 1.76 | 1.43 | 1.48 | 0.28 | 0.13 | 0.17 | 0 | 0 | 0 |
| 3.95 | 0.91 | 1.76 | 1.62 | 1.65 | 0.77 | 0.01 | 0.05 | 0.03 | 0 | 0.11 |
| 4.05 | 0.97 | 1.73 | 1.91 | 1.90 | 1.38 | 0.01 | 0.04 | 0.11 | 0 | 0.16 |
| 4.15 | 0.97 | 1.55 | 1.99 | 1.97 | 2.00 | 0 | 0.03 | 0.40 | 0.05 | 0.43 |
| 4.25 | 0.99 | 1.37 | 1.79 | 1.65 | 2.46 | 0 | 0.02 | 0.91 | 0.11 | 0.70 |
| 4.35 | 1.06 | 1.19 | 1.47 | 1.33 | 2.85 | 0 | 0 | 1.08 | 0.25 | 1.42 |
| 4.45 | 1.13 | 0.98 | 0.97 | 0.99 | 2.95 | 0 | 0 | 1.74 | 0.57 | 1.30 |
| 4.55 | 1.25 | 0.87 | 0.69 | 0.71 | 2.77 | 0 | 0.01 | 1.64 | 1.17 | 1.56 |
| 4.65 | 1.32 | 0.80 | 0.55 | 0.62 | 2.37 | 0 | 0 | 1.49 | 2.20 | 1.25 |
| 4.75 | 1.38 | 0.77 | 0.59 | 0.57 | 2.33 | 0.01 | 0.01 | 0.64 | 3.17 | 0.79 |
| 4.85 | 1.38 | 0.76 | 0.58 | 0.61 | 2.02 | 0.03 | 0.04 | 0.37 | 3.53 | 0.52 |
| 4.95 | 1.32 | 0.82 | 0.69 | 0.73 | 1.90 | 0.05 | 0.11 | 0.27 | 3.86 | 0.51 |
| 5.05 | 1.24 | 0.98 | 0.69 | 0.73 | 1.98 | 0.14 | 0.18 | 0.34 | 2.98 | 0.53 |
| 5.15 | 1.11 | 1.13 | 0.76 | 0.74 | 1.88 | 0.31 | 0.30 | 0.53 | 1.90 | 1.10 |
| 5.25 | 0.97 | 1.27 | 0.82 | 0.78 | 1.49 | 0.54 | 0.62 | 1.39 | 1.11 | 1.45 |
| 5.35 | 0.83 | 1.33 | 0.87 | 0.83 | 1.16 | 0.85 | 0.89 | 2.23 | 0.65 | 1.99 |
| 5.45 | 0.77 | 1.26 | 0.89 | 0.85 | 0.65 | 1.07 | 1.01 | 2.84 | 0.40 | 2.54 |
| 5.55 | 0.75 | 1.13 | 0.93 | 0.91 | 0.31 | 1.47 | 1.26 | 3.09 | 0.66 | 2.66 |
| 5.65 | 0.76 | 1.02 | 0.93 | 0.99 | 0.13 | 1.40 | 1.38 | 2.47 | 1.28 | 2.05 |
| 5.75 | 0.79 | 0.94 | 0.98 | 0.91 | 0.05 | 1.45 | 1.41 | 2.03 | 2.40 | 1.78 |
| 5.85 | 0.84 | 0.88 | 0.99 | 1.03 | 0.01 | 1.27 | 1.26 | 1.04 | 4.08 | 1.35 |
| 5.95 | 0.90 | 0.88 | 0.99 | 1.05 | 0.02 | 1.15 | 1.22 | 0.61 | 5.19 | 0.75 |

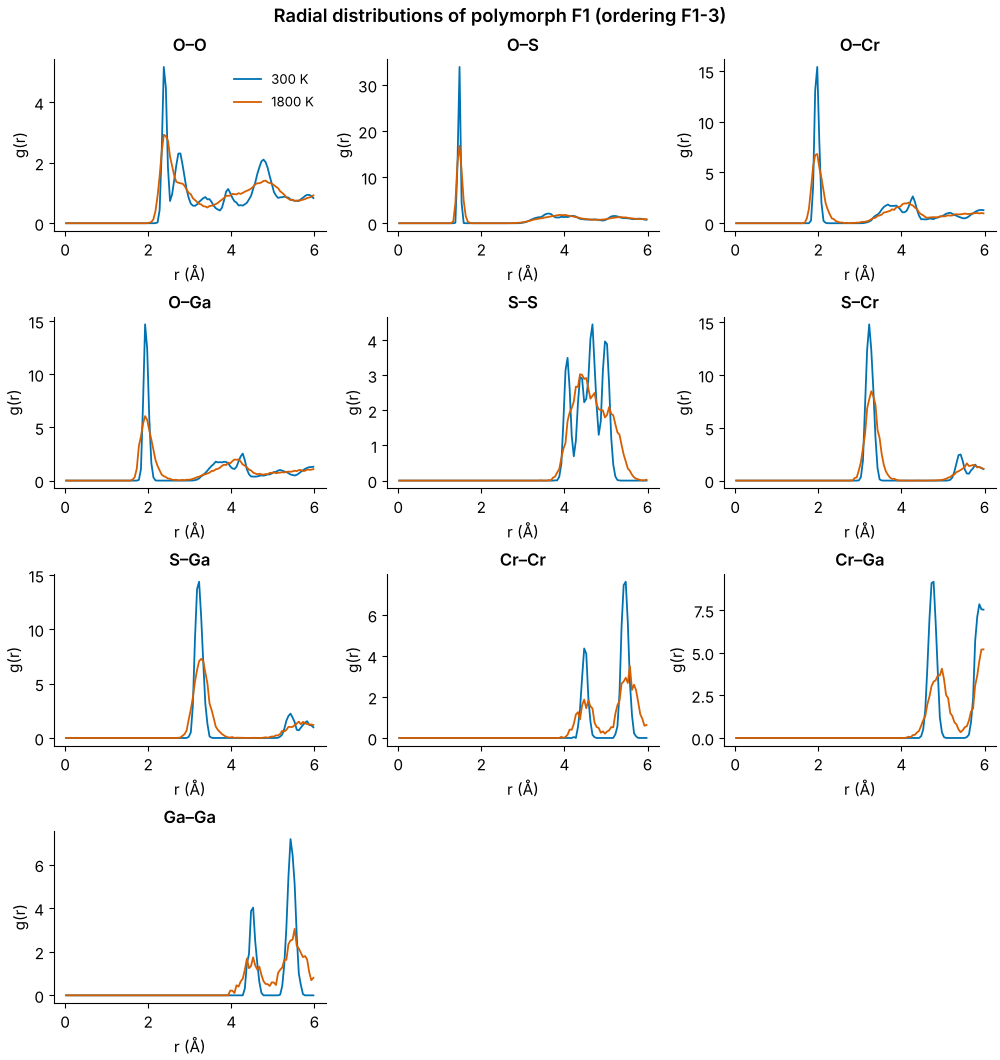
The radial distribution of each pair of elements in polymorph F1 (ordering F1-3), at 300 and 1800 K.

The number of neighbours is the integral of 4πr²ρ g(r) out to the minimum after the first peak, on the finer steps. A peak under 0.8 doesn't count, and a pair is left out unless g(r), smoothed, then falls to under 1 and under 0.6 of the peak within the range gathered.

| T (K) | Pair | Peak (Å) | Height | Minimum (Å) | Of the second round the first | Of the first round the second |
| --- | --- | --- | --- | --- | --- | --- |
| 675 | O–O | 2.38 | 4.0 | 3.25 | 8.18 | 8.18 |
| 1050 | O–O | 2.43 | 3.5 | 3.40 | 8.62 | 8.62 |
| 1425 | O–O | 2.43 | 3.1 | 3.45 | 8.63 | 8.63 |
| 1800 | O–O | 2.38 | 2.9 | 3.45 | 8.54 | 8.54 |
| 300 | O–S | 1.48 | 33.9 | 1.75 | 1.00 | 4.00 |
| 675 | O–S | 1.48 | 25.9 | 1.80 | 1.00 | 4.00 |
| 1050 | O–S | 1.48 | 21.7 | 1.90 | 1.00 | 4.00 |
| 1425 | O–S | 1.48 | 18.8 | 1.90 | 1.00 | 4.00 |
| 1800 | O–S | 1.48 | 16.8 | 1.95 | 1.00 | 4.00 |
| 300 | O–Cr | 1.98 | 15.4 | 2.35 | 0.50 | 6.00 |
| 675 | O–Cr | 1.98 | 11.2 | 2.45 | 0.50 | 6.00 |
| 1050 | O–Cr | 1.98 | 9.4 | 2.60 | 0.50 | 6.00 |
| 1425 | O–Cr | 1.98 | 7.9 | 2.70 | 0.50 | 6.00 |
| 1800 | O–Cr | 1.98 | 6.8 | 2.80 | 0.50 | 6.00 |
| 300 | O–Ga | 1.93 | 14.7 | 2.35 | 0.50 | 6.00 |
| 675 | O–Ga | 1.93 | 9.8 | 2.55 | 0.50 | 6.00 |
| 1050 | O–Ga | 1.93 | 8.6 | 2.80 | 0.50 | 6.00 |
| 1425 | O–Ga | 1.93 | 7.1 | 2.70 | 0.50 | 5.98 |
| 1800 | O–Ga | 1.93 | 6.1 | 2.80 | 0.50 | 5.99 |
| 1050 | S–S | 4.38 | 2.8 | 5.80 | 12.00 | 12.00 |
| 1425 | S–S | 4.38 | 3.2 | 5.85 | 12.00 | 12.00 |
| 300 | S–Cr | 3.23 | 14.8 | 3.70 | 2.00 | 6.00 |
| 675 | S–Cr | 3.23 | 12.3 | 3.75 | 2.00 | 6.00 |
| 1050 | S–Cr | 3.28 | 10.7 | 3.95 | 2.00 | 6.00 |
| 1425 | S–Cr | 3.28 | 9.2 | 4.30 | 2.00 | 6.00 |
| 1800 | S–Cr | 3.28 | 8.5 | 4.25 | 2.00 | 6.00 |
| 300 | S–Ga | 3.23 | 14.4 | 3.70 | 2.00 | 6.00 |
| 675 | S–Ga | 3.23 | 11.6 | 3.90 | 2.00 | 6.00 |
| 1050 | S–Ga | 3.28 | 10.1 | 4.15 | 2.00 | 6.00 |
| 1425 | S–Ga | 3.28 | 8.7 | 4.40 | 2.00 | 6.00 |
| 1800 | S–Ga | 3.28 | 7.3 | 4.45 | 2.00 | 6.00 |
| 300 | Cr–Cr | 4.48 | 4.4 | 4.90 | 1.00 | 1.00 |
| 675 | Cr–Cr | 4.53 | 3.0 | 5.00 | 1.00 | 1.00 |
| 1050 | Cr–Cr | 4.48 | 2.8 | 5.00 | 1.00 | 1.00 |
| 1425 | Cr–Cr | 4.53 | 2.1 | 5.00 | 1.00 | 1.00 |
| 1800 | Cr–Cr | 4.48 | 1.9 | 5.00 | 1.01 | 1.01 |
| 300 | Cr–Ga | 4.78 | 9.2 | 5.20 | 3.00 | 3.00 |
| 675 | Cr–Ga | 4.78 | 7.1 | 5.35 | 3.00 | 3.00 |
| 1050 | Cr–Ga | 4.83 | 5.5 | 5.45 | 3.00 | 3.00 |
| 1425 | Cr–Ga | 4.93 | 4.7 | 5.45 | 3.01 | 3.01 |
| 1800 | Cr–Ga | 4.98 | 4.1 | 5.45 | 2.99 | 2.99 |
| 300 | Ga–Ga | 4.53 | 4.0 | 4.90 | 1.00 | 1.00 |
| 675 | Ga–Ga | 4.53 | 2.8 | 5.00 | 1.00 | 1.00 |
| 1050 | Ga–Ga | 4.58 | 2.2 | 5.00 | 1.01 | 1.01 |
| 1425 | Ga–Ga | 4.38 | 1.9 | 4.95 | 0.99 | 0.99 |
| 1800 | Ga–Ga | 4.53 | 1.7 | 4.95 | 0.98 | 0.98 |

#### Vibrational spectra

Each element's spectrum is the power of the Fourier transform of its velocities, in overlapping windows of 4 ps, with the frequencies corrected for the time step. For comparison the 816 harmonic modes of the same box were found at 0 K by finite displacements, up to 39.8 THz, and none is imaginary beyond 0.3i THz. The difference between the two is from expansion and anharmonic motion.

The spectrum of O in 1/THz, smoothed by a Gaussian of σ = 0.45 THz, up to 45.4 THz and without the empty rows:

| THz | Harmonic | 300 K | 675 K | 1050 K | 1425 K | 1800 K |
| --- | --- | --- | --- | --- | --- | --- |
| 0.38 | 0.002 | 0.000 | 0.000 | 0.001 | 0.003 | 0.002 |
| 1.12 | 0.004 | 0.004 | 0.004 | 0.009 | 0.012 | 0.011 |
| 1.88 | 0.022 | 0.024 | 0.021 | 0.029 | 0.030 | 0.031 |
| 2.62 | 0.037 | 0.039 | 0.040 | 0.046 | 0.047 | 0.049 |
| 3.38 | 0.049 | 0.051 | 0.051 | 0.055 | 0.054 | 0.057 |
| 4.12 | 0.047 | 0.049 | 0.049 | 0.054 | 0.056 | 0.063 |
| 4.88 | 0.043 | 0.051 | 0.052 | 0.059 | 0.065 | 0.070 |
| 5.62 | 0.059 | 0.065 | 0.067 | 0.071 | 0.070 | 0.071 |
| 6.38 | 0.070 | 0.069 | 0.072 | 0.063 | 0.059 | 0.057 |
| 7.12 | 0.050 | 0.054 | 0.055 | 0.046 | 0.043 | 0.041 |
| 7.88 | 0.045 | 0.045 | 0.044 | 0.037 | 0.034 | 0.032 |
| 8.62 | 0.042 | 0.040 | 0.039 | 0.032 | 0.029 | 0.027 |
| 9.38 | 0.041 | 0.036 | 0.030 | 0.027 | 0.025 | 0.023 |
| 10.12 | 0.025 | 0.026 | 0.026 | 0.024 | 0.021 | 0.020 |
| 10.88 | 0.027 | 0.023 | 0.020 | 0.018 | 0.017 | 0.018 |
| 11.62 | 0.014 | 0.012 | 0.013 | 0.015 | 0.018 | 0.021 |
| 12.38 | 0.004 | 0.008 | 0.014 | 0.023 | 0.032 | 0.037 |
| 13.12 | 0.021 | 0.030 | 0.041 | 0.052 | 0.061 | 0.061 |
| 13.88 | 0.076 | 0.078 | 0.079 | 0.072 | 0.065 | 0.057 |
| 14.62 | 0.083 | 0.072 | 0.057 | 0.042 | 0.033 | 0.029 |
| 15.38 | 0.026 | 0.020 | 0.017 | 0.014 | 0.015 | 0.016 |
| 16.12 | 0.001 | 0.004 | 0.007 | 0.009 | 0.012 | 0.015 |
| 16.88 | 0.000 | 0.004 | 0.008 | 0.014 | 0.020 | 0.026 |
| 17.62 | 0.010 | 0.018 | 0.028 | 0.039 | 0.047 | 0.051 |
| 18.38 | 0.054 | 0.055 | 0.063 | 0.062 | 0.055 | 0.052 |
| 19.12 | 0.068 | 0.058 | 0.052 | 0.039 | 0.034 | 0.033 |
| 19.88 | 0.034 | 0.035 | 0.035 | 0.030 | 0.028 | 0.027 |
| 20.62 | 0.046 | 0.041 | 0.033 | 0.025 | 0.020 | 0.016 |
| 21.38 | 0.021 | 0.015 | 0.011 | 0.010 | 0.009 | 0.008 |
| 22.12 | 0.001 | 0.002 | 0.003 | 0.004 | 0.004 | 0.004 |
| 22.88 | 0.000 | 0.001 | 0.002 | 0.002 | 0.003 | 0.003 |
| 23.62 | 0.000 | 0.001 | 0.001 | 0.002 | 0.002 | 0.003 |
| 24.38 | 0.000 | 0.001 | 0.001 | 0.001 | 0.002 | 0.003 |
| 25.12 | 0.000 | 0.000 | 0.001 | 0.001 | 0.002 | 0.003 |
| 25.88 | 0.000 | 0.000 | 0.001 | 0.001 | 0.002 | 0.003 |
| 26.62 | 0.000 | 0.000 | 0.001 | 0.002 | 0.002 | 0.003 |
| 27.38 | 0.000 | 0.000 | 0.001 | 0.002 | 0.003 | 0.004 |
| 28.12 | 0.000 | 0.001 | 0.001 | 0.002 | 0.003 | 0.006 |
| 28.88 | 0.000 | 0.001 | 0.002 | 0.003 | 0.004 | 0.008 |
| 29.62 | 0.000 | 0.001 | 0.002 | 0.004 | 0.007 | 0.012 |
| 30.38 | 0.000 | 0.001 | 0.003 | 0.006 | 0.012 | 0.020 |
| 31.12 | 0.000 | 0.003 | 0.008 | 0.015 | 0.026 | 0.034 |
| 31.88 | 0.009 | 0.023 | 0.033 | 0.038 | 0.047 | 0.047 |
| 32.62 | 0.059 | 0.063 | 0.062 | 0.060 | 0.056 | 0.041 |
| 33.38 | 0.063 | 0.061 | 0.056 | 0.053 | 0.042 | 0.028 |
| 34.12 | 0.057 | 0.054 | 0.043 | 0.035 | 0.026 | 0.018 |
| 34.88 | 0.046 | 0.034 | 0.025 | 0.018 | 0.014 | 0.012 |
| 35.62 | 0.026 | 0.014 | 0.009 | 0.009 | 0.010 | 0.011 |
| 36.38 | 0.005 | 0.004 | 0.006 | 0.009 | 0.010 | 0.011 |
| 37.12 | 0.002 | 0.007 | 0.010 | 0.011 | 0.012 | 0.010 |
| 37.88 | 0.011 | 0.013 | 0.013 | 0.011 | 0.010 | 0.007 |
| 38.62 | 0.016 | 0.012 | 0.010 | 0.008 | 0.006 | 0.004 |
| 39.38 | 0.011 | 0.006 | 0.004 | 0.004 | 0.003 | 0.003 |
| 40.12 | 0.003 | 0.002 | 0.002 | 0.002 | 0.002 | 0.002 |
| 40.88 | 0.000 | 0.001 | 0.001 | 0.001 | 0.001 | 0.001 |
| 41.62 | 0.000 | 0.000 | 0.001 | 0.001 | 0.001 | 0.001 |
| 42.38 | 0.000 | 0.000 | 0.001 | 0.001 | 0.001 | 0.001 |
| 43.12 | 0.000 | 0.000 | 0.000 | 0.001 | 0.001 | 0.001 |
| 43.88 | 0.000 | 0.000 | 0.000 | 0.000 | 0.001 | 0.001 |
| 44.62 | 0.000 | 0.000 | 0.000 | 0.000 | 0.000 | 0.001 |

The spectrum of S in 1/THz, smoothed by a Gaussian of σ = 0.45 THz, up to 45.4 THz and without the empty rows:

| THz | Harmonic | 300 K | 675 K | 1050 K | 1425 K | 1800 K |
| --- | --- | --- | --- | --- | --- | --- |
| 0.38 | 0.003 | 0.000 | 0.000 | 0.001 | 0.001 | 0.001 |
| 1.12 | 0.003 | 0.003 | 0.003 | 0.006 | 0.007 | 0.008 |
| 1.88 | 0.016 | 0.020 | 0.016 | 0.021 | 0.021 | 0.023 |
| 2.62 | 0.034 | 0.036 | 0.037 | 0.038 | 0.037 | 0.039 |
| 3.38 | 0.047 | 0.049 | 0.047 | 0.047 | 0.042 | 0.044 |
| 4.12 | 0.040 | 0.042 | 0.042 | 0.043 | 0.043 | 0.048 |
| 4.88 | 0.038 | 0.044 | 0.043 | 0.044 | 0.048 | 0.051 |
| 5.62 | 0.046 | 0.050 | 0.046 | 0.047 | 0.047 | 0.048 |
| 6.38 | 0.040 | 0.039 | 0.038 | 0.037 | 0.037 | 0.038 |
| 7.12 | 0.023 | 0.026 | 0.029 | 0.028 | 0.029 | 0.029 |
| 7.88 | 0.021 | 0.024 | 0.027 | 0.025 | 0.024 | 0.023 |
| 8.62 | 0.027 | 0.028 | 0.030 | 0.024 | 0.020 | 0.019 |
| 9.38 | 0.033 | 0.029 | 0.023 | 0.019 | 0.016 | 0.015 |
| 10.12 | 0.018 | 0.017 | 0.015 | 0.014 | 0.012 | 0.011 |
| 10.88 | 0.014 | 0.012 | 0.011 | 0.009 | 0.008 | 0.007 |
| 11.62 | 0.008 | 0.006 | 0.006 | 0.005 | 0.005 | 0.005 |
| 12.38 | 0.002 | 0.003 | 0.003 | 0.004 | 0.004 | 0.004 |
| 13.12 | 0.003 | 0.004 | 0.004 | 0.004 | 0.005 | 0.005 |
| 13.88 | 0.007 | 0.006 | 0.005 | 0.005 | 0.005 | 0.005 |
| 14.62 | 0.006 | 0.005 | 0.004 | 0.004 | 0.004 | 0.005 |
| 15.38 | 0.002 | 0.002 | 0.003 | 0.004 | 0.005 | 0.006 |
| 16.12 | 0.000 | 0.002 | 0.004 | 0.006 | 0.009 | 0.011 |
| 16.88 | 0.000 | 0.004 | 0.009 | 0.017 | 0.026 | 0.033 |
| 17.62 | 0.018 | 0.027 | 0.042 | 0.059 | 0.073 | 0.079 |
| 18.38 | 0.088 | 0.087 | 0.100 | 0.100 | 0.092 | 0.087 |
| 19.12 | 0.101 | 0.088 | 0.081 | 0.066 | 0.060 | 0.059 |
| 19.88 | 0.050 | 0.054 | 0.056 | 0.051 | 0.048 | 0.046 |
| 20.62 | 0.069 | 0.062 | 0.051 | 0.040 | 0.032 | 0.026 |
| 21.38 | 0.031 | 0.022 | 0.017 | 0.015 | 0.014 | 0.013 |
| 22.12 | 0.001 | 0.003 | 0.005 | 0.006 | 0.007 | 0.008 |
| 22.88 | 0.000 | 0.002 | 0.003 | 0.004 | 0.005 | 0.006 |
| 23.62 | 0.000 | 0.001 | 0.003 | 0.003 | 0.004 | 0.006 |
| 24.38 | 0.000 | 0.001 | 0.002 | 0.003 | 0.004 | 0.005 |
| 25.12 | 0.000 | 0.001 | 0.002 | 0.003 | 0.004 | 0.005 |
| 25.88 | 0.000 | 0.001 | 0.002 | 0.003 | 0.004 | 0.005 |
| 26.62 | 0.000 | 0.001 | 0.002 | 0.003 | 0.004 | 0.006 |
| 27.38 | 0.000 | 0.001 | 0.002 | 0.003 | 0.004 | 0.007 |
| 28.12 | 0.000 | 0.001 | 0.002 | 0.004 | 0.005 | 0.010 |
| 28.88 | 0.000 | 0.001 | 0.003 | 0.004 | 0.007 | 0.013 |
| 29.62 | 0.000 | 0.001 | 0.003 | 0.006 | 0.011 | 0.019 |
| 30.38 | 0.000 | 0.002 | 0.005 | 0.009 | 0.018 | 0.029 |
| 31.12 | 0.000 | 0.003 | 0.008 | 0.017 | 0.033 | 0.045 |
| 31.88 | 0.004 | 0.013 | 0.025 | 0.040 | 0.058 | 0.064 |
| 32.62 | 0.027 | 0.047 | 0.065 | 0.080 | 0.083 | 0.070 |
| 33.38 | 0.073 | 0.098 | 0.104 | 0.102 | 0.082 | 0.057 |
| 34.12 | 0.128 | 0.128 | 0.105 | 0.081 | 0.055 | 0.037 |
| 34.88 | 0.117 | 0.086 | 0.063 | 0.042 | 0.030 | 0.026 |
| 35.62 | 0.068 | 0.036 | 0.021 | 0.020 | 0.021 | 0.025 |
| 36.38 | 0.012 | 0.009 | 0.013 | 0.020 | 0.024 | 0.025 |
| 37.12 | 0.006 | 0.017 | 0.026 | 0.027 | 0.028 | 0.023 |
| 37.88 | 0.029 | 0.033 | 0.033 | 0.027 | 0.024 | 0.016 |
| 38.62 | 0.042 | 0.031 | 0.024 | 0.019 | 0.014 | 0.009 |
| 39.38 | 0.028 | 0.015 | 0.010 | 0.009 | 0.007 | 0.005 |
| 40.12 | 0.006 | 0.004 | 0.004 | 0.004 | 0.004 | 0.004 |
| 40.88 | 0.000 | 0.001 | 0.002 | 0.002 | 0.002 | 0.002 |
| 41.62 | 0.000 | 0.001 | 0.001 | 0.002 | 0.002 | 0.002 |
| 42.38 | 0.000 | 0.000 | 0.001 | 0.001 | 0.001 | 0.001 |
| 43.12 | 0.000 | 0.000 | 0.001 | 0.001 | 0.001 | 0.001 |
| 43.88 | 0.000 | 0.000 | 0.000 | 0.001 | 0.001 | 0.001 |
| 44.62 | 0.000 | 0.000 | 0.000 | 0.000 | 0.001 | 0.001 |
| 45.38 | 0.000 | 0.000 | 0.000 | 0.000 | 0.001 | 0.001 |

The spectrum of Cr in 1/THz, smoothed by a Gaussian of σ = 0.45 THz, up to 45.4 THz and without the empty rows:

| THz | Harmonic | 300 K | 675 K | 1050 K | 1425 K | 1800 K |
| --- | --- | --- | --- | --- | --- | --- |
| 0.38 | 0.005 | 0.000 | 0.000 | 0.001 | 0.001 | 0.001 |
| 1.12 | 0.004 | 0.005 | 0.004 | 0.007 | 0.008 | 0.010 |
| 1.88 | 0.023 | 0.028 | 0.021 | 0.027 | 0.028 | 0.033 |
| 2.62 | 0.041 | 0.049 | 0.044 | 0.052 | 0.053 | 0.060 |
| 3.38 | 0.065 | 0.070 | 0.059 | 0.064 | 0.059 | 0.061 |
| 4.12 | 0.047 | 0.049 | 0.047 | 0.048 | 0.050 | 0.054 |
| 4.88 | 0.045 | 0.056 | 0.051 | 0.051 | 0.055 | 0.058 |
| 5.62 | 0.061 | 0.066 | 0.060 | 0.058 | 0.065 | 0.068 |
| 6.38 | 0.072 | 0.066 | 0.062 | 0.063 | 0.075 | 0.083 |
| 7.12 | 0.054 | 0.055 | 0.062 | 0.077 | 0.090 | 0.096 |
| 7.88 | 0.046 | 0.053 | 0.060 | 0.076 | 0.092 | 0.113 |
| 8.62 | 0.041 | 0.047 | 0.059 | 0.086 | 0.118 | 0.142 |
| 9.38 | 0.040 | 0.057 | 0.103 | 0.149 | 0.163 | 0.150 |
| 10.12 | 0.098 | 0.168 | 0.224 | 0.199 | 0.152 | 0.116 |
| 10.88 | 0.285 | 0.246 | 0.196 | 0.128 | 0.088 | 0.067 |
| 11.62 | 0.176 | 0.110 | 0.081 | 0.055 | 0.043 | 0.036 |
| 12.38 | 0.039 | 0.031 | 0.026 | 0.024 | 0.023 | 0.024 |
| 13.12 | 0.008 | 0.012 | 0.015 | 0.019 | 0.022 | 0.022 |
| 13.88 | 0.022 | 0.024 | 0.026 | 0.025 | 0.023 | 0.020 |
| 14.62 | 0.041 | 0.035 | 0.028 | 0.020 | 0.016 | 0.014 |
| 15.38 | 0.021 | 0.014 | 0.011 | 0.009 | 0.009 | 0.009 |
| 16.12 | 0.001 | 0.003 | 0.004 | 0.005 | 0.006 | 0.006 |
| 16.88 | 0.000 | 0.001 | 0.003 | 0.004 | 0.006 | 0.006 |
| 17.62 | 0.002 | 0.003 | 0.005 | 0.008 | 0.011 | 0.011 |
| 18.38 | 0.012 | 0.011 | 0.014 | 0.016 | 0.016 | 0.014 |
| 19.12 | 0.021 | 0.018 | 0.017 | 0.013 | 0.012 | 0.011 |
| 19.88 | 0.013 | 0.013 | 0.013 | 0.012 | 0.012 | 0.011 |
| 20.62 | 0.023 | 0.021 | 0.016 | 0.012 | 0.010 | 0.008 |
| 21.38 | 0.014 | 0.010 | 0.007 | 0.006 | 0.005 | 0.005 |
| 22.12 | 0.001 | 0.002 | 0.002 | 0.003 | 0.003 | 0.003 |
| 22.88 | 0.000 | 0.001 | 0.001 | 0.002 | 0.002 | 0.002 |
| 23.62 | 0.000 | 0.001 | 0.001 | 0.001 | 0.002 | 0.002 |
| 24.38 | 0.000 | 0.000 | 0.001 | 0.001 | 0.001 | 0.001 |
| 25.12 | 0.000 | 0.000 | 0.001 | 0.001 | 0.001 | 0.001 |
| 25.88 | 0.000 | 0.000 | 0.000 | 0.001 | 0.001 | 0.001 |
| 26.62 | 0.000 | 0.000 | 0.000 | 0.001 | 0.001 | 0.001 |
| 27.38 | 0.000 | 0.000 | 0.000 | 0.000 | 0.001 | 0.001 |
| 28.12 | 0.000 | 0.000 | 0.000 | 0.000 | 0.001 | 0.001 |
| 28.88 | 0.000 | 0.000 | 0.000 | 0.000 | 0.001 | 0.001 |
| 29.62 | 0.000 | 0.000 | 0.000 | 0.000 | 0.001 | 0.001 |
| 30.38 | 0.000 | 0.000 | 0.000 | 0.000 | 0.001 | 0.001 |
| 31.12 | 0.000 | 0.000 | 0.000 | 0.001 | 0.001 | 0.001 |
| 31.88 | 0.000 | 0.001 | 0.001 | 0.001 | 0.002 | 0.002 |
| 32.62 | 0.002 | 0.003 | 0.002 | 0.002 | 0.002 | 0.001 |
| 33.38 | 0.002 | 0.002 | 0.002 | 0.001 | 0.001 | 0.001 |
| 34.12 | 0.001 | 0.001 | 0.001 | 0.001 | 0.000 | 0.000 |
| 34.88 | 0.001 | 0.000 | 0.000 | 0.000 | 0.000 | 0.000 |

The spectrum of Ga in 1/THz, smoothed by a Gaussian of σ = 0.45 THz, up to 45.4 THz and without the empty rows:

| THz | Harmonic | 300 K | 675 K | 1050 K | 1425 K | 1800 K |
| --- | --- | --- | --- | --- | --- | --- |
| 0.38 | 0.007 | 0.000 | 0.001 | 0.001 | 0.002 | 0.002 |
| 1.12 | 0.007 | 0.007 | 0.007 | 0.011 | 0.014 | 0.017 |
| 1.88 | 0.039 | 0.046 | 0.038 | 0.048 | 0.052 | 0.063 |
| 2.62 | 0.075 | 0.085 | 0.089 | 0.099 | 0.103 | 0.122 |
| 3.38 | 0.119 | 0.125 | 0.121 | 0.126 | 0.126 | 0.140 |
| 4.12 | 0.098 | 0.103 | 0.107 | 0.113 | 0.128 | 0.147 |
| 4.88 | 0.120 | 0.138 | 0.151 | 0.138 | 0.157 | 0.158 |
| 5.62 | 0.159 | 0.166 | 0.162 | 0.163 | 0.166 | 0.154 |
| 6.38 | 0.128 | 0.122 | 0.117 | 0.126 | 0.124 | 0.116 |
| 7.12 | 0.065 | 0.072 | 0.088 | 0.101 | 0.099 | 0.086 |
| 7.88 | 0.070 | 0.085 | 0.097 | 0.102 | 0.085 | 0.071 |
| 8.62 | 0.107 | 0.119 | 0.117 | 0.089 | 0.066 | 0.057 |
| 9.38 | 0.162 | 0.113 | 0.079 | 0.058 | 0.049 | 0.042 |
| 10.12 | 0.065 | 0.044 | 0.039 | 0.036 | 0.034 | 0.031 |
| 10.88 | 0.024 | 0.023 | 0.024 | 0.023 | 0.022 | 0.021 |
| 11.62 | 0.013 | 0.012 | 0.015 | 0.014 | 0.014 | 0.014 |
| 12.38 | 0.004 | 0.006 | 0.008 | 0.008 | 0.010 | 0.010 |
| 13.12 | 0.002 | 0.004 | 0.006 | 0.008 | 0.010 | 0.009 |
| 13.88 | 0.006 | 0.008 | 0.009 | 0.009 | 0.010 | 0.008 |
| 14.62 | 0.012 | 0.011 | 0.010 | 0.007 | 0.007 | 0.006 |
| 15.38 | 0.006 | 0.005 | 0.005 | 0.004 | 0.004 | 0.004 |
| 16.12 | 0.000 | 0.001 | 0.002 | 0.002 | 0.003 | 0.003 |
| 16.88 | 0.000 | 0.001 | 0.001 | 0.002 | 0.003 | 0.004 |
| 17.62 | 0.001 | 0.002 | 0.003 | 0.005 | 0.006 | 0.007 |
| 18.38 | 0.008 | 0.007 | 0.009 | 0.009 | 0.008 | 0.007 |
| 19.12 | 0.010 | 0.008 | 0.008 | 0.006 | 0.006 | 0.006 |
| 19.88 | 0.005 | 0.006 | 0.006 | 0.005 | 0.005 | 0.006 |
| 20.62 | 0.008 | 0.007 | 0.006 | 0.005 | 0.004 | 0.004 |
| 21.38 | 0.004 | 0.003 | 0.002 | 0.002 | 0.002 | 0.002 |
| 22.12 | 0.000 | 0.001 | 0.001 | 0.001 | 0.001 | 0.002 |
| 22.88 | 0.000 | 0.000 | 0.001 | 0.001 | 0.001 | 0.001 |
| 23.62 | 0.000 | 0.000 | 0.001 | 0.001 | 0.001 | 0.001 |
| 24.38 | 0.000 | 0.000 | 0.000 | 0.001 | 0.001 | 0.001 |
| 25.12 | 0.000 | 0.000 | 0.000 | 0.000 | 0.001 | 0.001 |
| 25.88 | 0.000 | 0.000 | 0.000 | 0.000 | 0.001 | 0.001 |
| 26.62 | 0.000 | 0.000 | 0.000 | 0.000 | 0.000 | 0.001 |
| 30.38 | 0.000 | 0.000 | 0.000 | 0.000 | 0.000 | 0.001 |
| 31.12 | 0.000 | 0.000 | 0.000 | 0.000 | 0.001 | 0.001 |
| 31.88 | 0.000 | 0.000 | 0.001 | 0.001 | 0.001 | 0.001 |
| 32.62 | 0.001 | 0.001 | 0.001 | 0.001 | 0.001 | 0.001 |
| 33.38 | 0.001 | 0.001 | 0.001 | 0.001 | 0.001 | 0.000 |
| 34.12 | 0.000 | 0.000 | 0.001 | 0.001 | 0.000 | 0.000 |
| 34.88 | 0.001 | 0.000 | 0.000 | 0.000 | 0.000 | 0.000 |

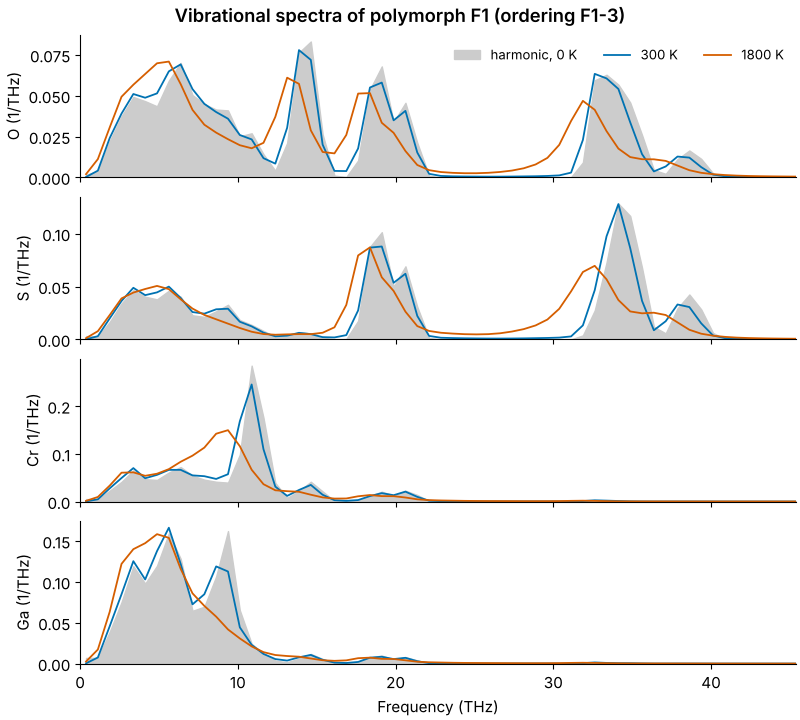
Each element's vibrational spectrum in polymorph F1 (ordering F1-3), from its velocities at 300 and 1800 K, over the harmonic spectrum of the same box at 0 K (grey). Each curve has an area of 1.

Each element's mean frequency is the first moment of its spectrum before smoothing, from 0.2 THz to a quarter above the highest harmonic mode. Broad tails count in it, so it can rise while the peaks fall. The table has it in THz, with the error from the scatter between parts of the run, and its change from the harmonic one.

| Element | Harmonic | 300 K | 675 K | 1050 K | 1425 K | 1800 K |
| --- | --- | --- | --- | --- | --- | --- |
| O | 16.41 | 16.08 ± 0.17 (−2.0%) | 15.94 ± 0.27 (−2.9%) | 15.72 ± 0.18 (−4.2%) | 15.64 ± 0.05 (−4.7%) | 15.27 ± 0.11 (−7.0%) |
| S | 21.58 | 21.11 ± 0.29 (−2.2%) | 21.01 ± 0.30 (−2.6%) | 20.88 ± 0.20 (−3.2%) | 20.70 ± 0.04 (−4.1%) | 20.14 ± 0.13 (−6.7%) |
| Cr | 9.72 | 9.47 ± 0.03 (−2.5%) | 9.52 ± 0.14 (−2.0%) | 9.18 ± 0.04 (−5.6%) | 8.98 ± 0.04 (−7.6%) | 8.69 ± 0.03 (−10.6%) |
| Ga | 6.87 | 6.73 ± 0.04 (−2.1%) | 6.76 ± 0.05 (−1.7%) | 6.59 ± 0.04 (−4.2%) | 6.46 ± 0.03 (−6.0%) | 6.24 ± 0.02 (−9.2%) |

### Over the orderings

Averaged over these orderings, with their spread and their mean error in quadrature, the volume at 300 K is 12.184 ± 0.008 Å³ per atom, the volume's expansion is 38 ± 2 × 10⁻⁶/K and the heat capacity is 3.25 ± 0.04 k per atom.

## Core-level photoemission of CrGaS3O12, polymorph F1

A core electron's binding energy is the cost of taking it out, and has two parts. The first is the depth of its level in the ground state, which follows the electrostatic potential at the atom. The second is the energy that the other electrons gain as they screen the hole. The second's change between crystals can outweigh the first's, so both are calculated. What the hole adds to the depth is E(hole) − E(ground) + the level in that supercell + the images' correction, or in a metal less the Fermi level in place of that correction. Softer PAW files move the zero of all levels, so a supercell's level differs from that in the crystal's own cell.

The depths come from the crystal's own cell, in r²SCAN+U at a cutoff of 500 eV, on the structure that r²SCAN+rVV10 relaxed. They are repeated in LAK, a meta-GGA of another design, for an error bar. A level includes exchange and correlation, and feels the potential over its own shell, so its shifts differ from shell to shell, and from those of the electrostatic potential at the core. The holes are made one at a time in supercells, in the same functional at 450 eV with the atoms held, and with softer PAW files for the atoms that only screen. They are made on sites that are picked to differ in depth and in neighbours, and each other site takes the screening of the one that is most like it in both.

Every energy with a hole holds a constant of that atom's PAW file, so the sums below aren't binding energies, and only their differences between crystals or sites have meaning. Each crystal's energies are counted from its own valence top, or from its Fermi level if it has no gap. A spectrometer counts from the Fermi level, whose place in a gap depends on the sample, so a measurement would shift all of one insulator's lines together, and their spacings are the safer test. Spin–orbit partners, multiplets and satellites aren't calculated.

Orderings of polymorph F1: F1-1, R-3, 34 atoms, standing for orderings with 51% of the polymorph's weight at 300 K; F1-3, P1, 34 atoms, standing for orderings with 45% of the polymorph's weight at 300 K. Within 0.1 Å F1-3 has the symmetry R3, so small splittings between sites which that makes alike may be left over from the relaxation.

Spins in F1-1 are collinear and opposed, the lowest order found in this cell; in F1-3 are parallel (ferromagnetic), as relaxed, which need not be the lowest order; in Cr2S3O12 are parallel (ferromagnetic), as relaxed, which need not be the lowest order. The atoms of F1-1 stay where they were relaxed with parallel spins, and ± leaves out relaxing them again. A hole's supercell may have them parallel. U − J is 2.3 eV on Cr (set by HSE06's moment), in r²SCAN and LAK alike. The orbitals' filling isn't controlled, so a shell that can be filled in several ways need not be in the lowest, or in the same one in every run.

They made up the lowest mixture of competing phases at 0 K in the learned potential of the structure search. DFT may favour another mixture, so a sample that split could hold other phases, with other spectra.

### CrGaS3O12, polymorph F1, ordering F1-1

Within 0.02 Å its space group is R-3, and its cell of 34 atoms has these vectors in Å, which fix x, y and z: a₁ = (-8.0516, 0.0000, 0.0000); a₂ = (4.0258, -6.9729, 0.0000); a₃ = (4.0258, 2.3243, 7.3156). Each atom's number in VASP's tables for this cell (a supercell has its own), its site and its fractional coordinates are:

(This output is printed above, under “Field gradients and hyperfine fields at the nuclei of CrGaS3O12, polymorph F1”.)

(This table is printed above, under “Field gradients and hyperfine fields at the nuclei of CrGaS3O12, polymorph F1”.)

The ground state in r²SCAN+U, on a 4×4×3 mesh, where the highest filled level is at 1.6908 and the lowest empty one at 6.0321 eV. Its core levels, by atom, are:

```
       N       E                     dE             d eps       ncg     rms          rms(c)
DAV:  17    -0.303401144935E+03    0.56033E-05   -0.14448E-05 11088   0.382E-02
   1 F= -.30340114E+03 E0= -.30340114E+03  d E =-.159367E-50  mag=     0.0000

the core state eigenenergies are
   1-  1s   -515.7172
   2-  1s   -515.7171
   3-  1s   -515.7171
   4-  1s   -515.6718
   5-  1s   -515.6717
   6-  1s   -515.6717
   7-  1s   -515.6733
   8-  1s   -515.6733
   9-  1s   -515.6731
  10-  1s   -515.7330
  11-  1s   -515.7329
  12-  1s   -515.7331
  13-  1s   -515.6729
  14-  1s   -515.6730
  15-  1s   -515.6732
  16-  1s   -515.7329
  17-  1s   -515.7326
  18-  1s   -515.7327
  19-  1s   -515.7164
  20-  1s   -515.7164
  21-  1s   -515.7163
  22-  1s   -515.6711
  23-  1s   -515.6712
  24-  1s   -515.6712
  25-  1s  -2434.4063  2s   -217.0160  2p   -161.7411
  26-  1s  -2434.4062  2s   -217.0160  2p   -161.7410
  27-  1s  -2434.4063  2s   -217.0160  2p   -161.7411
  28-  1s  -2434.4065  2s   -217.0162  2p   -161.7413
  29-  1s  -2434.4065  2s   -217.0162  2p   -161.7413
  30-  1s  -2434.4065  2s   -217.0162  2p   -161.7413
  31-  1s  -5925.5484  2s   -678.4925  2p   -572.7637
  32-  1s  -5925.5487  2s   -678.4928  2p   -572.7640
  33-  1s -10287.2268  2s  -1275.5753  2p  -1113.3731  3s   -149.2131  3p    -99.1720
  34-  1s -10287.2269  2s  -1275.5755  2p  -1113.3733  3s   -149.2132  3p    -99.1721
```

The ground state in LAK+U, on a 4×4×3 mesh, where the highest filled level is at 1.6292 and the lowest empty one at 6.3029 eV. Its core levels, by atom, are:

```
       N       E                     dE             d eps       ncg     rms          rms(c)
DAV:  21    -0.161252504379E+03   -0.26465E-05   -0.43674E-06  9744   0.333E-02
   1 F= -.16125250E+03 E0= -.16125250E+03  d E =-.748313E-17  mag=     0.0000

the core state eigenenergies are
   1-  1s   -516.4070
   2-  1s   -516.4070
   3-  1s   -516.4070
   4-  1s   -516.3574
   5-  1s   -516.3573
   6-  1s   -516.3572
   7-  1s   -516.3479
   8-  1s   -516.3479
   9-  1s   -516.3476
  10-  1s   -516.4078
  11-  1s   -516.4078
  12-  1s   -516.4080
  13-  1s   -516.3475
  14-  1s   -516.3476
  15-  1s   -516.3477
  16-  1s   -516.4078
  17-  1s   -516.4075
  18-  1s   -516.4076
  19-  1s   -516.4062
  20-  1s   -516.4062
  21-  1s   -516.4062
  22-  1s   -516.3566
  23-  1s   -516.3567
  24-  1s   -516.3567
  25-  1s  -2438.7733  2s   -219.7581  2p   -164.2358
  26-  1s  -2438.7732  2s   -219.7580  2p   -164.2358
  27-  1s  -2438.7733  2s   -219.7581  2p   -164.2358
  28-  1s  -2438.7735  2s   -219.7583  2p   -164.2361
  29-  1s  -2438.7735  2s   -219.7582  2p   -164.2360
  30-  1s  -2438.7735  2s   -219.7583  2p   -164.2360
  31-  1s  -5934.7796  2s   -682.8215  2p   -577.5592
  32-  1s  -5934.7799  2s   -682.8218  2p   -577.5595
  33-  1s -10299.4727  2s  -1281.4891  2p  -1120.0186  3s   -152.0192  3p   -101.6245
  34-  1s -10299.4729  2s  -1281.4892  2p  -1120.0187  3s   -152.0194  3p   -101.6246
```

A level's depth is the highest filled level less its own energy:

| Site | Shell | Depth in r²SCAN (eV) | Depth in LAK (eV) |
| --- | --- | --- | --- |
| O1 | 1s | 517.408 | 518.036 |
| O2 | 1s | 517.362 | 517.986 |
| O3 | 1s | 517.364 | 517.977 |
| O4 | 1s | 517.424 | 518.037 |
| S1 | 2p | 163.432 | 165.865 |
| Cr1 | 2p | 574.455 | 579.189 |
| Ga1 | 2p | 1115.064 | 1121.648 |

Its holes are made in a supercell of 102 atoms, in which a hole's images lie at least 8.7 Å away. The electron leaves the cell, whose charge a uniform background cancels.

The charge's images are screened by the electrons' permittivity, which r²SCAN gives, for independent particles and at zero frequency, as:

```
  frequency dependent      REAL DIELECTRIC FUNCTION (independent particle, no local field effects) density-density
     E(ev)        X           Y           Z          XY          YZ          ZX
  --------------------------------------------------------------------------------------------------------------
    0.000000    2.964344    2.964344    2.942350   -0.000379    0.000000   -0.000000
```

With it, Ewald's sum for a point charge in this supercell gives 0.626 eV, which the images have taken off the hole's energy and is added back.

A hole in O1's 1s shell, on a 2×2×2 mesh, with a net moment of 18 μB before it. The net moment is held, since making a hole flips no spin. The settings with the hole are below, and then the last cycles without it and with it.

```
ENCUT = 450
LREAL = Auto
NBANDS = 346
ISMEAR = 0
SIGMA = 0.03
ISPIN = 2
LDAU = True
LDAUL = -1 -1 -1 2 -1
LDAUU = 0.0 0.0 0.0 2.3 0.0
METAGGA = R2SCAN
ICORELEVEL = 2
CLNT = 1
CLN = 1
CLL = 0
CLZ = 1
NELECT = 642.0
NUPDOWN = 18

       N       E                     dE             d eps       ncg     rms          rms(c)
DAV:  17    -0.911032111889E+03   -0.16219E-03   -0.75172E-04 10890   0.116E-01    0.123E-01
DAV:  18    -0.911032170296E+03   -0.58407E-04   -0.18922E-04  8160   0.110E-01
   1 F= -.91103217E+03 E0= -.91103217E+03  d E =-.792615E-42  mag=    18.0005
the core state eigenenergies are
   1-  1s   -516.9095

       N       E                     dE             d eps       ncg     rms          rms(c)
DAV:  36    -0.103842978111E+04    0.19926E-03   -0.30738E-04 11175   0.816E-02    0.802E-01
DAV:  37    -0.103842976374E+04    0.17373E-04   -0.62314E-05  7560   0.601E-02
   1 F= -.10384298E+04 E0= -.10384298E+04  d E =-.861229E-12  mag=    18.0000
```

VASP's list of core levels for the supercell without the hole has it at -516.9095 eV. So the hole adds (-1038.430) − (-911.032) + (-516.909) + 0.626 = -643.681 eV to the level's depth.

A hole in O2's 1s shell, on a 2×2×2 mesh, with a net moment of 18 μB before it. The net moment is held, since making a hole flips no spin. The settings with the hole are below, and then the last cycles without it and with it.

```
ENCUT = 450
LREAL = Auto
NBANDS = 346
ISMEAR = 0
SIGMA = 0.03
ISPIN = 2
LDAU = True
LDAUL = -1 -1 -1 2 -1
LDAUU = 0.0 0.0 0.0 2.3 0.0
METAGGA = R2SCAN
ICORELEVEL = 2
CLNT = 1
CLN = 1
CLL = 0
CLZ = 1
NELECT = 642.0
NUPDOWN = 18

       N       E                     dE             d eps       ncg     rms          rms(c)
DAV:  17    -0.911036625306E+03   -0.18066E-03   -0.15390E-03 14340   0.120E-01    0.139E-01
DAV:  18    -0.911036693024E+03   -0.67718E-04   -0.99911E-05  7920   0.978E-02
   1 F= -.91103669E+03 E0= -.91103669E+03  d E =-.931184E-36  mag=    18.0001
the core state eigenenergies are
   1-  1s   -516.8707

       N       E                     dE             d eps       ncg     rms          rms(c)
DAV:  13    -0.103851675650E+04   -0.91724E-03   -0.51020E-03 19065   0.225E-01    0.143E-01
DAV:  14    -0.103851672574E+04    0.30762E-04   -0.34701E-04 10995   0.965E-02
   1 F= -.10385167E+04 E0= -.10385167E+04  d E =-.823350E-17  mag=    18.0000
```

VASP's list of core levels for the supercell without the hole has it at -516.8707 eV. So the hole adds (-1038.517) − (-911.037) + (-516.871) + 0.626 = -643.725 eV to the level's depth.

A hole in S1's 2p shell, on a 2×2×2 mesh, with a net moment of 18 μB before it. The net moment is held, since making a hole flips no spin. The settings with the hole are below, and then the last cycles without it and with it.

```
ENCUT = 450
LREAL = Auto
NBANDS = 346
ISMEAR = 0
SIGMA = 0.03
ISPIN = 2
LDAU = True
LDAUL = -1 -1 -1 2 -1
LDAUU = 0.0 0.0 0.0 2.3 0.0
METAGGA = R2SCAN
ICORELEVEL = 2
CLNT = 2
CLN = 2
CLL = 1
CLZ = 1
NELECT = 642.0
NUPDOWN = 18

       N       E                     dE             d eps       ncg     rms          rms(c)
DAV:  18    -0.910739124736E+03   -0.15440E-03   -0.62865E-04 10864   0.137E-01    0.855E-02
DAV:  19    -0.910739131889E+03   -0.71530E-05   -0.21312E-04  7376   0.145E-01
   1 F= -.91073913E+03 E0= -.91073913E+03  d E =-.244688E-18  mag=    18.0000
the core state eigenenergies are
  73-  1s  -2435.5228  2s   -218.1465  2p   -162.8705

       N       E                     dE             d eps       ncg     rms          rms(c)
DAV:  14    -0.965287858566E+03   -0.27338E-03   -0.35235E-03 17320   0.176E-01    0.661E-02
DAV:  15    -0.965287883279E+03   -0.24712E-04   -0.10024E-04  6992   0.887E-02
   1 F= -.96528788E+03 E0= -.96528788E+03  d E =-.919204E-39  mag=    18.0000
```

VASP's list of core levels for the supercell without the hole has it at -162.8705 eV. So the hole adds (-965.288) − (-910.739) + (-162.870) + 0.626 = -216.793 eV to the level's depth.

A hole in Cr1's 2p shell, on a 2×2×2 mesh, with a net moment of 18 μB before it. The atom's own moment goes from 2.45 to 3.28 μB. The net moment is held, since making a hole flips no spin. The hole pulls an empty level down to the valence top or below it, and the gap, which is negative if an empty level of one spin lies under a filled one of the other, goes from 4.25 to 0.18 eV. Electrons flow into that level, and the charge may spread. The settings with the hole are below, and then the last cycles without it and with it.

```
ENCUT = 450
LREAL = Auto
NBANDS = 346
ISMEAR = 0
SIGMA = 0.1
ISPIN = 2
LDAU = True
LDAUL = -1 -1 2 2 -1
LDAUU = 0.0 0.0 2.3 2.3 0.0
METAGGA = R2SCAN
ICORELEVEL = 2
CLNT = 3
CLN = 2
CLL = 1
CLZ = 1
NELECT = 642.0
NUPDOWN = 18

       N       E                     dE             d eps       ncg     rms          rms(c)
DAV:  18    -0.911001896330E+03   -0.12874E-03   -0.51083E-04  9952   0.153E-01    0.887E-02
DAV:  19    -0.911001859761E+03    0.36569E-04   -0.22937E-04  7440   0.132E-01
   1 F= -.91100186E+03 E0= -.91100186E+03  d E =-.259070E-19  mag=    18.0000
the core state eigenenergies are
  91-  1s  -5926.5616  2s   -679.5334  2p   -573.8009

       N       E                     dE             d eps       ncg     rms          rms(c)
DAV:  34    -0.124742346981E+04    0.30509E-03   -0.31866E-04  8104   0.144E-01    0.448E-01
DAV:  35    -0.124742342605E+04    0.43756E-04   -0.24231E-04  7544   0.127E-01
   1 F= -.12474234E+04 E0= -.12474037E+04  d E =-.393604E-01  mag=    18.0000
```

VASP's list of core levels for the supercell without the hole has it at -573.8009 eV. So the hole adds (-1247.404) − (-911.002) + (-573.801) + 0.626 = -909.577 eV to the level's depth.

A hole in Ga1's 2p shell, on a 2×2×2 mesh, with a net moment of 18 μB before it. The net moment is held, since making a hole flips no spin. The settings with the hole are below, and then the last cycles without it and with it.

```
ENCUT = 450
LREAL = Auto
NBANDS = 351
ISMEAR = 0
SIGMA = 0.03
ISPIN = 2
LDAU = True
LDAUL = -1 -1 2 -1 -1
LDAUU = 0.0 0.0 2.3 0.0 0.0
NELECT = 652.0
METAGGA = R2SCAN
ICORELEVEL = 2
CLNT = 4
CLN = 2
CLL = 1
CLZ = 1
NUPDOWN = 18

       N       E                     dE             d eps       ncg     rms          rms(c)
DAV:  17    -0.910898110895E+03   -0.42390E-03   -0.11365E-03 11584   0.138E-01    0.112E-01
DAV:  18    -0.910898120944E+03   -0.10049E-04   -0.19408E-04  7384   0.116E-01
   1 F= -.91089812E+03 E0= -.91089812E+03  d E =-.586259E-40  mag=    18.0003
the core state eigenenergies are
  97-  1s -10288.2447  2s  -1276.5935  2p  -1114.3912  3s   -150.2331  3p   -100.1921

       N       E                     dE             d eps       ncg     rms          rms(c)
DAV:  13    -0.126807213995E+04    0.25676E-05   -0.21948E-03 16040   0.163E-01    0.571E-02
DAV:  14    -0.126807213011E+04    0.98388E-05   -0.21368E-04  7424   0.127E-01
   1 F= -.12680721E+04 E0= -.12680721E+04  d E =-.713395E-46  mag=    18.0000
```

VASP's list of core levels for the supercell without the hole has it at -1114.3912 eV. So the hole adds (-1268.072) − (-910.898) + (-1114.391) + 0.626 = -1470.939 eV to the level's depth.

| Site | Depth (eV) | Hole taken from | What it adds (eV) | Sum (eV) |
| --- | --- | --- | --- | --- |
| O1 | 517.408 | O1 | -643.681 | -126.274 |
| O2 | 517.362 | O2 | -643.725 | -126.362 |
| O3 | 517.364 | O1 | -643.681 | -126.317 |
| O4 | 517.424 | O2 | -643.725 | -126.301 |
| S1 | 163.432 | S1 | -216.793 | -53.361 |
| Cr1 | 574.455 | Cr1 | -909.577 | -335.122 |
| Ga1 | 1115.064 | Ga1 | -1470.939 | -355.875 |

### CrGaS3O12, polymorph F1, ordering F1-3

Within 0.02 Å its space group is P1, and its cell of 34 atoms has these vectors in Å, which fix x, y and z: a₁ = (8.0460, 0.0017, 0.0024); a₂ = (4.0241, 6.9698, 0.0018); a₃ = (4.0224, 2.3235, 7.3220). Each atom's number in VASP's tables for this cell (a supercell has its own), its site and its fractional coordinates are:

(This output is printed above, under “Field gradients and hyperfine fields at the nuclei of CrGaS3O12, polymorph F1”.)

(This table is printed above, under “Field gradients and hyperfine fields at the nuclei of CrGaS3O12, polymorph F1”.)

The ground state in r²SCAN+U, on a 4×4×3 mesh, where the highest filled level is at 1.7932 and the lowest empty one at 5.8722 eV. Its core levels, by atom, are:

```
       N       E                     dE             d eps       ncg     rms          rms(c)
DAV:  17    -0.303366738103E+03   -0.11864E-05   -0.12940E-05 13872   0.424E-02
   1 F= -.30336674E+03 E0= -.30336674E+03  d E =-.211637E-23  mag=     6.0000

the core state eigenenergies are
   1-  1s   -515.6965
   2-  1s   -515.6944
   3-  1s   -515.6926
   4-  1s   -515.6435
   5-  1s   -515.6413
   6-  1s   -515.6408
   7-  1s   -515.6894
   8-  1s   -515.6873
   9-  1s   -515.6895
  10-  1s   -515.7430
  11-  1s   -515.7475
  12-  1s   -515.7445
  13-  1s   -515.5998
  14-  1s   -515.5993
  15-  1s   -515.6017
  16-  1s   -515.6984
  17-  1s   -515.7002
  18-  1s   -515.7002
  19-  1s   -515.7048
  20-  1s   -515.7019
  21-  1s   -515.7007
  22-  1s   -515.7627
  23-  1s   -515.7629
  24-  1s   -515.7622
  25-  1s  -2434.4345  2s   -217.0420  2p   -161.7673
  26-  1s  -2434.4351  2s   -217.0427  2p   -161.7680
  27-  1s  -2434.4348  2s   -217.0422  2p   -161.7675
  28-  1s  -2434.3681  2s   -216.9789  2p   -161.7039
  29-  1s  -2434.3675  2s   -216.9781  2p   -161.7031
  30-  1s  -2434.3687  2s   -216.9792  2p   -161.7042
  31-  1s  -5925.7125  2s   -678.6560  2p   -572.9273
  32-  1s  -5925.5513  2s   -678.4956  2p   -572.7668
  33-  1s -10287.1037  2s  -1275.4601  2p  -1113.2573  3s   -149.0977  3p    -99.0570
  34-  1s -10287.2397  2s  -1275.5872  2p  -1113.3852  3s   -149.2219  3p    -99.1806
```

The ground state in LAK+U, on a 4×4×3 mesh, where the highest filled level is at 1.7257 and the lowest empty one at 6.1476 eV. Its core levels, by atom, are:

```
       N       E                     dE             d eps       ncg     rms          rms(c)
DAV:  17    -0.161229476916E+03   -0.11695E-05   -0.24624E-05 16472   0.371E-02
   1 F= -.16122948E+03 E0= -.16122948E+03  d E =-.817737E-15  mag=     5.9999

the core state eigenenergies are
   1-  1s   -516.3870
   2-  1s   -516.3846
   3-  1s   -516.3834
   4-  1s   -516.3244
   5-  1s   -516.3218
   6-  1s   -516.3207
   7-  1s   -516.3623
   8-  1s   -516.3600
   9-  1s   -516.3629
  10-  1s   -516.4169
  11-  1s   -516.4215
  12-  1s   -516.4182
  13-  1s   -516.2708
  14-  1s   -516.2706
  15-  1s   -516.2734
  16-  1s   -516.3822
  17-  1s   -516.3836
  18-  1s   -516.3840
  19-  1s   -516.3931
  20-  1s   -516.3925
  21-  1s   -516.3900
  22-  1s   -516.4495
  23-  1s   -516.4494
  24-  1s   -516.4482
  25-  1s  -2438.8031  2s   -219.7854  2p   -164.2633
  26-  1s  -2438.8036  2s   -219.7859  2p   -164.2639
  27-  1s  -2438.8037  2s   -219.7858  2p   -164.2638
  28-  1s  -2438.7382  2s   -219.7233  2p   -164.2010
  29-  1s  -2438.7378  2s   -219.7227  2p   -164.2005
  30-  1s  -2438.7388  2s   -219.7237  2p   -164.2015
  31-  1s  -5934.9422  2s   -682.9841  2p   -577.7217
  32-  1s  -5934.7801  2s   -682.8221  2p   -577.5598
  33-  1s -10299.3457  2s  -1281.3700  2p  -1119.8989  3s   -151.9042  3p   -101.5100
  34-  1s -10299.4861  2s  -1281.5016  2p  -1120.0312  3s   -152.0277  3p   -101.6327
```

A level's depth is the highest filled level less its own energy:

| Site | Shell | Depth in r²SCAN (eV) | Depth in LAK (eV) |
| --- | --- | --- | --- |
| O1 | 1s | 517.490 | 518.113 |
| O2 | 1s | 517.488 | 518.110 |
| O3 | 1s | 517.486 | 518.109 |
| O4 | 1s | 517.437 | 518.050 |
| O5 | 1s | 517.434 | 518.048 |
| O6 | 1s | 517.434 | 518.046 |
| O7 | 1s | 517.483 | 518.088 |
| O8 | 1s | 517.481 | 518.086 |
| O9 | 1s | 517.483 | 518.089 |
| O10 | 1s | 517.536 | 518.143 |
| O11 | 1s | 517.541 | 518.147 |
| O12 | 1s | 517.538 | 518.144 |
| O13 | 1s | 517.393 | 517.996 |
| O14 | 1s | 517.392 | 517.996 |
| O15 | 1s | 517.395 | 517.999 |
| O16 | 1s | 517.492 | 518.108 |
| O17 | 1s | 517.493 | 518.109 |
| O18 | 1s | 517.493 | 518.110 |
| O19 | 1s | 517.498 | 518.119 |
| O20 | 1s | 517.495 | 518.118 |
| O21 | 1s | 517.494 | 518.116 |
| O22 | 1s | 517.556 | 518.175 |
| O23 | 1s | 517.556 | 518.175 |
| O24 | 1s | 517.555 | 518.174 |
| S1 | 2p | 163.561 | 165.989 |
| S2 | 2p | 163.561 | 165.990 |
| S3 | 2p | 163.561 | 165.989 |
| S4 | 2p | 163.497 | 165.927 |
| S5 | 2p | 163.496 | 165.926 |
| S6 | 2p | 163.497 | 165.927 |
| Cr1 | 2p | 574.720 | 579.447 |
| Cr2 | 2p | 574.560 | 579.285 |
| Ga1 | 2p | 1115.051 | 1121.625 |
| Ga2 | 2p | 1115.178 | 1121.757 |

Its holes are made in a supercell of 102 atoms, in which a hole's images lie at least 8.7 Å away. The electron leaves the cell, whose charge a uniform background cancels.

The charge's images are screened by the electrons' permittivity, which r²SCAN gives, for independent particles and at zero frequency, as:

```
  frequency dependent      REAL DIELECTRIC FUNCTION (independent particle, no local field effects) density-density
     E(ev)        X           Y           Z
  ------------------------------------------------
    0.000000    2.965651    2.966073    2.949517
```

Only the diagonal is shown and used.

With it, Ewald's sum for a point charge in this supercell gives 0.625 eV, which the images have taken off the hole's energy and is added back.

A hole in O1's 1s shell, on a 2×2×2 mesh, with a net moment of 18 μB before it. The net moment is held, since making a hole flips no spin. The settings with the hole are below, and then the last cycles without it and with it.

```
ENCUT = 450
LREAL = Auto
NBANDS = 346
ISMEAR = 0
SIGMA = 0.03
ISPIN = 2
LDAU = True
LDAUL = -1 -1 -1 2 -1
LDAUU = 0.0 0.0 0.0 2.3 0.0
METAGGA = R2SCAN
ICORELEVEL = 2
CLNT = 1
CLN = 1
CLL = 0
CLZ = 1
NELECT = 642.0
NUPDOWN = 18

       N       E                     dE             d eps       ncg     rms          rms(c)
DAV:  17    -0.910965457876E+03   -0.25832E-03   -0.71759E-04 11745   0.136E-01    0.953E-02
DAV:  18    -0.910965507122E+03   -0.49246E-04   -0.16775E-04  8190   0.117E-01
   1 F= -.91096551E+03 E0= -.91096551E+03  d E =-.162664E-37  mag=    18.0004
the core state eigenenergies are
   1-  1s   -516.8933

       N       E                     dE             d eps       ncg     rms          rms(c)
DAV:  17    -0.103838541488E+04   -0.12655E-03   -0.21134E-04  9750   0.899E-02    0.201E-01
DAV:  18    -0.103838546394E+04   -0.49060E-04   -0.27776E-04  9645   0.970E-02
   1 F= -.10383855E+04 E0= -.10383855E+04  d E =-.323390E-50  mag=    18.0000
```

VASP's list of core levels for the supercell without the hole has it at -516.8933 eV. So the hole adds (-1038.385) − (-910.966) + (-516.893) + 0.625 = -643.688 eV to the level's depth.

A hole in O14's 1s shell, on a 2×2×2 mesh, with a net moment of 18 μB before it. The net moment is held, since making a hole flips no spin. The settings with the hole are below, and then the last cycles without it and with it.

```
ENCUT = 450
LREAL = Auto
NBANDS = 346
ISMEAR = 0
SIGMA = 0.03
ISPIN = 2
LDAU = True
LDAUL = -1 -1 -1 2 -1
LDAUU = 0.0 0.0 0.0 2.3 0.0
METAGGA = R2SCAN
ICORELEVEL = 2
CLNT = 1
CLN = 1
CLL = 0
CLZ = 1
NELECT = 642.0
NUPDOWN = 18

       N       E                     dE             d eps       ncg     rms          rms(c)
DAV:  16    -0.910975382898E+03   -0.48931E-03   -0.16430E-03 15795   0.147E-01    0.179E-01
DAV:  17    -0.910975478297E+03   -0.95399E-04   -0.31900E-04  9000   0.111E-01
   1 F= -.91097548E+03 E0= -.91097548E+03  d E =-.357558E-54  mag=    18.0014
the core state eigenenergies are
   1-  1s   -516.8006

       N       E                     dE             d eps       ncg     rms          rms(c)
DAV:  16    -0.103854360820E+04   -0.33307E-03   -0.72477E-03 19590   0.271E-01    0.470E-01
DAV:  17    -0.103854352519E+04    0.83010E-04   -0.51944E-04 12435   0.137E-01
   1 F= -.10385435E+04 E0= -.10385435E+04  d E =-.665019E-15  mag=    18.0000
```

VASP's list of core levels for the supercell without the hole has it at -516.8006 eV. So the hole adds (-1038.544) − (-910.975) + (-516.801) + 0.625 = -643.743 eV to the level's depth.

A hole in S6's 2p shell, on a 2×2×2 mesh, with a net moment of 18 μB before it. The net moment is held, since making a hole flips no spin. The settings with the hole are below, and then the last cycles without it and with it.

```
ENCUT = 450
LREAL = Auto
NBANDS = 346
ISMEAR = 0
SIGMA = 0.03
ISPIN = 2
LDAU = True
LDAUL = -1 -1 -1 2 -1
LDAUU = 0.0 0.0 0.0 2.3 0.0
METAGGA = R2SCAN
ICORELEVEL = 2
CLNT = 2
CLN = 2
CLL = 1
CLZ = 1
NELECT = 642.0
NUPDOWN = 18

       N       E                     dE             d eps       ncg     rms          rms(c)
DAV:  17    -0.910675715394E+03   -0.17016E-03   -0.85770E-04 11264   0.142E-01    0.981E-02
DAV:  18    -0.910675634532E+03    0.80862E-04   -0.19204E-04  7160   0.130E-01
   1 F= -.91067563E+03 E0= -.91067563E+03  d E =-.582378E-17  mag=    18.0004
the core state eigenenergies are
  73-  1s  -2435.4829  2s   -218.1081  2p   -162.8320

       N       E                     dE             d eps       ncg     rms          rms(c)
DAV:  12    -0.965262561067E+03    0.27248E-04   -0.23482E-03 16656   0.182E-01    0.149E-01
DAV:  13    -0.965262602730E+03   -0.41663E-04   -0.13018E-04  7232   0.102E-01
   1 F= -.96526260E+03 E0= -.96526260E+03  d E =-.898752E-13  mag=    18.0000
```

VASP's list of core levels for the supercell without the hole has it at -162.8320 eV. So the hole adds (-965.263) − (-910.676) + (-162.832) + 0.625 = -216.793 eV to the level's depth.

A hole in Cr2's 2p shell, on a 2×2×2 mesh, with a net moment of 18 μB before it. The atom's own moment goes from 2.45 to 3.29 μB. The net moment is held, since making a hole flips no spin. The hole pulls an empty level down to the valence top or below it, and the gap, which is negative if an empty level of one spin lies under a filled one of the other, goes from 4.09 to 0.18 eV. Electrons flow into that level, and the charge may spread. The settings with the hole are below, and then the last cycles without it and with it.

```
ENCUT = 450
LREAL = Auto
NBANDS = 346
ISMEAR = 0
SIGMA = 0.1
ISPIN = 2
LDAU = True
LDAUL = -1 -1 2 2 -1
LDAUU = 0.0 0.0 2.3 2.3 0.0
METAGGA = R2SCAN
ICORELEVEL = 2
CLNT = 3
CLN = 2
CLL = 1
CLZ = 1
NELECT = 642.0
NUPDOWN = 18

       N       E                     dE             d eps       ncg     rms          rms(c)
DAV:  17    -0.910937679516E+03   -0.16058E-03   -0.75290E-04 10480   0.153E-01    0.123E-01
DAV:  18    -0.910937581022E+03    0.98494E-04   -0.44453E-04  9024   0.124E-01
   1 F= -.91093758E+03 E0= -.91093758E+03  d E =-.115237E-17  mag=    18.0004
the core state eigenenergies are
  91-  1s  -5926.5698  2s   -679.5412  2p   -573.8087

       N       E                     dE             d eps       ncg     rms          rms(c)
DAV:  33    -0.124735139223E+04   -0.11584E-03   -0.90474E-04 10848   0.182E-01    0.131E-01
DAV:  34    -0.124735142299E+04   -0.30760E-04   -0.11969E-04  6536   0.107E-01
   1 F= -.12473514E+04 E0= -.12473325E+04  d E =-.377748E-01  mag=    18.0000
```

VASP's list of core levels for the supercell without the hole has it at -573.8087 eV. So the hole adds (-1247.333) − (-910.938) + (-573.809) + 0.625 = -909.578 eV to the level's depth.

A hole in Ga1's 2p shell, on a 2×2×2 mesh, with a net moment of 18 μB before it. The net moment is held, since making a hole flips no spin. The settings with the hole are below, and then the last cycles without it and with it.

```
ENCUT = 450
LREAL = Auto
NBANDS = 351
ISMEAR = 0
SIGMA = 0.03
ISPIN = 2
LDAU = True
LDAUL = -1 -1 2 -1 -1
LDAUU = 0.0 0.0 2.3 0.0 0.0
NELECT = 652.0
METAGGA = R2SCAN
ICORELEVEL = 2
CLNT = 4
CLN = 2
CLL = 1
CLZ = 1
NUPDOWN = 18

       N       E                     dE             d eps       ncg     rms          rms(c)
DAV:  18    -0.910828505614E+03    0.10659E-03   -0.17062E-04  7384   0.118E-01    0.706E-02
DAV:  19    -0.910828412545E+03    0.93069E-04   -0.65774E-04 11000   0.114E-01
   1 F= -.91082841E+03 E0= -.91082841E+03  d E =-.313412E-12  mag=    18.0000
the core state eigenenergies are
  97-  1s -10288.1300  2s  -1276.4865  2p  -1114.2836  3s   -150.1257  3p   -100.0851

       N       E                     dE             d eps       ncg     rms          rms(c)
DAV:  12    -0.126813435102E+04   -0.39284E-04   -0.18960E-03 17864   0.179E-01    0.116E-01
DAV:  13    -0.126813429529E+04    0.55736E-04   -0.34251E-04  9416   0.103E-01
   1 F= -.12681343E+04 E0= -.12681343E+04  d E =-.529462E-19  mag=    18.0000
```

VASP's list of core levels for the supercell without the hole has it at -1114.2836 eV. So the hole adds (-1268.134) − (-910.828) + (-1114.284) + 0.625 = -1470.964 eV to the level's depth.

| Site | Depth (eV) | Hole taken from | What it adds (eV) | Sum (eV) |
| --- | --- | --- | --- | --- |
| O1 | 517.490 | O1 | -643.688 | -126.198 |
| O2 | 517.488 | O1 | -643.688 | -126.200 |
| O3 | 517.486 | O1 | -643.688 | -126.202 |
| O4 | 517.437 | O14 | -643.743 | -126.306 |
| O5 | 517.434 | O14 | -643.743 | -126.309 |
| O6 | 517.434 | O14 | -643.743 | -126.309 |
| O7 | 517.483 | O1 | -643.688 | -126.205 |
| O8 | 517.481 | O1 | -643.688 | -126.207 |
| O9 | 517.483 | O1 | -643.688 | -126.205 |
| O10 | 517.536 | O14 | -643.743 | -126.207 |
| O11 | 517.541 | O14 | -643.743 | -126.202 |
| O12 | 517.538 | O14 | -643.743 | -126.205 |
| O13 | 517.393 | O14 | -643.743 | -126.350 |
| O14 | 517.392 | O14 | -643.743 | -126.351 |
| O15 | 517.395 | O14 | -643.743 | -126.348 |
| O16 | 517.492 | O1 | -643.688 | -126.196 |
| O17 | 517.493 | O1 | -643.688 | -126.194 |
| O18 | 517.493 | O1 | -643.688 | -126.194 |
| O19 | 517.498 | O14 | -643.743 | -126.245 |
| O20 | 517.495 | O14 | -643.743 | -126.248 |
| O21 | 517.494 | O14 | -643.743 | -126.249 |
| O22 | 517.556 | O1 | -643.688 | -126.132 |
| O23 | 517.556 | O1 | -643.688 | -126.132 |
| O24 | 517.555 | O1 | -643.688 | -126.132 |
| S1 | 163.561 | S6 | -216.793 | -53.233 |
| S2 | 163.561 | S6 | -216.793 | -53.232 |
| S3 | 163.561 | S6 | -216.793 | -53.233 |
| S4 | 163.497 | S6 | -216.793 | -53.296 |
| S5 | 163.496 | S6 | -216.793 | -53.297 |
| S6 | 163.497 | S6 | -216.793 | -53.296 |
| Cr1 | 574.720 | Cr2 | -909.578 | -334.858 |
| Cr2 | 574.560 | Cr2 | -909.578 | -335.018 |
| Ga1 | 1115.051 | Ga1 | -1470.964 | -355.913 |
| Ga2 | 1115.178 | Ga1 | -1470.964 | -355.786 |

### Cr2S3O12, a competing phase

Within 0.02 Å its space group is R-3, and its cell of 34 atoms has these vectors in Å, which fix x, y and z: a₁ = (-4.0365, 6.9915, 0.0000); a₂ = (4.0365, 6.9915, 0.0000); a₃ = (-4.0365, -2.3305, -7.3259). Each atom's number in VASP's tables for this cell (a supercell has its own), its site and its fractional coordinates are:

(This output is printed above, under “Field gradients and hyperfine fields at the nuclei of CrGaS3O12, polymorph F1”.)

(This table is printed above, under “Field gradients and hyperfine fields at the nuclei of CrGaS3O12, polymorph F1”.)

The ground state in r²SCAN+U, on a 4×4×3 mesh, where the highest filled level is at 1.9217 and the lowest empty one at 5.7415 eV. Its core levels, by atom, are:

```
       N       E                     dE             d eps       ncg     rms          rms(c)
DAV:  21    -0.314078064684E+03    0.41739E-05   -0.46683E-06 10920   0.453E-02
   1 F= -.31407806E+03 E0= -.31407806E+03  d E =-.491818E-36  mag=    12.0000

the core state eigenenergies are
   1-  1s   -515.6724
   2-  1s   -515.6725
   3-  1s   -515.6724
   4-  1s   -515.6730
   5-  1s   -515.6729
   6-  1s   -515.6730
   7-  1s   -515.7101
   8-  1s   -515.7102
   9-  1s   -515.7104
  10-  1s   -515.7100
  11-  1s   -515.7099
  12-  1s   -515.7098
  13-  1s   -515.6028
  14-  1s   -515.6030
  15-  1s   -515.6029
  16-  1s   -515.6024
  17-  1s   -515.6022
  18-  1s   -515.6023
  19-  1s   -515.6523
  20-  1s   -515.6523
  21-  1s   -515.6521
  22-  1s   -515.6528
  23-  1s   -515.6527
  24-  1s   -515.6529
  25-  1s  -2434.3403  2s   -216.9561  2p   -161.6808
  26-  1s  -2434.3403  2s   -216.9562  2p   -161.6808
  27-  1s  -2434.3402  2s   -216.9561  2p   -161.6807
  28-  1s  -2434.3402  2s   -216.9561  2p   -161.6807
  29-  1s  -2434.3402  2s   -216.9560  2p   -161.6806
  30-  1s  -2434.3402  2s   -216.9561  2p   -161.6807
  31-  1s  -5925.6980  2s   -678.6425  2p   -572.9137
  32-  1s  -5925.6978  2s   -678.6423  2p   -572.9136
  33-  1s  -5925.5348  2s   -678.4763  2p   -572.7477
  34-  1s  -5925.5352  2s   -678.4766  2p   -572.7480
```

The ground state in LAK+U, on a 4×4×3 mesh, where the highest filled level is at 1.8537 and the lowest empty one at 6.0237 eV. Its core levels, by atom, are:

```
       N       E                     dE             d eps       ncg     rms          rms(c)
DAV:  24    -0.193287078322E+03    0.24310E-05   -0.21811E-06 10288   0.201E-02
   1 F= -.19328708E+03 E0= -.19328708E+03  d E =-.381387E-44  mag=    12.0000

the core state eigenenergies are
   1-  1s   -516.3573
   2-  1s   -516.3555
   3-  1s   -516.3547
   4-  1s   -516.3579
   5-  1s   -516.3559
   6-  1s   -516.3553
   7-  1s   -516.3835
   8-  1s   -516.3832
   9-  1s   -516.3809
  10-  1s   -516.3834
  11-  1s   -516.3829
  12-  1s   -516.3804
  13-  1s   -516.2670
  14-  1s   -516.2687
  15-  1s   -516.2664
  16-  1s   -516.2666
  17-  1s   -516.2679
  18-  1s   -516.2658
  19-  1s   -516.3334
  20-  1s   -516.3325
  21-  1s   -516.3307
  22-  1s   -516.3339
  23-  1s   -516.3329
  24-  1s   -516.3315
  25-  1s  -2438.7076  2s   -219.6976  2p   -164.1750
  26-  1s  -2438.7076  2s   -219.6975  2p   -164.1750
  27-  1s  -2438.7076  2s   -219.6976  2p   -164.1750
  28-  1s  -2438.7076  2s   -219.6975  2p   -164.1749
  29-  1s  -2438.7075  2s   -219.6974  2p   -164.1748
  30-  1s  -2438.7077  2s   -219.6976  2p   -164.1750
  31-  1s  -5934.9227  2s   -682.9651  2p   -577.7027
  32-  1s  -5934.9226  2s   -682.9649  2p   -577.7025
  33-  1s  -5934.7633  2s   -682.8029  2p   -577.5408
  34-  1s  -5934.7636  2s   -682.8033  2p   -577.5412
```

A level's depth is the highest filled level less its own energy:

| Site | Shell | Depth in r²SCAN (eV) | Depth in LAK (eV) |
| --- | --- | --- | --- |
| O1 | 1s | 517.594 | 518.210 |
| O2 | 1s | 517.632 | 518.236 |
| O3 | 1s | 517.524 | 518.121 |
| O4 | 1s | 517.574 | 518.186 |
| S1 | 2p | 163.602 | 166.029 |
| Cr1 | 2p | 574.835 | 579.556 |
| Cr2 | 2p | 574.670 | 579.395 |

Its holes are made in a supercell of 102 atoms, in which a hole's images lie at least 8.7 Å away. The electron leaves the cell, whose charge a uniform background cancels.

The charge's images are screened by the electrons' permittivity, which r²SCAN gives, for independent particles and at zero frequency, as:

```
  frequency dependent      REAL DIELECTRIC FUNCTION (independent particle, no local field effects) density-density
     E(ev)        X           Y           Z          XY          YZ          ZX
  --------------------------------------------------------------------------------------------------------------
    0.000000    3.192167    3.192167    3.174570    0.000435   -0.000000    0.000000
```

With it, Ewald's sum for a point charge in this supercell gives 0.579 eV, which the images have taken off the hole's energy and is added back.

A hole in O1's 1s shell, on a 2×2×2 mesh, with a net moment of 36 μB before it. The net moment is held, since making a hole flips no spin. The settings with the hole are below, and then the last cycles without it and with it.

```
ENCUT = 450
LREAL = Auto
NBANDS = 388
ISMEAR = 0
SIGMA = 0.03
ISPIN = 2
LDAU = True
LDAUL = -1 -1 -1 2
LDAUU = 0.0 0.0 0.0 2.3
METAGGA = R2SCAN
ICORELEVEL = 2
CLNT = 1
CLN = 1
CLL = 0
CLZ = 1
NELECT = 708.0
NUPDOWN = 36

       N       E                     dE             d eps       ncg     rms          rms(c)
DAV:  17    -0.942307758858E+03   -0.59259E-03   -0.37855E-03 19890   0.242E-01    0.804E-02
DAV:  18    -0.942307858268E+03   -0.99410E-04   -0.28928E-04  9540   0.118E-01
   1 F= -.94230786E+03 E0= -.94230786E+03  d E =-.115470E-20  mag=    35.9999
the core state eigenenergies are
   1-  1s   -516.6387

       N       E                     dE             d eps       ncg     rms          rms(c)
DAV:  14    -0.107006085246E+04   -0.63701E-04   -0.35257E-03 20130   0.193E-01    0.188E-01
DAV:  15    -0.107006091207E+04   -0.59613E-04   -0.32812E-04 11640   0.854E-02
   1 F= -.10700609E+04 E0= -.10700609E+04  d E =-.274613E-14  mag=    36.0000
```

VASP's list of core levels for the supercell without the hole has it at -516.6387 eV. So the hole adds (-1070.061) − (-942.308) + (-516.639) + 0.579 = -643.812 eV to the level's depth.

A hole in S1's 2p shell, on a 2×2×2 mesh, with a net moment of 36 μB before it. The net moment is held, since making a hole flips no spin. The settings with the hole are below, and then the last cycles without it and with it.

```
ENCUT = 450
LREAL = Auto
NBANDS = 388
ISMEAR = 0
SIGMA = 0.03
ISPIN = 2
LDAU = True
LDAUL = -1 -1 -1 2
LDAUU = 0.0 0.0 0.0 2.3
METAGGA = R2SCAN
ICORELEVEL = 2
CLNT = 2
CLN = 2
CLL = 1
CLZ = 1
NELECT = 708.0
NUPDOWN = 36

       N       E                     dE             d eps       ncg     rms          rms(c)
DAV:  18    -0.942018122094E+03   -0.22530E-03   -0.90033E-04 11512   0.139E-01    0.566E-02
DAV:  19    -0.942018169590E+03   -0.47496E-04   -0.22834E-04  8416   0.105E-01
   1 F= -.94201817E+03 E0= -.94201817E+03  d E =-.874045E-15  mag=    35.9999
the core state eigenenergies are
  73-  1s  -2435.2129  2s   -217.8437  2p   -162.5671

       N       E                     dE             d eps       ncg     rms          rms(c)
DAV:  14    -0.996922988524E+03   -0.12603E-03   -0.25886E-03 15616   0.180E-01    0.825E-02
DAV:  15    -0.996923015729E+03   -0.27205E-04   -0.79006E-04 11664   0.162E-01
   1 F= -.99692302E+03 E0= -.99692302E+03  d E =-.186925E-16  mag=    36.0000
```

VASP's list of core levels for the supercell without the hole has it at -162.5671 eV. So the hole adds (-996.923) − (-942.018) + (-162.567) + 0.579 = -216.892 eV to the level's depth.

A hole in Cr2's 2p shell, on a 2×2×2 mesh, with a net moment of 36 μB before it. The atom's own moment goes from 2.45 to 3.38 μB. The net moment is held, since making a hole flips no spin. The hole pulls an empty level down to the valence top or below it, and the gap, which is negative if an empty level of one spin lies under a filled one of the other, goes from 3.84 to 0.09 eV. Electrons flow into that level, and the charge may spread. The settings with the hole are below, and then the last cycles without it and with it.

```
ENCUT = 450
LREAL = Auto
NBANDS = 388
ISMEAR = 0
SIGMA = 0.1
ISPIN = 2
LDAU = True
LDAUL = -1 -1 2 2
LDAUU = 0.0 0.0 2.3 2.3
METAGGA = R2SCAN
ICORELEVEL = 2
CLNT = 3
CLN = 2
CLL = 1
CLZ = 1
NELECT = 708.0
NUPDOWN = 36

       N       E                     dE             d eps       ncg     rms          rms(c)
DAV:  18    -0.942280099210E+03   -0.16281E-03   -0.64182E-04 10784   0.142E-01    0.635E-02
DAV:  19    -0.942280154517E+03   -0.55307E-04   -0.18675E-04  8272   0.987E-02
   1 F= -.94228015E+03 E0= -.94228015E+03  d E =-.122192E-10  mag=    35.9999
the core state eigenenergies are
  91-  1s  -5926.3110  2s   -679.2798  2p   -573.5475

       N       E                     dE             d eps       ncg     rms          rms(c)
DAV:  63    -0.127909682016E+04    0.61389E-03   -0.52693E-03 19864   0.340E-01    0.115E+00
DAV:  64    -0.127909679844E+04    0.21722E-04   -0.30650E-04 10320   0.112E-01
   1 F= -.12790968E+04 E0= -.12790661E+04  d E =-.614890E-01  mag=    36.0000
```

VASP's list of core levels for the supercell without the hole has it at -573.5475 eV. So the hole adds (-1279.066) − (-942.280) + (-573.548) + 0.579 = -909.754 eV to the level's depth.

| Site | Depth (eV) | Hole taken from | What it adds (eV) | Sum (eV) |
| --- | --- | --- | --- | --- |
| O1 | 517.594 | O1 | -643.812 | -126.218 |
| O2 | 517.632 | O1 | -643.812 | -126.180 |
| O3 | 517.524 | O1 | -643.812 | -126.288 |
| O4 | 517.574 | O1 | -643.812 | -126.238 |
| S1 | 163.602 | S1 | -216.892 | -53.290 |
| Cr1 | 574.835 | Cr2 | -909.754 | -334.919 |
| Cr2 | 574.670 | Cr2 | -909.754 | -335.084 |

### Shifts

So O1's line lies at -126.274 − (-126.477) = +0.20 eV from it. The column without the hole is the same difference of the depths alone, and the error bar is how much that changes in LAK.

| Element | Reference | Mean of its sums (eV) |
| --- | --- | --- |
| Cr | Cr2S3O12 | -335.001 |

| Line | Phase | Site | Atoms | Reference | Shift (eV) | That shell's level, without the hole (eV) | Own hole |
| --- | --- | --- | --- | --- | --- | --- | --- |
| Cr 2p | F1-1 | Cr1 | 2 | Cr2S3O12 | -0.12 ± 0.06 | -0.30 | yes |
| Cr 2p | F1-3 | Cr1 | 1 | Cr2S3O12 | +0.14 ± 0.05 | -0.03 | no |
| Cr 2p | F1-3 | Cr2 | 1 | Cr2S3O12 | -0.02 ± 0.05 | -0.19 | yes |
| Cr 2p | Cr2S3O12 | Cr1 | 2 | Cr2S3O12 | +0.08 ± <0.01 | +0.08 | no |
| Cr 2p | Cr2S3O12 | Cr2 | 2 | Cr2S3O12 | -0.08 ± <0.01 | -0.08 | yes |

Where a hole closes the gap in one of two crystals that are compared, that crystal's correction for images is added to the ± of that line's shifts and spacings, and where it does in both, the difference between their corrections is.

The spacing of two elements' lines needs no valence top, and no correction for images while both holes stay compact, so its change from a competing phase is the surer mark. Its error bar is how much the same change, taken from the depths alone, differs in LAK.

| Lines | Phase | Competing phase | Difference of the mean sums (eV) | The same in the competing phase (eV) | Change (eV) |
| --- | --- | --- | --- | --- | --- |
| S 2p − O 1s | F1-1 | Cr2S3O12 | 72.952 | 72.941 | +0.01 ± 0.01 |
| S 2p − O 1s | F1-3 | Cr2S3O12 | 72.966 | 72.941 | +0.02 ± <0.01 |
| Cr 2p − O 1s | F1-1 | Cr2S3O12 | -208.809 | -208.770 | -0.04 ± 0.05 |
| Cr 2p − O 1s | F1-3 | Cr2S3O12 | -208.708 | -208.770 | +0.06 ± 0.05 |
| Cr 2p − S 2p | F1-1 | Cr2S3O12 | -281.761 | -281.711 | -0.05 ± 0.05 |
| Cr 2p − S 2p | F1-3 | Cr2S3O12 | -281.673 | -281.711 | +0.04 ± 0.05 |

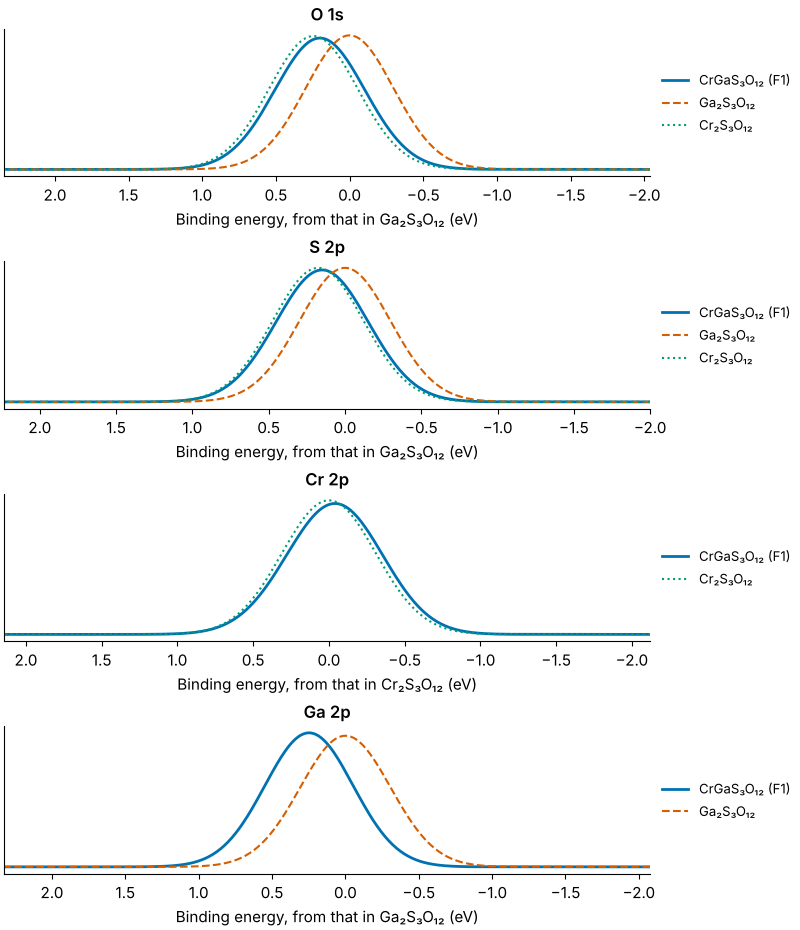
The core-level photoemission lines of CrGaS3O12 (F1) and of its competing phases, with a core hole, in r²SCAN+U. Each crystal's energies are counted from its own valence top, or Fermi level if it has no gap, so unless both are metals, an offset between two crystals' lines includes the difference between those zeros. Each panel's zero is the mean line of the phase that its axis names. Lines are drawn 0.7 eV wide, without spin–orbit partners or satellites.

Each is the whole time from the start to the converged result. Like runs can differ several times over from one machine to another.

```
```

## Valence photoemission of CrGaS3O12, polymorph F1

An X-ray ejects a valence electron from close to a nucleus, where its orbital is much as in the free atom. So the spectrum is the density of filled states, with each element's s, p, d and f parts weighted by that atomic shell's cross-section: I(E) = Σ (σ/s) × D(E), with s the share that is explained below. The weights fall at different rates as the photons harden, so two photon energies tell the orbitals apart.

The states are from r²SCAN+U, at a cutoff of 500 eV, on the structure that r²SCAN+rVV10 relaxed, and are repeated in LAK, a meta-GGA of another design, for an error bar. Their energies are Kohn–Sham levels, which put localised bands at too small a binding energy. Spin–orbit splitting, satellites, lifetimes and the angle of emission are left out. Spectra are broadened to 0.6 eV at half height.

A cross-section is for a whole electron, while D(E) counts only the part of each state that lies inside the atoms' spheres. So each cross-section is divided by the share of the free atom's orbital that lies inside the same sphere. That is rough where the share is small, as for a cation's empty outer shells.

Nothing bound by more than 34 eV is shown.

Orderings of polymorph F1: F1-1, R-3, 34 atoms, standing for orderings with 51% of the polymorph's weight at 300 K; F1-3, P1, 34 atoms, standing for orderings with 45% of the polymorph's weight at 300 K. Within 0.1 Å F1-3 has the symmetry R3, so small splittings between sites which that makes alike may be left over from the relaxation.

Spins in F1-1 are collinear and opposed, the lowest order found in this cell; in F1-3 are parallel (ferromagnetic), as relaxed, which need not be the lowest order; in Cr2S3O12 are parallel (ferromagnetic), as relaxed, which need not be the lowest order. The atoms of F1-1 stay where they were relaxed with parallel spins, and ± leaves out relaxing them again. U − J is 2.3 eV on Cr (set by HSE06's moment), in r²SCAN and LAK alike. The orbitals' filling isn't controlled, so a shell that can be filled in several ways need not be in the lowest, or in the same one in every run.

They made up the lowest mixture of competing phases at 0 K in the learned potential of the structure search. DFT may favour another mixture, so a sample that split could hold other phases, with other spectra.

The cross-sections are calculated for free atoms in their ground configurations, in the Hartree–Fock–Slater model, without relativity. For each electron of a shell l they are σ = (4π²αω/3)[l R(l − 1)² + (l + 1) R(l + 1)²]/(2l + 1), with R the radial dipole integral to the continuum. Each orbital is given the cross-section of the element's outermost shell of that kind. Where the filled s or p shell beneath is in the valence too, states within 6 eV of that deep band's peak are given the deep shell's cross-section instead. A d or f part with no such shell in the valence is mostly the neighbours' tails, and gets no weight.

| Shell | Level in the free atom (eV) | Barns per electron at 1.5 keV | Barns per electron at 6 keV | Radius set for the sphere (Å) | Share inside it |
| --- | --- | --- | --- | --- | --- |
| O 2s | -29.2 | 934 | 18.3 | 0.85 | 0.85 |
| O 2p | -14.2 | 63.5 | 0.31 | 0.85 | 0.778 |
| S 3s | -20.8 | 975 | 33.4 | 1.1 | 0.783 |
| S 3p | -10.3 | 255 | 2.46 | 1.1 | 0.62 |
| Cr 4s | -5.9 | 211 | 9.93 | 1.39 | 0.279 |
| Cr 4p | -3.2 | 46.3 | 0.737 | 1.39 | 0.0743 |
| Cr 3d | -6.5 | 173 | 0.605 | 1.39 | 0.927 |
| Ga 4s | -11.4 | 585 | 32.7 | 1.22 | 0.576 |
| Ga 4p | -4.9 | 236 | 5.33 | 1.22 | 0.267 |
| Ga 3d | -27.8 | 1440 | 7.24 | 1.22 | 0.994 |

### CrGaS3O12, polymorph F1, ordering F1-1

In r²SCAN+U, on a 5×4×4 mesh, the highest filled level is at 1.8447 eV. The settings and the last cycles are below, and then, as a sample of VASP's projections, those of the highest filled band of spin up at the first k-point. The atoms are 24 O, 6 S, 2 Cr, 2 Ga, in that order.

```
ENCUT = 500
ISMEAR = 0
SIGMA = 0.03
ISPIN = 2
LDAU = True
LDAUL = -1 -1 2 -1
LDAUU = 0.0 0.0 2.3 0.0
METAGGA = R2SCAN
LORBIT = 1
RWIGS = 0.85 1.1 1.39 1.22

       N       E                     dE             d eps       ncg     rms          rms(c)
DAV:  18    -0.303337233815E+03    0.10273E-03   -0.43432E-05 21584   0.648E-02    0.453E-02
DAV:  19    -0.303337201927E+03    0.31887E-04   -0.27064E-05 21320   0.746E-02
   1 F= -.30333720E+03 E0= -.30333720E+03  d E =-.144112E-14  mag=     0.0000

band   117 # energy    1.77513160 # occ.  1.00000000
ion      s     py     pz     px    dxy    dyz    dz2    dxz  x2-y2  fy3x2   fxyz   fyz2    fz3   fxz2   fzx2    fx3    tot
    1  0.000  0.007  0.005  0.004  0.000  0.000  0.000  0.000  0.000  0.000  0.000  0.000  0.000  0.000  0.000  0.000  0.017
    2  0.000  0.010  0.005  0.002  0.000  0.000  0.000  0.000  0.000  0.000  0.000  0.000  0.000  0.000  0.000  0.000  0.017
    3  0.000  0.000  0.005  0.011  0.000  0.000  0.000  0.000  0.000  0.000  0.000  0.000  0.000  0.000  0.000  0.000  0.017
    4  0.000  0.000  0.003  0.004  0.000  0.000  0.000  0.000  0.000  0.000  0.000  0.000  0.000  0.000  0.000  0.000  0.007
    5  0.000  0.004  0.003  0.000  0.000  0.000  0.000  0.000  0.000  0.000  0.000  0.000  0.000  0.000  0.000  0.000  0.007
    6  0.000  0.002  0.003  0.002  0.000  0.000  0.000  0.000  0.000  0.000  0.000  0.000  0.000  0.000  0.000  0.000  0.007
    7  0.000  0.000  0.008  0.002  0.000  0.000  0.000  0.000  0.000  0.000  0.000  0.000  0.000  0.000  0.000  0.000  0.010
    8  0.000  0.001  0.008  0.001  0.000  0.000  0.000  0.000  0.000  0.000  0.000  0.000  0.000  0.000  0.000  0.000  0.010
    9  0.000  0.002  0.008  0.000  0.000  0.000  0.000  0.000  0.000  0.000  0.000  0.000  0.000  0.000  0.000  0.000  0.010
   10  0.000  0.003  0.001  0.014  0.000  0.000  0.000  0.000  0.000  0.000  0.000  0.000  0.000  0.000  0.000  0.000  0.019
   11  0.000  0.017  0.001  0.000  0.000  0.000  0.000  0.000  0.000  0.000  0.000  0.000  0.000  0.000  0.000  0.000  0.019
   12  0.000  0.006  0.002  0.011  0.000  0.000  0.000  0.000  0.000  0.000  0.000  0.000  0.000  0.000  0.000  0.000  0.019
   13  0.000  0.000  0.002  0.002  0.000  0.000  0.000  0.000  0.000  0.000  0.000  0.000  0.000  0.000  0.000  0.000  0.005
   14  0.000  0.003  0.002  0.000  0.000  0.000  0.000  0.000  0.000  0.000  0.000  0.000  0.000  0.000  0.000  0.000  0.004
   15  0.000  0.001  0.002  0.002  0.000  0.000  0.000  0.000  0.000  0.000  0.000  0.000  0.000  0.000  0.000  0.000  0.004
   16  0.000  0.000  0.015  0.019  0.000  0.000  0.000  0.000  0.000  0.000  0.000  0.000  0.000  0.000  0.000  0.000  0.035
   17  0.000  0.013  0.015  0.006  0.000  0.000  0.000  0.000  0.000  0.000  0.000  0.000  0.000  0.000  0.000  0.000  0.034
   18  0.000  0.015  0.016  0.004  0.000  0.000  0.000  0.000  0.000  0.000  0.000  0.000  0.000  0.000  0.000  0.000  0.035
   19  0.000  0.012  0.000  0.000  0.000  0.000  0.000  0.000  0.000  0.000  0.000  0.000  0.000  0.000  0.000  0.000  0.012
   20  0.000  0.002  0.000  0.010  0.000  0.000  0.000  0.000  0.000  0.000  0.000  0.000  0.000  0.000  0.000  0.000  0.012
   21  0.000  0.004  0.000  0.008  0.000  0.000  0.000  0.000  0.000  0.000  0.000  0.000  0.000  0.000  0.000  0.000  0.012
   22  0.000  0.004  0.038  0.001  0.000  0.000  0.000  0.000  0.000  0.000  0.000  0.000  0.000  0.000  0.000  0.000  0.043
   23  0.000  0.000  0.038  0.005  0.000  0.000  0.000  0.000  0.000  0.000  0.000  0.000  0.000  0.000  0.000  0.000  0.043
   24  0.000  0.003  0.038  0.002  0.000  0.000  0.000  0.000  0.000  0.000  0.000  0.000  0.000  0.000  0.000  0.000  0.043
   25  0.000  0.000  0.000  0.000  0.000  0.001  0.000  0.000  0.000  0.000  0.001  0.001  0.000  0.000  0.000  0.000  0.004
   26  0.000  0.000  0.000  0.000  0.000  0.001  0.000  0.000  0.000  0.000  0.001  0.001  0.000  0.000  0.001  0.000  0.004
   27  0.000  0.000  0.000  0.000  0.000  0.000  0.000  0.001  0.000  0.000  0.000  0.000  0.000  0.001  0.001  0.000  0.004
   28  0.000  0.000  0.000  0.000  0.000  0.000  0.001  0.000  0.000  0.000  0.000  0.001  0.000  0.000  0.000  0.000  0.004
   29  0.000  0.000  0.000  0.000  0.000  0.000  0.001  0.000  0.000  0.000  0.000  0.000  0.000  0.001  0.000  0.000  0.004
   30  0.000  0.000  0.000  0.000  0.000  0.000  0.001  0.000  0.000  0.000  0.000  0.000  0.000  0.000  0.000  0.000  0.004
   31  0.000  0.000  0.001  0.000  0.000  0.000  0.387  0.000  0.000  0.000  0.000  0.000  0.000  0.000  0.000  0.000  0.388
   32  0.003  0.000  0.000  0.000  0.000  0.000  0.001  0.000  0.000  0.000  0.000  0.000  0.000  0.000  0.000  0.000  0.003
   33  0.000  0.000  0.000  0.000  0.000  0.000  0.000  0.000  0.000  0.000  0.000  0.000  0.000  0.000  0.000  0.000  0.001
   34  0.001  0.000  0.000  0.000  0.000  0.000  0.000  0.000  0.000  0.000  0.000  0.000  0.000  0.000  0.000  0.000  0.002
tot    0.006  0.110  0.220  0.111  0.001  0.002  0.392  0.002  0.001  0.001  0.003  0.002  0.002  0.002  0.003  0.001  0.858
```

In LAK+U, on a 5×4×4 mesh, the highest filled level is at 1.7820 eV. The settings and the last cycles are below, and then, as a sample of VASP's projections, those of the highest filled band of spin up at the first k-point. The atoms are 24 O, 6 S, 2 Cr, 2 Ga, in that order.

```
ENCUT = 500
ISMEAR = 0
SIGMA = 0.03
ISPIN = 2
LDAU = True
LDAUL = -1 -1 2 -1
LDAUU = 0.0 0.0 2.3 0.0
METAGGA = LAK
LORBIT = 1
RWIGS = 0.85 1.1 1.39 1.22

       N       E                     dE             d eps       ncg     rms          rms(c)
DAV:  19    -0.161042169851E+03   -0.46545E-04   -0.21648E-05 20752   0.838E-02    0.669E-03
DAV:  20    -0.161042159327E+03    0.10525E-04   -0.18818E-05 19616   0.514E-02
   1 F= -.16104216E+03 E0= -.16104216E+03  d E =-.420070E-29  mag=     0.0000

band   117 # energy    1.70319422 # occ.  1.00000000
ion      s     py     pz     px    dxy    dyz    dz2    dxz  x2-y2  fy3x2   fxyz   fyz2    fz3   fxz2   fzx2    fx3    tot
    1  0.000  0.008  0.005  0.007  0.000  0.000  0.000  0.000  0.000  0.000  0.000  0.000  0.000  0.000  0.000  0.000  0.020
    2  0.000  0.014  0.005  0.001  0.000  0.000  0.000  0.000  0.000  0.000  0.000  0.000  0.000  0.000  0.000  0.000  0.021
    3  0.000  0.001  0.005  0.015  0.000  0.000  0.000  0.000  0.000  0.000  0.000  0.000  0.000  0.000  0.000  0.000  0.021
    4  0.000  0.001  0.004  0.005  0.000  0.000  0.000  0.000  0.000  0.000  0.000  0.000  0.000  0.000  0.000  0.000  0.009
    5  0.000  0.006  0.004  0.000  0.000  0.000  0.000  0.000  0.000  0.000  0.000  0.000  0.000  0.000  0.000  0.000  0.010
    6  0.000  0.002  0.004  0.003  0.000  0.000  0.000  0.000  0.000  0.000  0.000  0.000  0.000  0.000  0.000  0.000  0.010
    7  0.000  0.000  0.010  0.002  0.000  0.000  0.000  0.000  0.000  0.000  0.000  0.000  0.000  0.000  0.000  0.000  0.013
    8  0.000  0.001  0.011  0.001  0.000  0.000  0.000  0.000  0.000  0.000  0.000  0.000  0.000  0.000  0.000  0.000  0.013
    9  0.000  0.002  0.010  0.000  0.000  0.000  0.000  0.000  0.000  0.000  0.000  0.000  0.000  0.000  0.000  0.000  0.012
   10  0.000  0.003  0.002  0.016  0.000  0.000  0.000  0.000  0.000  0.000  0.000  0.000  0.000  0.000  0.000  0.000  0.021
   11  0.000  0.019  0.002  0.000  0.000  0.000  0.000  0.000  0.000  0.000  0.000  0.000  0.000  0.000  0.000  0.000  0.021
   12  0.000  0.007  0.002  0.013  0.000  0.000  0.000  0.000  0.000  0.000  0.000  0.000  0.000  0.000  0.000  0.000  0.022
   13  0.000  0.001  0.001  0.003  0.000  0.000  0.000  0.000  0.000  0.000  0.000  0.000  0.000  0.000  0.000  0.000  0.005
   14  0.000  0.004  0.001  0.000  0.000  0.000  0.000  0.000  0.000  0.000  0.000  0.000  0.000  0.000  0.000  0.000  0.005
   15  0.000  0.001  0.001  0.003  0.000  0.000  0.000  0.000  0.000  0.000  0.000  0.000  0.000  0.000  0.000  0.000  0.005
   16  0.000  0.000  0.015  0.018  0.000  0.000  0.000  0.000  0.000  0.000  0.000  0.000  0.000  0.000  0.000  0.000  0.033
   17  0.000  0.013  0.014  0.005  0.000  0.000  0.000  0.000  0.000  0.000  0.000  0.000  0.000  0.000  0.000  0.000  0.032
   18  0.000  0.015  0.015  0.004  0.000  0.000  0.000  0.000  0.000  0.000  0.000  0.000  0.000  0.000  0.000  0.000  0.034
   19  0.000  0.017  0.000  0.000  0.000  0.000  0.000  0.000  0.000  0.000  0.000  0.000  0.000  0.000  0.000  0.000  0.017
   20  0.000  0.004  0.000  0.013  0.000  0.000  0.000  0.000  0.000  0.000  0.000  0.000  0.000  0.000  0.000  0.000  0.017
   21  0.000  0.005  0.000  0.012  0.000  0.000  0.000  0.000  0.000  0.000  0.000  0.000  0.000  0.000  0.000  0.000  0.018
   22  0.000  0.003  0.041  0.001  0.000  0.000  0.000  0.000  0.000  0.000  0.000  0.000  0.000  0.000  0.000  0.000  0.046
   23  0.000  0.000  0.041  0.004  0.000  0.000  0.000  0.000  0.000  0.000  0.000  0.000  0.000  0.000  0.000  0.000  0.046
   24  0.000  0.003  0.040  0.001  0.000  0.000  0.000  0.000  0.000  0.000  0.000  0.000  0.000  0.000  0.000  0.000  0.044
   25  0.000  0.000  0.000  0.000  0.000  0.000  0.000  0.000  0.000  0.000  0.001  0.001  0.000  0.000  0.000  0.000  0.004
   26  0.000  0.000  0.000  0.000  0.000  0.000  0.000  0.000  0.000  0.000  0.001  0.001  0.000  0.000  0.001  0.000  0.004
   27  0.000  0.000  0.000  0.000  0.000  0.000  0.000  0.001  0.000  0.000  0.000  0.000  0.000  0.001  0.002  0.000  0.004
   28  0.000  0.000  0.000  0.000  0.000  0.000  0.001  0.000  0.000  0.000  0.000  0.001  0.000  0.000  0.000  0.000  0.004
   29  0.000  0.000  0.000  0.000  0.000  0.000  0.001  0.000  0.000  0.000  0.000  0.000  0.000  0.001  0.000  0.000  0.004
   30  0.000  0.000  0.000  0.000  0.000  0.000  0.001  0.000  0.000  0.000  0.000  0.001  0.000  0.000  0.000  0.000  0.004
   31  0.000  0.000  0.001  0.000  0.000  0.000  0.314  0.000  0.000  0.000  0.000  0.000  0.000  0.000  0.000  0.000  0.316
   32  0.004  0.000  0.000  0.000  0.000  0.000  0.001  0.000  0.000  0.000  0.000  0.000  0.000  0.000  0.000  0.000  0.004
   33  0.000  0.000  0.000  0.000  0.000  0.000  0.000  0.000  0.000  0.000  0.000  0.000  0.000  0.000  0.000  0.000  0.001
   34  0.002  0.000  0.000  0.000  0.000  0.000  0.000  0.000  0.000  0.000  0.000  0.000  0.000  0.000  0.000  0.000  0.002
tot    0.008  0.130  0.235  0.131  0.001  0.002  0.319  0.002  0.001  0.001  0.003  0.003  0.002  0.003  0.003  0.002  0.843
```

The filled states of r²SCAN+U, per eV and atom, summed from VASP's projections with a Gaussian of standard deviation 0.15 eV, and the two spectra in barns per eV and atom, are below. Rows with next to no filled states are left out.

| Binding energy (eV) | O s | O p | O d | S s | S p | S d | S f | Cr s | Cr p | Cr d | Cr f | Ga s | Ga p | Ga d | At 1.5 keV | At 6 keV |
| --- | --- | --- | --- | --- | --- | --- | --- | --- | --- | --- | --- | --- | --- | --- | --- | --- |
| -0.4 | 0.000 | 0.002 | 0.000 | 0.000 | 0.000 | 0.000 | 0.000 | 0.000 | 0.000 | 0.001 | 0.000 | 0.000 | 0.000 | 0.000 | 5.03 | 0.0264 |
| -0.2 | 0.000 | 0.039 | 0.000 | 0.000 | 0.000 | 0.001 | 0.001 | 0.000 | 0.000 | 0.028 | 0.000 | 0.000 | 0.000 | 0.000 | 16.9 | 0.0921 |
| 0.0 | 0.001 | 0.186 | 0.000 | 0.000 | 0.001 | 0.002 | 0.005 | 0.000 | 0.001 | 0.116 | 0.001 | 0.000 | 0.000 | 0.000 | 35.7 | 0.206 |
| 0.2 | 0.002 | 0.331 | 0.000 | 0.000 | 0.001 | 0.003 | 0.010 | 0.000 | 0.001 | 0.118 | 0.001 | 0.000 | 0.001 | 0.001 | 53.9 | 0.341 |
| 0.4 | 0.004 | 0.578 | 0.000 | 0.001 | 0.002 | 0.004 | 0.017 | 0.001 | 0.002 | 0.059 | 0.003 | 0.001 | 0.001 | 0.002 | 68.2 | 0.482 |
| 0.6 | 0.005 | 0.707 | 0.000 | 0.001 | 0.003 | 0.005 | 0.020 | 0.001 | 0.003 | 0.041 | 0.004 | 0.001 | 0.002 | 0.003 | 78 | 0.614 |
| 0.8 | 0.006 | 0.716 | 0.000 | 0.001 | 0.003 | 0.006 | 0.020 | 0.002 | 0.004 | 0.028 | 0.003 | 0.001 | 0.004 | 0.004 | 78.7 | 0.694 |
| 1.0 | 0.006 | 0.577 | 0.000 | 0.001 | 0.002 | 0.006 | 0.016 | 0.002 | 0.003 | 0.022 | 0.002 | 0.002 | 0.003 | 0.004 | 67 | 0.657 |
| 1.2 | 0.004 | 0.284 | 0.000 | 0.001 | 0.002 | 0.004 | 0.008 | 0.002 | 0.002 | 0.019 | 0.001 | 0.003 | 0.001 | 0.002 | 48.9 | 0.506 |
| 1.4 | 0.002 | 0.164 | 0.000 | 0.000 | 0.001 | 0.007 | 0.004 | 0.001 | 0.001 | 0.053 | 0.000 | 0.001 | 0.001 | 0.001 | 36.9 | 0.35 |
| 1.6 | 0.001 | 0.165 | 0.001 | 0.000 | 0.001 | 0.011 | 0.004 | 0.000 | 0.001 | 0.089 | 0.000 | 0.001 | 0.000 | 0.001 | 33.2 | 0.263 |
| 1.8 | 0.001 | 0.145 | 0.001 | 0.000 | 0.001 | 0.012 | 0.003 | 0.000 | 0.001 | 0.061 | 0.001 | 0.001 | 0.000 | 0.001 | 34.3 | 0.252 |
| 2.0 | 0.002 | 0.273 | 0.001 | 0.000 | 0.001 | 0.035 | 0.004 | 0.000 | 0.001 | 0.030 | 0.002 | 0.000 | 0.001 | 0.002 | 42.8 | 0.318 |
| 2.2 | 0.004 | 0.524 | 0.002 | 0.000 | 0.003 | 0.072 | 0.007 | 0.000 | 0.002 | 0.019 | 0.003 | 0.000 | 0.002 | 0.004 | 57.7 | 0.438 |
| 2.4 | 0.005 | 0.614 | 0.003 | 0.001 | 0.004 | 0.084 | 0.007 | 0.001 | 0.003 | 0.026 | 0.003 | 0.001 | 0.002 | 0.005 | 69.7 | 0.545 |
| 2.6 | 0.006 | 0.591 | 0.003 | 0.001 | 0.005 | 0.081 | 0.006 | 0.001 | 0.003 | 0.030 | 0.003 | 0.001 | 0.003 | 0.005 | 72.9 | 0.598 |
| 2.8 | 0.007 | 0.535 | 0.002 | 0.001 | 0.006 | 0.073 | 0.005 | 0.001 | 0.004 | 0.027 | 0.002 | 0.001 | 0.003 | 0.004 | 69.2 | 0.6 |
| 3.0 | 0.006 | 0.451 | 0.002 | 0.001 | 0.005 | 0.061 | 0.003 | 0.001 | 0.004 | 0.022 | 0.002 | 0.001 | 0.002 | 0.003 | 62.6 | 0.57 |
| 3.2 | 0.006 | 0.389 | 0.002 | 0.001 | 0.005 | 0.052 | 0.002 | 0.001 | 0.004 | 0.021 | 0.002 | 0.001 | 0.002 | 0.003 | 57.3 | 0.546 |
| 3.4 | 0.007 | 0.376 | 0.001 | 0.001 | 0.004 | 0.050 | 0.002 | 0.001 | 0.004 | 0.024 | 0.001 | 0.001 | 0.002 | 0.002 | 55.6 | 0.569 |
| 3.6 | 0.007 | 0.342 | 0.001 | 0.001 | 0.004 | 0.046 | 0.002 | 0.002 | 0.003 | 0.028 | 0.001 | 0.002 | 0.002 | 0.003 | 57.4 | 0.646 |
| 3.8 | 0.009 | 0.345 | 0.001 | 0.001 | 0.005 | 0.047 | 0.003 | 0.002 | 0.004 | 0.036 | 0.000 | 0.003 | 0.003 | 0.004 | 60.1 | 0.734 |
| 4.0 | 0.009 | 0.322 | 0.001 | 0.001 | 0.006 | 0.044 | 0.003 | 0.002 | 0.004 | 0.039 | 0.000 | 0.003 | 0.005 | 0.003 | 58.9 | 0.763 |
| 4.2 | 0.008 | 0.277 | 0.001 | 0.001 | 0.005 | 0.039 | 0.003 | 0.002 | 0.004 | 0.038 | 0.000 | 0.004 | 0.005 | 0.002 | 49.4 | 0.676 |
| 4.4 | 0.005 | 0.144 | 0.000 | 0.000 | 0.003 | 0.020 | 0.001 | 0.001 | 0.002 | 0.022 | 0.000 | 0.003 | 0.003 | 0.001 | 32.1 | 0.464 |
| 4.6 | 0.001 | 0.034 | 0.000 | 0.000 | 0.001 | 0.005 | 0.000 | 0.000 | 0.001 | 0.006 | 0.000 | 0.001 | 0.000 | 0.000 | 14.8 | 0.224 |
| 4.8 | 0.000 | 0.003 | 0.000 | 0.000 | 0.000 | 0.000 | 0.000 | 0.000 | 0.000 | 0.001 | 0.000 | 0.000 | 0.000 | 0.000 | 4.49 | 0.0713 |
| 5.6 | 0.001 | 0.005 | 0.000 | 0.000 | 0.002 | 0.000 | 0.000 | 0.000 | 0.000 | 0.000 | 0.000 | 0.000 | 0.000 | 0.001 | 19.6 | 0.235 |
| 5.8 | 0.014 | 0.062 | 0.001 | 0.000 | 0.029 | 0.000 | 0.000 | 0.000 | 0.000 | 0.001 | 0.000 | 0.000 | 0.000 | 0.006 | 54.7 | 0.662 |
| 6.0 | 0.041 | 0.176 | 0.003 | 0.001 | 0.083 | 0.000 | 0.000 | 0.000 | 0.001 | 0.003 | 0.001 | 0.000 | 0.000 | 0.017 | 93.6 | 1.15 |
| 6.2 | 0.043 | 0.183 | 0.003 | 0.002 | 0.085 | 0.000 | 0.000 | 0.000 | 0.001 | 0.004 | 0.001 | 0.000 | 0.001 | 0.016 | 109 | 1.37 |
| 6.4 | 0.029 | 0.135 | 0.002 | 0.001 | 0.062 | 0.001 | 0.000 | 0.000 | 0.004 | 0.004 | 0.001 | 0.000 | 0.001 | 0.007 | 112 | 1.44 |
| 6.6 | 0.039 | 0.230 | 0.003 | 0.001 | 0.104 | 0.002 | 0.000 | 0.000 | 0.013 | 0.010 | 0.004 | 0.000 | 0.004 | 0.003 | 130 | 1.72 |
| 6.8 | 0.054 | 0.330 | 0.004 | 0.001 | 0.149 | 0.002 | 0.000 | 0.001 | 0.017 | 0.018 | 0.004 | 0.000 | 0.008 | 0.003 | 156 | 2.09 |
| 7.0 | 0.051 | 0.321 | 0.004 | 0.002 | 0.144 | 0.002 | 0.000 | 0.002 | 0.012 | 0.024 | 0.003 | 0.001 | 0.010 | 0.004 | 164 | 2.24 |
| 7.2 | 0.045 | 0.296 | 0.003 | 0.002 | 0.132 | 0.002 | 0.000 | 0.004 | 0.007 | 0.025 | 0.001 | 0.001 | 0.013 | 0.004 | 152 | 2.16 |
| 7.4 | 0.035 | 0.248 | 0.003 | 0.002 | 0.109 | 0.002 | 0.000 | 0.008 | 0.004 | 0.016 | 0.001 | 0.001 | 0.013 | 0.003 | 126 | 1.92 |
| 7.6 | 0.021 | 0.155 | 0.002 | 0.002 | 0.067 | 0.002 | 0.000 | 0.010 | 0.002 | 0.006 | 0.000 | 0.002 | 0.007 | 0.002 | 90.7 | 1.54 |
| 7.8 | 0.011 | 0.077 | 0.001 | 0.003 | 0.032 | 0.001 | 0.000 | 0.007 | 0.001 | 0.002 | 0.000 | 0.004 | 0.002 | 0.001 | 60.5 | 1.18 |
| 8.0 | 0.010 | 0.056 | 0.001 | 0.004 | 0.022 | 0.001 | 0.000 | 0.004 | 0.001 | 0.002 | 0.000 | 0.005 | 0.002 | 0.001 | 43.4 | 0.966 |
| 8.2 | 0.009 | 0.040 | 0.000 | 0.004 | 0.015 | 0.001 | 0.000 | 0.002 | 0.001 | 0.001 | 0.000 | 0.004 | 0.001 | 0.001 | 35.8 | 0.853 |
| 8.4 | 0.010 | 0.037 | 0.000 | 0.005 | 0.013 | 0.001 | 0.000 | 0.001 | 0.001 | 0.001 | 0.000 | 0.005 | 0.001 | 0.001 | 31.3 | 0.77 |
| 8.6 | 0.007 | 0.025 | 0.000 | 0.004 | 0.009 | 0.000 | 0.000 | 0.000 | 0.001 | 0.001 | 0.000 | 0.004 | 0.001 | 0.001 | 28 | 0.701 |
| 8.8 | 0.006 | 0.021 | 0.000 | 0.004 | 0.007 | 0.000 | 0.000 | 0.000 | 0.000 | 0.001 | 0.000 | 0.004 | 0.001 | 0.001 | 33.9 | 0.834 |
| 9.0 | 0.014 | 0.023 | 0.000 | 0.010 | 0.004 | 0.000 | 0.000 | 0.001 | 0.001 | 0.001 | 0.000 | 0.002 | 0.001 | 0.002 | 63.2 | 1.51 |
| 9.2 | 0.048 | 0.064 | 0.001 | 0.035 | 0.006 | 0.000 | 0.000 | 0.002 | 0.003 | 0.004 | 0.001 | 0.002 | 0.002 | 0.008 | 114 | 2.71 |
| 9.4 | 0.072 | 0.096 | 0.002 | 0.053 | 0.007 | 0.000 | 0.000 | 0.002 | 0.004 | 0.006 | 0.001 | 0.003 | 0.005 | 0.011 | 157 | 3.75 |
| 9.6 | 0.071 | 0.093 | 0.002 | 0.055 | 0.004 | 0.000 | 0.000 | 0.003 | 0.003 | 0.006 | 0.001 | 0.002 | 0.006 | 0.007 | 165 | 4.01 |
| 9.8 | 0.061 | 0.082 | 0.001 | 0.049 | 0.003 | 0.000 | 0.000 | 0.003 | 0.002 | 0.004 | 0.001 | 0.003 | 0.006 | 0.004 | 140 | 3.51 |
| 10.0 | 0.034 | 0.049 | 0.001 | 0.028 | 0.003 | 0.000 | 0.000 | 0.002 | 0.001 | 0.002 | 0.000 | 0.004 | 0.003 | 0.002 | 99.8 | 2.6 |
| 10.2 | 0.019 | 0.033 | 0.000 | 0.016 | 0.003 | 0.000 | 0.000 | 0.001 | 0.001 | 0.001 | 0.000 | 0.007 | 0.001 | 0.001 | 67.5 | 1.86 |
| 10.4 | 0.015 | 0.029 | 0.000 | 0.014 | 0.003 | 0.000 | 0.000 | 0.001 | 0.001 | 0.001 | 0.000 | 0.007 | 0.001 | 0.001 | 53.2 | 1.55 |
| 10.6 | 0.015 | 0.029 | 0.000 | 0.015 | 0.003 | 0.000 | 0.000 | 0.001 | 0.000 | 0.001 | 0.000 | 0.008 | 0.000 | 0.000 | 50.8 | 1.54 |
| 10.8 | 0.018 | 0.034 | 0.000 | 0.018 | 0.003 | 0.000 | 0.000 | 0.001 | 0.001 | 0.001 | 0.000 | 0.011 | 0.000 | 0.000 | 48.4 | 1.5 |
| 11.0 | 0.012 | 0.023 | 0.000 | 0.013 | 0.001 | 0.000 | 0.000 | 0.001 | 0.000 | 0.000 | 0.000 | 0.007 | 0.000 | 0.000 | 36.9 | 1.15 |
| 11.2 | 0.005 | 0.009 | 0.000 | 0.005 | 0.000 | 0.000 | 0.000 | 0.001 | 0.000 | 0.000 | 0.000 | 0.003 | 0.000 | 0.000 | 20.2 | 0.637 |
| 11.4 | 0.001 | 0.001 | 0.000 | 0.001 | 0.000 | 0.000 | 0.000 | 0.000 | 0.000 | 0.000 | 0.000 | 0.000 | 0.000 | 0.000 | 7.53 | 0.239 |
| 12.8 | 0.000 | 0.000 | 0.000 | 0.000 | 0.000 | 0.000 | 0.000 | 0.000 | 0.000 | 0.000 | 0.000 | 0.000 | 0.000 | 0.001 | 85.7 | 0.433 |
| 13.0 | 0.000 | 0.000 | 0.000 | 0.000 | 0.000 | 0.000 | 0.000 | 0.000 | 0.000 | 0.000 | 0.000 | 0.000 | 0.000 | 0.072 | 344 | 1.74 |
| 13.2 | 0.000 | 0.004 | 0.000 | 0.000 | 0.001 | 0.000 | 0.000 | 0.000 | 0.000 | 0.000 | 0.000 | 0.000 | 0.000 | 0.604 | 783 | 3.99 |
| 13.4 | 0.002 | 0.013 | 0.000 | 0.001 | 0.004 | 0.001 | 0.000 | 0.000 | 0.000 | 0.000 | 0.000 | 0.000 | 0.000 | 1.011 | 1070 | 5.49 |
| 13.6 | 0.005 | 0.028 | 0.000 | 0.005 | 0.008 | 0.001 | 0.000 | 0.000 | 0.000 | 0.000 | 0.000 | 0.000 | 0.000 | 0.708 | 930 | 4.87 |
| 13.8 | 0.004 | 0.017 | 0.000 | 0.004 | 0.005 | 0.001 | 0.000 | 0.000 | 0.000 | 0.000 | 0.000 | 0.000 | 0.000 | 0.324 | 545 | 2.91 |
| 14.0 | 0.001 | 0.002 | 0.000 | 0.001 | 0.001 | 0.000 | 0.000 | 0.000 | 0.000 | 0.000 | 0.000 | 0.000 | 0.000 | 0.041 | 210 | 1.14 |
| 14.2 | 0.000 | 0.000 | 0.000 | 0.000 | 0.000 | 0.000 | 0.000 | 0.000 | 0.000 | 0.000 | 0.000 | 0.000 | 0.000 | 0.001 | 49.9 | 0.274 |
| 19.6 | 0.028 | 0.002 | 0.000 | 0.000 | 0.007 | 0.002 | 0.000 | 0.000 | 0.000 | 0.000 | 0.000 | 0.000 | 0.000 | 0.000 | 235 | 4.36 |
| 19.8 | 0.412 | 0.026 | 0.002 | 0.000 | 0.097 | 0.027 | 0.003 | 0.000 | 0.003 | 0.003 | 0.001 | 0.000 | 0.001 | 0.003 | 667 | 12.4 |
| 20.0 | 1.279 | 0.079 | 0.005 | 0.000 | 0.302 | 0.084 | 0.010 | 0.001 | 0.008 | 0.008 | 0.003 | 0.000 | 0.004 | 0.009 | 1100 | 20.5 |
| 20.2 | 1.145 | 0.068 | 0.005 | 0.000 | 0.269 | 0.074 | 0.009 | 0.004 | 0.005 | 0.004 | 0.002 | 0.002 | 0.004 | 0.008 | 1110 | 20.7 |
| 20.4 | 0.501 | 0.027 | 0.002 | 0.000 | 0.115 | 0.032 | 0.004 | 0.003 | 0.001 | 0.001 | 0.000 | 0.005 | 0.001 | 0.002 | 712 | 13.4 |
| 20.6 | 0.138 | 0.007 | 0.001 | 0.000 | 0.031 | 0.009 | 0.001 | 0.001 | 0.000 | 0.000 | 0.000 | 0.003 | 0.000 | 0.000 | 309 | 5.88 |
| 20.8 | 0.013 | 0.001 | 0.000 | 0.000 | 0.003 | 0.001 | 0.000 | 0.000 | 0.000 | 0.000 | 0.000 | 0.000 | 0.000 | 0.000 | 91.3 | 1.76 |
| 23.8 | 0.001 | 0.000 | 0.000 | 0.001 | 0.000 | 0.000 | 0.000 | 0.000 | 0.000 | 0.000 | 0.000 | 0.000 | 0.000 | 0.000 | 51.5 | 1.37 |
| 24.0 | 0.029 | 0.005 | 0.000 | 0.025 | 0.000 | 0.000 | 0.001 | 0.000 | 0.000 | 0.000 | 0.000 | 0.000 | 0.000 | 0.000 | 202 | 5.39 |
| 24.2 | 0.239 | 0.042 | 0.004 | 0.207 | 0.000 | 0.000 | 0.009 | 0.000 | 0.001 | 0.001 | 0.000 | 0.000 | 0.000 | 0.001 | 438 | 11.7 |
| 24.4 | 0.380 | 0.066 | 0.006 | 0.327 | 0.000 | 0.000 | 0.014 | 0.001 | 0.001 | 0.001 | 0.000 | 0.001 | 0.001 | 0.001 | 523 | 13.9 |
| 24.6 | 0.129 | 0.022 | 0.002 | 0.110 | 0.000 | 0.000 | 0.005 | 0.000 | 0.000 | 0.000 | 0.000 | 0.000 | 0.000 | 0.000 | 348 | 9.26 |
| 24.8 | 0.010 | 0.002 | 0.000 | 0.009 | 0.000 | 0.000 | 0.000 | 0.000 | 0.000 | 0.000 | 0.000 | 0.000 | 0.000 | 0.000 | 129 | 3.44 |

The peaks at 1.5 keV are below. A peak's place in LAK is the energy that has the same share of the electrons above it.

| Phase | Binding energy (eV) | In LAK (eV) | Height (b/eV per atom) | Made of |
| --- | --- | --- | --- | --- |
| F1-1 | 0.7 ± 0.1 | 0.6 | 79.8 | O p 67% |
| F1-1 | 2.6 ± 0.1 | 2.5 | 72.9 | O p 64% |
| F1-1 | 7.0 ± <0.1 | 7.0 | 164 | S p 34%, O s 32%, O p 15% |
| F1-1 | 9.5 ± 0.1 | 9.6 | 165 | O s 43%, S s 37% |
| F1-1 | 13.4 ± 0.1 | 13.3 | 1070 | Ga d 99% |
| F1-1 | 20.1 ± 0.4 | 20.5 | 1170 | O s 90% |
| F1-1 | 24.4 ± 0.3 | 24.7 | 523 | O s 50%, S s 49% |

### CrGaS3O12, polymorph F1, ordering F1-3

In r²SCAN+U, on a 4×4×4 mesh, the highest filled level is at 1.9450 eV. The settings and the last cycles are below, and then, as a sample of VASP's projections, those of the highest filled band of spin up at the first k-point. The atoms are 24 O, 6 S, 2 Cr, 2 Ga, in that order.

```
ENCUT = 500
ISMEAR = 0
SIGMA = 0.03
ISPIN = 2
LDAU = True
LDAUL = -1 -1 2 -1
LDAUU = 0.0 0.0 2.3 0.0
METAGGA = R2SCAN
LORBIT = 1
RWIGS = 0.85 1.1 1.39 1.22

       N       E                     dE             d eps       ncg     rms          rms(c)
DAV:  18    -0.303302498937E+03    0.64913E-04   -0.21705E-04 27704   0.858E-02    0.210E-02
DAV:  19    -0.303302501669E+03   -0.27320E-05   -0.24402E-05 18408   0.714E-02
   1 F= -.30330250E+03 E0= -.30330250E+03  d E =-.380657E-13  mag=     6.0001

band   120 # energy    1.86567607 # occ.  1.00000000
ion      s     py     pz     px    dxy    dyz    dz2    dxz  x2-y2  fy3x2   fxyz   fyz2    fz3   fxz2   fzx2    fx3    tot
    1  0.000  0.005  0.000  0.003  0.000  0.000  0.000  0.000  0.000  0.000  0.000  0.000  0.000  0.000  0.000  0.000  0.009
    2  0.000  0.009  0.000  0.001  0.000  0.000  0.000  0.000  0.000  0.000  0.000  0.000  0.000  0.000  0.000  0.000  0.010
    3  0.000  0.004  0.001  0.001  0.000  0.000  0.000  0.000  0.000  0.000  0.000  0.000  0.000  0.000  0.000  0.000  0.006
    4  0.000  0.006  0.000  0.014  0.000  0.000  0.000  0.000  0.000  0.000  0.000  0.000  0.000  0.000  0.000  0.000  0.020
    5  0.000  0.024  0.008  0.001  0.000  0.000  0.000  0.000  0.000  0.000  0.000  0.000  0.000  0.000  0.000  0.000  0.033
    6  0.000  0.000  0.014  0.001  0.000  0.000  0.000  0.000  0.000  0.000  0.000  0.000  0.000  0.000  0.000  0.000  0.015
    7  0.000  0.000  0.005  0.001  0.000  0.000  0.000  0.000  0.000  0.000  0.000  0.000  0.000  0.000  0.000  0.000  0.006
    8  0.000  0.001  0.014  0.001  0.000  0.000  0.000  0.000  0.000  0.000  0.000  0.000  0.000  0.000  0.000  0.000  0.017
    9  0.000  0.000  0.002  0.003  0.000  0.000  0.000  0.000  0.000  0.000  0.000  0.000  0.000  0.000  0.000  0.000  0.006
   10  0.000  0.005  0.003  0.002  0.000  0.000  0.000  0.000  0.000  0.000  0.000  0.000  0.000  0.000  0.000  0.000  0.011
   11  0.000  0.006  0.001  0.001  0.000  0.000  0.000  0.000  0.000  0.000  0.000  0.000  0.000  0.000  0.000  0.000  0.008
   12  0.000  0.000  0.001  0.008  0.000  0.000  0.000  0.000  0.000  0.000  0.000  0.000  0.000  0.000  0.000  0.000  0.009
   13  0.000  0.000  0.029  0.058  0.000  0.000  0.000  0.000  0.000  0.000  0.000  0.000  0.000  0.000  0.000  0.000  0.088
   14  0.000  0.041  0.006  0.004  0.000  0.000  0.000  0.000  0.000  0.000  0.000  0.000  0.000  0.000  0.000  0.000  0.052
   15  0.000  0.002  0.010  0.000  0.000  0.000  0.000  0.000  0.000  0.000  0.000  0.000  0.000  0.000  0.000  0.000  0.012
   16  0.000  0.005  0.000  0.000  0.000  0.000  0.000  0.000  0.000  0.000  0.000  0.000  0.000  0.000  0.000  0.000  0.005
   17  0.000  0.005  0.000  0.028  0.000  0.000  0.000  0.000  0.000  0.000  0.000  0.000  0.000  0.000  0.000  0.000  0.033
   18  0.000  0.050  0.000  0.005  0.000  0.000  0.000  0.000  0.000  0.000  0.000  0.000  0.000  0.000  0.000  0.000  0.055
   19  0.000  0.033  0.002  0.001  0.000  0.000  0.000  0.000  0.000  0.000  0.000  0.000  0.000  0.000  0.000  0.000  0.036
   20  0.000  0.002  0.002  0.001  0.000  0.000  0.000  0.000  0.000  0.000  0.000  0.000  0.000  0.000  0.000  0.000  0.006
   21  0.000  0.000  0.008  0.039  0.000  0.000  0.000  0.000  0.000  0.000  0.000  0.000  0.000  0.000  0.000  0.000  0.048
   22  0.000  0.001  0.010  0.001  0.000  0.000  0.000  0.000  0.000  0.000  0.000  0.000  0.000  0.000  0.000  0.000  0.012
   23  0.000  0.000  0.000  0.001  0.000  0.000  0.000  0.000  0.000  0.000  0.000  0.000  0.000  0.000  0.000  0.000  0.001
   24  0.000  0.001  0.012  0.001  0.000  0.000  0.000  0.000  0.000  0.000  0.000  0.000  0.000  0.000  0.000  0.000  0.014
   25  0.000  0.000  0.000  0.000  0.001  0.000  0.000  0.001  0.000  0.000  0.001  0.000  0.000  0.000  0.000  0.000  0.004
   26  0.000  0.000  0.000  0.000  0.000  0.000  0.000  0.000  0.000  0.000  0.001  0.001  0.000  0.000  0.000  0.000  0.003
   27  0.000  0.000  0.000  0.000  0.000  0.000  0.000  0.000  0.000  0.000  0.000  0.000  0.000  0.000  0.000  0.000  0.001
   28  0.000  0.000  0.000  0.000  0.000  0.000  0.000  0.000  0.000  0.000  0.000  0.000  0.000  0.000  0.000  0.000  0.002
   29  0.000  0.000  0.000  0.000  0.000  0.000  0.000  0.000  0.000  0.000  0.001  0.000  0.000  0.000  0.002  0.003  0.007
   30  0.000  0.000  0.000  0.000  0.000  0.000  0.000  0.000  0.000  0.000  0.000  0.000  0.000  0.000  0.000  0.002  0.005
   31  0.000  0.000  0.000  0.000  0.144  0.060  0.000  0.007  0.017  0.000  0.000  0.000  0.000  0.000  0.000  0.000  0.228
   32  0.000  0.000  0.000  0.000  0.051  0.023  0.000  0.006  0.003  0.000  0.000  0.000  0.000  0.000  0.000  0.000  0.085
   33  0.000  0.000  0.000  0.000  0.001  0.003  0.000  0.000  0.001  0.000  0.000  0.000  0.000  0.000  0.000  0.000  0.005
   34  0.000  0.000  0.000  0.001  0.000  0.000  0.000  0.000  0.000  0.000  0.000  0.000  0.000  0.000  0.000  0.000  0.001
tot    0.003  0.202  0.130  0.179  0.198  0.088  0.001  0.014  0.022  0.001  0.004  0.002  0.001  0.001  0.003  0.005  0.854
```

In LAK+U, on a 4×4×4 mesh, the highest filled level is at 1.8770 eV. The settings and the last cycles are below, and then, as a sample of VASP's projections, those of the highest filled band of spin up at the first k-point. The atoms are 24 O, 6 S, 2 Cr, 2 Ga, in that order.

```
ENCUT = 500
ISMEAR = 0
SIGMA = 0.03
ISPIN = 2
LDAU = True
LDAUL = -1 -1 2 -1
LDAUU = 0.0 0.0 2.3 0.0
METAGGA = LAK
LORBIT = 1
RWIGS = 0.85 1.1 1.39 1.22

       N       E                     dE             d eps       ncg     rms          rms(c)
DAV:  18    -0.161021847084E+03   -0.21842E-03   -0.71939E-05 20992   0.811E-02    0.272E-02
DAV:  19    -0.161021820169E+03    0.26915E-04   -0.22361E-05 18384   0.709E-02
   1 F= -.16102182E+03 E0= -.16102182E+03  d E =-.225446E-18  mag=     5.9999

band   120 # energy    1.82296740 # occ.  1.00000000
ion      s     py     pz     px    dxy    dyz    dz2    dxz  x2-y2  fy3x2   fxyz   fyz2    fz3   fxz2   fzx2    fx3    tot
    1  0.000  0.008  0.001  0.002  0.000  0.000  0.000  0.000  0.000  0.000  0.000  0.000  0.000  0.000  0.000  0.000  0.011
    2  0.000  0.010  0.000  0.001  0.000  0.000  0.000  0.000  0.000  0.000  0.000  0.000  0.000  0.000  0.000  0.000  0.011
    3  0.000  0.006  0.001  0.001  0.000  0.000  0.000  0.000  0.000  0.000  0.000  0.000  0.000  0.000  0.000  0.000  0.009
    4  0.000  0.007  0.000  0.013  0.000  0.000  0.000  0.000  0.000  0.000  0.000  0.000  0.000  0.000  0.000  0.000  0.021
    5  0.000  0.029  0.013  0.002  0.000  0.000  0.000  0.000  0.000  0.000  0.000  0.000  0.000  0.000  0.000  0.000  0.044
    6  0.000  0.000  0.017  0.001  0.000  0.000  0.000  0.000  0.000  0.000  0.000  0.000  0.000  0.000  0.000  0.000  0.018
    7  0.000  0.000  0.005  0.001  0.000  0.000  0.000  0.000  0.000  0.000  0.000  0.000  0.000  0.000  0.000  0.000  0.006
    8  0.000  0.001  0.015  0.001  0.000  0.000  0.000  0.000  0.000  0.000  0.000  0.000  0.000  0.000  0.000  0.000  0.017
    9  0.000  0.001  0.003  0.003  0.000  0.000  0.000  0.000  0.000  0.000  0.000  0.000  0.000  0.000  0.000  0.000  0.007
   10  0.000  0.003  0.001  0.000  0.000  0.000  0.000  0.000  0.000  0.000  0.000  0.000  0.000  0.000  0.000  0.000  0.004
   11  0.000  0.003  0.000  0.000  0.000  0.000  0.000  0.000  0.000  0.000  0.000  0.000  0.000  0.000  0.000  0.000  0.003
   12  0.000  0.000  0.000  0.007  0.000  0.000  0.000  0.000  0.000  0.000  0.000  0.000  0.000  0.000  0.000  0.000  0.007
   13  0.000  0.000  0.039  0.073  0.000  0.000  0.000  0.000  0.000  0.000  0.000  0.000  0.000  0.000  0.000  0.000  0.112
   14  0.000  0.043  0.010  0.005  0.000  0.000  0.000  0.000  0.000  0.000  0.000  0.000  0.000  0.000  0.000  0.000  0.059
   15  0.000  0.004  0.010  0.000  0.000  0.000  0.000  0.000  0.000  0.000  0.000  0.000  0.000  0.000  0.000  0.000  0.014
   16  0.000  0.008  0.001  0.000  0.000  0.000  0.000  0.000  0.000  0.000  0.000  0.000  0.000  0.000  0.000  0.000  0.009
   17  0.000  0.005  0.000  0.036  0.000  0.000  0.000  0.000  0.000  0.000  0.000  0.000  0.000  0.000  0.000  0.000  0.042
   18  0.000  0.066  0.000  0.009  0.000  0.000  0.000  0.000  0.000  0.000  0.000  0.000  0.000  0.000  0.000  0.000  0.075
   19  0.000  0.024  0.003  0.002  0.000  0.000  0.000  0.000  0.000  0.000  0.000  0.000  0.000  0.000  0.000  0.000  0.029
   20  0.000  0.002  0.001  0.000  0.000  0.000  0.000  0.000  0.000  0.000  0.000  0.000  0.000  0.000  0.000  0.000  0.003
   21  0.000  0.000  0.007  0.040  0.000  0.000  0.000  0.000  0.000  0.000  0.000  0.000  0.000  0.000  0.000  0.000  0.048
   22  0.000  0.002  0.011  0.002  0.000  0.000  0.000  0.000  0.000  0.000  0.000  0.000  0.000  0.000  0.000  0.000  0.015
   23  0.000  0.000  0.001  0.000  0.000  0.000  0.000  0.000  0.000  0.000  0.000  0.000  0.000  0.000  0.000  0.000  0.001
   24  0.000  0.001  0.006  0.003  0.000  0.000  0.000  0.000  0.000  0.000  0.000  0.000  0.000  0.000  0.000  0.000  0.010
   25  0.000  0.000  0.000  0.000  0.001  0.000  0.000  0.000  0.000  0.000  0.001  0.000  0.000  0.000  0.000  0.000  0.004
   26  0.000  0.000  0.000  0.000  0.000  0.000  0.000  0.000  0.000  0.000  0.001  0.001  0.000  0.000  0.000  0.000  0.003
   27  0.000  0.000  0.000  0.000  0.000  0.000  0.000  0.000  0.000  0.000  0.000  0.000  0.000  0.000  0.000  0.000  0.001
   28  0.000  0.000  0.000  0.000  0.000  0.000  0.000  0.000  0.000  0.000  0.001  0.000  0.000  0.000  0.000  0.000  0.002
   29  0.000  0.000  0.000  0.000  0.000  0.000  0.000  0.000  0.000  0.000  0.001  0.000  0.000  0.000  0.002  0.003  0.008
   30  0.000  0.000  0.000  0.000  0.000  0.000  0.000  0.000  0.000  0.000  0.001  0.000  0.000  0.001  0.000  0.002  0.005
   31  0.000  0.000  0.000  0.000  0.105  0.045  0.000  0.008  0.018  0.000  0.000  0.000  0.000  0.000  0.000  0.000  0.176
   32  0.000  0.000  0.000  0.000  0.035  0.013  0.000  0.005  0.001  0.000  0.000  0.000  0.000  0.000  0.000  0.000  0.056
   33  0.000  0.000  0.000  0.000  0.001  0.004  0.000  0.000  0.001  0.000  0.000  0.000  0.000  0.000  0.000  0.000  0.007
   34  0.000  0.000  0.000  0.001  0.000  0.000  0.000  0.000  0.000  0.000  0.000  0.000  0.000  0.000  0.000  0.000  0.001
tot    0.002  0.223  0.145  0.206  0.142  0.064  0.001  0.014  0.021  0.001  0.004  0.002  0.001  0.001  0.004  0.006  0.837
```

The filled states of r²SCAN+U, per eV and atom, summed from VASP's projections with a Gaussian of standard deviation 0.15 eV, and the two spectra in barns per eV and atom, are below. Rows with next to no filled states are left out.

| Binding energy (eV) | O s | O p | O d | S s | S p | S d | S f | Cr s | Cr p | Cr d | Ga s | Ga p | Ga d | At 1.5 keV | At 6 keV |
| --- | --- | --- | --- | --- | --- | --- | --- | --- | --- | --- | --- | --- | --- | --- | --- |
| -0.4 | 0.000 | 0.001 | 0.000 | 0.000 | 0.000 | 0.000 | 0.000 | 0.000 | 0.000 | 0.001 | 0.000 | 0.000 | 0.000 | 2.84 | 0.0147 |
| -0.2 | 0.000 | 0.019 | 0.000 | 0.000 | 0.000 | 0.000 | 0.001 | 0.000 | 0.000 | 0.014 | 0.000 | 0.000 | 0.000 | 10.8 | 0.0581 |
| 0.0 | 0.001 | 0.109 | 0.000 | 0.000 | 0.000 | 0.001 | 0.003 | 0.000 | 0.000 | 0.069 | 0.000 | 0.000 | 0.000 | 26.4 | 0.15 |
| 0.2 | 0.001 | 0.280 | 0.000 | 0.000 | 0.001 | 0.003 | 0.008 | 0.000 | 0.001 | 0.108 | 0.000 | 0.001 | 0.001 | 45.4 | 0.278 |
| 0.4 | 0.003 | 0.503 | 0.000 | 0.000 | 0.001 | 0.003 | 0.015 | 0.000 | 0.002 | 0.074 | 0.000 | 0.001 | 0.002 | 61.2 | 0.414 |
| 0.6 | 0.004 | 0.636 | 0.000 | 0.001 | 0.002 | 0.004 | 0.018 | 0.001 | 0.003 | 0.044 | 0.001 | 0.002 | 0.003 | 71.2 | 0.535 |
| 0.8 | 0.005 | 0.656 | 0.000 | 0.001 | 0.002 | 0.005 | 0.018 | 0.001 | 0.004 | 0.033 | 0.001 | 0.003 | 0.003 | 74.8 | 0.628 |
| 1.0 | 0.006 | 0.616 | 0.000 | 0.001 | 0.002 | 0.006 | 0.017 | 0.002 | 0.004 | 0.027 | 0.002 | 0.003 | 0.003 | 70.9 | 0.66 |
| 1.2 | 0.005 | 0.450 | 0.000 | 0.001 | 0.002 | 0.005 | 0.012 | 0.002 | 0.002 | 0.028 | 0.003 | 0.002 | 0.002 | 60.1 | 0.599 |
| 1.4 | 0.003 | 0.269 | 0.000 | 0.001 | 0.002 | 0.006 | 0.007 | 0.001 | 0.001 | 0.055 | 0.003 | 0.001 | 0.002 | 47.2 | 0.466 |
| 1.6 | 0.002 | 0.163 | 0.001 | 0.000 | 0.002 | 0.008 | 0.004 | 0.000 | 0.001 | 0.078 | 0.001 | 0.001 | 0.001 | 37 | 0.33 |
| 1.8 | 0.002 | 0.120 | 0.001 | 0.000 | 0.001 | 0.009 | 0.002 | 0.000 | 0.001 | 0.062 | 0.001 | 0.001 | 0.001 | 32.6 | 0.258 |
| 2.0 | 0.002 | 0.182 | 0.001 | 0.000 | 0.001 | 0.021 | 0.003 | 0.000 | 0.001 | 0.046 | 0.000 | 0.001 | 0.001 | 37.9 | 0.283 |
| 2.2 | 0.003 | 0.438 | 0.002 | 0.000 | 0.002 | 0.059 | 0.006 | 0.000 | 0.002 | 0.026 | 0.000 | 0.001 | 0.003 | 52.1 | 0.388 |
| 2.4 | 0.005 | 0.613 | 0.003 | 0.001 | 0.004 | 0.085 | 0.007 | 0.001 | 0.003 | 0.024 | 0.001 | 0.002 | 0.005 | 65.8 | 0.505 |
| 2.6 | 0.005 | 0.577 | 0.003 | 0.001 | 0.005 | 0.079 | 0.006 | 0.001 | 0.003 | 0.027 | 0.001 | 0.002 | 0.005 | 71.3 | 0.575 |
| 2.8 | 0.006 | 0.536 | 0.002 | 0.001 | 0.005 | 0.073 | 0.005 | 0.001 | 0.003 | 0.029 | 0.001 | 0.002 | 0.005 | 70.7 | 0.605 |
| 3.0 | 0.007 | 0.490 | 0.002 | 0.001 | 0.006 | 0.066 | 0.004 | 0.001 | 0.003 | 0.028 | 0.001 | 0.003 | 0.004 | 68.1 | 0.615 |
| 3.2 | 0.007 | 0.466 | 0.002 | 0.001 | 0.006 | 0.062 | 0.003 | 0.001 | 0.003 | 0.026 | 0.001 | 0.003 | 0.004 | 65 | 0.616 |
| 3.4 | 0.007 | 0.414 | 0.002 | 0.001 | 0.005 | 0.055 | 0.003 | 0.001 | 0.003 | 0.025 | 0.001 | 0.003 | 0.004 | 60.9 | 0.616 |
| 3.6 | 0.008 | 0.356 | 0.001 | 0.001 | 0.005 | 0.048 | 0.002 | 0.002 | 0.003 | 0.023 | 0.001 | 0.003 | 0.003 | 56.5 | 0.616 |
| 3.8 | 0.007 | 0.296 | 0.001 | 0.001 | 0.004 | 0.040 | 0.002 | 0.002 | 0.003 | 0.024 | 0.001 | 0.003 | 0.003 | 54 | 0.623 |
| 4.0 | 0.007 | 0.303 | 0.001 | 0.001 | 0.005 | 0.042 | 0.003 | 0.002 | 0.004 | 0.034 | 0.002 | 0.004 | 0.003 | 54.7 | 0.664 |
| 4.2 | 0.008 | 0.315 | 0.001 | 0.001 | 0.005 | 0.044 | 0.003 | 0.002 | 0.006 | 0.044 | 0.003 | 0.005 | 0.002 | 53.2 | 0.703 |
| 4.4 | 0.009 | 0.212 | 0.001 | 0.001 | 0.004 | 0.029 | 0.002 | 0.001 | 0.003 | 0.029 | 0.005 | 0.004 | 0.002 | 42.3 | 0.626 |
| 4.6 | 0.004 | 0.079 | 0.000 | 0.001 | 0.002 | 0.011 | 0.001 | 0.001 | 0.001 | 0.011 | 0.003 | 0.001 | 0.001 | 24.4 | 0.401 |
| 4.8 | 0.001 | 0.012 | 0.000 | 0.000 | 0.000 | 0.002 | 0.000 | 0.000 | 0.000 | 0.002 | 0.000 | 0.000 | 0.000 | 9.49 | 0.168 |
| 5.0 | 0.000 | 0.001 | 0.000 | 0.000 | 0.000 | 0.000 | 0.000 | 0.000 | 0.000 | 0.000 | 0.000 | 0.000 | 0.000 | 2.35 | 0.0433 |
| 5.8 | 0.002 | 0.008 | 0.000 | 0.000 | 0.004 | 0.000 | 0.000 | 0.000 | 0.000 | 0.000 | 0.000 | 0.000 | 0.001 | 24.1 | 0.291 |
| 6.0 | 0.018 | 0.079 | 0.001 | 0.000 | 0.037 | 0.000 | 0.000 | 0.000 | 0.001 | 0.001 | 0.000 | 0.000 | 0.008 | 64.6 | 0.785 |
| 6.2 | 0.046 | 0.205 | 0.003 | 0.001 | 0.096 | 0.001 | 0.000 | 0.000 | 0.002 | 0.005 | 0.000 | 0.000 | 0.019 | 109 | 1.33 |
| 6.4 | 0.045 | 0.211 | 0.003 | 0.001 | 0.098 | 0.001 | 0.000 | 0.000 | 0.004 | 0.007 | 0.000 | 0.001 | 0.017 | 129 | 1.61 |
| 6.6 | 0.038 | 0.205 | 0.003 | 0.001 | 0.094 | 0.001 | 0.000 | 0.000 | 0.008 | 0.012 | 0.000 | 0.002 | 0.006 | 135 | 1.74 |
| 6.8 | 0.048 | 0.284 | 0.004 | 0.001 | 0.129 | 0.002 | 0.000 | 0.001 | 0.014 | 0.018 | 0.000 | 0.006 | 0.003 | 147 | 1.96 |
| 7.0 | 0.050 | 0.314 | 0.004 | 0.002 | 0.141 | 0.003 | 0.000 | 0.002 | 0.013 | 0.023 | 0.000 | 0.009 | 0.003 | 158 | 2.14 |
| 7.2 | 0.046 | 0.305 | 0.004 | 0.001 | 0.136 | 0.002 | 0.000 | 0.003 | 0.009 | 0.025 | 0.000 | 0.012 | 0.003 | 154 | 2.15 |
| 7.4 | 0.038 | 0.267 | 0.003 | 0.002 | 0.118 | 0.002 | 0.000 | 0.006 | 0.006 | 0.017 | 0.001 | 0.014 | 0.002 | 135 | 1.98 |
| 7.6 | 0.028 | 0.200 | 0.002 | 0.002 | 0.087 | 0.002 | 0.000 | 0.009 | 0.004 | 0.009 | 0.001 | 0.011 | 0.001 | 103 | 1.65 |
| 7.8 | 0.014 | 0.100 | 0.001 | 0.002 | 0.042 | 0.001 | 0.000 | 0.007 | 0.002 | 0.004 | 0.002 | 0.004 | 0.001 | 69.4 | 1.24 |
| 8.0 | 0.010 | 0.060 | 0.001 | 0.003 | 0.024 | 0.001 | 0.000 | 0.004 | 0.001 | 0.003 | 0.004 | 0.002 | 0.000 | 45.3 | 0.934 |
| 8.2 | 0.007 | 0.039 | 0.000 | 0.002 | 0.016 | 0.001 | 0.000 | 0.003 | 0.001 | 0.002 | 0.004 | 0.001 | 0.000 | 34.2 | 0.801 |
| 8.4 | 0.007 | 0.037 | 0.000 | 0.003 | 0.014 | 0.001 | 0.000 | 0.002 | 0.001 | 0.001 | 0.005 | 0.001 | 0.000 | 33.8 | 0.856 |
| 8.6 | 0.012 | 0.053 | 0.001 | 0.006 | 0.019 | 0.001 | 0.000 | 0.001 | 0.001 | 0.002 | 0.009 | 0.001 | 0.001 | 37 | 0.96 |
| 8.8 | 0.008 | 0.034 | 0.000 | 0.004 | 0.012 | 0.001 | 0.000 | 0.001 | 0.001 | 0.001 | 0.006 | 0.001 | 0.001 | 40.6 | 1.03 |
| 9.0 | 0.012 | 0.023 | 0.000 | 0.008 | 0.005 | 0.000 | 0.000 | 0.001 | 0.001 | 0.001 | 0.003 | 0.001 | 0.002 | 58.7 | 1.41 |
| 9.2 | 0.041 | 0.053 | 0.001 | 0.029 | 0.004 | 0.000 | 0.000 | 0.002 | 0.003 | 0.003 | 0.001 | 0.001 | 0.008 | 96.2 | 2.26 |
| 9.4 | 0.057 | 0.072 | 0.001 | 0.042 | 0.004 | 0.000 | 0.000 | 0.003 | 0.003 | 0.005 | 0.001 | 0.003 | 0.010 | 132 | 3.13 |
| 9.6 | 0.063 | 0.080 | 0.001 | 0.048 | 0.004 | 0.000 | 0.000 | 0.003 | 0.003 | 0.005 | 0.001 | 0.005 | 0.007 | 151 | 3.65 |
| 9.8 | 0.069 | 0.089 | 0.002 | 0.054 | 0.003 | 0.000 | 0.000 | 0.003 | 0.003 | 0.006 | 0.002 | 0.006 | 0.004 | 147 | 3.66 |
| 10.0 | 0.048 | 0.066 | 0.001 | 0.039 | 0.003 | 0.000 | 0.000 | 0.003 | 0.002 | 0.003 | 0.004 | 0.004 | 0.002 | 120 | 3.07 |
| 10.2 | 0.026 | 0.041 | 0.001 | 0.022 | 0.003 | 0.000 | 0.000 | 0.001 | 0.001 | 0.002 | 0.006 | 0.002 | 0.001 | 84.9 | 2.28 |
| 10.4 | 0.019 | 0.033 | 0.000 | 0.017 | 0.003 | 0.000 | 0.000 | 0.001 | 0.001 | 0.001 | 0.007 | 0.001 | 0.001 | 62.2 | 1.76 |
| 10.6 | 0.015 | 0.026 | 0.000 | 0.014 | 0.002 | 0.000 | 0.000 | 0.001 | 0.001 | 0.001 | 0.007 | 0.000 | 0.000 | 54.5 | 1.62 |
| 10.8 | 0.020 | 0.037 | 0.001 | 0.020 | 0.003 | 0.001 | 0.000 | 0.001 | 0.001 | 0.001 | 0.011 | 0.000 | 0.000 | 51.9 | 1.59 |
| 11.0 | 0.014 | 0.026 | 0.000 | 0.014 | 0.002 | 0.000 | 0.000 | 0.001 | 0.000 | 0.000 | 0.008 | 0.000 | 0.000 | 41.6 | 1.29 |
| 11.2 | 0.006 | 0.012 | 0.000 | 0.007 | 0.001 | 0.000 | 0.000 | 0.001 | 0.000 | 0.000 | 0.003 | 0.000 | 0.000 | 24.3 | 0.759 |
| 11.4 | 0.001 | 0.002 | 0.000 | 0.001 | 0.000 | 0.000 | 0.000 | 0.000 | 0.000 | 0.000 | 0.001 | 0.000 | 0.000 | 9.89 | 0.312 |
| 12.8 | 0.000 | 0.000 | 0.000 | 0.000 | 0.000 | 0.000 | 0.000 | 0.000 | 0.000 | 0.000 | 0.000 | 0.000 | 0.001 | 68.9 | 0.348 |
| 13.0 | 0.000 | 0.000 | 0.000 | 0.000 | 0.000 | 0.000 | 0.000 | 0.000 | 0.000 | 0.000 | 0.000 | 0.000 | 0.058 | 284 | 1.44 |
| 13.2 | 0.000 | 0.002 | 0.000 | 0.000 | 0.000 | 0.000 | 0.000 | 0.000 | 0.000 | 0.000 | 0.000 | 0.000 | 0.471 | 684 | 3.48 |
| 13.4 | 0.001 | 0.010 | 0.000 | 0.001 | 0.003 | 0.000 | 0.000 | 0.000 | 0.000 | 0.000 | 0.000 | 0.000 | 0.939 | 1010 | 5.18 |
| 13.6 | 0.004 | 0.024 | 0.000 | 0.004 | 0.008 | 0.001 | 0.000 | 0.000 | 0.000 | 0.000 | 0.000 | 0.000 | 0.772 | 969 | 5.06 |
| 13.8 | 0.004 | 0.021 | 0.000 | 0.005 | 0.006 | 0.001 | 0.000 | 0.000 | 0.000 | 0.000 | 0.000 | 0.000 | 0.427 | 636 | 3.38 |
| 14.0 | 0.001 | 0.005 | 0.000 | 0.001 | 0.001 | 0.000 | 0.000 | 0.000 | 0.000 | 0.000 | 0.000 | 0.000 | 0.092 | 282 | 1.53 |
| 14.2 | 0.000 | 0.000 | 0.000 | 0.000 | 0.000 | 0.000 | 0.000 | 0.000 | 0.000 | 0.000 | 0.000 | 0.000 | 0.004 | 79.5 | 0.436 |
| 19.6 | 0.006 | 0.000 | 0.000 | 0.000 | 0.001 | 0.000 | 0.000 | 0.000 | 0.000 | 0.000 | 0.000 | 0.000 | 0.000 | 125 | 2.32 |
| 19.8 | 0.161 | 0.010 | 0.001 | 0.000 | 0.038 | 0.011 | 0.001 | 0.000 | 0.001 | 0.001 | 0.000 | 0.000 | 0.001 | 449 | 8.34 |
| 20.0 | 0.908 | 0.056 | 0.004 | 0.000 | 0.214 | 0.060 | 0.007 | 0.001 | 0.006 | 0.006 | 0.000 | 0.002 | 0.007 | 937 | 17.4 |
| 20.2 | 1.364 | 0.082 | 0.006 | 0.000 | 0.321 | 0.089 | 0.011 | 0.003 | 0.007 | 0.006 | 0.001 | 0.005 | 0.010 | 1170 | 21.8 |
| 20.4 | 0.767 | 0.043 | 0.003 | 0.000 | 0.178 | 0.049 | 0.006 | 0.004 | 0.002 | 0.002 | 0.003 | 0.003 | 0.004 | 913 | 17.1 |
| 20.6 | 0.262 | 0.013 | 0.001 | 0.000 | 0.059 | 0.016 | 0.002 | 0.002 | 0.000 | 0.000 | 0.004 | 0.000 | 0.001 | 469 | 8.88 |
| 20.8 | 0.047 | 0.002 | 0.000 | 0.000 | 0.010 | 0.003 | 0.000 | 0.000 | 0.000 | 0.000 | 0.001 | 0.000 | 0.000 | 165 | 3.16 |
| 21.0 | 0.002 | 0.000 | 0.000 | 0.000 | 0.000 | 0.000 | 0.000 | 0.000 | 0.000 | 0.000 | 0.000 | 0.000 | 0.000 | 39.2 | 0.759 |
| 24.0 | 0.008 | 0.001 | 0.000 | 0.007 | 0.000 | 0.000 | 0.000 | 0.000 | 0.000 | 0.000 | 0.000 | 0.000 | 0.000 | 123 | 3.27 |
| 24.2 | 0.122 | 0.021 | 0.002 | 0.105 | 0.000 | 0.000 | 0.005 | 0.000 | 0.000 | 0.000 | 0.000 | 0.000 | 0.000 | 338 | 9 |
| 24.4 | 0.372 | 0.065 | 0.006 | 0.321 | 0.000 | 0.000 | 0.014 | 0.000 | 0.001 | 0.001 | 0.000 | 0.001 | 0.001 | 517 | 13.8 |
| 24.6 | 0.246 | 0.042 | 0.004 | 0.211 | 0.000 | 0.000 | 0.009 | 0.001 | 0.001 | 0.000 | 0.001 | 0.000 | 0.000 | 443 | 11.8 |
| 24.8 | 0.038 | 0.006 | 0.001 | 0.033 | 0.000 | 0.000 | 0.001 | 0.000 | 0.000 | 0.000 | 0.000 | 0.000 | 0.000 | 213 | 5.67 |
| 25.0 | 0.001 | 0.000 | 0.000 | 0.001 | 0.000 | 0.000 | 0.000 | 0.000 | 0.000 | 0.000 | 0.000 | 0.000 | 0.000 | 57.7 | 1.54 |

The peaks at 1.5 keV are below. A peak's place in LAK is the energy that has the same share of the electrons above it.

| Phase | Binding energy (eV) | In LAK (eV) | Height (b/eV per atom) | Made of |
| --- | --- | --- | --- | --- |
| F1-3 | 0.8 ± 0.1 | 0.7 | 74.8 | O p 67% |
| F1-3 | 2.7 ± 0.1 | 2.6 | 71.5 | O p 63% |
| F1-3 | 7.1 ± <0.1 | 7.1 | 158 | S p 35%, O s 32%, O p 15% |
| F1-3 | 9.7 ± 0.1 | 9.8 | 152 | O s 44%, S s 39% |
| F1-3 | 13.5 ± 0.1 | 13.4 | 1040 | Ga d 99% |
| F1-3 | 20.2 ± 0.4 | 20.6 | 1170 | O s 90% |
| F1-3 | 24.4 ± 0.3 | 24.7 | 517 | O s 50%, S s 49% |

### Cr2S3O12, a competing phase

In r²SCAN+U, on a 4×5×4 mesh, the highest filled level is at 1.9225 eV. The settings and the last cycles are below, and then, as a sample of VASP's projections, those of the highest filled band of spin up at the first k-point. The atoms are 24 O, 6 S, 4 Cr, in that order.

```
ENCUT = 500
ISMEAR = 0
SIGMA = 0.03
ISPIN = 2
LDAU = True
LDAUL = -1 -1 2
LDAUU = 0.0 0.0 2.3
METAGGA = R2SCAN
LORBIT = 1
RWIGS = 0.85 1.1 1.39

       N       E                     dE             d eps       ncg     rms          rms(c)
DAV:  18    -0.314080206359E+03    0.11108E-03   -0.36580E-05 23032   0.776E-02    0.153E-02
DAV:  19    -0.314080204454E+03    0.19049E-05   -0.39528E-05 22272   0.737E-02
   1 F= -.31408020E+03 E0= -.31408020E+03  d E =-.478947E-37  mag=    12.0000

band   124 # energy    1.78878243 # occ.  1.00000000
ion      s     py     pz     px    dxy    dyz    dz2    dxz  x2-y2  fy3x2   fxyz   fyz2    fz3   fxz2   fzx2    fx3    tot
    1  0.000  0.004  0.007  0.010  0.000  0.000  0.000  0.000  0.000  0.000  0.000  0.000  0.000  0.000  0.000  0.000  0.021
    2  0.000  0.014  0.007  0.000  0.000  0.000  0.000  0.000  0.000  0.000  0.000  0.000  0.000  0.000  0.000  0.000  0.021
    3  0.000  0.003  0.007  0.011  0.000  0.000  0.000  0.000  0.000  0.000  0.000  0.000  0.000  0.000  0.000  0.000  0.021
    4  0.000  0.004  0.007  0.010  0.000  0.000  0.000  0.000  0.000  0.000  0.000  0.000  0.000  0.000  0.000  0.000  0.021
    5  0.000  0.014  0.007  0.000  0.000  0.000  0.000  0.000  0.000  0.000  0.000  0.000  0.000  0.000  0.000  0.000  0.021
    6  0.000  0.003  0.007  0.011  0.000  0.000  0.000  0.000  0.000  0.000  0.000  0.000  0.000  0.000  0.000  0.000  0.021
    7  0.000  0.007  0.015  0.008  0.000  0.000  0.000  0.000  0.000  0.000  0.000  0.000  0.000  0.000  0.000  0.000  0.030
    8  0.000  0.015  0.015  0.001  0.000  0.000  0.000  0.000  0.000  0.000  0.000  0.000  0.000  0.000  0.000  0.000  0.030
    9  0.000  0.001  0.015  0.014  0.000  0.000  0.000  0.000  0.000  0.000  0.000  0.000  0.000  0.000  0.000  0.000  0.030
   10  0.000  0.007  0.015  0.008  0.000  0.000  0.000  0.000  0.000  0.000  0.000  0.000  0.000  0.000  0.000  0.000  0.030
   11  0.000  0.015  0.015  0.001  0.000  0.000  0.000  0.000  0.000  0.000  0.000  0.000  0.000  0.000  0.000  0.000  0.030
   12  0.000  0.001  0.015  0.014  0.000  0.000  0.000  0.000  0.000  0.000  0.000  0.000  0.000  0.000  0.000  0.000  0.030
   13  0.000  0.000  0.004  0.001  0.000  0.000  0.000  0.000  0.000  0.000  0.000  0.000  0.000  0.000  0.000  0.000  0.005
   14  0.000  0.000  0.004  0.001  0.000  0.000  0.000  0.000  0.000  0.000  0.000  0.000  0.000  0.000  0.000  0.000  0.005
   15  0.000  0.001  0.004  0.000  0.000  0.000  0.000  0.000  0.000  0.000  0.000  0.000  0.000  0.000  0.000  0.000  0.005
   16  0.000  0.000  0.005  0.001  0.000  0.000  0.000  0.000  0.000  0.000  0.000  0.000  0.000  0.000  0.000  0.000  0.005
   17  0.000  0.000  0.005  0.001  0.000  0.000  0.000  0.000  0.000  0.000  0.000  0.000  0.000  0.000  0.000  0.000  0.005
   18  0.000  0.001  0.005  0.000  0.000  0.000  0.000  0.000  0.000  0.000  0.000  0.000  0.000  0.000  0.000  0.000  0.005
   19  0.000  0.000  0.010  0.002  0.000  0.000  0.000  0.000  0.000  0.000  0.000  0.000  0.000  0.000  0.000  0.000  0.013
   20  0.000  0.001  0.010  0.001  0.000  0.000  0.000  0.000  0.000  0.000  0.000  0.000  0.000  0.000  0.000  0.000  0.013
   21  0.000  0.003  0.010  0.000  0.000  0.000  0.000  0.000  0.000  0.000  0.000  0.000  0.000  0.000  0.000  0.000  0.013
   22  0.000  0.000  0.010  0.002  0.000  0.000  0.000  0.000  0.000  0.000  0.000  0.000  0.000  0.000  0.000  0.000  0.013
   23  0.000  0.001  0.010  0.001  0.000  0.000  0.000  0.000  0.000  0.000  0.000  0.000  0.000  0.000  0.000  0.000  0.013
   24  0.000  0.002  0.010  0.000  0.000  0.000  0.000  0.000  0.000  0.000  0.000  0.000  0.000  0.000  0.000  0.000  0.013
   25  0.000  0.000  0.000  0.000  0.000  0.000  0.000  0.000  0.000  0.000  0.000  0.000  0.001  0.000  0.000  0.000  0.003
   26  0.000  0.000  0.000  0.000  0.000  0.000  0.000  0.000  0.000  0.000  0.000  0.000  0.001  0.001  0.000  0.000  0.003
   27  0.000  0.000  0.000  0.000  0.000  0.000  0.000  0.000  0.000  0.000  0.000  0.001  0.001  0.000  0.000  0.000  0.003
   28  0.000  0.000  0.000  0.000  0.000  0.000  0.000  0.000  0.000  0.000  0.000  0.000  0.001  0.000  0.000  0.000  0.003
   29  0.000  0.000  0.000  0.000  0.000  0.000  0.000  0.000  0.000  0.000  0.000  0.000  0.001  0.001  0.000  0.000  0.003
   30  0.000  0.000  0.000  0.000  0.000  0.000  0.000  0.000  0.000  0.000  0.000  0.001  0.001  0.000  0.000  0.000  0.003
   31  0.000  0.000  0.001  0.000  0.000  0.000  0.060  0.000  0.000  0.000  0.000  0.000  0.000  0.000  0.000  0.000  0.061
   32  0.000  0.000  0.001  0.000  0.000  0.000  0.060  0.000  0.000  0.000  0.000  0.000  0.000  0.000  0.000  0.000  0.061
   33  0.000  0.000  0.001  0.000  0.000  0.000  0.152  0.000  0.000  0.000  0.000  0.000  0.000  0.000  0.000  0.000  0.152
   34  0.000  0.000  0.001  0.000  0.000  0.000  0.151  0.000  0.000  0.000  0.000  0.000  0.000  0.000  0.000  0.000  0.152
tot    0.004  0.099  0.221  0.100  0.000  0.001  0.424  0.001  0.000  0.001  0.000  0.002  0.008  0.002  0.000  0.000  0.863
```

In LAK+U, on a 4×5×4 mesh, the highest filled level is at 1.8529 eV. The settings and the last cycles are below, and then, as a sample of VASP's projections, those of the highest filled band of spin up at the first k-point. The atoms are 24 O, 6 S, 4 Cr, in that order.

```
ENCUT = 500
ISMEAR = 0
SIGMA = 0.03
ISPIN = 2
LDAU = True
LDAUL = -1 -1 2
LDAUU = 0.0 0.0 2.3
METAGGA = LAK
LORBIT = 1
RWIGS = 0.85 1.1 1.39

       N       E                     dE             d eps       ncg     rms          rms(c)
DAV:  16    -0.193289028781E+03    0.20096E-03   -0.14381E-03 47760   0.209E-01    0.622E-02
DAV:  17    -0.193289028583E+03    0.19871E-06   -0.64434E-05 24624   0.780E-02
   1 F= -.19328903E+03 E0= -.19328903E+03  d E =-.145201E-16  mag=    12.0000

band   124 # energy    1.70017226 # occ.  1.00000000
ion      s     py     pz     px    dxy    dyz    dz2    dxz  x2-y2  fy3x2   fxyz   fyz2    fz3   fxz2   fzx2    fx3    tot
    1  0.000  0.003  0.006  0.013  0.000  0.000  0.000  0.000  0.000  0.000  0.000  0.000  0.000  0.000  0.000  0.000  0.022
    2  0.000  0.015  0.006  0.000  0.000  0.000  0.000  0.000  0.000  0.000  0.000  0.000  0.000  0.000  0.000  0.000  0.022
    3  0.000  0.005  0.006  0.011  0.000  0.000  0.000  0.000  0.000  0.000  0.000  0.000  0.000  0.000  0.000  0.000  0.022
    4  0.000  0.003  0.006  0.013  0.000  0.000  0.000  0.000  0.000  0.000  0.000  0.000  0.000  0.000  0.000  0.000  0.022
    5  0.000  0.015  0.006  0.000  0.000  0.000  0.000  0.000  0.000  0.000  0.000  0.000  0.000  0.000  0.000  0.000  0.022
    6  0.000  0.005  0.006  0.011  0.000  0.000  0.000  0.000  0.000  0.000  0.000  0.000  0.000  0.000  0.000  0.000  0.022
    7  0.000  0.007  0.016  0.010  0.000  0.000  0.000  0.000  0.000  0.000  0.000  0.000  0.000  0.000  0.000  0.000  0.033
    8  0.000  0.016  0.015  0.001  0.000  0.000  0.000  0.000  0.000  0.000  0.000  0.000  0.000  0.000  0.000  0.000  0.033
    9  0.000  0.002  0.016  0.015  0.000  0.000  0.000  0.000  0.000  0.000  0.000  0.000  0.000  0.000  0.000  0.000  0.033
   10  0.000  0.007  0.016  0.010  0.000  0.000  0.000  0.000  0.000  0.000  0.000  0.000  0.000  0.000  0.000  0.000  0.033
   11  0.000  0.016  0.015  0.001  0.000  0.000  0.000  0.000  0.000  0.000  0.000  0.000  0.000  0.000  0.000  0.000  0.033
   12  0.000  0.002  0.016  0.015  0.000  0.000  0.000  0.000  0.000  0.000  0.000  0.000  0.000  0.000  0.000  0.000  0.033
   13  0.000  0.000  0.003  0.001  0.000  0.000  0.000  0.000  0.000  0.000  0.000  0.000  0.000  0.000  0.000  0.000  0.004
   14  0.000  0.000  0.003  0.000  0.000  0.000  0.000  0.000  0.000  0.000  0.000  0.000  0.000  0.000  0.000  0.000  0.004
   15  0.000  0.001  0.003  0.000  0.000  0.000  0.000  0.000  0.000  0.000  0.000  0.000  0.000  0.000  0.000  0.000  0.004
   16  0.000  0.000  0.003  0.001  0.000  0.000  0.000  0.000  0.000  0.000  0.000  0.000  0.000  0.000  0.000  0.000  0.004
   17  0.000  0.000  0.003  0.000  0.000  0.000  0.000  0.000  0.000  0.000  0.000  0.000  0.000  0.000  0.000  0.000  0.004
   18  0.000  0.001  0.003  0.000  0.000  0.000  0.000  0.000  0.000  0.000  0.000  0.000  0.000  0.000  0.000  0.000  0.004
   19  0.000  0.001  0.013  0.003  0.000  0.000  0.000  0.000  0.000  0.000  0.000  0.000  0.000  0.000  0.000  0.000  0.017
   20  0.000  0.001  0.013  0.002  0.000  0.000  0.000  0.000  0.000  0.000  0.000  0.000  0.000  0.000  0.000  0.000  0.016
   21  0.000  0.003  0.013  0.000  0.000  0.000  0.000  0.000  0.000  0.000  0.000  0.000  0.000  0.000  0.000  0.000  0.016
   22  0.000  0.001  0.013  0.003  0.000  0.000  0.000  0.000  0.000  0.000  0.000  0.000  0.000  0.000  0.000  0.000  0.017
   23  0.000  0.001  0.013  0.002  0.000  0.000  0.000  0.000  0.000  0.000  0.000  0.000  0.000  0.000  0.000  0.000  0.016
   24  0.000  0.003  0.013  0.000  0.000  0.000  0.000  0.000  0.000  0.000  0.000  0.000  0.000  0.000  0.000  0.000  0.016
   25  0.000  0.000  0.000  0.000  0.000  0.000  0.000  0.000  0.000  0.000  0.000  0.001  0.001  0.000  0.000  0.000  0.003
   26  0.000  0.000  0.000  0.000  0.000  0.000  0.000  0.000  0.000  0.000  0.000  0.000  0.001  0.001  0.000  0.000  0.003
   27  0.000  0.000  0.000  0.000  0.000  0.000  0.000  0.000  0.000  0.000  0.000  0.001  0.001  0.000  0.000  0.000  0.003
   28  0.000  0.000  0.000  0.000  0.000  0.000  0.000  0.000  0.000  0.000  0.000  0.001  0.001  0.000  0.000  0.000  0.003
   29  0.000  0.000  0.000  0.000  0.000  0.000  0.000  0.000  0.000  0.000  0.000  0.000  0.001  0.001  0.000  0.000  0.003
   30  0.000  0.000  0.000  0.000  0.000  0.000  0.000  0.000  0.000  0.000  0.000  0.001  0.001  0.000  0.000  0.000  0.003
   31  0.001  0.000  0.001  0.000  0.000  0.000  0.045  0.000  0.000  0.000  0.000  0.000  0.000  0.000  0.000  0.000  0.047
   32  0.001  0.000  0.001  0.000  0.000  0.000  0.045  0.000  0.000  0.000  0.000  0.000  0.000  0.000  0.000  0.000  0.047
   33  0.000  0.000  0.001  0.000  0.000  0.000  0.141  0.000  0.000  0.000  0.000  0.000  0.000  0.000  0.000  0.000  0.142
   34  0.000  0.000  0.001  0.000  0.000  0.000  0.141  0.000  0.000  0.000  0.000  0.000  0.000  0.000  0.000  0.000  0.142
tot    0.004  0.109  0.234  0.112  0.000  0.001  0.374  0.001  0.000  0.001  0.000  0.003  0.008  0.003  0.000  0.000  0.850
```

The filled states of r²SCAN+U, per eV and atom, summed from VASP's projections with a Gaussian of standard deviation 0.15 eV, and the two spectra in barns per eV and atom, are below. Rows with next to no filled states are left out.

| Binding energy (eV) | O s | O p | O d | S s | S p | S d | S f | Cr s | Cr p | Cr d | Cr f | At 1.5 keV | At 6 keV |
| --- | --- | --- | --- | --- | --- | --- | --- | --- | --- | --- | --- | --- | --- |
| -0.4 | 0.000 | 0.001 | 0.000 | 0.000 | 0.000 | 0.000 | 0.000 | 0.000 | 0.000 | 0.001 | 0.000 | 3.45 | 0.0176 |
| -0.2 | 0.000 | 0.022 | 0.000 | 0.000 | 0.000 | 0.000 | 0.001 | 0.000 | 0.000 | 0.018 | 0.000 | 12.6 | 0.0655 |
| 0.0 | 0.001 | 0.116 | 0.000 | 0.000 | 0.000 | 0.001 | 0.003 | 0.000 | 0.001 | 0.094 | 0.000 | 29.1 | 0.156 |
| 0.2 | 0.002 | 0.225 | 0.000 | 0.000 | 0.001 | 0.003 | 0.007 | 0.000 | 0.002 | 0.152 | 0.001 | 47.6 | 0.27 |
| 0.4 | 0.002 | 0.383 | 0.000 | 0.001 | 0.001 | 0.004 | 0.011 | 0.001 | 0.003 | 0.142 | 0.003 | 63.1 | 0.386 |
| 0.6 | 0.004 | 0.604 | 0.000 | 0.001 | 0.002 | 0.005 | 0.017 | 0.002 | 0.004 | 0.113 | 0.005 | 73.2 | 0.485 |
| 0.8 | 0.005 | 0.618 | 0.000 | 0.001 | 0.002 | 0.005 | 0.017 | 0.002 | 0.005 | 0.087 | 0.006 | 75.9 | 0.544 |
| 1.0 | 0.005 | 0.551 | 0.000 | 0.001 | 0.002 | 0.006 | 0.015 | 0.003 | 0.006 | 0.080 | 0.005 | 73.5 | 0.556 |
| 1.2 | 0.005 | 0.479 | 0.000 | 0.001 | 0.003 | 0.008 | 0.013 | 0.003 | 0.005 | 0.106 | 0.004 | 68.6 | 0.521 |
| 1.4 | 0.004 | 0.360 | 0.001 | 0.001 | 0.002 | 0.009 | 0.009 | 0.002 | 0.004 | 0.129 | 0.003 | 60 | 0.44 |
| 1.6 | 0.002 | 0.222 | 0.001 | 0.000 | 0.002 | 0.009 | 0.005 | 0.001 | 0.002 | 0.114 | 0.002 | 49.1 | 0.344 |
| 1.8 | 0.002 | 0.168 | 0.001 | 0.000 | 0.002 | 0.012 | 0.003 | 0.001 | 0.002 | 0.102 | 0.001 | 41 | 0.281 |
| 2.0 | 0.002 | 0.165 | 0.001 | 0.000 | 0.002 | 0.015 | 0.003 | 0.001 | 0.002 | 0.086 | 0.002 | 38.4 | 0.264 |
| 2.2 | 0.002 | 0.251 | 0.001 | 0.000 | 0.002 | 0.030 | 0.004 | 0.001 | 0.003 | 0.058 | 0.003 | 42.9 | 0.3 |
| 2.4 | 0.004 | 0.456 | 0.002 | 0.000 | 0.003 | 0.061 | 0.006 | 0.001 | 0.004 | 0.050 | 0.005 | 52.7 | 0.38 |
| 2.6 | 0.005 | 0.527 | 0.002 | 0.001 | 0.004 | 0.071 | 0.006 | 0.001 | 0.005 | 0.050 | 0.006 | 61.9 | 0.466 |
| 2.8 | 0.006 | 0.541 | 0.002 | 0.001 | 0.005 | 0.073 | 0.005 | 0.002 | 0.006 | 0.054 | 0.005 | 67.7 | 0.534 |
| 3.0 | 0.007 | 0.548 | 0.002 | 0.001 | 0.006 | 0.073 | 0.005 | 0.002 | 0.007 | 0.061 | 0.005 | 69.5 | 0.57 |
| 3.2 | 0.007 | 0.496 | 0.002 | 0.001 | 0.006 | 0.066 | 0.004 | 0.002 | 0.007 | 0.062 | 0.004 | 66.7 | 0.562 |
| 3.4 | 0.007 | 0.430 | 0.002 | 0.001 | 0.005 | 0.057 | 0.003 | 0.002 | 0.006 | 0.052 | 0.004 | 60.7 | 0.525 |
| 3.6 | 0.006 | 0.375 | 0.001 | 0.001 | 0.004 | 0.050 | 0.003 | 0.002 | 0.005 | 0.047 | 0.003 | 55.3 | 0.49 |
| 3.8 | 0.005 | 0.335 | 0.001 | 0.001 | 0.003 | 0.045 | 0.003 | 0.003 | 0.005 | 0.054 | 0.002 | 53.9 | 0.489 |
| 4.0 | 0.005 | 0.376 | 0.001 | 0.000 | 0.003 | 0.052 | 0.003 | 0.004 | 0.008 | 0.064 | 0.001 | 55.9 | 0.519 |
| 4.2 | 0.004 | 0.390 | 0.001 | 0.000 | 0.002 | 0.054 | 0.004 | 0.005 | 0.012 | 0.074 | 0.001 | 55.2 | 0.52 |
| 4.4 | 0.003 | 0.292 | 0.001 | 0.000 | 0.002 | 0.040 | 0.003 | 0.004 | 0.010 | 0.077 | 0.000 | 45.4 | 0.428 |
| 4.6 | 0.001 | 0.143 | 0.000 | 0.000 | 0.001 | 0.019 | 0.001 | 0.003 | 0.004 | 0.047 | 0.000 | 28.3 | 0.267 |
| 4.8 | 0.000 | 0.033 | 0.000 | 0.000 | 0.000 | 0.004 | 0.000 | 0.001 | 0.001 | 0.011 | 0.000 | 12.4 | 0.12 |
| 5.0 | 0.000 | 0.003 | 0.000 | 0.000 | 0.000 | 0.000 | 0.000 | 0.000 | 0.000 | 0.001 | 0.000 | 3.62 | 0.0365 |
| 6.2 | 0.001 | 0.004 | 0.000 | 0.000 | 0.002 | 0.000 | 0.000 | 0.000 | 0.000 | 0.000 | 0.000 | 18.9 | 0.248 |
| 6.4 | 0.012 | 0.067 | 0.001 | 0.000 | 0.031 | 0.000 | 0.000 | 0.000 | 0.004 | 0.004 | 0.002 | 62.7 | 0.82 |
| 6.6 | 0.048 | 0.273 | 0.004 | 0.000 | 0.126 | 0.002 | 0.000 | 0.001 | 0.016 | 0.019 | 0.006 | 131 | 1.72 |
| 6.8 | 0.074 | 0.427 | 0.006 | 0.001 | 0.196 | 0.003 | 0.000 | 0.001 | 0.026 | 0.035 | 0.008 | 189 | 2.47 |
| 7.0 | 0.073 | 0.434 | 0.006 | 0.001 | 0.198 | 0.003 | 0.000 | 0.002 | 0.026 | 0.045 | 0.007 | 207 | 2.72 |
| 7.2 | 0.060 | 0.379 | 0.004 | 0.001 | 0.171 | 0.002 | 0.000 | 0.004 | 0.021 | 0.046 | 0.004 | 196 | 2.62 |
| 7.4 | 0.054 | 0.360 | 0.004 | 0.001 | 0.161 | 0.002 | 0.000 | 0.009 | 0.018 | 0.049 | 0.003 | 169 | 2.37 |
| 7.6 | 0.036 | 0.250 | 0.003 | 0.001 | 0.111 | 0.002 | 0.000 | 0.015 | 0.010 | 0.031 | 0.002 | 130 | 1.98 |
| 7.8 | 0.019 | 0.145 | 0.002 | 0.001 | 0.063 | 0.001 | 0.000 | 0.019 | 0.004 | 0.010 | 0.001 | 86.6 | 1.49 |
| 8.0 | 0.011 | 0.088 | 0.001 | 0.001 | 0.038 | 0.001 | 0.000 | 0.015 | 0.002 | 0.002 | 0.001 | 51.2 | 0.985 |
| 8.2 | 0.004 | 0.034 | 0.000 | 0.000 | 0.015 | 0.000 | 0.000 | 0.007 | 0.000 | 0.001 | 0.000 | 25.2 | 0.52 |
| 8.4 | 0.001 | 0.006 | 0.000 | 0.000 | 0.003 | 0.000 | 0.000 | 0.001 | 0.000 | 0.000 | 0.000 | 9.22 | 0.197 |
| 8.6 | 0.000 | 0.000 | 0.000 | 0.000 | 0.000 | 0.000 | 0.000 | 0.000 | 0.000 | 0.000 | 0.000 | 2.31 | 0.0505 |
| 9.2 | 0.001 | 0.002 | 0.000 | 0.001 | 0.000 | 0.000 | 0.000 | 0.000 | 0.000 | 0.000 | 0.000 | 30.9 | 0.772 |
| 9.4 | 0.025 | 0.028 | 0.001 | 0.019 | 0.000 | 0.000 | 0.000 | 0.000 | 0.003 | 0.004 | 0.001 | 102 | 2.56 |
| 9.6 | 0.108 | 0.126 | 0.002 | 0.082 | 0.001 | 0.000 | 0.000 | 0.003 | 0.012 | 0.017 | 0.003 | 202 | 5.07 |
| 9.8 | 0.146 | 0.173 | 0.003 | 0.112 | 0.002 | 0.000 | 0.000 | 0.007 | 0.015 | 0.026 | 0.004 | 249 | 6.28 |
| 10.0 | 0.088 | 0.109 | 0.002 | 0.070 | 0.002 | 0.000 | 0.000 | 0.010 | 0.008 | 0.014 | 0.002 | 206 | 5.27 |
| 10.2 | 0.043 | 0.057 | 0.001 | 0.036 | 0.001 | 0.000 | 0.000 | 0.010 | 0.003 | 0.004 | 0.001 | 129 | 3.38 |
| 10.4 | 0.023 | 0.032 | 0.001 | 0.021 | 0.000 | 0.000 | 0.000 | 0.007 | 0.001 | 0.001 | 0.000 | 70.2 | 1.89 |
| 10.6 | 0.010 | 0.014 | 0.000 | 0.009 | 0.000 | 0.000 | 0.000 | 0.004 | 0.000 | 0.000 | 0.000 | 33.9 | 0.935 |
| 10.8 | 0.002 | 0.003 | 0.000 | 0.002 | 0.000 | 0.000 | 0.000 | 0.001 | 0.000 | 0.000 | 0.000 | 13.1 | 0.368 |
| 11.0 | 0.000 | 0.000 | 0.000 | 0.000 | 0.000 | 0.000 | 0.000 | 0.000 | 0.000 | 0.000 | 0.000 | 3.63 | 0.103 |
| 19.6 | 0.001 | 0.000 | 0.000 | 0.000 | 0.000 | 0.000 | 0.000 | 0.000 | 0.000 | 0.000 | 0.000 | 73.4 | 1.37 |
| 19.8 | 0.063 | 0.004 | 0.000 | 0.000 | 0.015 | 0.004 | 0.001 | 0.000 | 0.001 | 0.001 | 0.000 | 323 | 6.02 |
| 20.0 | 0.625 | 0.040 | 0.003 | 0.000 | 0.149 | 0.042 | 0.005 | 0.000 | 0.006 | 0.007 | 0.002 | 811 | 15.1 |
| 20.2 | 1.441 | 0.091 | 0.006 | 0.000 | 0.344 | 0.096 | 0.011 | 0.003 | 0.015 | 0.015 | 0.005 | 1190 | 22.3 |
| 20.4 | 1.028 | 0.062 | 0.004 | 0.000 | 0.244 | 0.067 | 0.008 | 0.008 | 0.008 | 0.008 | 0.003 | 1050 | 19.7 |
| 20.6 | 0.328 | 0.019 | 0.001 | 0.000 | 0.076 | 0.021 | 0.002 | 0.006 | 0.001 | 0.001 | 0.000 | 575 | 10.8 |
| 20.8 | 0.039 | 0.002 | 0.000 | 0.000 | 0.009 | 0.002 | 0.000 | 0.001 | 0.000 | 0.000 | 0.000 | 199 | 3.76 |
| 21.0 | 0.001 | 0.000 | 0.000 | 0.000 | 0.000 | 0.000 | 0.000 | 0.000 | 0.000 | 0.000 | 0.000 | 42.9 | 0.816 |
| 24.0 | 0.001 | 0.000 | 0.000 | 0.001 | 0.000 | 0.000 | 0.000 | 0.000 | 0.000 | 0.000 | 0.000 | 65.6 | 1.75 |
| 24.2 | 0.044 | 0.008 | 0.001 | 0.038 | 0.000 | 0.000 | 0.002 | 0.000 | 0.000 | 0.000 | 0.000 | 236 | 6.3 |
| 24.4 | 0.283 | 0.050 | 0.004 | 0.247 | 0.000 | 0.000 | 0.011 | 0.001 | 0.002 | 0.001 | 0.000 | 468 | 12.5 |
| 24.6 | 0.356 | 0.063 | 0.005 | 0.309 | 0.000 | 0.000 | 0.013 | 0.001 | 0.002 | 0.001 | 0.000 | 511 | 13.6 |
| 24.8 | 0.095 | 0.016 | 0.001 | 0.082 | 0.000 | 0.000 | 0.004 | 0.001 | 0.000 | 0.000 | 0.000 | 310 | 8.28 |
| 25.0 | 0.006 | 0.001 | 0.000 | 0.005 | 0.000 | 0.000 | 0.000 | 0.000 | 0.000 | 0.000 | 0.000 | 105 | 2.8 |

The peaks at 1.5 keV are below. A peak's place in LAK is the energy that has the same share of the electrons above it.

| Phase | Binding energy (eV) | In LAK (eV) | Height (b/eV per atom) | Made of |
| --- | --- | --- | --- | --- |
| Cr2S3O12 | 0.8 ± 0.1 | 0.7 | 75.9 | O p 62%, Cr d 24% |
| Cr2S3O12 | 3.0 ± 0.1 | 2.9 | 69.5 | O p 61%, Cr d 16%, O s 10% |
| Cr2S3O12 | 7.0 ± <0.1 | 7.0 | 207 | S p 36%, O s 36%, O p 16% |
| Cr2S3O12 | 9.8 ± 0.1 | 9.9 | 249 | O s 48%, S s 42% |
| Cr2S3O12 | 20.2 ± 0.4 | 20.6 | 1190 | O s 91% |
| Cr2S3O12 | 24.5 ± 0.3 | 24.8 | 526 | O s 50%, S s 49% |

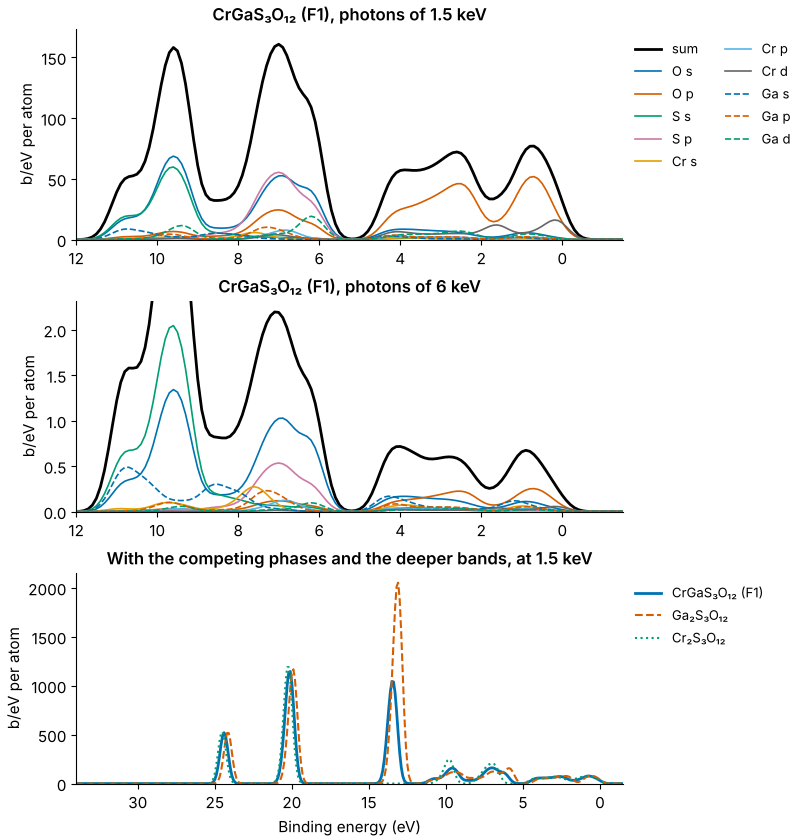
The valence photoemission of CrGaS3O12 (F1) in r²SCAN+U without spin–orbit coupling, by orbital at two photon energies, and beside its competing phases. Each crystal's energies are counted from its own valence top, or Fermi level if it has no gap, and lines are drawn 0.6 eV wide. The first two panels are scaled to the upper band, so a deeper peak may run off them.

Each is the whole time from the start to the converged result. Like runs can differ several times over from one machine to another.

```
```

## X-ray absorption at the K edges of CrGaS3O12, polymorph F1

At a K edge an X-ray lifts a 1s electron into the empty states that have p character at the same atom. The edge's place follows the atom's charge, and its shape the neighbours' arrangement, so it is a fingerprint of the site that needs no long-range order. An electron-loss spectrum at small angles has the same shape.

The hole pulls those states down, so it is put in. For each absorbing site a supercell is converged in r²SCAN+U at a cutoff of 450 eV, with the atoms held and one electron taken from that atom's 1s shell. With that density held, many more bands are found on a mesh at least as fine, and VASP sums the dipole transitions into the imaginary permittivity ε₂. It prints that multiplied by the factor CH_AMPLIFICATION, and the cross-section is σ = ωε₂V/c, with V the supercell's volume.

A transition's energy is the cost of making the hole, plus the empty level's own energy, which in a metal is counted from the Fermi level. That holds a constant of the absorber's PAW file, so only differences between crystals have meaning. The absorbing atom can have a fuller PAW file than the others, with its hole or without, so one supercell's energy and count of electrons can differ from one absorbing element to the next. The holes are made on sites that are picked to differ in the ground state's core levels and in neighbours, and each stands for the sites that are most like it in both. Quadrupole transitions, spin–orbit coupling, vibrations, multiplets and the hole's lifetime are left out.

Orderings of polymorph F1: F1-1, R-3, 34 atoms, standing for orderings with 51% of the polymorph's weight at 300 K; F1-3, P1, 34 atoms, standing for orderings with 45% of the polymorph's weight at 300 K. Within 0.1 Å F1-3 has the symmetry R3, so small splittings between sites which that makes alike may be left over from the relaxation.

Spins in F1-1 are collinear and opposed, the lowest order found in this cell; in F1-3 are parallel (ferromagnetic), as relaxed, which need not be the lowest order; in Cr2S3O12 are parallel (ferromagnetic), as relaxed, which need not be the lowest order. The atoms of F1-1 stay where they were relaxed with parallel spins, and ± leaves out relaxing them again. A hole's supercell may have them parallel. U − J is 2.3 eV on Cr (set by HSE06's moment), in r²SCAN and LAK alike. The orbitals' filling isn't controlled, so a shell that can be filled in several ways need not be in the lowest, or in the same one in every run.

They made up the lowest mixture of competing phases at 0 K in the learned potential of the structure search. DFT may favour another mixture, so a sample that split could hold other phases, with other spectra.

### CrGaS3O12, polymorph F1, ordering F1-1

Within 0.02 Å its space group is R-3, and its cell of 34 atoms has these vectors in Å, which fix x, y and z: a₁ = (-8.0516, 0.0000, 0.0000); a₂ = (4.0258, -6.9729, 0.0000); a₃ = (4.0258, 2.3243, 7.3156). Each atom's number in VASP's tables for this cell (a supercell has its own), its site and its fractional coordinates are:

(This output is printed above, under “Field gradients and hyperfine fields at the nuclei of CrGaS3O12, polymorph F1”.)

(This table is printed above, under “Field gradients and hyperfine fields at the nuclei of CrGaS3O12, polymorph F1”.)

Its holes are made in a supercell of 102 atoms, in which a hole's images lie at least 8.7 Å away. The electron leaves the cell, whose charge a uniform background cancels.

With this electronic permittivity, from r²SCAN for independent particles, the images' energy is 0.626 eV.

(This output is printed above, under “Core-level photoemission of CrGaS3O12, polymorph F1”.)

A hole in O1's 1s shell, on a 2×2×2 mesh, with a net moment of 18 μB before it. The net moment is held, since making a hole flips no spin. The settings with the hole are below, and then the last cycles without it and with it.

(This output is printed above, under “Core-level photoemission of CrGaS3O12, polymorph F1”.)

The transitions use 1020 bands on a 3×3×2 mesh, and are amplified 10000 times. These are VASP's rows round the strongest, with the energy in eV on its own scale and ε₂ along xx, yy and zz, cut of the off-diagonal columns, which aren't used:

```
    521.496325377464      0.004971843743      0.014878774085      0.012841656673
    521.527599000464      0.005847718937      0.014930864029      0.027759053919
    521.558872623464      0.014012161101      0.023512754756      0.120699486535
    521.590146246464      0.076328791349      0.097003471958      0.755765601548
    521.621419869464      0.314131923908      0.367376715320      3.148607061759
    521.652693492464      0.686828320019      0.775891371630      6.847224007017
    521.683967115464      0.762667055133      0.837712544595      7.514979269979
    521.715240738464      0.476277854347      0.499397944025      4.528171956916
    521.746514361464      0.254776279847      0.246514537240      2.198462236461
    521.777787984464      0.180495026165      0.167240754793      1.399164425308
    521.809061607464      0.190921880415      0.176810866565      1.438023226973
    521.840335230464      0.310920233806      0.288692078766      2.471986323242
    521.871608853464      0.460367181927      0.414604350699      3.684652315083
```

In the strongest row the mean of xx, yy and zz is 3.04, so before any further broadening σ = 521.7 eV × (3.04/10000) × 1232 Å³/(ħc = 1973.3 eV Å) = 9.9 Mb, as 1 Å² is 100 Mb. The table's scale differs from the bands' by a constant, and on theirs that row is at 6.98 eV.

With the PAW file's arbitrary constant, the hole changes the energy by (-1038.430) − (-911.032) = -127.398 eV, and the lowest empty level is at 4.449 eV. So on the scale with that constant, which isn't the photon's energy, the transitions begin at -122.948 eV. This site stands for O1, O3.

A hole in O2's 1s shell, on a 2×2×2 mesh, with a net moment of 18 μB before it. The net moment is held, since making a hole flips no spin. The settings with the hole are below, and then the last cycles without it and with it.

(This output is printed above, under “Core-level photoemission of CrGaS3O12, polymorph F1”.)

The transitions use 1020 bands on a 3×3×2 mesh, and are amplified 10000 times. These are VASP's rows round the strongest, with the energy in eV on its own scale and ε₂ along xx, yy and zz, cut of the off-diagonal columns, which aren't used:

```
    520.374777082239      0.038528825064      0.046476237854      0.012134357948
    520.406156110989      0.029963296801      0.049941128355      0.009310226781
    520.437535139739      0.124130632897      0.098204731517      0.012397615866
    520.468914168489      0.713014509357      0.431335733116      0.051171624125
    520.500293197239      2.270601555900      1.296283520133      0.160196755195
    520.531672225989      4.271371315702      2.412463262706      0.308633141993
    520.563051254739      5.269180414936      3.114632590193      0.397243225986
    520.594430283489      4.164225460664      2.620413957275      0.328996068195
    520.625809312239      1.896023665244      1.261592499881      0.174354777454
    520.657188340989      0.531886265308      0.397419598928      0.105320595393
    520.688567369740      0.211283515977      0.192168185817      0.112507876263
    520.719946398490      0.203679415476      0.177477118981      0.110618266397
    520.751325427240      0.267113313093      0.205086721234      0.101097701896
```

In the strongest row the mean of xx, yy and zz is 2.93, so before any further broadening σ = 520.6 eV × (2.93/10000) × 1232 Å³/(ħc = 1973.3 eV Å) = 9.51 Mb, as 1 Å² is 100 Mb. The table's scale differs from the bands' by a constant, and on theirs that row is at 5.86 eV.

With the PAW file's arbitrary constant, the hole changes the energy by (-1038.517) − (-911.037) = -127.480 eV, and the lowest empty level is at 3.775 eV. So on the scale with that constant, which isn't the photon's energy, the transitions begin at -123.705 eV. This site stands for O2, O4.

A hole in S1's 1s shell, on a 2×2×2 mesh, with a net moment of 18 μB before it. The net moment is held, since making a hole flips no spin. The settings with the hole are below, and then the last cycles without it and with it.

```
ENCUT = 450
LREAL = Auto
NBANDS = 346
ISMEAR = 0
SIGMA = 0.03
ISPIN = 2
LDAU = True
LDAUL = -1 -1 -1 2 -1
LDAUU = 0.0 0.0 0.0 2.3 0.0
METAGGA = R2SCAN
ICORELEVEL = 2
CLNT = 2
CLN = 1
CLL = 0
CLZ = 1
NELECT = 642.0
NUPDOWN = 18

       N       E                     dE             d eps       ncg     rms          rms(c)
DAV:  17    -0.910739031960E+03   -0.18607E-03   -0.24833E-04  8685   0.143E-01    0.970E-02
DAV:  18    -0.910739104721E+03   -0.72761E-04   -0.43477E-04  9660   0.107E-01
   1 F= -.91073910E+03 E0= -.91073910E+03  d E =-.425209E-45  mag=    18.0010
the core state eigenenergies are
  73-  1s  -2435.5270  2s   -218.1499  2p   -162.8739

       N       E                     dE             d eps       ncg     rms          rms(c)
DAV:   9    -0.853311842085E+03   -0.98539E-05   -0.49122E-03 19845   0.268E-01    0.454E-01
DAV:  10    -0.853311764178E+03    0.77906E-04   -0.26238E-04 10005   0.150E-01
   1 F= -.85331176E+03 E0= -.85331176E+03  d E =-.548977E-17  mag=    18.0000
```

The transitions use 1020 bands on a 3×3×2 mesh, and are amplified 200000 times. These are VASP's rows round the strongest, with the energy in eV on its own scale and ε₂ along xx, yy and zz, cut of the off-diagonal columns, which aren't used:

```
   2411.536281302746      0.000687901689      0.002105898153      0.006324395109
   2411.563854725369      0.008138314271      0.021641090997      0.063445172778
   2411.591428147992      0.075493536345      0.165897138858      0.379623713584
   2411.619001570615      0.462979592355      0.848301979702      1.403142724655
   2411.646574993238      1.760114876301      2.847401359000      3.381260577369
   2411.674148415861      3.938517689522      5.966242373666      5.425346942862
   2411.701721838484      5.055820293735      7.478098019780      5.637016326648
   2411.729295261107      3.708222206695      5.527343001707      3.634190355726
   2411.756868683730      1.599350045480      2.520504185113      1.485693437174
   2411.784442106353      0.505070801810      0.996335209862      0.600141467790
   2411.812015528976      0.275677170431      0.753360227833      0.530590381995
   2411.839588951599      0.288078478388      0.821908199255      0.555423457990
   2411.867162374222      0.302673765990      0.866247353841      0.510985535536
```

In the strongest row the mean of xx, yy and zz is 6.06, so before any further broadening σ = 2411.7 eV × (6.06/200000) × 1232 Å³/(ħc = 1973.3 eV Å) = 4.56 Mb, as 1 Å² is 100 Mb. The table's scale differs from the bands' by a constant, and on theirs that row is at 5.84 eV.

With the PAW file's arbitrary constant, the hole changes the energy by (-853.312) − (-910.739) = 57.427 eV, and the lowest empty level is at 4.007 eV. So on the scale with that constant, which isn't the photon's energy, the transitions begin at 61.434 eV. This site stands for S1.

A hole in Cr1's 1s shell, on a 2×2×2 mesh, with a net moment of 18 μB before it. The atom's own moment goes from 2.45 to 3.18 μB. The net moment is held, since making a hole flips no spin. The hole pulls an empty level down to the valence top or below it, and the gap, which is negative if an empty level of one spin lies under a filled one of the other, goes from 4.25 to 0.27 eV. Electrons flow into that level, and the charge may spread. The settings with the hole are below, and then the last cycles without it and with it.

```
ENCUT = 450
LREAL = Auto
NBANDS = 346
ISMEAR = 0
SIGMA = 0.1
ISPIN = 2
LDAU = True
LDAUL = -1 -1 2 2 -1
LDAUU = 0.0 0.0 2.3 2.3 0.0
METAGGA = R2SCAN
ICORELEVEL = 2
CLNT = 3
CLN = 1
CLL = 0
CLZ = 1
NELECT = 642.0
NUPDOWN = 18

       N       E                     dE             d eps       ncg     rms          rms(c)
DAV:  17    -0.911001813021E+03   -0.23088E-03   -0.37554E-04  9300   0.144E-01    0.100E-01
DAV:  18    -0.911001862450E+03   -0.49429E-04   -0.21949E-04  8160   0.105E-01
   1 F= -.91100186E+03 E0= -.91100186E+03  d E =-.360404E-15  mag=    18.0009
the core state eigenenergies are
  91-  1s  -5926.5661  2s   -679.5375  2p   -573.8050

       N       E                     dE             d eps       ncg     rms          rms(c)
DAV:  33    -0.110211153935E+04   -0.19027E-03   -0.13469E-03 16560   0.105E-01    0.472E-01
DAV:  34    -0.110211161365E+04   -0.74305E-04   -0.45268E-05  7560   0.578E-02
   1 F= -.11021116E+04 E0= -.11021043E+04  d E =-.146549E-01  mag=    18.0000
```

The transitions use 1020 bands on a 3×3×2 mesh, and are amplified 1e+06 times. These are VASP's rows round the strongest, with the energy in eV on its own scale and ε₂ along xx, yy and zz, cut of the off-diagonal columns, which aren't used:

```
   5895.875517350494      0.311400929781      0.302447816497      0.106502168004
   5895.902098939416      0.326566284333      0.315088428123      0.091501725886
   5895.928680528338      0.326695188146      0.311213132052      0.089368271237
   5895.955262117260      0.313879641034      0.308419620722      0.100864234979
   5895.981843706181      0.325375489304      0.338935180228      0.128381890025
   5896.008425295104      0.376997909217      0.378573499037      0.163716999450
   5896.035006884025      0.434335634423      0.382616940721      0.180434432042
   5896.061588472947      0.445572357203      0.350980930758      0.175753811830
   5896.088170061868      0.395998522524      0.311986763401      0.175565734367
   5896.114751650791      0.330726183791      0.295755498079      0.196118738268
   5896.141333239712      0.300962285740      0.304267925048      0.233222705910
   5896.167914828634      0.293110086069      0.298306955153      0.256685455806
   5896.194496417556      0.263525936004      0.269841958356      0.242866168652
```

In the strongest row the mean of xx, yy and zz is 0.332, so before any further broadening σ = 5896.0 eV × (0.332/1e+06) × 1232 Å³/(ħc = 1973.3 eV Å) = 0.122 Mb, as 1 Å² is 100 Mb. The table's scale differs from the bands' by a constant, and on theirs that row is at 17.25 eV.

With the PAW file's arbitrary constant, the hole changes the energy by (-1102.104) − (-911.002) = -191.102 eV, and the lowest empty level is at 1.067 eV. So on the scale with that constant, which isn't the photon's energy, the transitions begin at -190.035 eV. This site stands for Cr1.

A hole in Ga1's 1s shell, on a 2×2×2 mesh, with a net moment of 18 μB before it. The net moment is held, since making a hole flips no spin. The settings with the hole are below, and then the last cycles without it and with it.

```
ENCUT = 450
LREAL = Auto
NBANDS = 351
ISMEAR = 0
SIGMA = 0.03
ISPIN = 2
LDAU = True
LDAUL = -1 -1 2 -1 -1
LDAUU = 0.0 0.0 2.3 0.0 0.0
NELECT = 652.0
METAGGA = R2SCAN
ICORELEVEL = 2
CLNT = 4
CLN = 1
CLL = 0
CLZ = 1
NUPDOWN = 18

       N       E                     dE             d eps       ncg     rms          rms(c)
DAV:  17    -0.910898165248E+03   -0.18698E-03   -0.71581E-04  9855   0.104E-01    0.109E-01
DAV:  18    -0.910898223034E+03   -0.57786E-04   -0.80702E-05  7560   0.863E-02
   1 F= -.91089822E+03 E0= -.91089822E+03  d E =-.730117E-12  mag=    17.9999
the core state eigenenergies are
  97-  1s -10288.2433  2s  -1276.5920  2p  -1114.3897  3s   -150.2319  3p   -100.1908

       N       E                     dE             d eps       ncg     rms          rms(c)
DAV:  13    -0.104431260937E+04   -0.53589E-04   -0.14990E-03 17355   0.129E-01    0.737E-02
DAV:  14    -0.104431253711E+04    0.72263E-04   -0.26224E-04 10170   0.798E-02
   1 F= -.10443125E+04 E0= -.10443125E+04  d E =-.161204E-39  mag=    18.0000
```

The transitions use 1080 bands on a 3×3×2 mesh, and are amplified 4e+06 times. These are VASP's rows round the strongest, with the energy in eV on its own scale and ε₂ along xx, yy and zz, cut of the off-diagonal columns, which aren't used:

```
  10236.928547667061      4.141975853544      2.526077645846      0.277481578810
  10236.954311391393      8.678353093459      5.626222125670      0.631946564353
  10236.980075115724     11.768887236099      9.197567740898      0.977213770593
  10237.005838840056     11.434874455725     12.073539625580      1.311286243368
  10237.031602564386     10.183337964859     12.797780533980      2.316148949054
  10237.057366288718     10.396447921899     10.719541168880      4.906958748623
  10237.083130013049     10.576197416062      8.054550532157      8.471713205670
  10237.108893737381      8.755784417767      7.162681148110     10.789616839269
  10237.134657461713      5.609894131878      7.192936157189     11.321612513210
  10237.160421186043      2.981654171030      6.131291650441     11.281780294252
  10237.186184910375      1.553331907957      3.952791475801     10.502716859769
  10237.211948634706      0.816557270302      1.999658093303      8.624464047713
  10237.237712359038      0.353151206929      0.915305879031      6.400847463522
```

In the strongest row the mean of xx, yy and zz is 9.03, so before any further broadening σ = 10237.1 eV × (9.03/4e+06) × 1232 Å³/(ħc = 1973.3 eV Å) = 1.44 Mb, as 1 Å² is 100 Mb. The table's scale differs from the bands' by a constant, and on theirs that row is at 8.26 eV.

With the PAW file's arbitrary constant, the hole changes the energy by (-1044.313) − (-910.898) = -133.414 eV, and the lowest empty level is at 3.491 eV. So on the scale with that constant, which isn't the photon's energy, the transitions begin at -129.924 eV. This site stands for Ga1.

### CrGaS3O12, polymorph F1, ordering F1-3

Within 0.02 Å its space group is P1, and its cell of 34 atoms has these vectors in Å, which fix x, y and z: a₁ = (8.0460, 0.0017, 0.0024); a₂ = (4.0241, 6.9698, 0.0018); a₃ = (4.0224, 2.3235, 7.3220). Each atom's number in VASP's tables for this cell (a supercell has its own), its site and its fractional coordinates are:

(This output is printed above, under “Field gradients and hyperfine fields at the nuclei of CrGaS3O12, polymorph F1”.)

(This table is printed above, under “Field gradients and hyperfine fields at the nuclei of CrGaS3O12, polymorph F1”.)

Its holes are made in a supercell of 102 atoms, in which a hole's images lie at least 8.7 Å away. The electron leaves the cell, whose charge a uniform background cancels.

With this electronic permittivity, from r²SCAN for independent particles, the images' energy is 0.625 eV.

```
  frequency dependent      REAL DIELECTRIC FUNCTION (independent particle, no local field effects) density-density
     E(ev)        X           Y           Z
  ------------------------------------------------
    0.000000    2.965651    2.966073    2.949517
```

Only the diagonal is shown and used.

A hole in O1's 1s shell, on a 2×2×2 mesh, with a net moment of 18 μB before it. The net moment is held, since making a hole flips no spin. The settings with the hole are below, and then the last cycles without it and with it.

(This output is printed above, under “Core-level photoemission of CrGaS3O12, polymorph F1”.)

The transitions use 1020 bands on a 3×3×2 mesh, and are amplified 10000 times. These are VASP's rows round the strongest, with the energy in eV on its own scale and ε₂ along xx, yy and zz, cut of the off-diagonal columns, which aren't used:

```
    522.566324576898      0.000004869179      0.000001079046      0.000000124637
    522.597634739879      0.000329817833      0.000072916754      0.000008494955
    522.628944902860      0.010344826616      0.002281477294      0.000269465563
    522.660255065841      0.150245621172      0.033054392982      0.003957500966
    522.691565228821      1.010190641426      0.221714165452      0.026896937851
    522.722875391802      3.143269494206      0.688303229429      0.084557250258
    522.754185554783      4.536921466495      0.990736919553      0.123447494419
    522.785495717764      3.213954639161      0.691535515319      0.091273282667
    522.816805880744      2.167846576994      0.416280653617      0.078872490164
    522.848116043725      3.532566597612      0.618548270869      0.149407371372
    522.879426206706      4.273205597074      0.743962450287      0.182831327795
    522.910736369687      2.455716602678      0.428713645414      0.105033508719
    522.942046532667      0.649565417399      0.113784383939      0.027750688351
```

In the strongest row the mean of xx, yy and zz is 1.88, so before any further broadening σ = 522.8 eV × (1.88/10000) × 1231 Å³/(ħc = 1973.3 eV Å) = 6.15 Mb, as 1 Å² is 100 Mb. The table's scale differs from the bands' by a constant, and on theirs that row is at 8.05 eV.

With the PAW file's arbitrary constant, the hole changes the energy by (-1038.385) − (-910.966) = -127.420 eV, and the lowest empty level is at 4.438 eV. So on the scale with that constant, which isn't the photon's energy, the transitions begin at -122.982 eV. This site stands for O1, O2, O3, O7, O8, O9, O16, O17, O18, O22, O23, O24.

A hole in O14's 1s shell, on a 2×2×2 mesh, with a net moment of 18 μB before it. The net moment is held, since making a hole flips no spin. The settings with the hole are below, and then the last cycles without it and with it.

(This output is printed above, under “Core-level photoemission of CrGaS3O12, polymorph F1”.)

The transitions use 1020 bands on a 3×3×2 mesh, and are amplified 10000 times. These are VASP's rows round the strongest, with the energy in eV on its own scale and ε₂ along xx, yy and zz, cut of the off-diagonal columns, which aren't used:

```
    520.413901644014      0.297400975477      0.111812491911      0.014298205343
    520.445319411001      1.081357470578      0.442073375945      0.019809712303
    520.476737177988      2.583009490071      1.030199776546      0.037477734894
    520.508154944974      3.452706931869      1.342661166088      0.037953231249
    520.539572711961      3.295593718683      1.229138674240      0.020590513236
    520.570990478947      4.091433668988      1.451964685348      0.015496177046
    520.602408245934      4.887756229114      1.748750403581      0.032171415062
    520.633826012921      3.290565333327      1.273038526457      0.053189328930
    520.665243779907      1.274337622081      0.636446424080      0.058225730364
    520.696661546894      0.529575300085      0.387130892080      0.046110351665
    520.728079313880      0.429591575395      0.331495871596      0.028901966645
    520.759497080867      0.496069353420      0.344814243708      0.016408534404
    520.790914847854      0.635715004268      0.399483463192      0.010447938487
```

In the strongest row the mean of xx, yy and zz is 2.22, so before any further broadening σ = 520.6 eV × (2.22/10000) × 1231 Å³/(ħc = 1973.3 eV Å) = 7.22 Mb, as 1 Å² is 100 Mb. The table's scale differs from the bands' by a constant, and on theirs that row is at 5.90 eV.

With the PAW file's arbitrary constant, the hole changes the energy by (-1038.544) − (-910.975) = -127.568 eV, and the lowest empty level is at 3.500 eV. So on the scale with that constant, which isn't the photon's energy, the transitions begin at -124.068 eV. This site stands for O4, O5, O6, O10, O11, O12, O13, O14, O15, O19, O20, O21.

A hole in S6's 1s shell, on a 2×2×2 mesh, with a net moment of 18 μB before it. The net moment is held, since making a hole flips no spin. The settings with the hole are below, and then the last cycles without it and with it.

```
ENCUT = 450
LREAL = Auto
NBANDS = 346
ISMEAR = 0
SIGMA = 0.03
ISPIN = 2
LDAU = True
LDAUL = -1 -1 -1 2 -1
LDAUU = 0.0 0.0 0.0 2.3 0.0
METAGGA = R2SCAN
ICORELEVEL = 2
CLNT = 2
CLN = 1
CLL = 0
CLZ = 1
NELECT = 642.0
NUPDOWN = 18

       N       E                     dE             d eps       ncg     rms          rms(c)
DAV:  17    -0.910675753890E+03   -0.20158E-03   -0.43251E-04 10050   0.128E-01    0.128E-01
DAV:  18    -0.910675722584E+03    0.31306E-04   -0.66892E-05  7920   0.923E-02
   1 F= -.91067572E+03 E0= -.91067572E+03  d E =-.611552E-39  mag=    18.0006
the core state eigenenergies are
  73-  1s  -2435.4863  2s   -218.1109  2p   -162.8349

       N       E                     dE             d eps       ncg     rms          rms(c)
DAV:  11    -0.853289039683E+03    0.11734E-03   -0.34865E-03 18195   0.259E-01    0.135E-01
DAV:  12    -0.853288951444E+03    0.88239E-04   -0.82081E-04 14685   0.124E-01
   1 F= -.85328895E+03 E0= -.85328895E+03  d E =-.236087E-12  mag=    18.0000
```

The transitions use 1020 bands on a 3×3×2 mesh, and are amplified 200000 times. These are VASP's rows round the strongest, with the energy in eV on its own scale and ε₂ along xx, yy and zz, cut of the off-diagonal columns, which aren't used:

```
   2411.762005486323      0.135352721497      0.426209997104      1.059994661422
   2411.789594915653      0.154754476827      0.323139277124      1.086643225859
   2411.817184344982      0.244410425970      0.366046170679      1.166521004570
   2411.844773774311      1.028758865215      0.532424791560      1.409616672106
   2411.872363203641      4.185194586390      0.834733473439      1.857739809591
   2411.899952632970     10.059963541822      1.225413180637      2.318800399098
   2411.927542062300     13.391725879128      1.409293970573      2.413805793637
   2411.955131491629      9.789660957183      1.150199876018      1.949570785375
   2411.982720920958      3.952995839374      0.811362796053      1.311940809580
   2412.010310350288      0.953381179633      1.338456912135      1.010034298519
   2412.037899779617      0.313277765054      4.204577584008      1.276011122640
   2412.065489208947      0.392352375981      9.398079820897      2.057872570733
   2412.093078638276      0.445555416851     12.199552845846      2.483267576806
```

In the strongest row the mean of xx, yy and zz is 5.74, so before any further broadening σ = 2411.9 eV × (5.74/200000) × 1231 Å³/(ħc = 1973.3 eV Å) = 4.32 Mb, as 1 Å² is 100 Mb. The table's scale differs from the bands' by a constant, and on theirs that row is at 6.06 eV.

With the PAW file's arbitrary constant, the hole changes the energy by (-853.289) − (-910.676) = 57.387 eV, and the lowest empty level is at 3.937 eV. So on the scale with that constant, which isn't the photon's energy, the transitions begin at 61.324 eV. This site stands for S1, S2, S3, S4, S5, S6.

A hole in Cr2's 1s shell, on a 2×2×2 mesh, with a net moment of 18 μB before it. The atom's own moment goes from 2.45 to 3.19 μB. The net moment is held, since making a hole flips no spin. The hole pulls an empty level down to the valence top or below it, and the gap, which is negative if an empty level of one spin lies under a filled one of the other, goes from 4.09 to 0.18 eV. Electrons flow into that level, and the charge may spread. The settings with the hole are below, and then the last cycles without it and with it.

```
ENCUT = 450
LREAL = Auto
NBANDS = 346
ISMEAR = 0
SIGMA = 0.1
ISPIN = 2
LDAU = True
LDAUL = -1 -1 2 2 -1
LDAUU = 0.0 0.0 2.3 2.3 0.0
METAGGA = R2SCAN
ICORELEVEL = 2
CLNT = 3
CLN = 1
CLL = 0
CLZ = 1
NELECT = 642.0
NUPDOWN = 18

       N       E                     dE             d eps       ncg     rms          rms(c)
DAV:  17    -0.910937683298E+03   -0.26837E-03   -0.61204E-04 10995   0.130E-01    0.136E-01
DAV:  18    -0.910937707579E+03   -0.24281E-04   -0.88066E-05  7995   0.101E-01
   1 F= -.91093771E+03 E0= -.91093771E+03  d E =-.472667E-14  mag=    18.0007
the core state eigenenergies are
  91-  1s  -5926.5673  2s   -679.5387  2p   -573.8063

       N       E                     dE             d eps       ncg     rms          rms(c)
DAV:  38    -0.110204111289E+04   -0.17508E-03   -0.78505E-04 13305   0.124E-01    0.422E-01
DAV:  39    -0.110204110184E+04    0.11052E-04   -0.10563E-04  7650   0.941E-02
   1 F= -.11020411E+04 E0= -.11020279E+04  d E =-.264891E-01  mag=    18.0000
```

The transitions use 1020 bands on a 3×3×2 mesh, and are amplified 1e+06 times. These are VASP's rows round the strongest, with the energy in eV on its own scale and ε₂ along xx, yy and zz, cut of the off-diagonal columns, which aren't used:

```
   5896.398445503277      0.243808126936      0.254438364149      0.406914666431
   5896.425029044148      0.235263607601      0.283483734760      0.441760418581
   5896.451612585020      0.237333906988      0.331968065738      0.466572662082
   5896.478196125890      0.239510499947      0.354518062277      0.514214254134
   5896.504779666761      0.236319113253      0.321312521842      0.599668198707
   5896.531363207633      0.236567876697      0.270064180702      0.694083594708
   5896.557946748504      0.239418094226      0.234688810718      0.730380397915
   5896.584530289376      0.239076245358      0.217238320571      0.704233492063
   5896.611113830247      0.241779825812      0.223801964212      0.676724733296
   5896.637697371118      0.252773503658      0.243749047981      0.641622665140
   5896.664280911989      0.274454903416      0.253832048336      0.579809690420
   5896.690864452860      0.295677940492      0.253606801178      0.534014697870
   5896.717447993731      0.287362499545      0.253870303360      0.524075414061
```

In the strongest row the mean of xx, yy and zz is 0.401, so before any further broadening σ = 5896.6 eV × (0.401/1e+06) × 1231 Å³/(ħc = 1973.3 eV Å) = 0.148 Mb, as 1 Å² is 100 Mb. The table's scale differs from the bands' by a constant, and on theirs that row is at 17.77 eV.

With the PAW file's arbitrary constant, the hole changes the energy by (-1102.028) − (-910.938) = -191.090 eV, and the lowest empty level is at 1.025 eV. So on the scale with that constant, which isn't the photon's energy, the transitions begin at -190.065 eV. This site stands for Cr1, Cr2.

A hole in Ga1's 1s shell, on a 2×2×2 mesh, with a net moment of 18 μB before it. The net moment is held, since making a hole flips no spin. The settings with the hole are below, and then the last cycles without it and with it.

```
ENCUT = 450
LREAL = Auto
NBANDS = 351
ISMEAR = 0
SIGMA = 0.03
ISPIN = 2
LDAU = True
LDAUL = -1 -1 2 -1 -1
LDAUU = 0.0 0.0 2.3 0.0 0.0
NELECT = 652.0
METAGGA = R2SCAN
ICORELEVEL = 2
CLNT = 4
CLN = 1
CLL = 0
CLZ = 1
NUPDOWN = 18

       N       E                     dE             d eps       ncg     rms          rms(c)
DAV:  17    -0.910828546397E+03   -0.11977E-03   -0.10766E-03 14025   0.110E-01    0.819E-02
DAV:  18    -0.910828591916E+03   -0.45519E-04   -0.69989E-05  7560   0.840E-02
   1 F= -.91082859E+03 E0= -.91082859E+03  d E =-.576718E-15  mag=    18.0001
the core state eigenenergies are
  97-  1s -10288.1287  2s  -1276.4853  2p  -1114.2824  3s   -150.1251  3p   -100.0845

       N       E                     dE             d eps       ncg     rms          rms(c)
DAV:  15    -0.104438810364E+04   -0.91022E-04   -0.15101E-03 16350   0.125E-01    0.694E-02
DAV:  16    -0.104438805684E+04    0.46792E-04   -0.14576E-04  7425   0.815E-02
   1 F= -.10443881E+04 E0= -.10443881E+04  d E =-.938363E-36  mag=    18.0000
```

The transitions use 1080 bands on a 3×3×2 mesh, and are amplified 4e+06 times. These are VASP's rows round the strongest, with the energy in eV on its own scale and ε₂ along xx, yy and zz, cut of the off-diagonal columns, which aren't used:

```
  10236.979830361461      1.438783721089      2.278517569323      0.680924961305
  10237.005591504785      3.067592335190      3.984898647722      2.067951336610
  10237.031352648110      5.302924806928      5.830018687911      4.068234438346
  10237.057113791432      7.838481195041      8.085259890103      5.568005864956
  10237.082874934757      9.974122350100     10.059890152581      6.271317067546
  10237.108636078081     11.019949281445     10.697903213650      7.347895157023
  10237.134397221405     10.694843168096     10.233837645809      9.155357633483
  10237.160158364730      9.254814980503      9.151286391668     10.208189578918
  10237.185919508054      7.410985285662      7.358019902779      9.310234700957
  10237.211680651377      5.554777222432      5.015878364719      7.400017059352
  10237.237441794701      3.872572935136      2.897866683368      6.170305649278
  10237.263202938026      2.479999742494      1.472474025048      5.430178677273
  10237.288964081350      1.346663812438      0.638986123267      3.958069332529
```

In the strongest row the mean of xx, yy and zz is 10, so before any further broadening σ = 10237.1 eV × (10/4e+06) × 1231 Å³/(ħc = 1973.3 eV Å) = 1.6 Mb, as 1 Å² is 100 Mb. The table's scale differs from the bands' by a constant, and on theirs that row is at 8.31 eV.

With the PAW file's arbitrary constant, the hole changes the energy by (-1044.388) − (-910.829) = -133.559 eV, and the lowest empty level is at 3.661 eV. So on the scale with that constant, which isn't the photon's energy, the transitions begin at -129.898 eV. This site stands for Ga1, Ga2.

### Cr2S3O12, a competing phase

Within 0.02 Å its space group is R-3, and its cell of 34 atoms has these vectors in Å, which fix x, y and z: a₁ = (-4.0365, 6.9915, 0.0000); a₂ = (4.0365, 6.9915, 0.0000); a₃ = (-4.0365, -2.3305, -7.3259). Each atom's number in VASP's tables for this cell (a supercell has its own), its site and its fractional coordinates are:

(This output is printed above, under “Field gradients and hyperfine fields at the nuclei of CrGaS3O12, polymorph F1”.)

(This table is printed above, under “Field gradients and hyperfine fields at the nuclei of CrGaS3O12, polymorph F1”.)

Its holes are made in a supercell of 102 atoms, in which a hole's images lie at least 8.7 Å away. The electron leaves the cell, whose charge a uniform background cancels.

With this electronic permittivity, from r²SCAN for independent particles, the images' energy is 0.579 eV.

(This output is printed above, under “Core-level photoemission of CrGaS3O12, polymorph F1”.)

A hole in O1's 1s shell, on a 2×2×2 mesh, with a net moment of 36 μB before it. The net moment is held, since making a hole flips no spin. The settings with the hole are below, and then the last cycles without it and with it.

(This output is printed above, under “Core-level photoemission of CrGaS3O12, polymorph F1”.)

The transitions use 1080 bands on a 3×3×2 mesh, and are amplified 10000 times. These are VASP's rows round the strongest, with the energy in eV on its own scale and ε₂ along xx, yy and zz, cut of the off-diagonal columns, which aren't used:

```
    521.584449799226      0.006099870062      0.006612141639      0.042402720236
    521.615973777655      0.006817064241      0.011002887039      0.068493908377
    521.647497756083      0.009057638303      0.047647030779      0.299417302438
    521.679021734511      0.016682369780      0.214873713536      1.429227072802
    521.710545712940      0.032550057613      0.621747167436      4.244794677224
    521.742069691368      0.050090901858      1.122622607414      7.770908723738
    521.773593669796      0.051162674366      1.228993617963      8.576291951941
    521.805117648225      0.030447782181      0.734473356327      5.142361746327
    521.836641626653      0.010542523459      0.220194087035      1.535521630405
    521.868165605081      0.002936262344      0.034688876830      0.230880655664
    521.899689583509      0.000902372406      0.005037624655      0.026473423140
    521.931213561938      0.000215593713      0.001192154524      0.005063947468
    521.962737540366      0.000029141498      0.000215472924      0.000882067419
```

In the strongest row the mean of xx, yy and zz is 3.29, so before any further broadening σ = 521.8 eV × (3.29/10000) × 1240 Å³/(ħc = 1973.3 eV Å) = 10.8 Mb, as 1 Å² is 100 Mb. The table's scale differs from the bands' by a constant, and on theirs that row is at 7.07 eV.

With the PAW file's arbitrary constant, the hole changes the energy by (-1070.061) − (-942.308) = -127.753 eV, and the lowest empty level is at 3.848 eV. So on the scale with that constant, which isn't the photon's energy, the transitions begin at -123.905 eV. This site stands for O1, O2, O3, O4.

A hole in S1's 1s shell, on a 2×2×2 mesh, with a net moment of 36 μB before it. The net moment is held, since making a hole flips no spin. The settings with the hole are below, and then the last cycles without it and with it.

```
ENCUT = 450
LREAL = Auto
NBANDS = 388
ISMEAR = 0
SIGMA = 0.03
ISPIN = 2
LDAU = True
LDAUL = -1 -1 -1 2
LDAUU = 0.0 0.0 0.0 2.3
METAGGA = R2SCAN
ICORELEVEL = 2
CLNT = 2
CLN = 1
CLL = 0
CLZ = 1
NELECT = 708.0
NUPDOWN = 36

       N       E                     dE             d eps       ncg     rms          rms(c)
DAV:  17    -0.942018165139E+03   -0.54945E-03   -0.27516E-03 18660   0.224E-01    0.691E-02
DAV:  18    -0.942018224882E+03   -0.59744E-04   -0.20066E-04  8880   0.127E-01
   1 F= -.94201822E+03 E0= -.94201822E+03  d E =-.244169E-21  mag=    35.9999
the core state eigenenergies are
  73-  1s  -2435.2118  2s   -217.8429  2p   -162.5663

       N       E                     dE             d eps       ncg     rms          rms(c)
DAV:  12    -0.884948765015E+03   -0.98794E-05   -0.19662E-03 19005   0.170E-01    0.106E-01
DAV:  13    -0.884948689694E+03    0.75320E-04   -0.18521E-04  9660   0.101E-01
   1 F= -.88494869E+03 E0= -.88494869E+03  d E =-.293632E-13  mag=    36.0000
```

The transitions use 1080 bands on a 3×3×2 mesh, and are amplified 200000 times. These are VASP's rows round the strongest, with the energy in eV on its own scale and ε₂ along xx, yy and zz, cut of the off-diagonal columns, which aren't used:

```
   2412.773706096351      1.120814130163      0.113783472890      0.328419963974
   2412.801349976864      1.617888963029      0.147130354098      0.426130719474
   2412.828993857378      2.019793226131      0.229023239396      0.605877237612
   2412.856637737892      2.497391081992      0.648766932454      1.060924510347
   2412.884281618406      3.151521665073      2.423966369761      2.346763485928
   2412.911925498919      3.341570060493      6.332961143062      4.766625518732
   2412.939569379433      2.624430862671      9.722954163294      6.691418857519
   2412.967213259947      1.590154362246      8.519991034136      5.765525285971
   2412.994857140460      0.882234718129      4.354295487517      3.101083467963
   2413.022501020974      0.682713039817      1.866440888029      1.822214049480
   2413.050144901488      1.013158653789      2.013973930957      2.742121204412
   2413.077788782001      1.530976308809      2.856447917613      4.131951921062
   2413.105432662515      1.620481941360      2.695155572045      4.030077848870
```

In the strongest row the mean of xx, yy and zz is 6.35, so before any further broadening σ = 2412.9 eV × (6.35/200000) × 1240 Å³/(ħc = 1973.3 eV Å) = 4.81 Mb, as 1 Å² is 100 Mb. The table's scale differs from the bands' by a constant, and on theirs that row is at 7.08 eV.

With the PAW file's arbitrary constant, the hole changes the energy by (-884.949) − (-942.018) = 57.070 eV, and the lowest empty level is at 4.015 eV. So on the scale with that constant, which isn't the photon's energy, the transitions begin at 61.084 eV. This site stands for S1.

A hole in Cr2's 1s shell, on a 2×2×2 mesh, with a net moment of 36 μB before it. The atom's own moment goes from 2.45 to 3.24 μB. The net moment is held, since making a hole flips no spin. The hole pulls an empty level down to the valence top or below it, and the gap, which is negative if an empty level of one spin lies under a filled one of the other, goes from 3.83 to 0.25 eV. Electrons flow into that level, and the charge may spread. The settings with the hole are below, and then the last cycles without it and with it.

```
ENCUT = 450
LREAL = Auto
NBANDS = 388
ISMEAR = 0
SIGMA = 0.1
ISPIN = 2
LDAU = True
LDAUL = -1 -1 2 2
LDAUU = 0.0 0.0 2.3 2.3
METAGGA = R2SCAN
ICORELEVEL = 2
CLNT = 3
CLN = 1
CLL = 0
CLZ = 1
NELECT = 708.0
NUPDOWN = 36

       N       E                     dE             d eps       ncg     rms          rms(c)
DAV:  17    -0.942280131554E+03   -0.53271E-03   -0.33085E-03 19620   0.231E-01    0.763E-02
DAV:  18    -0.942280172861E+03   -0.41307E-04   -0.20747E-04  8985   0.122E-01
   1 F= -.94228017E+03 E0= -.94228017E+03  d E =-.325152E-12  mag=    36.0000
the core state eigenenergies are
  91-  1s  -5926.3070  2s   -679.2760  2p   -573.5437

       N       E                     dE             d eps       ncg     rms          rms(c)
DAV:  24    -0.113376778614E+04   -0.11396E-02   -0.37307E-03 21435   0.618E-01    0.242E-01
DAV:  25    -0.113376770213E+04    0.84011E-04   -0.10005E-03 14055   0.252E-01
   1 F= -.11337677E+04 E0= -.11337603E+04  d E =-.147043E-01  mag=    36.0000
```

The transitions use 1080 bands on a 3×3×2 mesh, and are amplified 1e+06 times. These are VASP's rows round the strongest, with the energy in eV on its own scale and ε₂ along xx, yy and zz, cut of the off-diagonal columns, which aren't used:

```
   5897.241553767763      0.218774853122      0.233581994815      0.428108041966
   5897.268157971997      0.203695356229      0.248133317439      0.405235611036
   5897.294762176231      0.183627905431      0.250008132250      0.374927821759
   5897.321366380464      0.174412453900      0.242939093121      0.373216182423
   5897.347970584698      0.186146742455      0.242628756489      0.420535559091
   5897.374574788932      0.207544536995      0.242561507296      0.489726346108
   5897.401178993165      0.222924853460      0.235650298118      0.511076172510
   5897.427783197399      0.238980554605      0.233751280761      0.442990237523
   5897.454387401632      0.269388481901      0.248896407648      0.343381259764
   5897.480991605866      0.299930953205      0.270460170724      0.298346219515
   5897.507595810100      0.303107307141      0.264465815777      0.317588127948
   5897.534200014333      0.284223031334      0.231365045392      0.376130307418
   5897.560804218567      0.267997234326      0.216493624012      0.442421349141
```

In the strongest row the mean of xx, yy and zz is 0.323, so before any further broadening σ = 5897.4 eV × (0.323/1e+06) × 1240 Å³/(ħc = 1973.3 eV Å) = 0.12 Mb, as 1 Å² is 100 Mb. The table's scale differs from the bands' by a constant, and on theirs that row is at 18.62 eV.

With the PAW file's arbitrary constant, the hole changes the energy by (-1133.760) − (-942.280) = -191.480 eV, and the lowest empty level is at 1.421 eV. So on the scale with that constant, which isn't the photon's energy, the transitions begin at -190.060 eV. This site stands for Cr1, Cr2.

### The spectra

Each is the mean over directions and sites, broadened by a Gaussian of 0.7 eV and a Lorentzian of 0.4 eV. Energies are counted from where the reference's curve first reaches half its greatest height. Two crystals' maxima need not be the same features. So the reference's whole curve is moved, in steps of 0.01 eV up to 4 either way, and scaled, until it fits the other best by least squares, leaving out the last 4 eV. The misfit is the root mean square of what is left, as a share of the curve's own, and the shift is given only where that is under 15%. Transitions are kept up to 20 eV above the lowest empty level, or until bands run out, so an edge with weak low states ends soon after its main peak. A charged cell's images would raise a tightly bound final state by their energy and lower a free one by as much, so they aren't corrected for. The error bar is the largest of the difference between two crystals' image energies, the fit's own uncertainty, taken as half the range of shifts whose misfit is within a tenth of the best, and the spectra's step of 0.05 eV. In F1-1 these sites' edges stand in for their element's other sites: O1 and O2 (of 4 sites). In F1-3 these sites' edges stand in for their element's other sites: O1 and O14 (of 24 sites); S6 (of 6 sites); Cr2 (of 2 sites); Ga1 (of 2 sites). A hole on Cr closes or all but closes the gap in CrGaS3O12, Cr2S3O12, so its charge may spread there.

#### O

The cross-sections are in Mb per atom.

| Energy (eV) | CrGaS3O12 (F1) | Cr2S3O12 |
| --- | --- | --- |
| -5.05 | 0.00368 | 0.00307 |
| -4.80 | 0.00447 | 0.00353 |
| -4.55 | 0.00541 | 0.00554 |
| -4.30 | 0.00674 | 0.00679 |
| -4.05 | 0.00886 | 0.00913 |
| -3.80 | 0.0111 | 0.0108 |
| -3.55 | 0.0131 | 0.0126 |
| -3.30 | 0.0163 | 0.0154 |
| -3.05 | 0.0208 | 0.0202 |
| -2.80 | 0.0282 | 0.0273 |
| -2.55 | 0.0401 | 0.0395 |
| -2.30 | 0.0581 | 0.0605 |
| -2.05 | 0.078 | 0.0888 |
| -1.80 | 0.0942 | 0.114 |
| -1.55 | 0.113 | 0.14 |
| -1.30 | 0.151 | 0.2 |
| -1.05 | 0.217 | 0.303 |
| -0.80 | 0.298 | 0.396 |
| -0.55 | 0.394 | 0.438 |
| -0.30 | 0.529 | 0.466 |
| -0.05 | 0.718 | 0.518 |
| +0.20 | 0.921 | 0.577 |
| +0.45 | 1.02 | 0.63 |
| +0.70 | 0.991 | 0.735 |
| +0.95 | 0.969 | 0.997 |
| +1.20 | 1.09 | 1.38 |
| +1.45 | 1.34 | 1.63 |
| +1.70 | 1.57 | 1.57 |
| +1.95 | 1.63 | 1.32 |
| +2.20 | 1.55 | 1.18 |
| +2.45 | 1.58 | 1.4 |
| +2.70 | 1.72 | 1.85 |
| +2.95 | 1.7 | 2.1 |
| +3.20 | 1.44 | 1.93 |
| +3.45 | 1.08 | 1.45 |
| +3.70 | 0.819 | 0.966 |
| +3.95 | 0.724 | 0.659 |
| +4.20 | 0.733 | 0.533 |
| +4.45 | 0.753 | 0.513 |
| +4.70 | 0.729 | 0.535 |
| +4.95 | 0.667 | 0.555 |
| +5.20 | 0.599 | 0.555 |
| +5.45 | 0.541 | 0.532 |
| +5.70 | 0.5 | 0.492 |
| +5.95 | 0.481 | 0.452 |
| +6.20 | 0.49 | 0.43 |
| +6.45 | 0.516 | 0.44 |
| +6.70 | 0.535 | 0.467 |
| +6.95 | 0.532 | 0.485 |
| +7.20 | 0.519 | 0.482 |
| +7.45 | 0.507 | 0.467 |
| +7.70 | 0.499 | 0.456 |
| +7.95 | 0.496 | 0.452 |
| +8.20 | 0.499 | 0.457 |
| +8.45 | 0.506 | 0.476 |
| +8.70 | 0.521 | 0.513 |
| +8.95 | 0.551 | 0.556 |
| +9.20 | 0.593 | 0.583 |
| +9.45 | 0.632 | 0.587 |
| +9.70 | 0.649 | 0.572 |
| +9.95 | 0.644 | 0.552 |
| +10.20 | 0.629 | 0.547 |
| +10.45 | 0.616 | 0.566 |
| +10.70 | 0.609 | 0.599 |
| +10.95 | 0.606 | 0.635 |
| +11.20 | 0.608 | 0.662 |
| +11.45 | 0.62 | 0.67 |
| +11.70 | 0.636 | 0.659 |
| +11.95 | 0.646 | 0.646 |
| +12.20 | 0.64 | 0.645 |
| +12.45 | 0.612 | 0.644 |
| +12.70 | 0.569 | 0.623 |
| +12.95 | 0.527 | 0.579 |
| +13.20 | 0.493 | 0.529 |
| +13.45 | 0.467 | 0.495 |
| +13.70 | 0.442 | 0.486 |
| +13.95 | 0.415 | 0.492 |
| +14.20 | 0.387 | 0.495 |
| +14.45 | 0.362 | 0.484 |
| +14.70 | 0.344 | 0.459 |
| +14.95 | 0.332 | 0.428 |
| +15.20 | 0.322 | 0.397 |
| +15.45 | 0.316 | 0.37 |
| +15.70 | 0.314 | 0.349 |
| +15.95 | 0.317 | 0.333 |
| +16.20 | 0.322 | 0.321 |
| +16.45 | 0.323 | 0.312 |
| +16.70 | 0.32 | 0.307 |
| +16.95 |  | 0.304 |
| +17.20 |  |  |
| +17.45 |  |  |
| +17.70 |  |  |
| +17.95 |  |  |
| +18.20 |  |  |
| +18.45 |  |  |
| +18.70 |  |  |

#### S

The cross-sections are in Mb per atom.

| Energy (eV) | CrGaS3O12 (F1) | Cr2S3O12 |
| --- | --- | --- |
| -4.20 | 0.00694 | 0.00618 |
| -3.95 | 0.00807 | 0.00796 |
| -3.70 | 0.00935 | 0.00946 |
| -3.45 | 0.0108 | 0.0113 |
| -3.20 | 0.0127 | 0.0132 |
| -2.95 | 0.015 | 0.0157 |
| -2.70 | 0.0178 | 0.0189 |
| -2.45 | 0.0215 | 0.0236 |
| -2.20 | 0.0269 | 0.0311 |
| -1.95 | 0.0354 | 0.0451 |
| -1.70 | 0.0513 | 0.0737 |
| -1.45 | 0.083 | 0.126 |
| -1.20 | 0.137 | 0.201 |
| -0.95 | 0.207 | 0.292 |
| -0.70 | 0.29 | 0.41 |
| -0.45 | 0.432 | 0.548 |
| -0.20 | 0.659 | 0.62 |
| +0.05 | 0.874 | 0.555 |
| +0.30 | 0.972 | 0.449 |
| +0.55 | 0.978 | 0.448 |
| +0.80 | 0.972 | 0.584 |
| +1.05 | 0.967 | 0.799 |
| +1.30 | 0.924 | 1.01 |
| +1.55 | 0.825 | 1.15 |
| +1.80 | 0.684 | 1.15 |
| +2.05 | 0.543 | 0.996 |
| +2.30 | 0.449 | 0.75 |
| +2.55 | 0.388 | 0.499 |
| +2.80 | 0.309 | 0.294 |
| +3.05 | 0.205 | 0.159 |
| +3.30 | 0.118 | 0.0905 |
| +3.55 | 0.0685 | 0.0589 |
| +3.80 | 0.0468 | 0.0432 |
| +4.05 | 0.038 | 0.0344 |
| +4.30 | 0.0347 | 0.0292 |
| +4.55 | 0.0347 | 0.0266 |
| +4.80 | 0.0373 | 0.0264 |
| +5.05 | 0.0413 | 0.0285 |
| +5.30 | 0.0447 | 0.0319 |
| +5.55 | 0.0462 | 0.0351 |
| +5.80 | 0.0449 | 0.037 |
| +6.05 | 0.0412 | 0.0379 |
| +6.30 | 0.0374 | 0.0382 |
| +6.55 | 0.0351 | 0.0379 |
| +6.80 | 0.0354 | 0.0381 |
| +7.05 | 0.0387 | 0.0394 |
| +7.30 | 0.0449 | 0.0432 |
| +7.55 | 0.0525 | 0.0492 |
| +7.80 | 0.0597 | 0.0573 |
| +8.05 | 0.0651 | 0.0632 |
| +8.30 | 0.0677 | 0.0656 |
| +8.55 | 0.0687 | 0.0653 |
| +8.80 | 0.071 | 0.0659 |
| +9.05 | 0.076 | 0.0677 |
| +9.30 | 0.0835 | 0.0707 |
| +9.55 | 0.0927 | 0.0754 |
| +9.80 | 0.103 | 0.0828 |
| +10.05 | 0.112 | 0.0914 |
| +10.30 | 0.12 | 0.0986 |
| +10.55 | 0.124 | 0.103 |
| +10.80 | 0.125 | 0.108 |
| +11.05 | 0.124 | 0.114 |
| +11.30 | 0.123 | 0.124 |
| +11.55 | 0.125 | 0.134 |
| +11.80 | 0.128 | 0.142 |
| +12.05 | 0.135 | 0.148 |
| +12.30 | 0.143 | 0.153 |
| +12.55 | 0.152 | 0.158 |
| +12.80 | 0.157 | 0.159 |
| +13.05 | 0.157 | 0.156 |
| +13.30 | 0.152 | 0.15 |
| +13.55 | 0.147 | 0.145 |
| +13.80 | 0.145 | 0.141 |
| +14.05 | 0.146 | 0.14 |
| +14.30 | 0.148 | 0.141 |
| +14.55 | 0.149 | 0.143 |
| +14.80 | 0.148 | 0.146 |
| +15.05 | 0.146 | 0.148 |
| +15.30 | 0.141 | 0.148 |
| +15.55 | 0.134 | 0.144 |
| +15.80 | 0.126 | 0.138 |
| +16.05 | 0.122 | 0.133 |
| +16.30 | 0.121 | 0.13 |
| +16.55 | 0.121 | 0.129 |
| +16.80 | 0.121 | 0.131 |
| +17.05 | 0.119 | 0.133 |
| +17.30 | 0.115 | 0.131 |
| +17.55 | 0.111 | 0.126 |
| +17.80 | 0.108 |  |
| +18.05 |  |  |
| +18.30 |  |  |
| +18.55 |  |  |

#### Cr

The curves' zero, the half height of Cr2S3O12's, lies at -175.07 eV on the scale with the file's constant. The cross-sections are in Mb per atom.

| Energy (eV) | CrGaS3O12 (F1) | Cr2S3O12 |
| --- | --- | --- |
| -18.00 | 0 | 0 |
| -17.75 | 0 | 0 |
| -17.50 | 0 | 0 |
| -17.25 | 0 | 0 |
| -17.00 | 0 | 0 |
| -16.75 | 0 | 0 |
| -16.50 | 0 | 0 |
| -16.25 | 0 | 0 |
| -16.00 | 0 | 0 |
| -15.75 | 0 | 0 |
| -15.50 | 0 | 0 |
| -15.25 | 0 | 0 |
| -15.00 | 0 | 0 |
| -14.75 | 0 | 0 |
| -14.50 | 0 | 0 |
| -14.25 | 0 | 0 |
| -14.00 | 0 | 0 |
| -13.75 | 0 | 0 |
| -13.50 | 0 | 0 |
| -13.25 | 0 | 0 |
| -13.00 | 0 | 0 |
| -12.75 | 0 | 0 |
| -12.50 | 0 | 0 |
| -12.25 | 0 | 0.000152 |
| -12.00 | 0.000114 | 0.000246 |
| -11.75 | 0.000145 | 0.000385 |
| -11.50 | 0.000175 | 0.000504 |
| -11.25 | 0.000206 | 0.00055 |
| -11.00 | 0.000244 | 0.000593 |
| -10.75 | 0.0003 | 0.000717 |
| -10.50 | 0.000374 | 0.00086 |
| -10.25 | 0.00046 | 0.00091 |
| -10.00 | 0.000568 | 0.000847 |
| -9.75 | 0.000758 | 0.000735 |
| -9.50 | 0.0011 | 0.000647 |
| -9.25 | 0.00153 | 0.000621 |
| -9.00 | 0.0018 | 0.000664 |
| -8.75 | 0.00173 | 0.000778 |
| -8.50 | 0.00152 | 0.000984 |
| -8.25 | 0.00145 | 0.00134 |
| -8.00 | 0.00172 | 0.00194 |
| -7.75 | 0.00247 | 0.00295 |
| -7.50 | 0.00412 | 0.00466 |
| -7.25 | 0.00746 | 0.0076 |
| -7.00 | 0.0131 | 0.0123 |
| -6.75 | 0.0205 | 0.0189 |
| -6.50 | 0.0272 | 0.0263 |
| -6.25 | 0.0309 | 0.0325 |
| -6.00 | 0.0312 | 0.0353 |
| -5.75 | 0.0286 | 0.0338 |
| -5.50 | 0.0247 | 0.0288 |
| -5.25 | 0.0211 | 0.0228 |
| -5.00 | 0.018 | 0.0179 |
| -4.75 | 0.015 | 0.0145 |
| -4.50 | 0.0125 | 0.0122 |
| -4.25 | 0.0109 | 0.0106 |
| -4.00 | 0.0104 | 0.0094 |
| -3.75 | 0.0109 | 0.00872 |
| -3.50 | 0.0119 | 0.009 |
| -3.25 | 0.013 | 0.0103 |
| -3.00 | 0.0144 | 0.0122 |
| -2.75 | 0.0161 | 0.0145 |
| -2.50 | 0.0179 | 0.0173 |
| -2.25 | 0.0197 | 0.0204 |
| -2.00 | 0.0213 | 0.0237 |
| -1.75 | 0.0229 | 0.027 |
| -1.50 | 0.0251 | 0.03 |
| -1.25 | 0.0284 | 0.0328 |
| -1.00 | 0.033 | 0.0354 |
| -0.75 | 0.0387 | 0.0379 |
| -0.50 | 0.0443 | 0.0406 |
| -0.25 | 0.0486 | 0.0442 |
| +0.00 | 0.0519 | 0.0496 |
| +0.25 | 0.0559 | 0.0566 |
| +0.50 | 0.0619 | 0.0639 |
| +0.75 | 0.0696 | 0.0711 |
| +1.00 | 0.0785 | 0.0784 |
| +1.25 | 0.0875 | 0.086 |
| +1.50 | 0.0948 | 0.0929 |
| +1.75 | 0.0989 | 0.0976 |
| +2.00 | 0.0983 | 0.0991 |
| +2.25 | 0.0938 | 0.0969 |
| +2.50 | 0.0879 | 0.091 |
| +2.75 | 0.0825 | 0.0822 |
| +3.00 | 0.0771 | 0.0736 |
| +3.25 | 0.0707 | 0.0673 |
| +3.50 | 0.0631 | 0.0628 |
| +3.75 | 0.0553 | 0.0587 |

#### Ga

The cross-sections are in Mb per atom.

| Energy (eV) | CrGaS3O12 (F1) |
| --- | --- |
| -7.20 | 0 |
| -6.95 | 0 |
| -6.70 | 0 |
| -6.45 | 0 |
| -6.20 | 0 |
| -5.95 | 0 |
| -5.70 | 0 |
| -5.45 | 0 |
| -5.20 | 0.000674 |
| -4.95 | 0.000876 |
| -4.70 | 0.00108 |
| -4.45 | 0.00135 |
| -4.20 | 0.00161 |
| -3.95 | 0.00174 |
| -3.70 | 0.00185 |
| -3.45 | 0.00212 |
| -3.20 | 0.00266 |
| -2.95 | 0.00341 |
| -2.70 | 0.00418 |
| -2.45 | 0.00498 |
| -2.20 | 0.00615 |
| -1.95 | 0.00783 |
| -1.70 | 0.00975 |
| -1.45 | 0.0116 |
| -1.20 | 0.0134 |
| -0.95 | 0.0163 |
| -0.70 | 0.0224 |
| -0.45 | 0.0364 |
| -0.20 | 0.0704 |
| +0.05 | 0.143 |
| +0.30 | 0.242 |
| +0.55 | 0.294 |
| +0.80 | 0.245 |
| +1.05 | 0.151 |
| +1.30 | 0.0837 |
| +1.55 | 0.0557 |
| +1.80 | 0.046 |
| +2.05 | 0.0412 |
| +2.30 | 0.0379 |
| +2.55 | 0.0361 |
| +2.80 | 0.0361 |
| +3.05 | 0.038 |
| +3.30 | 0.042 |
| +3.55 | 0.0488 |
| +3.80 | 0.0597 |
| +4.05 | 0.0759 |
| +4.30 | 0.0964 |
| +4.55 | 0.114 |
| +4.80 | 0.117 |
| +5.05 | 0.105 |
| +5.30 | 0.0883 |
| +5.55 | 0.0749 |
| +5.80 | 0.0648 |
| +6.05 | 0.0563 |
| +6.30 | 0.0488 |
| +6.55 | 0.0425 |
| +6.80 | 0.0384 |
| +7.05 | 0.0363 |
| +7.30 | 0.0352 |
| +7.55 | 0.0341 |
| +7.80 | 0.0328 |
| +8.05 | 0.0312 |
| +8.30 | 0.0294 |
| +8.55 | 0.0272 |
| +8.80 | 0.0249 |
| +9.05 | 0.0232 |
| +9.30 | 0.0225 |
| +9.55 | 0.0223 |
| +9.80 | 0.0219 |
| +10.05 | 0.0212 |
| +10.30 | 0.0209 |
| +10.55 | 0.0212 |
| +10.80 | 0.0217 |
| +11.05 | 0.0223 |
| +11.30 | 0.0229 |
| +11.55 | 0.0233 |
| +11.80 | 0.0232 |
| +12.05 | 0.023 |
| +12.30 | 0.0228 |
| +12.55 | 0.0226 |
| +12.80 | 0.0221 |
| +13.05 | 0.0212 |
| +13.30 | 0.0204 |
| +13.55 | 0.0198 |
| +13.80 | 0.0197 |
| +14.05 | 0.0203 |
| +14.30 | 0.0212 |
| +14.55 | 0.0218 |

| Element | Phase | Fitted shift (eV) | The fit's uncertainty (eV) | Difference of image energies (eV) |
| --- | --- | --- | --- | --- |
| Cr | CrGaS3O12 (F1) | -0.08 | 0.09 | 0.05 |
| Ga | CrGaS3O12 (F1) | +0.05 | 0.03 | 0.05 |

| Element | Phase | Reference | Up to five most prominent maxima, in eV (height in Mb) | Misfit to the reference (%) | Shift that aligns them (eV) |
| --- | --- | --- | --- | --- | --- |
| Cr | CrGaS3O12 (F1) | Cr2S3O12 | -6.1 (0.0315), +1.8 (0.0992) | 9.9 | -0.08 ± 0.09 |
| Cr | Cr2S3O12 | Cr2S3O12 | -5.9 (0.0354), +2.0 (0.0991) | the reference |  |

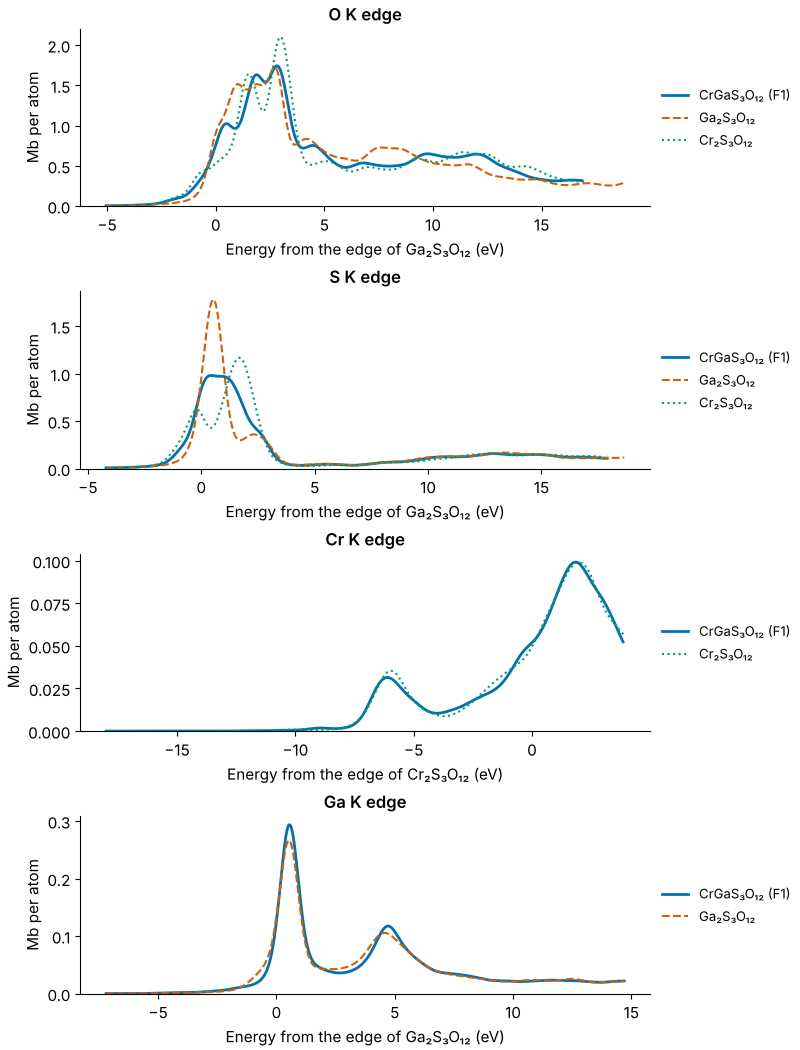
The K edges of a powder of CrGaS3O12 (F1) and of its competing phases, with a whole core hole, in r²SCAN+U. Lines are broadened by a Gaussian of 0.7 eV and a Lorentzian of 0.4 eV. The hole's lifetime isn't included, and would blur a heavy element's edge much more.

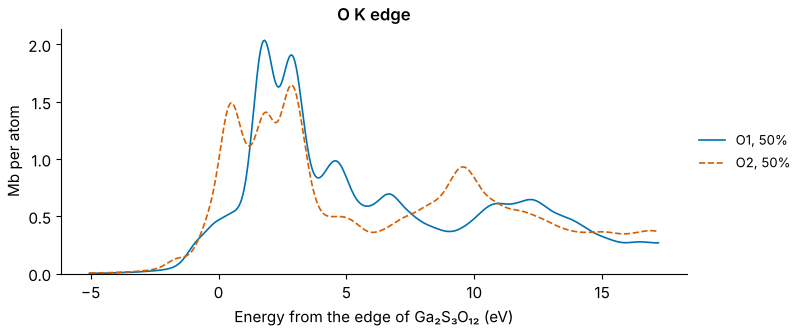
The K edges of single sites of CrGaS3O12 (F1-1), each with the share of the element's atoms that it stands for.

Each is the whole time from the start to the converged result. Like runs can differ several times over from one machine to another.

```
```

